# Simulated properties of Mg5Sn4O2F14, polymorph F1 (part 2 of 3)

The nominal charges in Mg5Sn4O2F14 are Mg +2, Sn +2, O -2 and F -1. A structure search gave the polymorphs and their orderings their names. “The learned potential” is the interatomic potential of that search. PET-MAD and PET-OMat are open learned potentials, and are named wherever they're used. Our DFT code, like VASP, is a plane-wave DFT code. These logs supplement a report on the compound, whose other calculations supply the inputs that aren't derived here.

F1-1, one ordering of polymorph F1, as relaxed in r²SCAN+rVV10 with no U, in fractional coordinates:
P1; a 5.415, b 9.769, c 12.990, α 89.8, β 84.9, γ 89.8
Mg 0.511 0.633 0.445
Mg 0.006 0.853 0.445
Mg 0.990 0.133 0.559
Mg 0.492 0.352 0.557
Mg 0.999 0.490 0.499
Mg 0.499 0.995 0.501
Mg 0.746 0.360 0.763
Mg 0.246 0.127 0.763
Mg 0.251 0.636 0.243
Mg 0.746 0.868 0.238
Sn 0.687 0.391 0.189
Sn 0.222 0.152 0.236
Sn 0.253 0.644 0.771
Sn 0.755 0.843 0.772
Sn 0.756 0.624 0.992
Sn 0.253 0.864 0.996
Sn 0.735 0.122 0.014
Sn 0.235 0.366 0.006
O 0.583 0.782 0.916
O 0.082 0.706 0.914
O 0.430 0.227 0.096
O 0.925 0.276 0.088
F 0.162 0.302 0.510
F 0.661 0.182 0.514
F 0.781 0.439 0.620
F 0.279 0.046 0.621
F 0.221 0.552 0.382
F 0.716 0.939 0.383
F 0.443 0.283 0.701
F 0.945 0.204 0.701
F 0.679 0.278 0.898
F 0.182 0.204 0.900
F 0.837 0.768 0.110
F 0.456 0.972 0.206
F 0.035 0.972 0.815
F 0.815 0.951 0.567
F 0.048 0.784 0.302
F 0.556 0.706 0.301
F 0.179 0.033 0.439
F 0.683 0.452 0.436
F 0.338 0.803 0.492
F 0.838 0.683 0.493
F 0.705 0.229 0.286
F 0.342 0.704 0.106
F 0.315 0.533 0.565
F 0.540 0.517 0.814
F 0.061 0.485 0.202
F 0.969 0.010 0.180
F 0.037 0.468 0.792
F 0.536 0.018 0.793
Mg has 5 or 6 F at 1.91–2.08 Å; Sn has 3 O/F at 2.03–2.24 Å.
By those neighbours, the Mg polyhedra share corners and edges with one another and form sheets; the Sn polyhedra share corners with one another and form chains. All the bonds between cations and anions together form a three-dimensional network.

F1-4, an ordering of polymorph F1, as relaxed in r²SCAN+rVV10 with no U, in fractional coordinates:
P1; a 5.395, b 9.828, c 12.967, α 89.4, β 85.0, γ 89.8
Mg 0.500 0.633 0.552
Mg 0.010 0.855 0.543
Mg 0.027 0.133 0.442
Mg 0.521 0.352 0.444
Mg 0.011 0.486 0.504
Mg 0.506 0.996 0.497
Mg 0.272 0.363 0.238
Mg 0.768 0.128 0.241
Mg 0.745 0.644 0.754
Mg 0.233 0.865 0.758
Sn 0.281 0.384 0.794
Sn 0.713 0.138 0.758
Sn 0.772 0.645 0.227
Sn 0.257 0.861 0.280
Sn 0.227 0.614 0.003
Sn 0.761 0.862 0.993
Sn 0.271 0.120 0.995
Sn 0.765 0.352 0.993
O 0.902 0.698 0.076
O 0.605 0.196 0.914
O 0.105 0.280 0.918
O 0.202 0.951 0.421
F 0.406 0.778 0.069
F 0.851 0.302 0.491
F 0.350 0.187 0.493
F 0.230 0.441 0.381
F 0.726 0.057 0.383
F 0.787 0.550 0.620
F 0.295 0.937 0.617
F 0.573 0.288 0.299
F 0.069 0.211 0.300
F 0.354 0.274 0.106
F 0.852 0.201 0.104
F 0.126 0.770 0.888
F 0.517 0.949 0.808
F 0.977 0.964 0.210
F 0.943 0.788 0.690
F 0.430 0.699 0.698
F 0.830 0.031 0.563
F 0.333 0.451 0.565
F 0.671 0.802 0.504
F 0.168 0.678 0.506
F 0.067 0.271 0.705
F 0.637 0.706 0.890
F 0.696 0.532 0.435
F 0.476 0.524 0.184
F 0.954 0.510 0.809
F 0.011 0.018 0.801
F 0.986 0.468 0.196
F 0.479 0.018 0.212
Mg has 5 or 6 O/F at 1.90–2.11 Å; Sn has 3 or 4 O/F at 2.03–2.37 Å (uncounted ones from 2.46).
By those neighbours, the Mg polyhedra share corners and edges with one another and form sheets; the Sn polyhedra share corners with one another and form isolated groups and chains. All the bonds between cations and anions together form a three-dimensional network.

A calculation below may use another cell or other axes, or relax the structure again.

## The vibrations under pressure: polymorph F1 of Mg5Sn4O2F14

### Ordering F1-1 (P1)

It stands for 87% of the polymorph at 300 K. Its modes are its own, so what follows isn't averaged with other orderings.

The modes are from r²SCAN+rVV10, in our DFT code.

Pressure shortens bonds and usually raises their frequencies, and a mode that falls instead may point to a coming distortion. The elastic constants and the atoms' shifts under strain, from strained cells, gave the cell and the atoms for a small pressure of each sign. Each of those cells then had its force constants calculated as the relaxed one had, by displacements of 0.015 Å in r²SCAN+rVV10, in our DFT code.

### The squeezed cell

Its vectors, as rows in Å, are:

```
 5.4088   0.0025   0.0089
 0.0402   9.7448  -0.0056
 1.1854   0.0336  12.9034
```

It returned this stress in GPa, positive in tension:

```
-0.5871  -0.0028  -0.0026
-0.0028  -0.5908  -0.0022
-0.0026  -0.0022  -0.5866
```

So its pressure is +0.5871 GPa from the relaxed cell's 0.0011, at a volume -1.20% from it. The largest force left on an atom is 7.0 meV/Å. Its displaced cells returned these forces in eV/Å, with the shifts in Å:

```
at rest
O1 -0.00162 0.00155 -0.00114
O2 -0.00258 -0.00221 -0.00024
O3 -0.00388 -0.00392 -0.00428
O4 0.00149 0.00377 -0.00166
F1 0.00011 -0.00024 0.00025
F2 0.00002 0.00016 -0.00017
F3 -0.00021 0.00035 -0.00014
F4 -0.00025 -0.00032 0.00052
F5 0.00021 -0.00066 -0.00037
F6 0.00106 0.00005 -0.00033
F7 0.00061 0.00031 0.00021
F8 0.00057 -0.00056 0.00004
F9 0.00075 -0.00037 0.00001
F10 0.00068 0.00158 0.00083
F11 0.00000 -0.00032 0.00058
F12 0.00120 -0.00087 -0.00092
F13 -0.00005 0.00034 -0.00084
F14 -0.00009 0.00058 -0.00034
F15 0.00021 -0.00042 -0.00013
F16 -0.00030 -0.00068 0.00052
F17 0.00059 -0.00014 -0.00009
F18 0.00020 -0.00011 -0.00001
F19 -0.00017 0.00000 -0.00011
F20 -0.00010 0.00028 -0.00008
F21 0.00157 0.00229 -0.00082
F22 -0.00042 -0.00124 0.00137
F23 0.00004 -0.00049 -0.00050
F24 -0.00004 -0.00023 0.00002
F25 0.00416 0.00255 -0.00105
F26 -0.00067 -0.00239 0.00070
F27 -0.00050 0.00001 0.00077
F28 0.00041 -0.00056 0.00065
Mg1 -0.00027 0.00046 -0.00019
Mg2 -0.00001 0.00022 -0.00030
Mg3 0.00010 -0.00001 0.00018
Mg4 -0.00013 -0.00021 0.00064
Mg5 0.00031 -0.00016 0.00011
Mg6 -0.00008 0.00004 -0.00011
Mg7 -0.00007 -0.00083 -0.00049
Mg8 -0.00010 0.00107 -0.00048
Mg9 0.00066 0.00263 0.00136
Mg10 -0.00102 -0.00034 -0.00031
Sn1 0.00073 -0.00048 0.00477
Sn2 -0.00143 0.00143 0.00065
Sn3 0.00113 0.00014 -0.00046
Sn4 -0.00105 -0.00030 0.00067
Sn5 0.00103 0.00230 -0.00026
Sn6 0.00155 -0.00123 0.00020
Sn7 -0.00228 0.00084 0.00065
Sn8 -0.00206 -0.00364 0.00012

O1 moved by 0.01500 0.00001 0.00002
O1 -0.15907 0.06138 0.05236
O2 0.05643 -0.00015 -0.00027
O3 -0.00348 -0.00814 -0.00559
O4 0.00175 0.00188 -0.00165
F1 0.00017 0.00003 0.00001
F2 -0.00020 0.00089 -0.00047
F3 -0.00025 0.00021 -0.00005
F4 -0.00021 0.00032 0.00036
F5 0.00022 -0.00049 -0.00063
F6 0.00096 -0.00002 -0.00218
F7 0.00063 0.00049 0.00058
F8 0.00054 0.00010 0.00056
F9 0.00089 -0.00253 0.00110
F10 0.00067 -0.00025 0.00157
F11 0.00774 0.00517 0.00516
F12 0.00055 -0.00186 -0.00293
F13 0.00435 0.00208 0.00061
F14 0.00026 0.00314 -0.00546
F15 0.00051 -0.00018 -0.00138
F16 -0.00063 -0.00013 -0.00050
F17 0.00095 0.00014 -0.00126
F18 0.00012 -0.00016 0.00001
F19 -0.00026 -0.00038 -0.00069
F20 -0.00010 -0.00030 -0.00111
F21 0.00180 -0.00003 -0.00029
F22 0.00006 0.00407 -0.00681
F23 -0.00006 0.00004 0.00047
F24 -0.00079 -0.00024 0.00128
F25 0.00464 0.00279 -0.00110
F26 0.00113 -0.00565 -0.00451
F27 0.00021 0.00077 0.00018
F28 -0.00281 -0.00165 0.00742
Mg1 0.00020 0.00077 0.00061
Mg2 -0.00064 0.00061 0.00273
Mg3 -0.00053 -0.00187 0.00103
Mg4 0.00016 -0.00067 0.00061
Mg5 -0.00017 0.00021 0.00039
Mg6 0.00100 -0.00058 0.00206
Mg7 -0.00005 -0.00080 -0.00122
Mg8 -0.00079 -0.00010 -0.00253
Mg9 0.00054 0.00024 0.00398
Mg10 -0.00146 -0.00206 0.00170
Sn1 0.00025 0.00332 0.00477
Sn2 -0.00021 0.00525 0.00366
Sn3 -0.00452 -0.00324 -0.00571
Sn4 0.02123 0.00028 -0.03613
Sn5 0.02971 -0.03359 0.01657
Sn6 0.04350 -0.03576 -0.02750
Sn7 -0.00220 0.00683 0.00068
Sn8 -0.00273 -0.00017 -0.00049

O1 moved by -0.01500 -0.00001 -0.00002
O1 0.15929 -0.05863 -0.05819
O2 -0.06155 -0.00484 -0.00015
O3 -0.00428 0.00033 -0.00297
O4 0.00122 0.00567 -0.00167
F1 0.00005 -0.00052 0.00049
F2 0.00024 -0.00057 0.00013
F3 -0.00018 0.00048 -0.00023
F4 -0.00029 -0.00098 0.00069
F5 0.00019 -0.00084 -0.00011
F6 0.00115 0.00012 0.00154
F7 0.00059 0.00014 -0.00016
F8 0.00059 -0.00124 -0.00047
F9 0.00060 0.00180 -0.00109
F10 0.00068 0.00342 0.00008
F11 -0.00773 -0.00586 -0.00388
F12 0.00185 0.00013 0.00112
F13 -0.00445 -0.00139 -0.00245
F14 -0.00042 -0.00202 0.00485
F15 -0.00008 -0.00067 0.00114
F16 0.00003 -0.00123 0.00156
F17 0.00021 -0.00041 0.00110
F18 0.00029 -0.00006 -0.00003
F19 -0.00008 0.00039 0.00048
F20 -0.00010 0.00087 0.00097
F21 0.00135 0.00462 -0.00134
F22 -0.00088 -0.00662 0.00974
F23 0.00015 -0.00105 -0.00150
F24 0.00071 -0.00015 -0.00123
F25 0.00368 0.00230 -0.00100
F26 -0.00248 0.00090 0.00593
F27 -0.00124 -0.00080 0.00136
F28 0.00370 0.00055 -0.00610
Mg1 -0.00076 0.00016 -0.00101
Mg2 0.00062 -0.00017 -0.00338
Mg3 0.00075 0.00187 -0.00067
Mg4 -0.00042 0.00027 0.00067
Mg5 0.00080 -0.00054 -0.00017
Mg6 -0.00117 0.00066 -0.00230
Mg7 -0.00008 -0.00086 0.00023
Mg8 0.00058 0.00225 0.00158
Mg9 0.00078 0.00504 -0.00129
Mg10 -0.00058 0.00138 -0.00235
Sn1 0.00122 -0.00431 0.00478
Sn2 -0.00265 -0.00243 -0.00238
Sn3 0.00679 0.00364 0.00500
Sn4 -0.02349 -0.00053 0.03670
Sn5 -0.02694 0.03646 -0.01606
Sn6 -0.04455 0.03563 0.03070
Sn7 -0.00234 -0.00523 0.00061
Sn8 -0.00139 -0.00714 0.00073

O1 moved by 0.00006 0.01500 -0.00001
O1 0.05640 -0.13187 0.05218
O2 -0.00488 -0.01482 0.00209
O3 -0.00773 0.00623 -0.00240
O4 0.00301 0.01384 0.00053
F1 0.00011 0.00031 -0.00022
F2 -0.00003 0.00079 -0.00076
F3 -0.00030 0.00052 -0.00011
F4 -0.00056 0.00004 -0.00107
F5 0.00052 -0.00120 -0.00161
F6 0.00099 -0.00006 -0.00055
F7 0.00079 0.00219 0.00005
F8 0.00052 0.00073 -0.00029
F9 -0.00032 0.00593 -0.00095
F10 0.00174 0.00682 0.00307
F11 -0.00515 -0.01342 0.00013
F12 0.00110 0.00018 0.00103
F13 0.00067 0.00041 -0.00413
F14 -0.00021 0.00093 -0.00124
F15 0.00034 -0.00142 -0.00031
F16 -0.00046 -0.00197 0.00019
F17 0.00059 0.00007 -0.00087
F18 0.00002 -0.00018 -0.00133
F19 -0.00020 -0.00052 -0.00057
F20 -0.00012 -0.00041 -0.00083
F21 0.00070 0.00820 -0.00314
F22 0.00468 -0.00697 -0.00170
F23 -0.00008 -0.00058 -0.00096
F24 0.00293 0.00599 0.00794
F25 0.00355 0.00339 -0.00169
F26 -0.00093 0.00064 0.00627
F27 -0.00141 -0.00091 0.00209
F28 -0.00048 0.00899 -0.01239
Mg1 -0.00008 0.00174 0.00137
Mg2 -0.00021 0.00082 0.00082
Mg3 0.00019 -0.00114 0.00170
Mg4 -0.00030 -0.00111 0.00164
Mg5 0.00036 0.00006 0.00131
Mg6 0.00000 -0.00013 0.00145
Mg7 0.00077 -0.00447 -0.00223
Mg8 0.00197 -0.00384 0.00058
Mg9 0.00033 0.00587 0.00256
Mg10 -0.00038 0.00209 -0.00158
Sn1 0.00282 -0.01119 0.00643
Sn2 -0.00314 -0.00359 -0.00122
Sn3 -0.00540 0.00471 -0.01164
Sn4 0.00083 0.01981 -0.01228
Sn5 -0.02906 0.08434 -0.03578
Sn6 -0.02201 0.04000 0.01112
Sn7 -0.00051 -0.01112 -0.00364
Sn8 -0.00197 -0.01473 0.00094

O1 moved by -0.00006 -0.01500 0.00001
O1 -0.06218 0.13896 -0.05743
O2 -0.00011 0.01060 -0.00270
O3 -0.00005 -0.01412 -0.00614
O4 0.00001 -0.00629 -0.00382
F1 0.00011 -0.00079 0.00073
F2 0.00007 -0.00048 0.00043
F3 -0.00012 0.00018 -0.00017
F4 0.00005 -0.00071 0.00210
F5 -0.00011 -0.00013 0.00089
F6 0.00113 0.00016 -0.00008
F7 0.00042 -0.00156 0.00034
F8 0.00061 -0.00187 0.00036
F9 0.00182 -0.00668 0.00095
F10 -0.00039 -0.00369 -0.00143
F11 0.00513 0.01289 0.00106
F12 0.00128 -0.00193 -0.00287
F13 -0.00076 0.00023 0.00235
F14 0.00003 0.00017 0.00066
F15 0.00009 0.00058 0.00007
F16 -0.00014 0.00062 0.00088
F17 0.00057 -0.00035 0.00072
F18 0.00039 -0.00003 0.00133
F19 -0.00013 0.00053 0.00037
F20 -0.00007 0.00098 0.00070
F21 0.00245 -0.00367 0.00153
F22 -0.00552 0.00451 0.00451
F23 0.00016 -0.00039 -0.00001
F24 -0.00314 -0.00677 -0.00818
F25 0.00478 0.00170 -0.00038
F26 -0.00039 -0.00543 -0.00489
F27 0.00044 0.00097 -0.00059
F28 0.00123 -0.00969 0.01327
Mg1 -0.00047 -0.00083 -0.00180
Mg2 0.00019 -0.00038 -0.00148
Mg3 0.00003 0.00116 -0.00134
Mg4 0.00005 0.00069 -0.00036
Mg5 0.00026 -0.00040 -0.00111
Mg6 -0.00017 0.00023 -0.00170
Mg7 -0.00095 0.00282 0.00127
Mg8 -0.00212 0.00599 -0.00152
Mg9 0.00097 -0.00062 0.00012
Mg10 -0.00167 -0.00278 0.00093
Sn1 -0.00133 0.01032 0.00300
Sn2 0.00029 0.00649 0.00251
Sn3 0.00772 -0.00459 0.01085
Sn4 -0.00292 -0.02055 0.01355
Sn5 0.03433 -0.08386 0.03850
Sn6 0.02431 -0.04254 -0.01024
Sn7 -0.00398 0.01282 0.00493
Sn8 -0.00221 0.00752 -0.00069

O1 moved by 0.00137 0.00004 0.01494
O1 0.03736 0.06046 -0.18987
O2 0.00276 -0.00528 -0.03162
O3 -0.00505 -0.00406 -0.00042
O4 0.00275 0.00307 -0.00017
F1 0.00023 -0.00036 0.00218
F2 0.00053 -0.00165 0.00182
F3 -0.00010 0.00155 0.00118
F4 -0.00001 -0.00240 0.00259
F5 -0.00021 -0.00054 0.00400
F6 0.00122 0.00029 0.00506
F7 0.00066 -0.00020 -0.00069
F8 0.00048 -0.00251 -0.00133
F9 0.00064 0.00183 -0.00717
F10 0.00052 -0.00137 -0.00600
F11 0.00497 -0.00392 0.01017
F12 0.00104 -0.00054 0.00025
F13 -0.01072 -0.00763 -0.01548
F14 0.00002 -0.00526 0.01207
F15 0.00030 0.00042 0.00465
F16 -0.00015 -0.00048 0.00493
F17 -0.00010 -0.00143 0.00463
F18 0.00030 0.00033 0.00343
F19 0.00003 0.00049 0.00354
F20 0.00011 0.00179 0.00430
F21 0.00218 -0.00061 0.00208
F22 -0.00870 -0.00370 0.01444
F23 -0.00005 0.00132 0.00348
F24 -0.00414 0.01052 -0.00516
F25 0.00462 0.00164 0.00052
F26 -0.00073 -0.00089 0.00338
F27 0.00365 0.00680 -0.00632
F28 0.00626 -0.01341 -0.00037
Mg1 -0.00081 -0.00112 -0.00814
Mg2 0.00108 -0.00032 -0.01063
Mg3 0.00133 0.00478 -0.00430
Mg4 -0.00009 -0.00075 -0.00265
Mg5 0.00027 -0.00212 -0.00558
Mg6 -0.00223 0.00226 -0.00793
Mg7 0.00015 -0.00316 0.00549
Mg8 -0.00187 0.00792 0.00524
Mg9 0.00057 0.00319 -0.00680
Mg10 -0.00047 -0.00254 -0.00912
Sn1 0.00042 0.00413 -0.00091
Sn2 -0.00156 0.00188 -0.00521
Sn3 -0.00488 -0.01280 0.01867
Sn4 -0.03012 -0.00961 0.11108
Sn5 0.01649 -0.03534 0.04969
Sn6 -0.01495 0.00986 0.03746
Sn7 -0.00129 -0.00096 0.00494
Sn8 -0.00273 0.00044 0.00460

O1 moved by -0.00137 -0.00004 -0.01494
O1 -0.04452 -0.05831 0.19344
O2 -0.00782 0.00101 0.03131
O3 -0.00270 -0.00380 -0.00816
O4 0.00022 0.00446 -0.00316
F1 -0.00001 -0.00012 -0.00170
F2 -0.00050 0.00199 -0.00218
F3 -0.00033 -0.00087 -0.00147
F4 -0.00049 0.00177 -0.00157
F5 0.00063 -0.00080 -0.00478
F6 0.00089 -0.00019 -0.00576
F7 0.00056 0.00084 0.00111
F8 0.00065 0.00140 0.00143
F9 0.00086 -0.00259 0.00726
F10 0.00083 0.00457 0.00773
F11 -0.00465 0.00324 -0.00873
F12 0.00133 -0.00119 -0.00211
F13 0.01071 0.00839 0.01395
F14 -0.00022 0.00644 -0.01283
F15 0.00012 -0.00126 -0.00492
F16 -0.00045 -0.00089 -0.00390
F17 0.00127 0.00117 -0.00485
F18 0.00011 -0.00056 -0.00348
F19 -0.00036 -0.00049 -0.00379
F20 -0.00031 -0.00124 -0.00449
F21 0.00095 0.00524 -0.00376
F22 0.00749 0.00102 -0.01110
F23 0.00013 -0.00233 -0.00453
F24 0.00409 -0.01105 0.00530
F25 0.00368 0.00343 -0.00263
F26 -0.00058 -0.00390 -0.00205
F27 -0.00472 -0.00691 0.00795
F28 -0.00551 0.01261 0.00162
Mg1 0.00026 0.00207 0.00781
Mg2 -0.00112 0.00075 0.01010
Mg3 -0.00113 -0.00483 0.00472
Mg4 -0.00017 0.00035 0.00396
Mg5 0.00036 0.00182 0.00585
Mg6 0.00209 -0.00220 0.00778
Mg7 -0.00028 0.00150 -0.00653
Mg8 0.00169 -0.00583 -0.00625
Mg9 0.00073 0.00212 0.00952
Mg10 -0.00158 0.00182 0.00853
Sn1 0.00109 -0.00515 0.01048
Sn2 -0.00128 0.00098 0.00658
Sn3 0.00703 0.01315 -0.02006
Sn4 0.03169 0.01158 -0.11726
Sn5 -0.01320 0.03782 -0.04945
Sn6 0.01709 -0.01194 -0.03678
Sn7 -0.00325 0.00264 -0.00372
Sn8 -0.00141 -0.00775 -0.00443

O2 moved by 0.01500 0.00001 0.00002
O1 0.05730 -0.00078 -0.00125
O2 -0.15843 -0.05464 0.06010
O3 -0.00322 -0.00224 -0.00177
O4 0.00132 0.00852 -0.00067
F1 -0.00012 -0.00101 -0.00038
F2 0.00006 -0.00012 -0.00068
F3 -0.00018 -0.00038 -0.00079
F4 -0.00029 -0.00014 0.00025
F5 0.00039 -0.00089 -0.00256
F6 0.00118 0.00016 -0.00073
F7 0.00057 -0.00045 0.00047
F8 0.00058 -0.00080 0.00013
F9 0.00074 0.00099 0.00082
F10 0.00079 0.00389 0.00189
F11 0.00046 -0.00472 -0.00618
F12 0.00167 -0.00008 0.00079
F13 -0.00129 0.00063 -0.00002
F14 -0.00018 0.00010 0.00049
F15 -0.00009 -0.00081 -0.00091
F16 0.00003 -0.00134 -0.00045
F17 0.00042 0.00015 -0.00072
F18 0.00042 -0.00041 -0.00199
F19 -0.00019 0.00070 -0.00144
F20 -0.00021 0.00057 -0.00090
F21 0.00076 0.00702 -0.00288
F22 0.00780 -0.00734 0.00600
F23 0.00041 -0.00335 -0.00609
F24 0.00413 -0.00223 0.00096
F25 0.00316 0.00242 -0.00102
F26 -0.00130 -0.00140 0.00290
F27 -0.00371 0.00048 0.00724
F28 0.00131 -0.00149 -0.00027
Mg1 -0.00098 0.00055 0.00351
Mg2 0.00049 -0.00044 0.00087
Mg3 0.00039 0.00046 0.00083
Mg4 -0.00082 0.00179 0.00233
Mg5 0.00150 0.00066 0.00304
Mg6 -0.00055 -0.00060 0.00075
Mg7 -0.00071 0.00087 -0.00198
Mg8 -0.00015 0.00093 -0.00081
Mg9 0.00026 0.00480 0.00220
Mg10 -0.00138 0.00172 0.00120
Sn1 0.00306 -0.00784 0.00515
Sn2 -0.00150 -0.00160 -0.00073
Sn3 0.02264 -0.00001 -0.03515
Sn4 -0.00653 0.00376 -0.00476
Sn5 0.05092 0.04106 -0.03416
Sn6 0.02247 0.02393 0.00998
Sn7 -0.00276 -0.00401 -0.00142
Sn8 -0.00064 -0.00703 -0.00116

O2 moved by -0.01500 -0.00001 -0.00002
O1 -0.06068 0.00449 -0.00094
O2 0.15754 0.05134 -0.06439
O3 -0.00456 -0.00560 -0.00681
O4 0.00167 -0.00102 -0.00267
F1 0.00034 0.00054 0.00089
F2 -0.00003 0.00046 0.00035
F3 -0.00025 0.00107 0.00052
F4 -0.00021 -0.00051 0.00080
F5 0.00003 -0.00044 0.00184
F6 0.00093 -0.00006 0.00008
F7 0.00065 0.00109 -0.00006
F8 0.00055 -0.00032 -0.00004
F9 0.00076 -0.00174 -0.00081
F10 0.00056 -0.00075 -0.00023
F11 -0.00044 0.00415 0.00753
F12 0.00070 -0.00167 -0.00265
F13 0.00120 -0.00004 -0.00166
F14 0.00001 0.00108 -0.00119
F15 0.00052 -0.00004 0.00067
F16 -0.00064 -0.00001 0.00152
F17 0.00075 -0.00042 0.00055
F18 -0.00001 0.00019 0.00200
F19 -0.00014 -0.00070 0.00124
F20 0.00001 -0.00002 0.00076
F21 0.00239 -0.00249 0.00126
F22 -0.00863 0.00491 -0.00316
F23 -0.00031 0.00240 0.00516
F24 -0.00420 0.00174 -0.00106
F25 0.00517 0.00267 -0.00108
F26 -0.00003 -0.00337 -0.00152
F27 0.00277 -0.00047 -0.00568
F28 -0.00052 0.00042 0.00158
Mg1 0.00044 0.00038 -0.00395
Mg2 -0.00052 0.00090 -0.00149
Mg3 -0.00019 -0.00049 -0.00047
Mg4 0.00058 -0.00223 -0.00106
Mg5 -0.00090 -0.00099 -0.00285
Mg6 0.00041 0.00068 -0.00097
Mg7 0.00055 -0.00253 0.00100
Mg8 -0.00003 0.00122 -0.00016
Mg9 0.00105 0.00046 0.00050
Mg10 -0.00065 -0.00242 -0.00184
Sn1 -0.00161 0.00697 0.00435
Sn2 -0.00136 0.00448 0.00205
Sn3 -0.02052 -0.00004 0.03355
Sn4 0.00441 -0.00449 0.00631
Sn5 -0.05358 -0.03916 0.03686
Sn6 -0.01872 -0.02511 -0.00877
Sn7 -0.00181 0.00571 0.00273
Sn8 -0.00348 -0.00021 0.00141

O2 moved by 0.00006 0.01500 -0.00001
O1 0.00106 -0.01128 -0.00453
O2 -0.05696 -0.12768 -0.04597
O3 -0.00606 0.00552 -0.00463
O4 0.00535 0.01373 -0.00066
F1 0.00013 0.00033 0.00035
F2 0.00000 0.00078 -0.00020
F3 0.00005 0.00064 0.00075
F4 -0.00018 -0.00007 -0.00026
F5 0.00041 -0.00123 -0.00058
F6 0.00108 -0.00001 0.00044
F7 0.00064 0.00160 0.00018
F8 0.00035 0.00139 -0.00021
F9 -0.00056 0.00467 -0.00184
F10 0.00186 0.00894 0.00214
F11 -0.00463 -0.00601 0.00374
F12 0.00194 0.00182 0.00375
F13 -0.00347 0.00826 -0.00990
F14 0.00013 0.00078 -0.00073
F15 0.00033 -0.00127 0.00057
F16 -0.00042 -0.00207 0.00111
F17 0.00058 0.00006 -0.00006
F18 0.00007 -0.00019 -0.00041
F19 -0.00019 -0.00053 0.00029
F20 -0.00010 -0.00038 0.00000
F21 0.00094 0.00689 -0.00244
F22 0.00534 -0.01503 0.00180
F23 0.00021 -0.00039 -0.00035
F24 -0.00069 -0.00067 0.00284
F25 0.00387 0.00224 -0.00156
F26 -0.00153 0.00038 0.00574
F27 0.00015 0.00823 0.01257
F28 0.00126 -0.00077 -0.00081
Mg1 -0.00012 0.00161 -0.00054
Mg2 -0.00027 0.00090 -0.00098
Mg3 0.00020 -0.00107 0.00049
Mg4 -0.00027 -0.00119 0.00034
Mg5 0.00038 0.00001 -0.00031
Mg6 0.00005 -0.00007 -0.00016
Mg7 -0.00195 -0.00513 -0.00114
Mg8 -0.00098 -0.00331 0.00187
Mg9 0.00020 0.00597 0.00109
Mg10 -0.00129 0.00174 -0.00290
Sn1 0.00327 -0.00745 0.00469
Sn2 -0.00235 -0.00534 -0.00248
Sn3 -0.00095 0.02148 0.01395
Sn4 0.00597 0.00339 0.01346
Sn5 0.02817 0.04768 -0.01532
Sn6 0.02469 0.06823 0.02683
Sn7 -0.00123 -0.01308 -0.00270
Sn8 -0.00446 -0.01302 0.00268

O2 moved by -0.00006 -0.01500 0.00001
O1 -0.00414 0.01419 0.00212
O2 0.05011 0.12007 0.04308
O3 -0.00166 -0.01339 -0.00386
O4 -0.00238 -0.00612 -0.00265
F1 0.00009 -0.00079 0.00015
F2 0.00004 -0.00045 -0.00014
F3 -0.00048 0.00007 -0.00104
F4 -0.00031 -0.00058 0.00129
F5 0.00001 -0.00010 -0.00014
F6 0.00104 0.00010 -0.00108
F7 0.00058 -0.00096 0.00021
F8 0.00077 -0.00252 0.00027
F9 0.00206 -0.00540 0.00185
F10 -0.00050 -0.00578 -0.00050
F11 0.00465 0.00536 -0.00252
F12 0.00046 -0.00356 -0.00553
F13 0.00325 -0.00724 0.00792
F14 -0.00031 0.00037 0.00008
F15 0.00010 0.00042 -0.00081
F16 -0.00019 0.00071 -0.00005
F17 0.00059 -0.00033 -0.00011
F18 0.00033 -0.00002 0.00041
F19 -0.00015 0.00053 -0.00049
F20 -0.00009 0.00094 -0.00014
F21 0.00220 -0.00231 0.00081
F22 -0.00621 0.01246 0.00095
F23 -0.00013 -0.00053 -0.00055
F24 0.00061 0.00023 -0.00289
F25 0.00446 0.00287 -0.00053
F26 0.00019 -0.00516 -0.00434
F27 -0.00122 -0.00862 -0.01145
F28 -0.00041 -0.00040 0.00208
Mg1 -0.00041 -0.00067 0.00010
Mg2 0.00024 -0.00044 0.00034
Mg3 0.00001 0.00106 -0.00011
Mg4 0.00003 0.00074 0.00094
Mg5 0.00022 -0.00036 0.00050
Mg6 -0.00021 0.00017 -0.00008
Mg7 0.00186 0.00345 0.00018
Mg8 0.00074 0.00545 -0.00280
Mg9 0.00111 -0.00070 0.00160
Mg10 -0.00077 -0.00239 0.00225
Sn1 -0.00181 0.00647 0.00481
Sn2 -0.00047 0.00818 0.00373
Sn3 0.00324 -0.02105 -0.01495
Sn4 -0.00802 -0.00383 -0.01200
Sn5 -0.02706 -0.04303 0.01536
Sn6 -0.01908 -0.06745 -0.02379
Sn7 -0.00339 0.01466 0.00398
Sn8 0.00043 0.00571 -0.00245

O2 moved by 0.00137 0.00004 0.01494
O1 0.00383 0.00359 -0.03256
O2 0.04332 -0.05142 -0.18477
O3 -0.00376 -0.00288 -0.00153
O4 0.00111 0.00468 0.00138
F1 0.00061 0.00158 0.00237
F2 0.00016 0.00029 0.00160
F3 0.00001 0.00244 0.00184
F4 -0.00007 -0.00165 0.00178
F5 0.00010 -0.00096 0.00524
F6 0.00097 -0.00007 0.00390
F7 0.00052 0.00226 -0.00130
F8 0.00061 -0.00006 -0.00095
F9 0.00073 0.00267 -0.00706
F10 0.00043 -0.00053 -0.00634
F11 -0.00791 0.00106 0.01242
F12 0.00149 0.00059 0.00242
F13 -0.00425 -0.01041 -0.00633
F14 -0.00027 -0.00137 0.00388
F15 0.00037 -0.00020 0.00426
F16 -0.00026 -0.00116 0.00546
F17 0.00053 -0.00118 0.00371
F18 -0.00036 0.00054 0.00421
F19 0.00007 -0.00149 0.00444
F20 0.00008 -0.00015 0.00361
F21 0.00200 0.00033 0.00184
F22 0.00430 0.00122 0.01107
F23 0.00014 0.00545 0.01148
F24 -0.01039 0.00743 -0.01449
F25 0.00463 0.00243 0.00005
F26 -0.00074 -0.00134 0.00329
F27 0.00533 0.01346 -0.00098
F28 0.00510 -0.00803 -0.00672
Mg1 0.00075 0.00090 -0.01079
Mg2 -0.00049 0.00179 -0.00819
Mg3 0.00025 0.00068 -0.00305
Mg4 0.00098 -0.00495 -0.00367
Mg5 -0.00165 -0.00235 -0.00764
Mg6 -0.00028 0.00222 -0.00593
Mg7 -0.00192 -0.00770 0.00538
Mg8 0.00002 0.00342 0.00603
Mg9 0.00125 0.00427 -0.00772
Mg10 -0.00146 -0.00165 -0.00836
Sn1 0.00028 0.00130 -0.00011
Sn2 -0.00115 -0.00001 -0.00551
Sn3 -0.02716 0.01052 0.11012
Sn4 -0.00730 0.01289 0.02115
Sn5 -0.01856 -0.01004 0.04074
Sn6 0.01141 0.02885 0.04204
Sn7 -0.00134 -0.00439 0.00410
Sn8 -0.00207 -0.00286 0.00421

O2 moved by -0.00137 -0.00004 -0.01494
O1 -0.00696 -0.00060 0.03041
O2 -0.05214 0.04835 0.19018
O3 -0.00400 -0.00497 -0.00705
O4 0.00187 0.00289 -0.00472
F1 -0.00039 -0.00207 -0.00189
F2 -0.00013 0.00004 -0.00195
F3 -0.00044 -0.00177 -0.00214
F4 -0.00043 0.00102 -0.00075
F5 0.00032 -0.00038 -0.00603
F6 0.00115 0.00017 -0.00460
F7 0.00070 -0.00165 0.00172
F8 0.00053 -0.00108 0.00105
F9 0.00076 -0.00346 0.00716
F10 0.00092 0.00371 0.00806
F11 0.00756 -0.00154 -0.01066
F12 0.00087 -0.00232 -0.00429
F13 0.00418 0.01114 0.00475
F14 0.00011 0.00256 -0.00462
F15 0.00006 -0.00064 -0.00453
F16 -0.00034 -0.00021 -0.00443
F17 0.00065 0.00092 -0.00393
F18 0.00077 -0.00077 -0.00426
F19 -0.00041 0.00151 -0.00469
F20 -0.00027 0.00071 -0.00380
F21 0.00113 0.00429 -0.00351
F22 -0.00483 -0.00367 -0.00808
F23 -0.00007 -0.00646 -0.01256
F24 0.01040 -0.00798 0.01470
F25 0.00367 0.00264 -0.00217
F26 -0.00057 -0.00344 -0.00196
F27 -0.00640 -0.01374 0.00247
F28 -0.00435 0.00705 0.00812
Mg1 -0.00130 0.00004 0.01048
Mg2 0.00045 -0.00136 0.00765
Mg3 -0.00006 -0.00072 0.00346
Mg4 -0.00124 0.00457 0.00500
Mg5 0.00228 0.00205 0.00792
Mg6 0.00014 -0.00216 0.00577
Mg7 0.00180 0.00610 -0.00641
Mg8 -0.00020 -0.00128 -0.00705
Mg9 0.00005 0.00103 0.01046
Mg10 -0.00058 0.00091 0.00775
Sn1 0.00122 -0.00230 0.00968
Sn2 -0.00169 0.00288 0.00688
Sn3 0.03306 -0.01288 -0.11860
Sn4 0.00505 -0.01354 -0.02032
Sn5 0.01959 0.01421 -0.04097
Sn6 -0.00720 -0.02944 -0.04077
Sn7 -0.00326 0.00609 -0.00287
Sn8 -0.00203 -0.00443 -0.00406

O3 moved by 0.01500 0.00001 0.00002
O1 -0.00122 -0.00229 -0.00234
O2 -0.00190 -0.00442 -0.00017
O3 -0.16339 0.04759 0.02617
O4 0.07326 0.00761 -0.00580
F1 -0.00003 -0.00135 -0.00110
F2 0.00005 -0.00029 -0.00079
F3 -0.00002 0.00023 -0.00025
F4 -0.00046 -0.00028 -0.00141
F5 -0.00034 -0.00079 0.00069
F6 0.00131 0.00109 -0.00035
F7 0.00023 0.00051 -0.00053
F8 0.00093 -0.00046 -0.00111
F9 0.00155 0.00381 -0.00731
F10 0.00626 0.00668 0.00553
F11 -0.00005 -0.00124 0.00058
F12 -0.00317 -0.00044 0.00437
F13 0.00113 -0.00133 -0.00360
F14 0.00041 0.00110 -0.00163
F15 0.00016 0.00091 0.00057
F16 -0.00031 0.00142 0.00168
F17 0.00031 0.00350 -0.00655
F18 0.00042 -0.00060 0.00130
F19 -0.00052 0.00127 -0.00030
F20 -0.00001 0.00074 -0.00008
F21 0.00440 0.00066 0.00741
F22 -0.00025 -0.00237 0.00132
F23 -0.00010 -0.00084 -0.00061
F24 -0.00093 -0.00075 0.00085
F25 0.01014 0.00260 -0.00214
F26 0.00375 -0.00035 0.00494
F27 0.00028 -0.00088 0.00235
F28 -0.00033 -0.00121 -0.00111
Mg1 -0.00003 -0.00041 -0.00149
Mg2 -0.00084 -0.00279 0.00045
Mg3 -0.00075 0.00040 0.00373
Mg4 0.00050 0.00089 0.00128
Mg5 -0.00015 0.00097 -0.00004
Mg6 0.00140 -0.00100 0.00206
Mg7 -0.00044 -0.00263 0.00168
Mg8 -0.00020 -0.00057 0.00075
Mg9 0.00246 0.00059 0.00039
Mg10 -0.00183 -0.00267 -0.00213
Sn1 -0.00806 -0.00567 -0.00007
Sn2 0.01816 0.00229 -0.02411
Sn3 0.00134 0.00254 -0.00135
Sn4 -0.00061 0.00231 0.00379
Sn5 -0.00013 0.00532 0.00029
Sn6 0.00235 0.00283 0.00030
Sn7 0.03367 -0.03172 -0.02496
Sn8 0.02158 -0.03050 0.01883

O3 moved by -0.01500 -0.00001 -0.00002
O1 -0.00202 0.00538 0.00007
O2 -0.00324 -0.00002 -0.00031
O3 0.15354 -0.05521 -0.03188
O4 -0.06982 0.00040 0.00223
F1 0.00025 0.00087 0.00158
F2 -0.00001 0.00062 0.00045
F3 -0.00040 0.00046 -0.00003
F4 -0.00004 -0.00037 0.00245
F5 0.00076 -0.00054 -0.00143
F6 0.00082 -0.00099 -0.00031
F7 0.00098 0.00012 0.00093
F8 0.00021 -0.00067 0.00118
F9 -0.00004 -0.00453 0.00718
F10 -0.00495 -0.00352 -0.00401
F11 0.00005 0.00061 0.00060
F12 0.00552 -0.00130 -0.00625
F13 -0.00123 0.00198 0.00190
F14 -0.00059 0.00007 0.00095
F15 0.00027 -0.00176 -0.00083
F16 -0.00029 -0.00278 -0.00064
F17 0.00085 -0.00375 0.00635
F18 -0.00001 0.00038 -0.00132
F19 0.00018 -0.00126 0.00008
F20 -0.00019 -0.00018 -0.00007
F21 -0.00110 0.00392 -0.00886
F22 -0.00058 -0.00012 0.00142
F23 0.00018 -0.00015 -0.00039
F24 0.00084 0.00030 -0.00080
F25 -0.00196 0.00254 0.00007
F26 -0.00511 -0.00442 -0.00345
F27 -0.00127 0.00090 -0.00080
F28 0.00114 0.00007 0.00240
Mg1 -0.00052 0.00134 0.00111
Mg2 0.00080 0.00323 -0.00105
Mg3 0.00095 -0.00043 -0.00334
Mg4 -0.00075 -0.00130 0.00001
Mg5 0.00077 -0.00129 0.00027
Mg6 -0.00154 0.00108 -0.00227
Mg7 0.00029 0.00095 -0.00264
Mg8 -0.00001 0.00272 -0.00170
Mg9 -0.00116 0.00466 0.00232
Mg10 -0.00021 0.00200 0.00150
Sn1 0.00990 0.00478 0.00962
Sn2 -0.02133 0.00020 0.02622
Sn3 0.00092 -0.00225 0.00043
Sn4 -0.00150 -0.00288 -0.00246
Sn5 0.00220 -0.00070 -0.00082
Sn6 0.00074 -0.00525 0.00010
Sn7 -0.03551 0.03130 0.02414
Sn8 -0.02680 0.02479 -0.01989

O3 moved by 0.00006 0.01500 -0.00001
O1 -0.00585 0.01175 -0.00092
O2 -0.00091 0.00722 0.00062
O3 0.04712 -0.11767 0.02890
O4 0.00114 -0.01772 -0.00233
F1 -0.00003 -0.00151 -0.00046
F2 0.00009 -0.00062 -0.00054
F3 -0.00019 -0.00017 -0.00024
F4 -0.00034 -0.00049 0.00044
F5 -0.00044 -0.00029 0.00181
F6 0.00087 0.00118 -0.00142
F7 0.00052 -0.00074 0.00005
F8 0.00068 -0.00159 0.00011
F9 0.00434 -0.00868 -0.00090
F10 -0.00201 -0.01259 0.00221
F11 0.00125 0.00499 0.00129
F12 0.00026 0.00923 -0.01095
F13 -0.00052 0.00309 0.00308
F14 0.00004 0.00099 -0.00079
F15 0.00007 0.00212 -0.00006
F16 -0.00042 0.00438 0.00156
F17 0.00032 0.00125 -0.00197
F18 0.00054 -0.00092 0.00270
F19 -0.00030 0.00133 -0.00001
F20 -0.00001 0.00130 0.00023
F21 -0.00015 -0.00758 -0.00089
F22 -0.00237 0.00628 -0.00109
F23 -0.00009 -0.00057 -0.00003
F24 0.00053 0.00148 -0.00335
F25 0.01720 0.00435 -0.00146
F26 -0.00104 -0.00210 -0.00256
F27 -0.00146 0.00231 -0.00351
F28 0.00056 0.00084 0.00245
Mg1 -0.00007 -0.00168 -0.00260
Mg2 -0.00011 -0.00242 0.00026
Mg3 -0.00028 0.00073 0.00142
Mg4 0.00049 0.00170 0.00050
Mg5 -0.00023 0.00085 -0.00093
Mg6 0.00036 -0.00065 0.00101
Mg7 0.00036 0.00230 0.00037
Mg8 0.00051 0.00338 -0.00180
Mg9 0.00208 -0.00429 0.00005
Mg10 0.00065 -0.00771 0.00180
Sn1 -0.00969 0.02257 0.00437
Sn2 -0.00357 0.01825 -0.00049
Sn3 0.00146 -0.00553 0.00246
Sn4 -0.00235 -0.00511 -0.00145
Sn5 0.00024 -0.01095 0.00391
Sn6 0.00289 -0.01430 -0.00320
Sn7 -0.01957 0.04895 0.01487
Sn8 -0.03258 0.06305 -0.03253

O3 moved by -0.00006 -0.01500 0.00001
O1 0.00262 -0.00860 -0.00137
O2 -0.00427 -0.01166 -0.00111
O3 -0.05432 0.10865 -0.03548
O4 0.00177 0.02499 -0.00090
F1 0.00025 0.00101 0.00093
F2 -0.00006 0.00094 0.00019
F3 -0.00023 0.00086 -0.00004
F4 -0.00016 -0.00016 0.00057
F5 0.00085 -0.00104 -0.00253
F6 0.00126 -0.00107 0.00078
F7 0.00070 0.00136 0.00035
F8 0.00045 0.00045 -0.00003
F9 -0.00288 0.00792 0.00095
F10 0.00342 0.01568 -0.00054
F11 -0.00125 -0.00560 -0.00012
F12 0.00218 -0.01137 0.00947
F13 0.00042 -0.00242 -0.00479
F14 -0.00021 0.00019 0.00010
F15 0.00036 -0.00295 -0.00019
F16 -0.00019 -0.00572 -0.00050
F17 0.00084 -0.00144 0.00168
F18 -0.00013 0.00069 -0.00269
F19 -0.00004 -0.00129 -0.00021
F20 -0.00019 -0.00073 -0.00039
F21 0.00328 0.01205 -0.00077
F22 0.00153 -0.00878 0.00383
F23 0.00016 -0.00043 -0.00098
F24 -0.00060 -0.00195 0.00339
F25 -0.00878 0.00081 -0.00066
F26 -0.00032 -0.00266 0.00407
F27 0.00045 -0.00227 0.00500
F28 0.00025 -0.00195 -0.00115
Mg1 -0.00047 0.00260 0.00219
Mg2 0.00007 0.00280 -0.00087
Mg3 0.00047 -0.00075 -0.00099
Mg4 -0.00074 -0.00209 0.00080
Mg5 0.00084 -0.00115 0.00115
Mg6 -0.00048 0.00070 -0.00120
Mg7 -0.00049 -0.00394 -0.00135
Mg8 -0.00072 -0.00123 0.00085
Mg9 -0.00078 0.00955 0.00266
Mg10 -0.00274 0.00702 -0.00244
Sn1 0.01151 -0.02277 0.00555
Sn2 0.00055 -0.01557 0.00207
Sn3 0.00078 0.00578 -0.00335
Sn4 0.00025 0.00450 0.00279
Sn5 0.00188 0.01549 -0.00439
Sn6 0.00014 0.01185 0.00362
Sn7 0.01647 -0.04796 -0.01454
Sn8 0.02630 -0.06832 0.03058

O3 moved by 0.00137 0.00004 0.01494
O1 -0.00291 0.00312 0.00275
O2 0.00000 -0.00278 0.00230
O3 0.01219 0.03235 -0.16031
O4 0.00737 0.00162 -0.02665
F1 0.00055 0.00135 0.00428
F2 -0.00003 0.00072 0.00309
F3 -0.00033 0.00045 0.00342
F4 -0.00010 -0.00004 0.00548
F5 0.00029 -0.00006 0.00051
F6 0.00091 -0.00192 0.00130
F7 0.00069 0.00011 0.00430
F8 0.00062 0.00024 0.00456
F9 -0.00518 -0.00077 0.01118
F10 0.00377 0.00040 0.01014
F11 -0.00028 -0.00267 -0.00539
F12 0.00585 -0.01148 -0.00469
F13 -0.00016 0.00187 0.00147
F14 -0.00079 -0.00055 0.00392
F15 0.00013 -0.00215 -0.00160
F16 -0.00052 -0.00006 0.00026
F17 0.00165 -0.00571 0.01121
F18 -0.00010 0.00094 0.00223
F19 0.00029 -0.00177 0.00181
F20 0.00003 -0.00002 0.00158
F21 0.00114 0.01253 0.00092
F22 -0.00077 0.00037 -0.00531
F23 0.00000 0.00031 0.00263
F24 -0.00069 -0.00143 0.00161
F25 0.01385 0.00511 -0.00759
F26 -0.00967 -0.00960 -0.01657
F27 0.00002 -0.00189 0.00407
F28 0.00038 0.00000 0.00209
Mg1 -0.00012 0.00047 -0.00323
Mg2 0.00106 0.00490 -0.00427
Mg3 0.00106 -0.00057 -0.00961
Mg4 -0.00061 -0.00187 -0.00599
Mg5 0.00031 -0.00220 -0.00467
Mg6 -0.00205 0.00203 -0.00704
Mg7 -0.00064 0.00062 -0.00828
Mg8 0.00052 -0.00107 -0.00923
Mg9 0.00174 0.00121 0.00646
Mg10 -0.00234 0.00471 0.00561
Sn1 -0.01236 -0.00820 0.02814
Sn2 -0.01610 -0.00365 0.07424
Sn3 0.00170 0.00226 -0.00607
Sn4 -0.00129 -0.00078 -0.00474
Sn5 0.00068 0.00527 0.00240
Sn6 0.00201 -0.00382 0.00399
Sn7 -0.01580 0.01226 0.03806
Sn8 0.01403 -0.03016 0.04522

O3 moved by -0.00137 -0.00004 -0.01494
O1 -0.00034 0.00003 -0.00500
O2 -0.00513 -0.00164 -0.00277
O3 -0.01736 -0.04018 0.14976
O4 -0.00456 0.00581 0.02337
F1 -0.00033 -0.00180 -0.00377
F2 0.00007 -0.00039 -0.00341
F3 -0.00010 0.00026 -0.00369
F4 -0.00039 -0.00062 -0.00441
F5 0.00014 -0.00127 -0.00127
F6 0.00120 0.00199 -0.00194
F7 0.00053 0.00053 -0.00388
F8 0.00051 -0.00137 -0.00447
F9 0.00702 0.00010 -0.01169
F10 -0.00270 0.00277 -0.00878
F11 0.00028 0.00201 0.00652
F12 -0.00345 0.00957 0.00284
F13 0.00005 -0.00120 -0.00313
F14 0.00062 0.00171 -0.00457
F15 0.00030 0.00128 0.00133
F16 -0.00009 -0.00133 0.00078
F17 -0.00046 0.00542 -0.01132
F18 0.00050 -0.00115 -0.00227
F19 -0.00062 0.00176 -0.00202
F20 -0.00023 0.00057 -0.00173
F21 0.00225 -0.00780 -0.00221
F22 -0.00008 -0.00284 0.00803
F23 0.00008 -0.00129 -0.00362
F24 0.00059 0.00096 -0.00153
F25 -0.00557 0.00001 0.00553
F26 0.00828 0.00474 0.01781
F27 -0.00100 0.00192 -0.00251
F28 0.00046 -0.00113 -0.00077
Mg1 -0.00043 0.00048 0.00285
Mg2 -0.00109 -0.00441 0.00363
Mg3 -0.00085 0.00054 0.00993
Mg4 0.00035 0.00142 0.00725
Mg5 0.00031 0.00186 0.00489
Mg6 0.00189 -0.00193 0.00679
Mg7 0.00050 -0.00233 0.00731
Mg8 -0.00073 0.00325 0.00826
Mg9 -0.00045 0.00410 -0.00373
Mg10 0.00030 -0.00532 -0.00621
Sn1 0.01407 0.00740 -0.01823
Sn2 0.01107 0.00491 -0.06915
Sn3 0.00056 -0.00197 0.00511
Sn4 -0.00082 0.00017 0.00601
Sn5 0.00142 -0.00071 -0.00287
Sn6 0.00107 0.00136 -0.00355
Sn7 0.01217 -0.01117 -0.03717
Sn8 -0.01982 0.02495 -0.04633

O4 moved by 0.01500 0.00001 0.00002
O1 -0.00135 0.00307 0.00012
O2 -0.00275 0.00168 -0.00059
O3 0.06749 -0.00473 -0.00489
O4 -0.21330 -0.04744 0.06602
F1 0.00016 0.00025 0.00009
F2 -0.00004 0.00041 -0.00066
F3 -0.00026 0.00044 -0.00129
F4 -0.00011 -0.00049 0.00055
F5 0.00146 -0.00099 -0.00149
F6 0.00093 -0.00028 -0.00055
F7 0.00098 0.00019 -0.00064
F8 0.00022 -0.00085 -0.00042
F9 0.00790 -0.00493 0.00669
F10 0.00267 -0.00329 -0.00845
F11 -0.00003 0.00119 0.00174
F12 0.00310 -0.00342 -0.00267
F13 -0.00077 0.00050 0.00028
F14 -0.00025 0.00047 -0.00047
F15 0.00028 -0.00090 -0.00005
F16 -0.00032 -0.00355 -0.00045
F17 0.00052 -0.00117 0.00145
F18 -0.00027 0.00001 -0.00222
F19 -0.00002 -0.00056 -0.00051
F20 -0.00023 -0.00011 -0.00055
F21 0.00548 0.00555 -0.00870
F22 0.00034 -0.00052 0.00249
F23 0.00018 -0.00044 -0.00139
F24 0.00152 0.00202 -0.00275
F25 0.00735 0.01365 0.00808
F26 -0.00264 -0.00393 0.00159
F27 -0.00128 0.00097 -0.00068
F28 0.00111 -0.00034 0.00191
Mg1 -0.00049 0.00159 0.00215
Mg2 0.00027 0.00131 0.00000
Mg3 0.00046 -0.00016 0.00026
Mg4 -0.00048 -0.00075 0.00243
Mg5 0.00068 -0.00052 0.00167
Mg6 -0.00060 0.00027 0.00007
Mg7 -0.00037 0.00056 0.00015
Mg8 -0.00038 0.00337 0.00161
Mg9 -0.00419 0.00520 0.00025
Mg10 -0.00058 0.00086 -0.00059
Sn1 0.04979 -0.03662 -0.03408
Sn2 -0.01031 0.00773 -0.00412
Sn3 0.00190 -0.00316 0.00192
Sn4 -0.00081 -0.00192 -0.00092
Sn5 0.00227 -0.00255 -0.00092
Sn6 0.00074 -0.00441 -0.00087
Sn7 0.03149 0.03674 0.01904
Sn8 0.05255 0.03998 -0.03966

O4 moved by -0.01500 -0.00001 -0.00002
O1 -0.00188 0.00005 -0.00238
O2 -0.00241 -0.00607 0.00015
O3 -0.07558 -0.00348 -0.00365
O4 0.21477 0.05248 -0.06688
F1 0.00007 -0.00072 0.00042
F2 0.00008 -0.00008 0.00032
F3 -0.00017 0.00026 0.00102
F4 -0.00038 -0.00017 0.00051
F5 -0.00104 -0.00034 0.00074
F6 0.00119 0.00036 -0.00011
F7 0.00024 0.00044 0.00105
F8 0.00091 -0.00029 0.00051
F9 -0.00641 0.00416 -0.00677
F10 -0.00129 0.00638 0.00987
F11 0.00004 -0.00182 -0.00058
F12 -0.00068 0.00163 0.00080
F13 0.00067 0.00016 -0.00196
F14 0.00008 0.00069 -0.00020
F15 0.00015 0.00005 -0.00022
F16 -0.00029 0.00218 0.00148
F17 0.00065 0.00088 -0.00159
F18 0.00068 -0.00023 0.00221
F19 -0.00031 0.00056 0.00029
F20 0.00003 0.00067 0.00040
F21 -0.00228 -0.00098 0.00713
F22 -0.00118 -0.00196 0.00024
F23 -0.00010 -0.00054 0.00040
F24 -0.00159 -0.00247 0.00278
F25 0.00097 -0.00845 -0.01010
F26 0.00125 -0.00080 -0.00024
F27 0.00027 -0.00093 0.00220
F28 -0.00028 -0.00077 -0.00059
Mg1 -0.00006 -0.00066 -0.00253
Mg2 -0.00030 -0.00085 -0.00061
Mg3 -0.00026 0.00014 0.00009
Mg4 0.00023 0.00033 -0.00116
Mg5 -0.00006 0.00019 -0.00145
Mg6 0.00044 -0.00018 -0.00030
Mg7 0.00023 -0.00223 -0.00115
Mg8 0.00016 -0.00120 -0.00257
Mg9 0.00548 0.00009 0.00249
Mg10 -0.00148 -0.00152 0.00000
Sn1 -0.04971 0.03760 0.04600
Sn2 0.00754 -0.00475 0.00530
Sn3 0.00036 0.00340 -0.00285
Sn4 -0.00129 0.00132 0.00222
Sn5 -0.00022 0.00710 0.00039
Sn6 0.00236 0.00193 0.00126
Sn7 -0.03705 -0.03707 -0.01898
Sn8 -0.05254 -0.04450 0.03662

O4 moved by 0.00006 0.01500 -0.00001
O1 -0.00352 0.01164 -0.00170
O2 0.00219 0.00767 0.00020
O3 -0.00001 -0.02516 -0.00663
O4 -0.04745 -0.17651 -0.06055
F1 0.00008 -0.00130 0.00048
F2 0.00003 -0.00049 -0.00002
F3 -0.00016 -0.00014 0.00042
F4 -0.00022 -0.00043 0.00128
F5 -0.00032 0.00027 0.00279
F6 0.00112 0.00091 -0.00096
F7 0.00048 -0.00082 0.00075
F8 0.00068 -0.00134 0.00075
F9 0.00458 -0.01317 0.00113
F10 -0.00482 -0.00455 0.00671
F11 0.00186 0.00707 0.00144
F12 0.00206 -0.00022 -0.00300
F13 -0.00037 0.00233 0.00224
F14 -0.00005 0.00088 -0.00009
F15 -0.00030 0.00236 -0.00027
F16 0.00019 0.00307 0.00132
F17 0.00070 0.00049 -0.00079
F18 0.00059 -0.00067 0.00226
F19 -0.00020 0.00111 0.00035
F20 -0.00010 0.00120 0.00053
F21 0.00344 -0.00717 -0.00470
F22 -0.00274 0.00618 -0.00215
F23 0.00001 -0.00051 0.00063
F24 0.00027 0.00187 -0.00371
F25 0.00775 0.01912 0.00964
F26 -0.00378 0.00842 -0.00822
F27 -0.00081 0.00073 -0.00063
F28 0.00081 0.00203 0.00443
Mg1 -0.00056 -0.00155 -0.00296
Mg2 0.00008 -0.00183 -0.00049
Mg3 -0.00010 0.00077 -0.00031
Mg4 0.00018 0.00139 -0.00069
Mg5 0.00025 0.00052 -0.00215
Mg6 0.00011 -0.00047 -0.00022
Mg7 -0.00062 0.00213 -0.00053
Mg8 -0.00046 0.00288 -0.00304
Mg9 0.00206 -0.00690 -0.00004
Mg10 -0.00234 -0.00685 0.00300
Sn1 -0.03332 0.06636 0.04323
Sn2 0.00899 0.00593 0.01242
Sn3 0.00251 -0.00370 0.00095
Sn4 -0.00145 -0.00597 -0.00238
Sn5 -0.00183 -0.00730 0.00380
Sn6 0.00237 -0.01542 -0.00175
Sn7 0.02726 0.07293 0.02910
Sn8 0.03487 0.05222 -0.02183

O4 moved by -0.00006 -0.01500 0.00001
O1 0.00027 -0.00852 -0.00061
O2 -0.00734 -0.01217 -0.00067
O3 -0.00784 0.01759 -0.00189
O4 0.05393 0.18585 0.05798
F1 0.00014 0.00082 0.00001
F2 0.00000 0.00082 -0.00032
F3 -0.00027 0.00083 -0.00070
F4 -0.00028 -0.00021 -0.00024
F5 0.00074 -0.00160 -0.00351
F6 0.00100 -0.00081 0.00031
F7 0.00074 0.00145 -0.00035
F8 0.00045 0.00021 -0.00067
F9 -0.00303 0.01250 -0.00107
F10 0.00616 0.00774 -0.00513
F11 -0.00187 -0.00772 -0.00025
F12 0.00030 -0.00146 0.00121
F13 0.00028 -0.00166 -0.00393
F14 -0.00012 0.00029 -0.00059
F15 0.00074 -0.00320 0.00002
F16 -0.00079 -0.00444 -0.00028
F17 0.00047 -0.00074 0.00058
F18 -0.00018 0.00044 -0.00228
F19 -0.00014 -0.00110 -0.00057
F20 -0.00010 -0.00064 -0.00068
F21 -0.00023 0.01171 0.00303
F22 0.00190 -0.00868 0.00490
F23 0.00007 -0.00048 -0.00163
F24 -0.00036 -0.00235 0.00376
F25 0.00085 -0.01350 -0.01124
F26 0.00253 -0.01364 0.00991
F27 -0.00019 -0.00071 0.00217
F28 0.00000 -0.00316 -0.00316
Mg1 0.00001 0.00248 0.00257
Mg2 -0.00012 0.00226 -0.00012
Mg3 0.00030 -0.00079 0.00070
Mg4 -0.00044 -0.00180 0.00198
Mg5 0.00038 -0.00083 0.00237
Mg6 -0.00025 0.00054 0.00002
Mg7 0.00047 -0.00380 -0.00046
Mg8 0.00027 -0.00075 0.00209
Mg9 -0.00079 0.01215 0.00276
Mg10 0.00034 0.00619 -0.00363
Sn1 0.03279 -0.06612 -0.03139
Sn2 -0.01186 -0.00327 -0.01113
Sn3 -0.00025 0.00400 -0.00188
Sn4 -0.00067 0.00539 0.00374
Sn5 0.00380 0.01200 -0.00437
Sn6 0.00080 0.01305 0.00217
Sn7 -0.03501 -0.07477 -0.03059
Sn8 -0.03761 -0.05941 0.02108

O4 moved by 0.00137 0.00004 0.01494
O1 -0.00160 0.00389 0.00047
O2 -0.00159 -0.00086 0.00270
O3 -0.00126 -0.00473 -0.02905
O4 0.04940 -0.06110 -0.16038
F1 0.00013 -0.00014 0.00262
F2 0.00027 0.00009 0.00227
F3 -0.00035 0.00013 0.00264
F4 -0.00024 -0.00011 0.00347
F5 -0.00014 0.00029 0.00247
F6 0.00122 -0.00067 0.00090
F7 0.00077 -0.00019 0.00352
F8 0.00053 -0.00019 0.00307
F9 0.00630 0.00259 0.01080
F10 -0.00647 0.00247 0.01190
F11 -0.00008 -0.00185 -0.00479
F12 0.00584 -0.00721 -0.00823
F13 0.00010 0.00121 0.00038
F14 -0.00030 0.00012 0.00229
F15 0.00008 -0.00019 -0.00052
F16 0.00002 0.00167 0.00084
F17 0.00023 -0.00185 0.00406
F18 0.00041 0.00046 0.00263
F19 -0.00002 -0.00017 0.00138
F20 -0.00003 0.00062 0.00140
F21 -0.00679 0.00368 0.01324
F22 -0.00097 0.00156 -0.00457
F23 0.00000 -0.00008 0.00225
F24 -0.00045 -0.00171 0.00134
F25 0.00775 0.01890 0.00293
F26 -0.00265 -0.01126 -0.00285
F27 -0.00062 -0.00049 0.00112
F28 0.00029 0.00094 0.00267
Mg1 -0.00042 -0.00073 -0.00391
Mg2 0.00028 0.00113 -0.00304
Mg3 0.00023 0.00009 -0.00521
Mg4 -0.00013 -0.00040 -0.00485
Mg5 0.00029 -0.00071 -0.00443
Mg6 -0.00059 0.00108 -0.00461
Mg7 0.00069 0.00136 -0.00706
Mg8 -0.00061 -0.00054 -0.00660
Mg9 0.00226 -0.00457 0.00371
Mg10 -0.00107 0.00145 0.00398
Sn1 -0.02770 0.03071 0.05914
Sn2 -0.01415 0.01521 0.00902
Sn3 0.00087 0.00062 -0.00402
Sn4 -0.00072 -0.00176 -0.00308
Sn5 0.00128 0.00199 0.00254
Sn6 0.00173 -0.00541 0.00349
Sn7 0.01973 0.03678 0.04729
Sn8 -0.03177 -0.02210 0.04466

O4 moved by -0.00137 -0.00004 -0.01494
O1 -0.00164 -0.00077 -0.00273
O2 -0.00356 -0.00359 -0.00314
O3 -0.00646 -0.00309 0.02035
O4 -0.04407 0.06769 0.15625
F1 0.00009 -0.00033 -0.00211
F2 -0.00023 0.00024 -0.00259
F3 -0.00008 0.00057 -0.00291
F4 -0.00025 -0.00054 -0.00241
F5 0.00057 -0.00163 -0.00321
F6 0.00090 0.00075 -0.00155
F7 0.00045 0.00083 -0.00312
F8 0.00060 -0.00094 -0.00298
F9 -0.00516 -0.00336 -0.01115
F10 0.00818 0.00055 -0.01075
F11 0.00007 0.00119 0.00593
F12 -0.00340 0.00537 0.00633
F13 -0.00021 -0.00055 -0.00204
F14 0.00012 0.00103 -0.00295
F15 0.00035 -0.00066 0.00026
F16 -0.00062 -0.00304 0.00019
F17 0.00093 0.00156 -0.00419
F18 -0.00001 -0.00066 -0.00266
F19 -0.00031 0.00017 -0.00159
F20 -0.00017 -0.00006 -0.00155
F21 0.00960 0.00083 -0.01434
F22 0.00014 -0.00402 0.00728
F23 0.00008 -0.00090 -0.00324
F24 0.00034 0.00124 -0.00126
F25 0.00072 -0.01339 -0.00489
F26 0.00132 0.00644 0.00418
F27 -0.00036 0.00052 0.00043
F28 0.00055 -0.00207 -0.00135
Mg1 -0.00013 0.00167 0.00352
Mg2 -0.00031 -0.00065 0.00242
Mg3 -0.00003 -0.00011 0.00555
Mg4 -0.00013 -0.00004 0.00612
Mg5 0.00033 0.00038 0.00464
Mg6 0.00043 -0.00098 0.00436
Mg7 -0.00083 -0.00307 0.00609
Mg8 0.00041 0.00272 0.00565
Mg9 -0.00098 0.00983 -0.00100
Mg10 -0.00099 -0.00209 -0.00457
Sn1 0.02698 -0.02962 -0.04793
Sn2 0.01120 -0.01225 -0.00742
Sn3 0.00138 -0.00034 0.00305
Sn4 -0.00139 0.00117 0.00437
Sn5 0.00076 0.00259 -0.00302
Sn6 0.00140 0.00295 -0.00306
Sn7 -0.02555 -0.03698 -0.04653
Sn8 0.02894 0.01543 -0.04471

F1 moved by 0.01500 0.00001 0.00002
O1 -0.00156 0.00155 -0.00102
O2 -0.00281 -0.00219 0.00029
O3 -0.00403 -0.00406 -0.00382
O4 0.00154 0.00374 -0.00165
F1 -0.11565 -0.03126 -0.00529
F2 0.02226 -0.00034 0.00024
F3 0.01164 -0.00631 -0.00861
F4 -0.00116 -0.00290 0.00174
F5 -0.00156 -0.00058 -0.00091
F6 0.00120 0.00007 -0.00032
F7 0.00458 -0.00005 0.00603
F8 0.00011 0.00144 -0.00599
F9 0.00101 -0.00043 0.00005
F10 0.00045 0.00157 0.00098
F11 -0.00002 -0.00028 0.00067
F12 0.00103 -0.00061 -0.00079
F13 -0.00017 0.00062 -0.00082
F14 0.00045 0.00119 -0.00032
F15 0.00016 -0.00036 -0.00012
F16 -0.00028 -0.00068 0.00049
F17 -0.00214 0.00037 -0.00010
F18 0.00976 -0.00037 -0.00012
F19 -0.00024 0.00061 -0.00047
F20 0.00021 -0.00039 0.00016
F21 0.00186 0.00225 -0.00104
F22 -0.00042 -0.00125 0.00143
F23 0.00093 0.01546 0.00362
F24 0.00041 -0.00030 -0.00025
F25 0.00418 0.00250 -0.00093
F26 -0.00061 -0.00236 0.00075
F27 -0.00114 -0.00030 0.00055
F28 0.00070 -0.00076 0.00079
Mg1 -0.00191 -0.00086 0.00155
Mg2 0.00032 -0.00012 -0.00031
Mg3 0.02031 0.01771 -0.00693
Mg4 0.03833 0.00985 0.01404
Mg5 0.01648 -0.00589 0.00031
Mg6 -0.00142 0.00223 0.00051
Mg7 -0.00246 -0.00141 0.00209
Mg8 0.00201 0.00181 -0.00175
Mg9 0.00074 0.00265 0.00140
Mg10 -0.00100 -0.00043 -0.00037
Sn1 0.00042 -0.00047 0.00480
Sn2 -0.00098 0.00144 0.00030
Sn3 0.00140 0.00020 -0.00171
Sn4 -0.00126 -0.00048 0.00073
Sn5 0.00110 0.00241 -0.00036
Sn6 0.00153 -0.00135 0.00002
Sn7 -0.00221 0.00077 0.00056
Sn8 -0.00211 -0.00361 -0.00010

F1 moved by -0.01500 -0.00001 -0.00002
O1 -0.00168 0.00156 -0.00126
O2 -0.00234 -0.00223 -0.00076
O3 -0.00374 -0.00379 -0.00474
O4 0.00145 0.00380 -0.00168
F1 0.11139 0.02942 0.00329
F2 -0.02222 0.00037 -0.00054
F3 -0.01216 0.00722 0.00857
F4 0.00061 0.00227 -0.00070
F5 0.00196 -0.00081 0.00021
F6 0.00093 0.00001 -0.00035
F7 -0.00338 0.00067 -0.00554
F8 0.00110 -0.00256 0.00605
F9 0.00049 -0.00032 -0.00003
F10 0.00090 0.00159 0.00068
F11 0.00002 -0.00035 0.00050
F12 0.00135 -0.00113 -0.00104
F13 0.00008 0.00006 -0.00088
F14 -0.00060 -0.00005 -0.00035
F15 0.00027 -0.00048 -0.00014
F16 -0.00033 -0.00067 0.00056
F17 0.00330 -0.00054 -0.00004
F18 -0.00935 0.00030 0.00005
F19 -0.00010 -0.00060 0.00025
F20 -0.00039 0.00097 -0.00031
F21 0.00128 0.00232 -0.00062
F22 -0.00042 -0.00122 0.00131
F23 -0.00104 -0.01647 -0.00460
F24 -0.00050 -0.00016 0.00030
F25 0.00415 0.00260 -0.00116
F26 -0.00073 -0.00241 0.00064
F27 0.00015 0.00032 0.00098
F28 0.00011 -0.00036 0.00051
Mg1 0.00141 0.00176 -0.00195
Mg2 -0.00037 0.00056 -0.00029
Mg3 -0.02039 -0.01886 0.00769
Mg4 -0.03337 -0.00876 -0.01093
Mg5 -0.01615 0.00640 -0.00017
Mg6 0.00134 -0.00206 -0.00073
Mg7 0.00228 -0.00023 -0.00311
Mg8 -0.00219 0.00034 0.00079
Mg9 0.00058 0.00261 0.00130
Mg10 -0.00104 -0.00024 -0.00024
Sn1 0.00104 -0.00049 0.00477
Sn2 -0.00186 0.00143 0.00100
Sn3 0.00087 0.00007 0.00080
Sn4 -0.00085 -0.00012 0.00060
Sn5 0.00095 0.00218 -0.00016
Sn6 0.00157 -0.00111 0.00038
Sn7 -0.00235 0.00090 0.00073
Sn8 -0.00201 -0.00368 0.00033

F1 moved by 0.00006 0.01500 -0.00001
O1 -0.00135 0.00210 -0.00128
O2 -0.00336 -0.00165 0.00168
O3 -0.00500 -0.00518 -0.00260
O4 0.00198 0.00271 -0.00161
F1 -0.02865 -0.15779 0.00755
F2 0.00013 -0.00102 -0.00071
F3 -0.00809 -0.00030 0.00758
F4 -0.00324 0.00755 -0.00573
F5 0.00176 0.00774 -0.00836
F6 0.00102 0.00222 0.00110
F7 -0.00083 -0.00399 -0.00023
F8 0.00324 -0.00269 -0.00797
F9 0.00088 -0.00083 -0.00036
F10 0.00052 0.00102 -0.00009
F11 0.00002 0.00008 0.00061
F12 0.00104 -0.00039 -0.00042
F13 0.00084 0.00210 -0.00154
F14 0.00130 0.00493 -0.00119
F15 -0.00024 0.00199 -0.00012
F16 0.00054 0.00122 -0.00088
F17 0.00059 0.01671 0.00779
F18 -0.00024 -0.00045 -0.00205
F19 -0.00078 0.00600 -0.00019
F20 -0.00071 0.00496 -0.00058
F21 0.00155 0.00073 -0.00016
F22 -0.00046 -0.00079 0.00087
F23 0.01606 0.03273 0.01150
F24 -0.00025 -0.00026 0.00060
F25 0.00358 0.00164 -0.00236
F26 -0.00036 -0.00177 0.00109
F27 -0.00026 -0.00018 0.00166
F28 -0.00062 0.00112 -0.00021
Mg1 -0.00331 -0.00749 0.00390
Mg2 -0.00141 -0.00905 -0.00090
Mg3 0.01724 0.04484 -0.01332
Mg4 0.01057 0.02578 0.00287
Mg5 -0.00721 0.03276 -0.00112
Mg6 0.00411 -0.00855 -0.00173
Mg7 -0.00057 0.00441 -0.00261
Mg8 0.00139 0.00167 0.00532
Mg9 0.00066 0.00070 0.00557
Mg10 -0.00104 -0.00259 -0.00098
Sn1 0.00117 0.00235 0.00598
Sn2 -0.00100 0.00228 -0.00360
Sn3 0.00186 -0.00166 -0.00521
Sn4 -0.00154 -0.00387 0.00172
Sn5 0.00133 0.00218 -0.00047
Sn6 0.00144 -0.00250 0.00011
Sn7 -0.00207 0.00076 0.00082
Sn8 -0.00227 -0.00230 0.00030

F1 moved by -0.00006 -0.01500 0.00001
O1 -0.00190 0.00100 -0.00098
O2 -0.00180 -0.00277 -0.00213
O3 -0.00276 -0.00267 -0.00597
O4 0.00100 0.00483 -0.00172
F1 0.03283 0.15722 -0.00882
F2 -0.00012 0.00146 0.00038
F3 0.00760 0.00092 -0.00783
F4 0.00280 -0.00833 0.00692
F5 -0.00132 -0.00895 0.00749
F6 0.00110 -0.00212 -0.00177
F7 0.00200 0.00464 0.00056
F8 -0.00211 0.00163 0.00803
F9 0.00062 0.00009 0.00037
F10 0.00083 0.00214 0.00173
F11 -0.00002 -0.00071 0.00056
F12 0.00134 -0.00134 -0.00142
F13 -0.00094 -0.00142 -0.00014
F14 -0.00150 -0.00377 0.00052
F15 0.00067 -0.00284 -0.00015
F16 -0.00113 -0.00258 0.00191
F17 0.00057 -0.01746 -0.00818
F18 0.00064 0.00016 0.00205
F19 0.00045 -0.00600 -0.00003
F20 0.00050 -0.00440 0.00043
F21 0.00159 0.00384 -0.00147
F22 -0.00038 -0.00169 0.00187
F23 -0.01543 -0.03274 -0.01207
F24 0.00018 -0.00023 -0.00056
F25 0.00474 0.00344 0.00026
F26 -0.00097 -0.00299 0.00030
F27 -0.00076 0.00018 -0.00014
F28 0.00144 -0.00222 0.00152
Mg1 0.00273 0.00845 -0.00425
Mg2 0.00141 0.00952 0.00030
Mg3 -0.01961 -0.04900 0.01554
Mg4 -0.01062 -0.02628 -0.00154
Mg5 0.00587 -0.02931 0.00099
Mg6 -0.00433 0.00860 0.00151
Mg7 0.00043 -0.00604 0.00167
Mg8 -0.00160 0.00041 -0.00629
Mg9 0.00065 0.00457 -0.00282
Mg10 -0.00100 0.00190 0.00039
Sn1 0.00030 -0.00330 0.00355
Sn2 -0.00185 0.00055 0.00492
Sn3 0.00041 0.00196 0.00425
Sn4 -0.00056 0.00326 -0.00041
Sn5 0.00073 0.00243 -0.00005
Sn6 0.00166 0.00003 0.00029
Sn7 -0.00249 0.00090 0.00048
Sn8 -0.00185 -0.00499 -0.00005

F1 moved by 0.00137 0.00004 0.01494
O1 -0.00186 0.00108 0.00083
O2 -0.00323 -0.00211 0.00200
O3 -0.00523 -0.00462 -0.00010
O4 0.00133 0.00400 0.00072
F1 -0.01476 0.00482 -0.06116
F2 0.00233 0.00023 -0.00478
F3 -0.00563 0.00533 -0.00068
F4 0.00141 -0.00589 -0.00006
F5 -0.00131 -0.00763 0.00147
F6 0.00115 0.00015 -0.00138
F7 0.00583 -0.00020 0.00655
F8 -0.00421 -0.00533 0.01078
F9 0.00063 -0.00111 0.00313
F10 0.00071 0.00239 0.00358
F11 -0.00003 0.00019 0.00173
F12 -0.00002 0.00079 0.00014
F13 -0.00023 -0.00072 0.00049
F14 -0.00018 -0.00041 -0.00193
F15 0.00049 -0.00079 -0.00004
F16 -0.00079 -0.00124 0.00082
F17 0.00025 0.00527 -0.00152
F18 0.00218 -0.00243 -0.00252
F19 -0.00052 0.00010 -0.00158
F20 0.00015 -0.00035 -0.00151
F21 0.00173 0.00125 0.00055
F22 -0.00041 -0.00172 0.00254
F23 0.00408 0.01160 -0.00546
F24 -0.00019 0.00076 0.00145
F25 0.00429 0.00247 0.00024
F26 0.00106 -0.00052 0.00245
F27 0.00005 0.00177 0.00227
F28 0.00087 -0.00195 0.00172
Mg1 0.00015 0.00229 0.00404
Mg2 -0.00049 0.00010 0.00209
Mg3 -0.00546 -0.01391 0.01946
Mg4 0.01731 0.00312 0.02313
Mg5 0.00114 0.00092 0.01566
Mg6 0.00002 0.00052 0.00478
Mg7 0.00031 -0.00422 -0.00565
Mg8 -0.00137 0.00503 -0.00600
Mg9 0.00080 0.00383 -0.00114
Mg10 -0.00097 -0.00086 -0.00078
Sn1 0.00064 0.00066 0.00170
Sn2 -0.00086 -0.00013 -0.00370
Sn3 0.00113 -0.00203 -0.00269
Sn4 -0.00091 0.00123 -0.00084
Sn5 0.00120 0.00280 -0.00230
Sn6 0.00158 -0.00160 -0.00204
Sn7 -0.00203 0.00052 -0.00293
Sn8 -0.00208 -0.00345 -0.00352

F1 moved by -0.00137 -0.00004 -0.01494
O1 -0.00138 0.00203 -0.00312
O2 -0.00192 -0.00232 -0.00249
O3 -0.00252 -0.00322 -0.00849
O4 0.00165 0.00355 -0.00405
F1 0.01444 -0.00504 0.06179
F2 -0.00230 0.00015 0.00444
F3 0.00516 -0.00461 0.00034
F4 -0.00189 0.00520 0.00108
F5 0.00174 0.00641 -0.00222
F6 0.00097 -0.00005 0.00074
F7 -0.00448 0.00082 -0.00602
F8 0.00519 0.00407 -0.01044
F9 0.00087 0.00037 -0.00310
F10 0.00064 0.00077 -0.00193
F11 0.00003 -0.00083 -0.00056
F12 0.00242 -0.00256 -0.00198
F13 0.00014 0.00139 -0.00218
F14 0.00001 0.00159 0.00125
F15 -0.00006 -0.00005 -0.00021
F16 0.00019 -0.00011 0.00023
F17 0.00093 -0.00553 0.00139
F18 -0.00179 0.00222 0.00255
F19 0.00019 -0.00009 0.00136
F20 -0.00034 0.00090 0.00136
F21 0.00141 0.00332 -0.00218
F22 -0.00043 -0.00075 0.00020
F23 -0.00403 -0.01265 0.00433
F24 0.00012 -0.00123 -0.00142
F25 0.00403 0.00262 -0.00234
F26 -0.00242 -0.00428 -0.00107
F27 -0.00105 -0.00174 -0.00075
F28 -0.00005 0.00082 -0.00042
Mg1 -0.00070 -0.00135 -0.00447
Mg2 0.00046 0.00033 -0.00272
Mg3 0.00554 0.01367 -0.01930
Mg4 -0.01688 -0.00334 -0.02194
Mg5 -0.00045 -0.00137 -0.01548
Mg6 -0.00017 -0.00049 -0.00500
Mg7 -0.00046 0.00251 0.00469
Mg8 0.00116 -0.00285 0.00504
Mg9 0.00051 0.00142 0.00385
Mg10 -0.00107 0.00020 0.00014
Sn1 0.00083 -0.00164 0.00785
Sn2 -0.00200 0.00302 0.00502
Sn3 0.00112 0.00230 0.00181
Sn4 -0.00119 -0.00181 0.00219
Sn5 0.00086 0.00179 0.00179
Sn6 0.00152 -0.00085 0.00246
Sn7 -0.00253 0.00116 0.00423
Sn8 -0.00204 -0.00385 0.00376

F2 moved by 0.01500 0.00001 0.00002
O1 -0.00184 0.00150 -0.00060
O2 -0.00253 -0.00223 -0.00009
O3 -0.00385 -0.00385 -0.00434
O4 0.00143 0.00379 -0.00141
F1 0.02235 -0.00005 0.00053
F2 -0.12477 0.03764 -0.00805
F3 -0.00108 0.00328 0.00118
F4 0.01223 0.00649 -0.00814
F5 0.00034 -0.00071 -0.00033
F6 -0.00085 0.00016 -0.00077
F7 0.00018 -0.00209 -0.00648
F8 0.00490 -0.00008 0.00619
F9 0.00049 -0.00035 0.00017
F10 0.00093 0.00163 0.00085
F11 0.00000 -0.00030 0.00064
F12 0.00127 -0.00094 -0.00088
F13 0.00042 0.00037 -0.00112
F14 0.00062 -0.01586 0.00371
F15 0.00022 -0.00040 -0.00017
F16 -0.00035 -0.00072 0.00053
F17 0.00972 -0.00016 -0.00028
F18 -0.00238 -0.00041 -0.00011
F19 0.00018 0.00065 0.00014
F20 -0.00017 -0.00028 -0.00045
F21 0.00081 0.00182 0.00020
F22 -0.00043 -0.00128 0.00145
F23 0.00058 -0.00121 -0.00047
F24 -0.00017 -0.00052 0.00007
F25 0.00415 0.00252 -0.00103
F26 -0.00060 -0.00222 0.00080
F27 -0.00017 0.00023 0.00092
F28 -0.00026 -0.00024 0.00043
Mg1 0.00012 0.00077 -0.00021
Mg2 -0.00152 0.00160 0.00152
Mg3 0.04704 -0.01190 0.01647
Mg4 0.02179 -0.02256 -0.00702
Mg5 -0.00117 -0.00217 0.00083
Mg6 0.01617 0.00628 0.00015
Mg7 0.00218 -0.00165 -0.00188
Mg8 -0.00262 0.00169 0.00219
Mg9 0.00062 0.00271 0.00130
Mg10 -0.00097 -0.00041 -0.00032
Sn1 0.00078 -0.00013 0.00433
Sn2 -0.00223 0.00133 0.00046
Sn3 0.00091 0.00032 -0.00040
Sn4 -0.00077 -0.00036 -0.00064
Sn5 0.00102 0.00245 -0.00041
Sn6 0.00163 -0.00134 0.00009
Sn7 -0.00232 0.00080 0.00043
Sn8 -0.00202 -0.00362 0.00005

F2 moved by -0.01500 -0.00001 -0.00002
O1 -0.00140 0.00160 -0.00168
O2 -0.00262 -0.00219 -0.00038
O3 -0.00390 -0.00399 -0.00424
O4 0.00155 0.00376 -0.00192
F1 -0.02214 -0.00012 -0.00002
F2 0.11969 -0.03586 0.00504
F3 0.00060 -0.00261 -0.00146
F4 -0.01283 -0.00736 0.00943
F5 0.00008 -0.00061 -0.00041
F6 0.00295 -0.00001 0.00016
F7 0.00112 0.00272 0.00686
F8 -0.00378 -0.00104 -0.00602
F9 0.00101 -0.00040 -0.00015
F10 0.00043 0.00153 0.00081
F11 0.00000 -0.00033 0.00053
F12 0.00113 -0.00081 -0.00096
F13 -0.00052 0.00029 -0.00056
F14 -0.00099 0.01706 -0.00437
F15 0.00021 -0.00045 -0.00009
F16 -0.00025 -0.00063 0.00052
F17 -0.00855 -0.00024 0.00004
F18 0.00278 0.00009 0.00013
F19 -0.00051 -0.00066 -0.00036
F20 -0.00004 0.00084 0.00029
F21 0.00234 0.00274 -0.00180
F22 -0.00041 -0.00120 0.00129
F23 -0.00048 0.00024 -0.00052
F24 0.00010 0.00005 -0.00003
F25 0.00417 0.00257 -0.00107
F26 -0.00075 -0.00257 0.00059
F27 -0.00083 -0.00021 0.00061
F28 0.00108 -0.00087 0.00088
Mg1 -0.00069 0.00017 -0.00018
Mg2 0.00154 -0.00112 -0.00214
Mg3 -0.04101 0.01022 -0.01405
Mg4 -0.02226 0.02335 0.00865
Mg5 0.00185 0.00176 -0.00061
Mg6 -0.01663 -0.00708 -0.00047
Mg7 -0.00230 -0.00002 0.00091
Mg8 0.00239 0.00043 -0.00319
Mg9 0.00069 0.00255 0.00142
Mg10 -0.00108 -0.00026 -0.00032
Sn1 0.00069 -0.00083 0.00520
Sn2 -0.00062 0.00153 0.00089
Sn3 0.00134 -0.00004 -0.00051
Sn4 -0.00133 -0.00024 0.00198
Sn5 0.00104 0.00215 -0.00010
Sn6 0.00148 -0.00111 0.00031
Sn7 -0.00224 0.00087 0.00086
Sn8 -0.00211 -0.00368 0.00019

F2 moved by 0.00006 0.01500 -0.00001
O1 -0.00089 0.00218 -0.00303
O2 -0.00287 -0.00159 -0.00008
O3 -0.00434 -0.00470 -0.00368
O4 0.00173 0.00311 -0.00176
F1 -0.00016 -0.00153 0.00034
F2 0.03858 -0.16882 -0.01077
F3 0.00311 0.00899 0.00638
F4 0.00795 -0.00086 -0.00715
F5 0.00030 0.00158 -0.00200
F6 -0.00016 0.00818 0.00769
F7 -0.00248 -0.00159 0.00915
F8 0.00214 -0.00497 0.00076
F9 0.00089 -0.00099 0.00116
F10 0.00054 0.00119 0.00141
F11 0.00006 0.00018 0.00111
F12 0.00202 -0.00186 -0.00006
F13 0.00016 0.00029 -0.00139
F14 -0.01610 0.03433 -0.01191
F15 -0.00063 0.00164 0.00111
F16 0.00013 0.00160 0.00045
F17 0.00078 -0.00100 0.00253
F18 0.00044 0.01607 -0.00703
F19 0.00044 0.00458 0.00044
F20 0.00052 0.00634 0.00000
F21 0.00130 0.00092 -0.00247
F22 -0.00047 -0.00085 0.00137
F23 -0.00147 0.00407 0.00031
F24 -0.00098 0.00161 0.00076
F25 0.00410 0.00255 -0.00149
F26 -0.00127 -0.00327 0.00123
F27 0.00057 0.00175 0.00171
F28 0.00018 -0.00075 -0.00019
Mg1 0.00110 -0.00882 0.00057
Mg2 0.00309 -0.00761 -0.00440
Mg3 -0.01221 0.02605 -0.00285
Mg4 -0.02439 0.05901 0.01758
Mg5 -0.00395 -0.00876 0.00201
Mg6 0.00613 0.03042 0.00084
Mg7 -0.00164 -0.00035 -0.00677
Mg8 0.00038 0.00656 0.00139
Mg9 0.00074 0.00049 0.00206
Mg10 -0.00120 -0.00201 -0.00453
Sn1 0.00090 0.00015 0.00695
Sn2 -0.00113 0.00412 -0.00113
Sn3 0.00168 -0.00357 -0.00156
Sn4 -0.00173 -0.00210 0.00550
Sn5 0.00115 0.00100 -0.00043
Sn6 0.00127 -0.00144 0.00020
Sn7 -0.00226 0.00193 0.00015
Sn8 -0.00206 -0.00344 -0.00048

F2 moved by -0.00006 -0.01500 0.00001
O1 -0.00236 0.00092 0.00077
O2 -0.00229 -0.00282 -0.00038
O3 -0.00343 -0.00315 -0.00487
O4 0.00125 0.00443 -0.00157
F1 0.00036 0.00095 0.00017
F2 -0.03409 0.16863 0.00865
F3 -0.00347 -0.00815 -0.00651
F4 -0.00852 0.00029 0.00823
F5 0.00012 -0.00292 0.00125
F6 0.00229 -0.00821 -0.00849
F7 0.00370 0.00214 -0.00877
F8 -0.00106 0.00381 -0.00076
F9 0.00061 0.00024 -0.00115
F10 0.00081 0.00196 0.00023
F11 -0.00006 -0.00082 0.00005
F12 0.00036 0.00012 -0.00178
F13 -0.00024 0.00040 -0.00031
F14 0.01651 -0.03422 0.01167
F15 0.00107 -0.00248 -0.00139
F16 -0.00074 -0.00296 0.00057
F17 0.00038 0.00080 -0.00269
F18 -0.00003 -0.01589 0.00683
F19 -0.00078 -0.00457 -0.00066
F20 -0.00071 -0.00577 -0.00015
F21 0.00185 0.00361 0.00089
F22 -0.00037 -0.00163 0.00137
F23 0.00152 -0.00504 -0.00130
F24 0.00090 -0.00209 -0.00071
F25 0.00422 0.00254 -0.00062
F26 -0.00006 -0.00150 0.00016
F27 -0.00157 -0.00175 -0.00017
F28 0.00063 -0.00034 0.00149
Mg1 -0.00162 0.00973 -0.00095
Mg2 -0.00316 0.00802 0.00383
Mg3 0.01254 -0.02593 0.00324
Mg4 0.02117 -0.05452 -0.01441
Mg5 0.00450 0.00847 -0.00179
Mg6 -0.00832 -0.03417 -0.00146
Mg7 0.00149 -0.00124 0.00578
Mg8 -0.00058 -0.00445 -0.00231
Mg9 0.00057 0.00477 0.00068
Mg10 -0.00085 0.00132 0.00394
Sn1 0.00056 -0.00107 0.00260
Sn2 -0.00172 -0.00127 0.00241
Sn3 0.00058 0.00385 0.00061
Sn4 -0.00037 0.00148 -0.00422
Sn5 0.00091 0.00360 -0.00008
Sn6 0.00183 -0.00103 0.00020
Sn7 -0.00230 -0.00027 0.00115
Sn8 -0.00206 -0.00383 0.00072

F2 moved by 0.00137 0.00004 0.01494
O1 -0.00194 0.00097 0.00093
O2 -0.00309 -0.00224 0.00159
O3 -0.00450 -0.00428 -0.00097
O4 0.00100 0.00393 0.00083
F1 0.00254 -0.00081 -0.00437
F2 -0.01775 -0.00663 -0.06485
F3 0.00145 0.00581 -0.00100
F4 -0.00552 -0.00515 -0.00027
F5 0.00027 -0.00073 -0.00110
F6 -0.00031 0.00723 0.00180
F7 -0.00460 0.00579 0.01136
F8 0.00601 0.00012 0.00631
F9 0.00075 -0.00105 0.00282
F10 0.00061 0.00236 0.00362
F11 -0.00005 0.00017 0.00171
F12 0.00117 -0.00028 0.00032
F13 -0.00027 -0.00070 0.00040
F14 0.00374 -0.01135 -0.00558
F15 -0.00030 0.00039 0.00026
F16 -0.00002 -0.00016 0.00069
F17 0.00224 0.00184 -0.00221
F18 -0.00019 -0.00576 -0.00102
F19 0.00012 0.00070 -0.00147
F20 -0.00045 0.00019 -0.00149
F21 0.00224 -0.00201 0.00750
F22 -0.00037 -0.00168 0.00245
F23 -0.00005 0.00031 -0.00211
F24 -0.00013 0.00079 0.00137
F25 0.00400 0.00234 -0.00044
F26 -0.00022 -0.00162 0.00224
F27 -0.00010 0.00137 0.00183
F28 0.00095 -0.00236 0.00201
Mg1 -0.00076 0.00055 0.00191
Mg2 0.00051 -0.00179 0.00380
Mg3 0.02104 -0.00417 0.02292
Mg4 -0.00613 0.01563 0.01871
Mg5 0.00044 -0.00016 0.00471
Mg6 0.00093 -0.00066 0.01469
Mg7 -0.00133 -0.00492 -0.00572
Mg8 0.00031 0.00439 -0.00533
Mg9 0.00058 0.00257 0.00068
Mg10 -0.00092 -0.00188 -0.00302
Sn1 0.00087 0.00280 0.00073
Sn2 -0.00154 0.00098 -0.00388
Sn3 0.00123 -0.00124 -0.00176
Sn4 -0.00107 0.00200 -0.00139
Sn5 0.00110 0.00287 -0.00213
Sn6 0.00167 -0.00146 -0.00196
Sn7 -0.00216 0.00056 -0.00293
Sn8 -0.00198 -0.00357 -0.00318

F2 moved by -0.00137 -0.00004 -0.01494
O1 -0.00130 0.00215 -0.00322
O2 -0.00206 -0.00218 -0.00208
O3 -0.00326 -0.00357 -0.00760
O4 0.00199 0.00362 -0.00417
F1 -0.00232 0.00029 0.00487
F2 0.01716 0.00681 0.06493
F3 -0.00187 -0.00507 0.00070
F4 0.00499 0.00447 0.00126
F5 0.00014 -0.00060 0.00037
F6 0.00244 -0.00725 -0.00248
F7 0.00565 -0.00500 -0.01068
F8 -0.00474 -0.00124 -0.00609
F9 0.00074 0.00030 -0.00280
F10 0.00074 0.00080 -0.00195
F11 0.00005 -0.00080 -0.00055
F12 0.00122 -0.00147 -0.00215
F13 0.00018 0.00136 -0.00209
F14 -0.00395 0.01258 0.00478
F15 0.00074 -0.00124 -0.00051
F16 -0.00059 -0.00120 0.00036
F17 -0.00109 -0.00212 0.00206
F18 0.00061 0.00553 0.00104
F19 -0.00045 -0.00068 0.00125
F20 0.00026 0.00037 0.00134
F21 0.00089 0.00665 -0.00935
F22 -0.00047 -0.00080 0.00029
F23 0.00013 -0.00132 0.00110
F24 0.00005 -0.00125 -0.00133
F25 0.00433 0.00276 -0.00165
F26 -0.00112 -0.00317 -0.00085
F27 -0.00090 -0.00134 -0.00030
F28 -0.00013 0.00123 -0.00071
Mg1 0.00021 0.00040 -0.00231
Mg2 -0.00054 0.00223 -0.00445
Mg3 -0.02015 0.00396 -0.02269
Mg4 0.00585 -0.01601 -0.01773
Mg5 0.00018 -0.00012 -0.00450
Mg6 -0.00101 0.00087 -0.01493
Mg7 0.00118 0.00322 0.00473
Mg8 -0.00051 -0.00220 0.00438
Mg9 0.00074 0.00269 0.00202
Mg10 -0.00112 0.00123 0.00240
Sn1 0.00059 -0.00380 0.00883
Sn2 -0.00131 0.00189 0.00520
Sn3 0.00103 0.00150 0.00087
Sn4 -0.00104 -0.00259 0.00275
Sn5 0.00096 0.00172 0.00162
Sn6 0.00143 -0.00099 0.00237
Sn7 -0.00240 0.00112 0.00423
Sn8 -0.00215 -0.00373 0.00341

F3 moved by 0.01500 0.00001 0.00002
O1 -0.00165 0.00146 -0.00102
O2 -0.00255 -0.00194 0.00000
O3 -0.00369 -0.00390 -0.00441
O4 0.00144 0.00383 -0.00179
F1 0.01207 -0.00823 -0.00634
F2 -0.00080 0.00349 0.00158
F3 -0.11304 -0.02946 0.01948
F4 0.00070 0.00009 0.00105
F5 0.00138 -0.00002 -0.00127
F6 0.00097 0.00033 -0.00030
F7 0.01772 0.01962 -0.01303
F8 0.00175 -0.00786 0.00353
F9 0.00023 -0.00026 -0.00052
F10 0.00111 0.00153 0.00014
F11 -0.00001 -0.00037 0.00051
F12 0.00126 -0.00089 -0.00097
F13 0.00027 0.00050 -0.00061
F14 -0.00038 0.00099 -0.00039
F15 0.00019 -0.00034 -0.00032
F16 -0.00018 -0.00075 0.00046
F17 0.00065 -0.00055 -0.00019
F18 -0.00160 -0.00217 0.01352
F19 -0.00004 0.00003 -0.00004
F20 -0.00210 0.00176 -0.00151
F21 0.00163 0.00237 -0.00062
F22 -0.00041 -0.00124 0.00133
F23 0.02128 -0.00317 0.00193
F24 0.00170 -0.00342 -0.00499
F25 0.00409 0.00249 -0.00112
F26 -0.00077 -0.00242 0.00060
F27 0.00570 0.00306 0.01041
F28 -0.00014 0.00040 0.00047
Mg1 -0.00106 0.00282 -0.00145
Mg2 -0.00015 -0.00044 -0.00011
Mg3 0.00190 0.00355 0.00051
Mg4 0.02486 0.01190 0.00772
Mg5 0.02721 0.00886 -0.02968
Mg6 -0.00062 -0.00087 -0.00051
Mg7 0.01215 0.00092 -0.00051
Mg8 -0.00361 -0.00167 0.00057
Mg9 0.00058 0.00265 0.00179
Mg10 -0.00096 -0.00039 -0.00019
Sn1 0.00074 -0.00058 0.00437
Sn2 -0.00148 0.00140 0.00101
Sn3 -0.00427 -0.00079 -0.00050
Sn4 -0.00045 -0.00076 0.00031
Sn5 0.00151 0.00244 -0.00030
Sn6 0.00146 -0.00137 0.00016
Sn7 -0.00228 0.00064 0.00093
Sn8 -0.00229 -0.00325 0.00031

F3 moved by -0.01500 -0.00001 -0.00002
O1 -0.00158 0.00165 -0.00126
O2 -0.00261 -0.00248 -0.00045
O3 -0.00407 -0.00394 -0.00416
O4 0.00154 0.00372 -0.00154
F1 -0.01173 0.00753 0.00664
F2 0.00089 -0.00312 -0.00189
F3 0.11511 0.03168 -0.01600
F4 -0.00120 -0.00074 0.00000
F5 -0.00097 -0.00130 0.00050
F6 0.00115 -0.00024 -0.00036
F7 -0.01676 -0.01948 0.01377
F8 -0.00071 0.00674 -0.00344
F9 0.00127 -0.00047 0.00052
F10 0.00024 0.00163 0.00152
F11 0.00001 -0.00027 0.00066
F12 0.00113 -0.00086 -0.00086
F13 -0.00037 0.00018 -0.00108
F14 0.00021 0.00018 -0.00029
F15 0.00024 -0.00050 0.00007
F16 -0.00042 -0.00060 0.00058
F17 0.00052 0.00028 0.00001
F18 0.00219 0.00191 -0.01344
F19 -0.00030 0.00000 -0.00019
F20 0.00189 -0.00124 0.00138
F21 0.00152 0.00220 -0.00102
F22 -0.00042 -0.00124 0.00141
F23 -0.02138 0.00241 -0.00315
F24 -0.00172 0.00294 0.00505
F25 0.00423 0.00260 -0.00099
F26 -0.00057 -0.00236 0.00079
F27 -0.00669 -0.00303 -0.00871
F28 0.00096 -0.00152 0.00083
Mg1 0.00044 -0.00189 0.00112
Mg2 0.00014 0.00089 -0.00050
Mg3 -0.00164 -0.00359 -0.00017
Mg4 -0.02823 -0.01409 -0.00817
Mg5 -0.02582 -0.00853 0.02795
Mg6 0.00045 0.00094 0.00029
Mg7 -0.01231 -0.00247 -0.00072
Mg8 0.00344 0.00382 -0.00155
Mg9 0.00073 0.00261 0.00093
Mg10 -0.00108 -0.00028 -0.00042
Sn1 0.00072 -0.00038 0.00517
Sn2 -0.00138 0.00146 0.00030
Sn3 0.00652 0.00105 -0.00049
Sn4 -0.00166 0.00016 0.00103
Sn5 0.00056 0.00217 -0.00022
Sn6 0.00164 -0.00110 0.00024
Sn7 -0.00228 0.00102 0.00037
Sn8 -0.00184 -0.00404 -0.00007

F3 moved by 0.00006 0.01500 -0.00001
O1 -0.00176 0.00172 0.00010
O2 -0.00331 -0.00192 0.00195
O3 -0.00400 -0.00443 -0.00418
O4 0.00158 0.00329 -0.00189
F1 -0.00658 -0.00082 0.00581
F2 0.00290 0.00866 0.00495
F3 -0.03084 -0.07398 0.03979
F4 -0.00067 0.00256 0.00124
F5 0.00090 -0.00126 -0.00213
F6 0.00076 0.00177 0.00001
F7 0.01779 0.01074 -0.01155
F8 -0.00721 0.01311 -0.00803
F9 0.00081 -0.00016 -0.00248
F10 0.00069 0.00112 -0.00147
F11 -0.00001 -0.00012 0.00059
F12 0.00106 -0.00037 -0.00090
F13 0.00129 0.00338 -0.00107
F14 -0.00024 0.00406 -0.00030
F15 0.00027 0.00026 -0.00099
F16 -0.00044 -0.00039 -0.00040
F17 0.00071 0.00161 0.00099
F18 -0.00098 -0.00862 -0.00319
F19 -0.00024 0.00223 -0.00022
F20 0.00005 0.00970 -0.00838
F21 0.00165 0.00158 -0.00014
F22 -0.00048 -0.00111 0.00119
F23 -0.00141 -0.00297 -0.00235
F24 -0.00160 -0.00183 0.00379
F25 0.00399 0.00209 -0.00145
F26 -0.00056 -0.00190 0.00072
F27 0.00078 -0.00365 0.00325
F28 -0.00102 0.00294 0.00031
Mg1 0.00277 -0.00019 0.00487
Mg2 -0.00106 -0.00519 0.00051
Mg3 0.00335 -0.00866 -0.00395
Mg4 0.01166 0.02361 0.00374
Mg5 0.00914 0.01725 -0.01181
Mg6 -0.00065 -0.00582 -0.00157
Mg7 0.00180 0.01985 -0.01313
Mg8 0.00097 -0.00460 0.00418
Mg9 0.00058 0.00288 0.00265
Mg10 -0.00088 -0.00149 0.00008
Sn1 0.00081 0.00090 0.00490
Sn2 -0.00137 0.00104 -0.00031
Sn3 0.00183 -0.00004 -0.00494
Sn4 -0.00124 -0.00503 -0.00081
Sn5 0.00120 0.00285 -0.00102
Sn6 0.00160 -0.00256 -0.00013
Sn7 -0.00221 -0.00005 0.00202
Sn8 -0.00217 -0.00202 0.00115

F3 moved by -0.00006 -0.01500 0.00001
O1 -0.00148 0.00137 -0.00235
O2 -0.00185 -0.00251 -0.00242
O3 -0.00376 -0.00341 -0.00438
O4 0.00140 0.00426 -0.00143
F1 0.00687 0.00040 -0.00537
F2 -0.00296 -0.00849 -0.00541
F3 0.03126 0.07558 -0.04065
F4 0.00017 -0.00320 -0.00020
F5 -0.00048 -0.00009 0.00140
F6 0.00136 -0.00167 -0.00069
F7 -0.01693 -0.01019 0.01218
F8 0.00858 -0.01461 0.00838
F9 0.00069 -0.00058 0.00250
F10 0.00067 0.00205 0.00314
F11 0.00001 -0.00052 0.00057
F12 0.00133 -0.00138 -0.00094
F13 -0.00137 -0.00272 -0.00060
F14 0.00007 -0.00290 -0.00037
F15 0.00016 -0.00111 0.00072
F16 -0.00017 -0.00097 0.00145
F17 0.00046 -0.00187 -0.00117
F18 0.00148 0.00830 0.00346
F19 -0.00010 -0.00223 0.00000
F20 -0.00023 -0.00894 0.00799
F21 0.00150 0.00300 -0.00149
F22 -0.00036 -0.00137 0.00154
F23 0.00150 0.00189 0.00135
F24 0.00154 0.00130 -0.00377
F25 0.00434 0.00301 -0.00065
F26 -0.00077 -0.00287 0.00067
F27 -0.00185 0.00360 -0.00179
F28 0.00183 -0.00405 0.00100
Mg1 -0.00328 0.00120 -0.00522
Mg2 0.00101 0.00562 -0.00110
Mg3 -0.00320 0.00864 0.00436
Mg4 -0.01271 -0.02421 -0.00284
Mg5 -0.00844 -0.01775 0.01196
Mg6 0.00051 0.00591 0.00136
Mg7 -0.00195 -0.02151 0.01288
Mg8 -0.00120 0.00674 -0.00516
Mg9 0.00073 0.00240 0.00006
Mg10 -0.00117 0.00082 -0.00069
Sn1 0.00066 -0.00188 0.00462
Sn2 -0.00148 0.00182 0.00162
Sn3 0.00042 0.00038 0.00399
Sn4 -0.00086 0.00444 0.00211
Sn5 0.00086 0.00177 0.00050
Sn6 0.00151 0.00010 0.00052
Sn7 -0.00235 0.00171 -0.00073
Sn8 -0.00195 -0.00528 -0.00091

F3 moved by 0.00137 0.00004 0.01494
O1 -0.00153 0.00158 0.00018
O2 -0.00323 -0.00128 0.00183
O3 -0.00398 -0.00403 -0.00073
O4 0.00033 0.00433 0.00121
F1 -0.00736 0.00675 -0.00004
F2 0.00126 0.00691 -0.00096
F3 0.00656 0.03791 -0.19439
F4 0.00042 -0.00104 -0.00260
F5 -0.00084 -0.00245 0.00275
F6 0.00108 -0.00035 0.00007
F7 -0.01188 -0.01072 -0.00032
F8 0.00481 -0.01123 -0.00123
F9 0.00046 -0.00289 0.00467
F10 0.00072 0.00193 0.00294
F11 0.00009 0.00063 0.00265
F12 0.00102 -0.00079 0.00030
F13 0.00027 0.00020 -0.00011
F14 -0.00035 0.00067 -0.00285
F15 0.00027 -0.00117 0.00141
F16 -0.00018 -0.00189 0.00287
F17 0.00065 0.00015 -0.00010
F18 0.01566 -0.00601 0.04097
F19 -0.00012 -0.00154 -0.00108
F20 -0.00095 -0.00834 0.00191
F21 0.00200 0.00158 0.00169
F22 -0.00050 -0.00173 0.00329
F23 0.00380 -0.00287 -0.00551
F24 -0.00758 0.00693 0.01090
F25 0.00447 0.00315 0.00116
F26 -0.00008 -0.00198 0.00222
F27 0.01173 0.00620 0.01265
F28 0.00020 -0.00080 0.00099
Mg1 -0.00477 0.00884 -0.00122
Mg2 0.00073 0.00334 -0.00009
Mg3 0.00114 -0.00369 0.00774
Mg4 0.01325 0.00422 0.02886
Mg5 -0.02377 -0.01148 0.05612
Mg6 -0.00074 -0.00104 0.00211
Mg7 0.00000 -0.01475 0.04248
Mg8 -0.00063 0.00454 -0.00074
Mg9 0.00064 0.00326 -0.00334
Mg10 -0.00097 0.00051 -0.00317
Sn1 0.00040 -0.00111 -0.00104
Sn2 -0.00132 0.00112 -0.00281
Sn3 0.00170 -0.00898 0.00166
Sn4 -0.00124 -0.00114 0.00093
Sn5 0.00101 0.00131 -0.00415
Sn6 0.00145 -0.00172 -0.00225
Sn7 -0.00240 0.00144 -0.00311
Sn8 -0.00171 -0.00250 -0.00473

F3 moved by -0.00137 -0.00004 -0.01494
O1 -0.00170 0.00154 -0.00248
O2 -0.00191 -0.00312 -0.00232
O3 -0.00378 -0.00384 -0.00783
O4 0.00265 0.00320 -0.00453
F1 0.00762 -0.00722 0.00061
F2 -0.00123 -0.00657 0.00066
F3 -0.00842 -0.03593 0.19409
F4 -0.00091 0.00041 0.00364
F5 0.00125 0.00113 -0.00347
F6 0.00104 0.00044 -0.00072
F7 0.01309 0.01137 0.00055
F8 -0.00368 0.01005 0.00123
F9 0.00103 0.00211 -0.00461
F10 0.00063 0.00122 -0.00130
F11 -0.00009 -0.00126 -0.00148
F12 0.00137 -0.00096 -0.00213
F13 -0.00036 0.00048 -0.00159
F14 0.00017 0.00050 0.00217
F15 0.00015 0.00033 -0.00166
F16 -0.00042 0.00055 -0.00182
F17 0.00052 -0.00041 -0.00006
F18 -0.01585 0.00595 -0.04254
F19 -0.00022 0.00154 0.00087
F20 0.00078 0.00894 -0.00204
F21 0.00114 0.00298 -0.00332
F22 -0.00034 -0.00074 -0.00056
F23 -0.00373 0.00183 0.00460
F24 0.00732 -0.00727 -0.01059
F25 0.00385 0.00195 -0.00326
F26 -0.00126 -0.00280 -0.00082
F27 -0.01240 -0.00609 -0.01080
F28 0.00062 -0.00031 0.00031
Mg1 0.00425 -0.00795 0.00073
Mg2 -0.00075 -0.00289 -0.00054
Mg3 -0.00091 0.00359 -0.00739
Mg4 -0.01458 -0.00524 -0.02787
Mg5 0.02740 0.01255 -0.05949
Mg6 0.00058 0.00110 -0.00234
Mg7 -0.00027 0.01087 -0.03858
Mg8 0.00041 -0.00242 -0.00018
Mg9 0.00067 0.00199 0.00604
Mg10 -0.00107 -0.00118 0.00254
Sn1 0.00106 0.00017 0.01060
Sn2 -0.00153 0.00175 0.00410
Sn3 0.00056 0.00917 -0.00247
Sn4 -0.00087 0.00052 0.00043
Sn5 0.00104 0.00325 0.00361
Sn6 0.00165 -0.00075 0.00266
Sn7 -0.00217 0.00025 0.00440
Sn8 -0.00241 -0.00477 0.00496

F4 moved by 0.01500 0.00001 0.00002
O1 -0.00158 0.00124 -0.00089
O2 -0.00261 -0.00214 -0.00005
O3 -0.00409 -0.00402 -0.00411
O4 0.00163 0.00380 -0.00166
F1 -0.00075 -0.00328 0.00200
F2 0.01260 0.00845 -0.00673
F3 0.00074 -0.00007 0.00044
F4 -0.11454 0.02995 0.01982
F5 0.00012 -0.00095 -0.00038
F6 0.00225 -0.00061 -0.00134
F7 0.00173 0.00725 0.00338
F8 0.01735 -0.02034 -0.01295
F9 0.00123 -0.00032 -0.00067
F10 0.00017 0.00151 0.00039
F11 0.00000 -0.00033 0.00055
F12 0.00105 -0.00078 -0.00093
F13 0.00187 0.00357 -0.00617
F14 0.02071 0.00330 0.00209
F15 0.00034 -0.00036 -0.00020
F16 -0.00033 -0.00078 0.00031
F17 -0.00090 0.00178 0.01421
F18 0.00029 0.00033 -0.00011
F19 -0.00211 -0.00138 -0.00147
F20 0.00003 0.00025 -0.00002
F21 0.00153 0.00244 -0.00121
F22 -0.00043 -0.00121 0.00132
F23 -0.00025 -0.00086 -0.00056
F24 0.00031 -0.00044 0.00027
F25 0.00416 0.00246 -0.00109
F26 -0.00055 -0.00226 0.00066
F27 -0.00106 -0.00096 0.00061
F28 0.00688 -0.00365 0.01064
Mg1 -0.00040 0.00111 0.00003
Mg2 -0.00085 -0.00199 -0.00148
Mg3 0.02577 -0.01267 0.00742
Mg4 0.00157 -0.00375 0.00098
Mg5 -0.00019 0.00070 -0.00025
Mg6 0.02710 -0.00917 -0.03037
Mg7 -0.00358 0.00193 0.00051
Mg8 0.01216 -0.00063 -0.00020
Mg9 0.00073 0.00272 0.00150
Mg10 -0.00105 -0.00034 0.00016
Sn1 0.00076 -0.00044 0.00504
Sn2 -0.00131 0.00150 -0.00012
Sn3 0.00171 0.00062 -0.00086
Sn4 -0.00666 0.00071 0.00058
Sn5 0.00095 0.00248 -0.00035
Sn6 0.00202 -0.00136 0.00011
Sn7 -0.00242 0.00041 0.00081
Sn8 -0.00209 -0.00340 0.00030

F4 moved by -0.01500 -0.00001 -0.00002
O1 -0.00167 0.00186 -0.00137
O2 -0.00254 -0.00228 -0.00042
O3 -0.00367 -0.00383 -0.00445
O4 0.00136 0.00374 -0.00166
F1 0.00102 0.00276 -0.00148
F2 -0.01244 -0.00789 0.00618
F3 -0.00117 0.00077 -0.00071
F4 0.11655 -0.03216 -0.01496
F5 0.00030 -0.00038 -0.00036
F6 -0.00013 0.00070 0.00064
F7 -0.00061 -0.00663 -0.00297
F8 -0.01646 0.01970 0.01335
F9 0.00026 -0.00042 0.00069
F10 0.00119 0.00164 0.00124
F11 0.00000 -0.00031 0.00062
F12 0.00133 -0.00097 -0.00091
F13 -0.00190 -0.00289 0.00450
F14 -0.02106 -0.00237 -0.00299
F15 0.00009 -0.00048 -0.00006
F16 -0.00027 -0.00058 0.00073
F17 0.00226 -0.00201 -0.01429
F18 0.00012 -0.00054 0.00009
F19 0.00176 0.00143 0.00128
F20 -0.00023 0.00029 -0.00015
F21 0.00161 0.00213 -0.00043
F22 -0.00041 -0.00127 0.00142
F23 0.00033 -0.00013 -0.00043
F24 -0.00039 -0.00003 -0.00023
F25 0.00416 0.00263 -0.00101
F26 -0.00079 -0.00252 0.00073
F27 0.00006 0.00099 0.00092
F28 -0.00604 0.00251 -0.00915
Mg1 -0.00013 -0.00018 -0.00042
Mg2 0.00075 0.00245 0.00092
Mg3 -0.02873 0.01446 -0.00879
Mg4 -0.00177 0.00336 0.00026
Mg5 0.00080 -0.00101 0.00047
Mg6 -0.02649 0.00858 0.02819
Mg7 0.00346 -0.00360 -0.00150
Mg8 -0.01239 0.00265 -0.00103
Mg9 0.00059 0.00254 0.00121
Mg10 -0.00100 -0.00033 -0.00077
Sn1 0.00071 -0.00052 0.00451
Sn2 -0.00154 0.00136 0.00142
Sn3 0.00054 -0.00034 -0.00005
Sn4 0.00454 -0.00130 0.00067
Sn5 0.00111 0.00212 -0.00017
Sn6 0.00109 -0.00111 0.00029
Sn7 -0.00214 0.00126 0.00048
Sn8 -0.00203 -0.00388 -0.00006

F4 moved by 0.00006 0.01500 -0.00001
O1 -0.00097 0.00193 -0.00329
O2 -0.00240 -0.00195 -0.00158
O3 -0.00384 -0.00409 -0.00399
O4 0.00133 0.00366 -0.00143
F1 -0.00251 0.00777 -0.00515
F2 0.00704 -0.00043 -0.00569
F3 0.00021 0.00322 -0.00091
F4 0.03083 -0.07587 -0.04048
F5 0.00051 0.00105 -0.00072
F6 0.00042 -0.00058 0.00141
F7 0.00829 0.01391 0.00785
F8 -0.01742 0.01081 0.01220
F9 0.00069 -0.00081 0.00245
F10 0.00066 0.00185 0.00328
F11 0.00007 -0.00014 0.00076
F12 0.00151 -0.00156 -0.00072
F13 0.00150 -0.00143 -0.00458
F14 0.00145 -0.00170 0.00153
F15 0.00034 -0.00007 0.00073
F16 -0.00035 0.00001 0.00136
F17 0.00191 -0.00862 0.00386
F18 0.00007 0.00172 -0.00100
F19 -0.00017 0.00873 0.00766
F20 -0.00004 0.00251 0.00004
F21 0.00146 0.00244 -0.00143
F22 -0.00043 -0.00099 0.00134
F23 0.00018 0.00294 -0.00053
F24 -0.00143 0.00284 0.00018
F25 0.00420 0.00281 -0.00094
F26 -0.00091 -0.00298 0.00073
F27 0.00097 0.00358 0.00108
F28 -0.00075 -0.00435 -0.00161
Mg1 0.00075 -0.00481 -0.00098
Mg2 -0.00285 -0.00042 -0.00514
Mg3 -0.01278 0.02407 -0.00333
Mg4 -0.00322 -0.00848 0.00485
Mg5 0.00082 -0.00590 0.00156
Mg6 -0.00881 0.01755 0.01163
Mg7 -0.00106 -0.00665 -0.00515
Mg8 -0.00186 0.02237 0.01346
Mg9 0.00056 0.00154 0.00094
Mg10 -0.00104 0.00000 -0.00157
Sn1 0.00077 -0.00106 0.00516
Sn2 -0.00135 0.00258 0.00062
Sn3 0.00133 -0.00464 0.00112
Sn4 -0.00177 -0.00032 0.00520
Sn5 0.00096 0.00087 0.00003
Sn6 0.00142 -0.00073 0.00097
Sn7 -0.00229 0.00237 -0.00045
Sn8 -0.00199 -0.00456 -0.00134

F4 moved by -0.00006 -0.01500 0.00001
O1 -0.00228 0.00119 0.00102
O2 -0.00276 -0.00246 0.00113
O3 -0.00393 -0.00376 -0.00456
O4 0.00165 0.00388 -0.00189
F1 0.00265 -0.00810 0.00553
F2 -0.00694 0.00071 0.00530
F3 -0.00063 -0.00253 0.00063
F4 -0.03045 0.07428 0.04082
F5 -0.00010 -0.00239 -0.00003
F6 0.00171 0.00069 -0.00206
F7 -0.00684 -0.01292 -0.00720
F8 0.01817 -0.01185 -0.01188
F9 0.00081 0.00005 -0.00242
F10 0.00069 0.00130 -0.00163
F11 -0.00007 -0.00049 0.00041
F12 0.00088 -0.00019 -0.00111
F13 -0.00157 0.00216 0.00287
F14 -0.00161 0.00295 -0.00221
F15 0.00009 -0.00076 -0.00099
F16 -0.00025 -0.00136 -0.00033
F17 -0.00064 0.00845 -0.00373
F18 0.00034 -0.00195 0.00098
F19 -0.00015 -0.00891 -0.00810
F20 -0.00016 -0.00194 -0.00020
F21 0.00168 0.00212 -0.00020
F22 -0.00041 -0.00149 0.00139
F23 -0.00010 -0.00393 -0.00047
F24 0.00136 -0.00330 -0.00012
F25 0.00413 0.00228 -0.00117
F26 -0.00043 -0.00180 0.00066
F27 -0.00198 -0.00357 0.00046
F28 0.00149 0.00330 0.00284
Mg1 -0.00131 0.00576 0.00061
Mg2 0.00285 0.00079 0.00456
Mg3 0.01219 -0.02393 0.00332
Mg4 0.00292 0.00807 -0.00353
Mg5 -0.00018 0.00558 -0.00133
Mg6 0.00872 -0.01729 -0.01191
Mg7 0.00089 0.00499 0.00415
Mg8 0.00164 -0.02019 -0.01361
Mg9 0.00075 0.00372 0.00179
Mg10 -0.00100 -0.00069 0.00095
Sn1 0.00070 0.00011 0.00438
Sn2 -0.00149 0.00029 0.00066
Sn3 0.00093 0.00491 -0.00207
Sn4 -0.00034 -0.00035 -0.00390
Sn5 0.00110 0.00372 -0.00056
Sn6 0.00169 -0.00175 -0.00056
Sn7 -0.00227 -0.00069 0.00174
Sn8 -0.00213 -0.00272 0.00157

F4 moved by 0.00137 0.00004 0.01494
O1 -0.00178 -0.00006 0.00097
O2 -0.00286 -0.00298 0.00106
O3 -0.00582 -0.00398 0.00085
O4 0.00151 0.00454 0.00127
F1 0.00124 -0.00680 -0.00025
F2 -0.00754 -0.00672 -0.00068
F3 0.00040 0.00102 -0.00326
F4 0.00621 -0.03906 -0.19521
F5 0.00013 -0.00024 0.00011
F6 0.00018 0.00176 0.00252
F7 0.00461 0.01030 -0.00141
F8 -0.01191 0.01077 -0.00056
F9 0.00074 -0.00058 0.00237
F10 0.00047 0.00427 0.00542
F11 -0.00014 0.00020 0.00254
F12 0.00114 -0.00095 0.00128
F13 -0.00804 -0.00679 0.01034
F14 0.00348 0.00290 -0.00531
F15 0.00031 0.00114 0.00208
F16 -0.00023 0.00025 0.00207
F17 0.01657 0.00459 0.04292
F18 0.00032 -0.00062 -0.00014
F19 -0.00088 0.00825 0.00190
F20 -0.00007 0.00178 -0.00104
F21 0.00174 0.00041 0.00112
F22 -0.00024 -0.00226 0.00347
F23 -0.00020 -0.00061 -0.00299
F24 0.00038 -0.00023 0.00089
F25 0.00429 0.00264 0.00018
F26 -0.00004 -0.00191 0.00296
F27 -0.00075 0.00014 0.00120
F28 0.01297 -0.00666 0.01265
Mg1 0.00043 -0.00258 -0.00005
Mg2 -0.00426 -0.00779 -0.00105
Mg3 0.01407 -0.00473 0.02824
Mg4 0.00083 0.00353 0.00792
Mg5 -0.00030 0.00097 0.00235
Mg6 -0.02505 0.01182 0.05625
Mg7 -0.00049 -0.00427 -0.00074
Mg8 0.00030 0.01573 0.04275
Mg9 0.00082 0.00155 -0.00156
Mg10 -0.00112 -0.00121 -0.00505
Sn1 0.00073 0.00083 0.00171
Sn2 -0.00084 0.00302 -0.00772
Sn3 0.00086 0.00124 -0.00020
Sn4 -0.00051 0.00916 0.00281
Sn5 0.00097 0.00325 -0.00263
Sn6 0.00147 0.00004 -0.00416
Sn7 -0.00182 -0.00076 -0.00437
Sn8 -0.00230 -0.00431 -0.00383

F4 moved by -0.00137 -0.00004 -0.01494
O1 -0.00146 0.00315 -0.00327
O2 -0.00229 -0.00146 -0.00155
O3 -0.00193 -0.00385 -0.00943
O4 0.00146 0.00302 -0.00460
F1 -0.00102 0.00632 0.00078
F2 0.00761 0.00704 0.00041
F3 -0.00083 -0.00034 0.00298
F4 -0.00820 0.03706 0.19629
F5 0.00028 -0.00110 -0.00084
F6 0.00194 -0.00167 -0.00316
F7 -0.00339 -0.00963 0.00174
F8 0.01304 -0.01192 0.00046
F9 0.00076 -0.00016 -0.00237
F10 0.00087 -0.00108 -0.00373
F11 0.00014 -0.00084 -0.00137
F12 0.00125 -0.00080 -0.00312
F13 0.00775 0.00732 -0.01175
F14 -0.00366 -0.00169 0.00472
F15 0.00012 -0.00200 -0.00234
F16 -0.00038 -0.00160 -0.00102
F17 -0.01603 -0.00501 -0.04472
F18 0.00009 0.00039 0.00014
F19 0.00056 -0.00827 -0.00209
F20 -0.00013 -0.00122 0.00089
F21 0.00140 0.00416 -0.00274
F22 -0.00059 -0.00022 -0.00073
F23 0.00027 -0.00038 0.00198
F24 -0.00045 -0.00024 -0.00085
F25 0.00403 0.00247 -0.00228
F26 -0.00130 -0.00287 -0.00156
F27 -0.00026 -0.00014 0.00032
F28 -0.01181 0.00546 -0.01102
Mg1 -0.00097 0.00351 -0.00036
Mg2 0.00425 0.00827 0.00034
Mg3 -0.01493 0.00531 -0.02813
Mg4 -0.00107 -0.00386 -0.00666
Mg5 0.00093 -0.00128 -0.00214
Mg6 0.02794 -0.01314 -0.06007
Mg7 0.00033 0.00264 -0.00020
Mg8 -0.00058 -0.01126 -0.03887
Mg9 0.00049 0.00371 0.00425
Mg10 -0.00092 0.00055 0.00442
Sn1 0.00073 -0.00180 0.00783
Sn2 -0.00202 -0.00018 0.00907
Sn3 0.00139 -0.00095 -0.00069
Sn4 -0.00160 -0.00967 -0.00137
Sn5 0.00108 0.00135 0.00212
Sn6 0.00163 -0.00247 0.00455
Sn7 -0.00274 0.00241 0.00565
Sn8 -0.00182 -0.00300 0.00407

F5 moved by 0.01500 0.00001 0.00002
O1 -0.00160 0.00186 -0.00155
O2 -0.00240 -0.00201 -0.00036
O3 -0.00443 -0.00457 -0.00415
O4 0.00274 0.00324 -0.00213
F1 -0.00164 0.00132 -0.00114
F2 0.00014 0.00024 -0.00011
F3 0.00096 0.00103 -0.00127
F4 -0.00034 -0.00002 0.00046
F5 -0.12004 -0.03782 0.00995
F6 0.00211 0.00032 0.00023
F7 0.00072 0.00028 0.00003
F8 0.00053 -0.00046 -0.00025
F9 0.00070 -0.00033 -0.00012
F10 0.00074 0.00175 0.00075
F11 0.00056 -0.00030 0.00008
F12 0.00053 0.00016 -0.00092
F13 -0.00009 0.00040 -0.00095
F14 -0.00001 0.00014 -0.00060
F15 0.00186 -0.00885 0.00377
F16 0.01744 0.01939 -0.01369
F17 0.00031 0.00018 -0.00014
F18 0.02094 -0.00300 0.00228
F19 -0.00108 0.00309 0.00169
F20 0.01233 -0.00774 -0.00711
F21 0.00165 0.00186 -0.00028
F22 -0.00098 -0.00134 0.00112
F23 -0.00214 -0.00240 0.01262
F24 -0.00004 -0.00037 -0.00020
F25 0.00813 0.00638 0.01016
F26 -0.00031 -0.00239 0.00110
F27 -0.00061 -0.00014 0.00067
F28 0.00041 -0.00048 0.00054
Mg1 0.03263 0.01664 0.01121
Mg2 0.00164 0.00432 0.00033
Mg3 -0.00005 -0.00074 0.00050
Mg4 -0.00076 0.00173 -0.00034
Mg5 0.02716 0.01017 -0.02753
Mg6 -0.00055 -0.00077 -0.00039
Mg7 -0.00011 -0.00080 0.00021
Mg8 -0.00003 0.00092 -0.00020
Mg9 0.01246 0.00477 0.00140
Mg10 -0.00449 -0.00301 0.00039
Sn1 -0.00257 -0.00062 0.00330
Sn2 -0.00085 0.00096 -0.00032
Sn3 0.00126 0.00018 -0.00082
Sn4 -0.00115 -0.00046 0.00124
Sn5 0.00092 0.00221 -0.00010
Sn6 0.00155 -0.00143 0.00023
Sn7 -0.00222 0.00081 0.00076
Sn8 -0.00196 -0.00430 -0.00036

F5 moved by -0.01500 -0.00001 -0.00002
O1 -0.00164 0.00124 -0.00072
O2 -0.00275 -0.00241 -0.00012
O3 -0.00334 -0.00328 -0.00441
O4 0.00024 0.00430 -0.00120
F1 0.00188 -0.00176 0.00161
F2 -0.00011 0.00007 -0.00022
F3 -0.00139 -0.00034 0.00104
F4 -0.00016 -0.00063 0.00059
F5 0.11755 0.03502 -0.01483
F6 0.00001 -0.00022 -0.00089
F7 0.00049 0.00035 0.00039
F8 0.00060 -0.00067 0.00034
F9 0.00080 -0.00042 0.00014
F10 0.00061 0.00141 0.00091
F11 -0.00055 -0.00034 0.00108
F12 0.00185 -0.00190 -0.00092
F13 0.00000 0.00027 -0.00073
F14 -0.00017 0.00103 -0.00008
F15 -0.00133 0.00801 -0.00404
F16 -0.01778 -0.02023 0.01440
F17 0.00087 -0.00045 -0.00004
F18 -0.02035 0.00256 -0.00207
F19 0.00069 -0.00314 -0.00194
F20 -0.01266 0.00853 0.00718
F21 0.00149 0.00272 -0.00137
F22 0.00013 -0.00115 0.00164
F23 0.00203 0.00145 -0.01374
F24 -0.00004 -0.00010 0.00025
F25 0.00028 -0.00130 -0.01233
F26 -0.00103 -0.00239 0.00030
F27 -0.00039 0.00016 0.00086
F28 0.00041 -0.00063 0.00076
Mg1 -0.02970 -0.01383 -0.00969
Mg2 -0.00173 -0.00386 -0.00091
Mg3 0.00024 0.00071 -0.00013
Mg4 0.00058 -0.00213 0.00156
Mg5 -0.02739 -0.01130 0.02974
Mg6 0.00041 0.00086 0.00017
Mg7 -0.00004 -0.00086 -0.00121
Mg8 -0.00017 0.00122 -0.00077
Mg9 -0.01112 0.00033 0.00164
Mg10 0.00242 0.00233 -0.00100
Sn1 0.00403 -0.00034 0.00627
Sn2 -0.00200 0.00190 0.00162
Sn3 0.00100 0.00010 -0.00008
Sn4 -0.00095 -0.00013 0.00008
Sn5 0.00114 0.00238 -0.00042
Sn6 0.00156 -0.00103 0.00017
Sn7 -0.00234 0.00086 0.00053
Sn8 -0.00216 -0.00299 0.00059

F5 moved by 0.00006 0.01500 -0.00001
O1 -0.00144 0.00102 -0.00103
O2 -0.00280 -0.00277 -0.00051
O3 -0.00401 -0.00354 -0.00367
O4 0.00117 0.00472 -0.00068
F1 0.00022 0.00803 -0.00675
F2 -0.00004 0.00242 -0.00023
F3 0.00043 -0.00023 -0.00200
F4 -0.00053 0.00140 0.00098
F5 -0.03704 -0.08167 0.04608
F6 0.00064 0.00283 0.00060
F7 0.00050 0.00073 -0.00068
F8 0.00059 0.00011 -0.00073
F9 0.00069 -0.00012 -0.00026
F10 0.00070 0.00187 0.00081
F11 0.00003 -0.00103 -0.00223
F12 -0.00026 0.00243 -0.00140
F13 0.00001 0.00064 -0.00092
F14 0.00001 0.00221 0.00085
F15 -0.00830 0.01405 -0.00856
F16 0.01829 0.01040 -0.01234
F17 0.00041 0.00322 0.00009
F18 -0.00134 -0.00259 -0.00216
F19 0.00285 0.00839 0.00580
F20 -0.00671 -0.00082 0.00557
F21 0.00195 0.00231 0.00013
F22 -0.00031 -0.00112 -0.00138
F23 -0.00164 -0.00867 -0.00561
F24 0.00031 -0.00083 0.00002
F25 0.00622 0.00030 0.00489
F26 0.00068 0.00054 0.00035
F27 -0.00086 -0.00068 0.00059
F28 0.00032 -0.00020 0.00065
Mg1 0.01411 0.02476 0.00363
Mg2 0.00336 -0.00814 -0.00493
Mg3 -0.00082 -0.00523 0.00082
Mg4 0.00267 -0.00131 0.00547
Mg5 0.01119 0.01862 -0.01420
Mg6 -0.00064 -0.00573 -0.00165
Mg7 -0.00005 -0.00067 0.00080
Mg8 0.00001 -0.00005 -0.00012
Mg9 0.00218 0.02517 -0.01542
Mg10 0.00003 -0.00614 0.00446
Sn1 0.00016 -0.00075 0.00270
Sn2 -0.00137 -0.00297 -0.00082
Sn3 0.00098 0.00142 -0.00018
Sn4 -0.00094 -0.00055 -0.00009
Sn5 0.00101 0.00426 0.00126
Sn6 0.00156 -0.00192 0.00194
Sn7 -0.00228 -0.00049 0.00065
Sn8 -0.00190 -0.00362 -0.00057

F5 moved by -0.00006 -0.01500 0.00001
O1 -0.00180 0.00209 -0.00125
O2 -0.00235 -0.00165 0.00003
O3 -0.00374 -0.00428 -0.00491
O4 0.00180 0.00285 -0.00265
F1 -0.00001 -0.00868 0.00744
F2 0.00007 -0.00208 -0.00010
F3 -0.00086 0.00094 0.00172
F4 0.00004 -0.00205 0.00008
F5 0.03681 0.07939 -0.04611
F6 0.00147 -0.00274 -0.00125
F7 0.00072 -0.00009 0.00109
F8 0.00054 -0.00123 0.00083
F9 0.00081 -0.00063 0.00028
F10 0.00065 0.00129 0.00086
F11 -0.00003 0.00038 0.00338
F12 0.00265 -0.00419 -0.00044
F13 -0.00011 0.00002 -0.00077
F14 -0.00019 -0.00106 -0.00152
F15 0.00846 -0.01451 0.00803
F16 -0.01851 -0.01166 0.01315
F17 0.00076 -0.00349 -0.00026
F18 0.00174 0.00245 0.00215
F19 -0.00309 -0.00823 -0.00588
F20 0.00646 0.00132 -0.00568
F21 0.00119 0.00228 -0.00179
F22 -0.00053 -0.00137 0.00412
F23 0.00163 0.00779 0.00433
F24 -0.00039 0.00036 0.00003
F25 0.00213 0.00487 -0.00693
F26 -0.00203 -0.00532 0.00102
F27 -0.00014 0.00070 0.00093
F28 0.00050 -0.00092 0.00065
Mg1 -0.01391 -0.02374 -0.00366
Mg2 -0.00333 0.00858 0.00428
Mg3 0.00104 0.00523 -0.00048
Mg4 -0.00295 0.00083 -0.00423
Mg5 -0.01079 -0.01878 0.01471
Mg6 0.00047 0.00580 0.00142
Mg7 -0.00009 -0.00101 -0.00179
Mg8 -0.00021 0.00219 -0.00086
Mg9 -0.00086 -0.01984 0.01719
Mg10 -0.00205 0.00547 -0.00506
Sn1 0.00128 -0.00025 0.00687
Sn2 -0.00149 0.00583 0.00218
Sn3 0.00127 -0.00113 -0.00071
Sn4 -0.00117 -0.00003 0.00142
Sn5 0.00105 0.00034 -0.00178
Sn6 0.00154 -0.00053 -0.00153
Sn7 -0.00228 0.00216 0.00065
Sn8 -0.00222 -0.00368 0.00080

F5 moved by 0.00137 0.00004 0.01494
O1 -0.00188 0.00034 0.00324
O2 -0.00477 -0.00240 0.00560
O3 -0.00288 -0.00183 -0.00347
O4 0.00049 0.00686 0.00123
F1 -0.00062 -0.00797 0.00200
F2 0.00007 -0.00144 -0.00090
F3 -0.00099 -0.00135 0.00293
F4 -0.00027 -0.00063 0.00099
F5 0.00265 0.04085 -0.19676
F6 0.00175 -0.00067 -0.00358
F7 0.00071 -0.00125 0.00266
F8 0.00064 -0.00125 0.00169
F9 0.00062 -0.00091 0.00219
F10 0.00077 0.00296 0.00327
F11 0.00000 -0.00025 0.00269
F12 0.00108 -0.00130 -0.00077
F13 0.00047 0.00091 0.00076
F14 -0.00004 0.00093 -0.00030
F15 0.00451 -0.01120 -0.00156
F16 -0.01332 -0.01160 0.00069
F17 0.00026 0.00002 -0.00258
F18 0.00409 -0.00199 -0.00411
F19 0.00114 0.00711 -0.00048
F20 -0.00800 0.00750 0.00006
F21 0.00149 0.00380 -0.00303
F22 -0.00092 -0.00353 0.00577
F23 0.01585 -0.00572 0.04469
F24 0.00041 -0.00039 0.00235
F25 0.01460 0.01039 0.01765
F26 -0.00058 -0.00278 0.00122
F27 -0.00034 0.00034 0.00304
F28 0.00031 -0.00040 0.00195
Mg1 0.01706 0.00588 0.02824
Mg2 0.00106 -0.00363 0.00734
Mg3 0.00075 0.00299 0.00026
Mg4 -0.00422 0.00797 -0.00045
Mg5 -0.02776 -0.01581 0.05642
Mg6 -0.00073 -0.00100 0.00220
Mg7 -0.00022 -0.00002 -0.00572
Mg8 -0.00004 0.00181 -0.00382
Mg9 0.00295 -0.01400 0.04591
Mg10 -0.00153 0.00303 -0.00030
Sn1 -0.00346 -0.00629 0.00582
Sn2 -0.00147 0.00028 0.00280
Sn3 0.00202 -0.00148 -0.00938
Sn4 -0.00093 -0.00089 -0.00357
Sn5 0.00176 0.00410 -0.00459
Sn6 0.00127 -0.00100 -0.00371
Sn7 -0.00265 -0.00019 -0.00195
Sn8 -0.00116 -0.00489 -0.00464

F5 moved by -0.00137 -0.00004 -0.01494
O1 -0.00136 0.00277 -0.00552
O2 -0.00039 -0.00202 -0.00606
O3 -0.00489 -0.00603 -0.00507
O4 0.00249 0.00066 -0.00456
F1 0.00082 0.00748 -0.00154
F2 -0.00004 0.00178 0.00056
F3 0.00056 0.00203 -0.00323
F4 -0.00023 -0.00002 0.00004
F5 -0.00076 -0.04364 0.19663
F6 0.00036 0.00075 0.00292
F7 0.00051 0.00187 -0.00225
F8 0.00049 0.00012 -0.00162
F9 0.00088 0.00016 -0.00217
F10 0.00058 0.00019 -0.00162
F11 0.00000 -0.00037 -0.00151
F12 0.00131 -0.00045 -0.00106
F13 -0.00056 -0.00024 -0.00245
F14 -0.00014 0.00023 -0.00039
F15 -0.00408 0.01039 0.00139
F16 0.01273 0.01024 0.00055
F17 0.00092 -0.00030 0.00241
F18 -0.00368 0.00181 0.00400
F19 -0.00147 -0.00711 0.00022
F20 0.00775 -0.00694 -0.00029
F21 0.00165 0.00075 0.00143
F22 0.00010 0.00109 -0.00307
F23 -0.01516 0.00455 -0.04405
F24 -0.00048 -0.00008 -0.00231
F25 -0.00666 -0.00552 -0.02035
F26 -0.00076 -0.00200 0.00018
F27 -0.00067 -0.00032 -0.00150
F28 0.00051 -0.00071 -0.00065
Mg1 -0.01644 -0.00433 -0.02838
Mg2 -0.00111 0.00416 -0.00793
Mg3 -0.00055 -0.00302 0.00013
Mg4 0.00395 -0.00835 0.00183
Mg5 0.02550 0.01394 -0.05302
Mg6 0.00058 0.00109 -0.00240
Mg7 0.00007 -0.00163 0.00475
Mg8 -0.00016 0.00034 0.00287
Mg9 -0.00161 0.02187 -0.04833
Mg10 -0.00051 -0.00367 -0.00037
Sn1 0.00499 0.00538 0.00366
Sn2 -0.00138 0.00260 -0.00154
Sn3 0.00025 0.00173 0.00842
Sn4 -0.00118 0.00028 0.00492
Sn5 0.00030 0.00048 0.00408
Sn6 0.00184 -0.00148 0.00411
Sn7 -0.00190 0.00188 0.00323
Sn8 -0.00297 -0.00237 0.00490

F6 moved by 0.01500 0.00001 0.00002
O1 -0.00172 0.00149 -0.00096
O2 -0.00245 -0.00219 -0.00033
O3 -0.00363 -0.00412 -0.00445
O4 0.00136 0.00383 -0.00149
F1 0.00025 -0.00027 0.00033
F2 -0.00188 -0.00106 -0.00138
F3 -0.00030 0.00005 -0.00011
F4 0.00094 -0.00097 -0.00044
F5 0.00126 -0.00108 0.00023
F6 -0.11903 0.03731 0.01909
F7 0.00058 0.00022 0.00002
F8 0.00068 -0.00051 -0.00002
F9 0.00078 -0.00039 -0.00004
F10 0.00065 0.00155 0.00078
F11 -0.00056 -0.00042 0.00003
F12 0.00650 -0.00354 0.00750
F13 0.00005 0.00044 -0.00090
F14 -0.00175 0.00227 0.01329
F15 0.01869 -0.02229 -0.01486
F16 0.00111 0.00713 0.00418
F17 0.02139 0.00282 0.00243
F18 -0.00008 -0.00048 -0.00003
F19 0.01193 0.00800 -0.00678
F20 -0.00099 -0.00280 0.00167
F21 0.00164 0.00110 -0.00003
F22 0.00009 -0.00119 0.00080
F23 0.00013 -0.00007 -0.00062
F24 -0.00009 -0.00028 -0.00001
F25 0.00395 0.00181 -0.00132
F26 0.00049 -0.00009 -0.00317
F27 -0.00048 -0.00002 0.00073
F28 0.00028 -0.00047 0.00064
Mg1 0.00145 -0.00324 0.00019
Mg2 0.03027 -0.01473 0.00953
Mg3 -0.00069 -0.00218 -0.00108
Mg4 -0.00024 0.00045 0.00083
Mg5 -0.00015 0.00073 -0.00026
Mg6 0.02894 -0.01117 -0.03245
Mg7 -0.00002 -0.00073 -0.00038
Mg8 -0.00014 0.00108 -0.00003
Mg9 -0.00315 0.00512 0.00235
Mg10 0.01104 -0.00170 0.00049
Sn1 0.00103 0.00016 0.00431
Sn2 -0.00669 0.00208 0.00105
Sn3 0.00107 0.00025 -0.00021
Sn4 -0.00091 -0.00026 -0.00013
Sn5 0.00100 0.00258 -0.00002
Sn6 0.00135 -0.00159 0.00039
Sn7 -0.00186 0.00085 0.00049
Sn8 -0.00208 -0.00349 0.00014

F6 moved by -0.01500 -0.00001 -0.00002
O1 -0.00152 0.00162 -0.00132
O2 -0.00270 -0.00223 -0.00014
O3 -0.00412 -0.00373 -0.00413
O4 0.00161 0.00371 -0.00184
F1 -0.00002 -0.00019 0.00018
F2 0.00193 0.00134 0.00101
F3 -0.00012 0.00064 -0.00017
F4 -0.00143 0.00033 0.00153
F5 -0.00084 -0.00025 -0.00097
F6 0.11846 -0.03567 -0.02381
F7 0.00064 0.00041 0.00039
F8 0.00044 -0.00062 0.00011
F9 0.00072 -0.00036 0.00006
F10 0.00070 0.00161 0.00087
F11 0.00056 -0.00021 0.00116
F12 -0.00411 0.00180 -0.00947
F13 -0.00015 0.00023 -0.00079
F14 0.00140 -0.00115 -0.01406
F15 -0.01799 0.02090 0.01424
F16 -0.00162 -0.00848 -0.00314
F17 -0.02004 -0.00287 -0.00239
F18 0.00049 0.00026 0.00002
F19 -0.01238 -0.00822 0.00678
F20 0.00074 0.00340 -0.00185
F21 0.00151 0.00345 -0.00159
F22 -0.00092 -0.00128 0.00193
F23 -0.00005 -0.00093 -0.00038
F24 0.00001 -0.00018 0.00005
F25 0.00437 0.00328 -0.00078
F26 -0.00187 -0.00471 0.00455
F27 -0.00053 0.00004 0.00080
F28 0.00054 -0.00064 0.00066
Mg1 -0.00205 0.00415 -0.00055
Mg2 -0.02703 0.01333 -0.00834
Mg3 0.00096 0.00215 0.00139
Mg4 -0.00003 -0.00086 0.00045
Mg5 0.00079 -0.00107 0.00048
Mg6 -0.02988 0.01205 0.03433
Mg7 -0.00013 -0.00093 -0.00061
Mg8 -0.00007 0.00106 -0.00095
Mg9 0.00443 0.00014 0.00037
Mg10 -0.01305 0.00116 -0.00080
Sn1 0.00044 -0.00113 0.00522
Sn2 0.00386 0.00077 0.00032
Sn3 0.00120 0.00003 -0.00071
Sn4 -0.00120 -0.00034 0.00147
Sn5 0.00106 0.00201 -0.00051
Sn6 0.00176 -0.00087 0.00001
Sn7 -0.00270 0.00083 0.00081
Sn8 -0.00204 -0.00380 0.00010

F6 moved by 0.00006 0.01500 -0.00001
O1 -0.00169 0.00145 -0.00090
O2 -0.00246 -0.00227 -0.00037
O3 -0.00284 -0.00281 -0.00635
O4 0.00117 0.00463 -0.00235
F1 0.00014 0.00193 0.00034
F2 0.00007 0.00844 0.00716
F3 0.00007 0.00206 -0.00056
F4 -0.00090 -0.00097 0.00230
F5 0.00048 0.00211 -0.00111
F6 0.03674 -0.07855 -0.04478
F7 0.00055 0.00097 0.00101
F8 0.00070 -0.00021 0.00091
F9 0.00075 -0.00019 -0.00001
F10 0.00072 0.00171 0.00104
F11 -0.00001 0.00003 0.00308
F12 0.00025 -0.00441 -0.00317
F13 -0.00032 -0.00024 -0.00073
F14 0.00106 -0.00758 0.00320
F15 -0.01868 0.01147 0.01265
F16 0.00750 0.01349 0.00896
F17 0.00206 -0.00239 0.00174
F18 0.00040 0.00309 -0.00047
F19 0.00666 -0.00044 -0.00572
F20 -0.00273 0.00804 -0.00522
F21 0.00104 0.00868 -0.00507
F22 -0.00052 -0.00158 0.00371
F23 -0.00005 0.00116 -0.00158
F24 -0.00017 0.00012 0.00000
F25 0.00477 0.00443 -0.00022
F26 -0.00006 -0.00445 -0.00185
F27 -0.00037 0.00043 0.00073
F28 0.00074 -0.00124 0.00085
Mg1 -0.00343 -0.00782 0.00372
Mg2 -0.01313 0.02411 -0.00410
Mg3 -0.00268 -0.00070 -0.00456
Mg4 0.00078 -0.00545 -0.00005
Mg5 0.00085 -0.00583 0.00147
Mg6 -0.01164 0.01795 0.01575
Mg7 -0.00020 -0.00191 -0.00083
Mg8 -0.00011 0.00135 -0.00176
Mg9 0.00023 -0.00274 -0.00317
Mg10 -0.00216 0.01923 0.01397
Sn1 0.00013 -0.00527 0.00650
Sn2 -0.00199 0.00145 0.00585
Sn3 0.00105 -0.00024 0.00029
Sn4 -0.00096 0.00086 0.00045
Sn5 0.00094 0.00119 -0.00172
Sn6 0.00158 0.00023 -0.00083
Sn7 -0.00245 0.00137 0.00144
Sn8 -0.00187 -0.00470 0.00033

F6 moved by -0.00006 -0.01500 0.00001
O1 -0.00155 0.00167 -0.00139
O2 -0.00269 -0.00215 -0.00010
O3 -0.00493 -0.00505 -0.00222
O4 0.00181 0.00290 -0.00099
F1 0.00008 -0.00241 0.00016
F2 -0.00005 -0.00794 -0.00731
F3 -0.00050 -0.00137 0.00030
F4 0.00040 0.00030 -0.00126
F5 -0.00007 -0.00344 0.00037
F6 -0.03539 0.07940 0.04457
F7 0.00066 -0.00034 -0.00059
F8 0.00043 -0.00093 -0.00082
F9 0.00074 -0.00056 0.00004
F10 0.00063 0.00145 0.00061
F11 0.00001 -0.00065 -0.00191
F12 0.00220 0.00261 0.00140
F13 0.00022 0.00091 -0.00096
F14 -0.00132 0.00866 -0.00415
F15 0.01953 -0.01243 -0.01317
F16 -0.00836 -0.01523 -0.00819
F17 -0.00089 0.00205 -0.00192
F18 0.00001 -0.00330 0.00045
F19 -0.00707 0.00050 0.00555
F20 0.00262 -0.00763 0.00519
F21 0.00209 -0.00401 0.00336
F22 -0.00032 -0.00089 -0.00098
F23 0.00013 -0.00214 0.00059
F24 0.00009 -0.00058 0.00004
F25 0.00355 0.00067 -0.00188
F26 -0.00131 -0.00038 0.00327
F27 -0.00063 -0.00040 0.00081
F28 0.00008 0.00012 0.00045
Mg1 0.00293 0.00876 -0.00414
Mg2 0.01387 -0.02380 0.00386
Mg3 0.00285 0.00075 0.00490
Mg4 -0.00101 0.00502 0.00130
Mg5 -0.00024 0.00551 -0.00126
Mg6 0.01135 -0.01812 -0.01579
Mg7 0.00005 0.00025 -0.00017
Mg8 -0.00009 0.00081 0.00080
Mg9 0.00111 0.00799 0.00589
Mg10 0.00011 -0.01981 -0.01515
Sn1 0.00133 0.00431 0.00307
Sn2 -0.00086 0.00148 -0.00451
Sn3 0.00122 0.00050 -0.00121
Sn4 -0.00115 -0.00147 0.00091
Sn5 0.00112 0.00340 0.00121
Sn6 0.00152 -0.00271 0.00123
Sn7 -0.00211 0.00032 -0.00015
Sn8 -0.00225 -0.00258 -0.00009

F6 moved by 0.00137 0.00004 0.01494
O1 -0.00349 0.00132 0.00447
O2 -0.00298 -0.00145 0.00404
O3 -0.00388 -0.00502 -0.00267
O4 0.00126 0.00316 -0.00040
F1 0.00014 0.00119 -0.00081
F2 -0.00064 0.00815 0.00189
F3 -0.00019 0.00067 0.00025
F4 -0.00113 0.00136 0.00335
F5 0.00087 0.00022 -0.00362
F6 0.01291 -0.04100 -0.20115
F7 0.00065 0.00102 0.00174
F8 0.00067 0.00095 0.00226
F9 0.00084 -0.00155 0.00233
F10 0.00058 0.00221 0.00284
F11 -0.00034 0.00230 0.00506
F12 0.01144 -0.00636 0.00918
F13 0.00033 0.00044 0.00125
F14 0.01564 0.00489 0.04310
F15 -0.01372 0.01221 0.00000
F16 0.00414 0.01059 -0.00038
F17 0.00430 0.00215 -0.00501
F18 -0.00009 0.00006 -0.00198
F19 -0.00787 -0.00698 -0.00041
F20 0.00110 -0.00624 -0.00079
F21 0.00150 -0.00077 -0.00088
F22 -0.00044 -0.00137 0.00370
F23 0.00004 -0.00082 -0.00063
F24 0.00053 -0.00085 0.00163
F25 0.00413 0.00285 -0.00085
F26 -0.00647 -0.00779 0.00944
F27 -0.00062 -0.00019 0.00206
F28 0.00056 -0.00091 0.00267
Mg1 0.00078 0.00380 0.00744
Mg2 0.01560 -0.00532 0.02839
Mg3 -0.00414 -0.00790 -0.00044
Mg4 0.00067 -0.00314 0.00099
Mg5 -0.00044 0.00080 0.00255
Mg6 -0.03209 0.01711 0.06457
Mg7 -0.00002 -0.00160 -0.00356
Mg8 -0.00023 0.00018 -0.00534
Mg9 0.00023 -0.00117 0.00115
Mg10 0.00055 0.01166 0.04327
Sn1 0.00079 0.00082 0.00431
Sn2 -0.00101 0.00957 0.00320
Sn3 0.00120 0.00088 -0.00440
Sn4 -0.00020 0.00135 -0.00805
Sn5 0.00080 0.00221 -0.00437
Sn6 0.00230 -0.00307 -0.00517
Sn7 -0.00256 0.00245 -0.00377
Sn8 -0.00200 -0.00306 -0.00245

F6 moved by -0.00137 -0.00004 -0.01494
O1 0.00025 0.00178 -0.00673
O2 -0.00218 -0.00298 -0.00452
O3 -0.00389 -0.00281 -0.00588
O4 0.00172 0.00440 -0.00292
F1 0.00008 -0.00167 0.00130
F2 0.00066 -0.00779 -0.00225
F3 -0.00024 0.00002 -0.00054
F4 0.00064 -0.00200 -0.00233
F5 -0.00045 -0.00154 0.00289
F6 -0.00903 0.04221 0.20094
F7 0.00057 -0.00039 -0.00134
F8 0.00046 -0.00207 -0.00218
F9 0.00066 0.00081 -0.00232
F10 0.00078 0.00095 -0.00118
F11 0.00035 -0.00298 -0.00393
F12 -0.00932 0.00470 -0.01126
F13 -0.00042 0.00023 -0.00295
F14 -0.01522 -0.00359 -0.04222
F15 0.01418 -0.01305 -0.00005
F16 -0.00475 -0.01201 0.00151
F17 -0.00312 -0.00247 0.00475
F18 0.00050 -0.00027 0.00197
F19 0.00749 0.00700 0.00012
F20 -0.00130 0.00682 0.00060
F21 0.00164 0.00534 -0.00072
F22 -0.00040 -0.00112 -0.00094
F23 0.00004 -0.00016 -0.00039
F24 -0.00061 0.00037 -0.00159
F25 0.00420 0.00225 -0.00124
F26 0.00527 0.00310 -0.00825
F27 -0.00038 0.00020 -0.00053
F28 0.00025 -0.00021 -0.00137
Mg1 -0.00135 -0.00295 -0.00781
Mg2 -0.01453 0.00516 -0.02875
Mg3 0.00432 0.00785 0.00091
Mg4 -0.00093 0.00273 0.00030
Mg5 0.00107 -0.00114 -0.00232
Mg6 0.02872 -0.01538 -0.06114
Mg7 -0.00013 -0.00006 0.00259
Mg8 0.00002 0.00195 0.00438
Mg9 0.00109 0.00640 0.00152
Mg10 -0.00264 -0.01456 -0.04939
Sn1 0.00067 -0.00179 0.00521
Sn2 -0.00184 -0.00678 -0.00200
Sn3 0.00106 -0.00059 0.00350
Sn4 -0.00189 -0.00193 0.00934
Sn5 0.00126 0.00241 0.00385
Sn6 0.00080 0.00063 0.00559
Sn7 -0.00199 -0.00081 0.00508
Sn8 -0.00212 -0.00423 0.00268

F7 moved by 0.01500 0.00001 0.00002
O1 -0.00160 0.00174 -0.00110
O2 -0.00262 -0.00218 -0.00033
O3 -0.00426 -0.00401 -0.00416
O4 0.00186 0.00364 -0.00153
F1 0.00409 -0.00166 0.00503
F2 -0.00050 -0.00291 -0.00524
F3 0.01716 0.01785 -0.01448
F4 0.00097 0.00723 0.00441
F5 0.00032 -0.00078 -0.00028
F6 0.00103 0.00000 -0.00028
F7 -0.10787 -0.05191 0.00860
F8 0.03140 -0.00211 0.00048
F9 0.00264 -0.00181 0.00625
F10 0.00151 0.00177 -0.00487
F11 0.00006 -0.00020 0.00067
F12 0.00112 -0.00084 -0.00086
F13 0.00107 0.00166 -0.00127
F14 0.00027 0.00059 -0.00024
F15 0.00027 -0.00035 -0.00012
F16 -0.00037 -0.00061 0.00051
F17 0.00085 0.00013 0.00079
F18 -0.00046 0.00002 -0.00122
F19 -0.00023 0.00045 0.00018
F20 -0.00007 0.00118 -0.00063
F21 0.00155 0.00225 -0.00091
F22 -0.00049 -0.00116 0.00133
F23 -0.00027 -0.00247 0.00072
F24 -0.00205 0.00484 0.00249
F25 0.00421 0.00252 -0.00111
F26 -0.00052 -0.00235 0.00082
F27 0.00395 -0.00300 -0.00074
F28 -0.00079 -0.00217 0.00118
Mg1 0.00064 0.00003 -0.00013
Mg2 -0.00052 -0.00043 -0.00051
Mg3 -0.00611 -0.00010 -0.00076
Mg4 0.01336 0.00312 -0.00204
Mg5 -0.00340 0.00065 0.00285
Mg6 0.00185 0.00020 -0.00174
Mg7 0.02572 0.01057 0.00812
Mg8 0.01764 0.01724 -0.00748
Mg9 0.00067 0.00262 0.00136
Mg10 -0.00101 -0.00038 -0.00038
Sn1 0.00075 -0.00041 0.00480
Sn2 -0.00142 0.00144 0.00033
Sn3 0.00335 0.00073 0.00013
Sn4 -0.00190 -0.00088 0.00079
Sn5 0.00064 0.00200 -0.00054
Sn6 0.00174 -0.00148 0.00031
Sn7 -0.00309 0.00211 -0.00053
Sn8 -0.00120 -0.00239 0.00132

F7 moved by -0.01500 -0.00001 -0.00002
O1 -0.00165 0.00137 -0.00118
O2 -0.00253 -0.00224 -0.00015
O3 -0.00351 -0.00384 -0.00440
O4 0.00112 0.00391 -0.00180
F1 -0.00387 0.00120 -0.00462
F2 0.00045 0.00325 0.00491
F3 -0.01733 -0.01669 0.01387
F4 -0.00137 -0.00792 -0.00338
F5 0.00009 -0.00055 -0.00046
F6 0.00109 0.00010 -0.00038
F7 0.10637 0.05209 -0.01053
F8 -0.03032 0.00066 -0.00041
F9 -0.00116 0.00106 -0.00617
F10 -0.00013 0.00139 0.00656
F11 -0.00006 -0.00044 0.00050
F12 0.00127 -0.00091 -0.00098
F13 -0.00117 -0.00101 -0.00041
F14 -0.00045 0.00057 -0.00044
F15 0.00016 -0.00049 -0.00014
F16 -0.00024 -0.00074 0.00054
F17 0.00033 -0.00040 -0.00096
F18 0.00085 -0.00025 0.00121
F19 -0.00011 -0.00045 -0.00040
F20 -0.00013 -0.00061 0.00046
F21 0.00159 0.00232 -0.00072
F22 -0.00035 -0.00132 0.00140
F23 0.00038 0.00146 -0.00171
F24 0.00193 -0.00537 -0.00247
F25 0.00411 0.00257 -0.00099
F26 -0.00082 -0.00243 0.00057
F27 -0.00497 0.00314 0.00233
F28 0.00156 0.00110 0.00011
Mg1 -0.00118 0.00091 -0.00027
Mg2 0.00049 0.00088 -0.00010
Mg3 0.00632 0.00014 0.00125
Mg4 -0.01368 -0.00363 0.00363
Mg5 0.00400 -0.00099 -0.00260
Mg6 -0.00201 -0.00015 0.00151
Mg7 -0.02273 -0.01072 -0.00751
Mg8 -0.01833 -0.01629 0.00715
Mg9 0.00064 0.00264 0.00135
Mg10 -0.00103 -0.00029 -0.00024
Sn1 0.00071 -0.00056 0.00474
Sn2 -0.00143 0.00142 0.00098
Sn3 -0.00114 -0.00045 -0.00104
Sn4 -0.00019 0.00028 0.00054
Sn5 0.00143 0.00260 0.00002
Sn6 0.00136 -0.00099 0.00009
Sn7 -0.00147 -0.00043 0.00181
Sn8 -0.00293 -0.00490 -0.00108

F7 moved by 0.00006 0.01500 -0.00001
O1 -0.00145 0.00343 -0.00167
O2 -0.00335 -0.00093 0.00180
O3 -0.00369 -0.00497 -0.00451
O4 0.00137 0.00263 -0.00216
F1 -0.00021 -0.00457 -0.00018
F2 -0.00240 -0.00166 0.00546
F3 0.01963 0.01084 -0.01324
F4 0.00656 0.01292 0.00976
F5 0.00017 -0.00026 -0.00194
F6 0.00096 0.00071 0.00038
F7 -0.05116 -0.10909 0.03034
F8 0.00260 -0.00438 0.00039
F9 0.00044 -0.00273 -0.00029
F10 0.00211 -0.00066 -0.00468
F11 0.00018 0.00039 0.00091
F12 0.00127 -0.00086 -0.00099
F13 0.00216 0.00396 -0.00174
F14 0.00001 0.00238 0.00022
F15 0.00014 0.00014 -0.00017
F16 -0.00024 -0.00018 0.00014
F17 0.00098 0.00007 0.00193
F18 0.00034 -0.00016 -0.00235
F19 -0.00022 0.00237 0.00032
F20 -0.00010 0.00238 -0.00082
F21 0.00160 0.00175 -0.00070
F22 -0.00065 -0.00063 0.00108
F23 -0.00152 0.00447 -0.00455
F24 0.00079 0.01295 0.00805
F25 0.00404 0.00230 -0.00134
F26 -0.00081 -0.00239 0.00049
F27 -0.00185 0.00326 0.00349
F28 -0.00523 0.01315 -0.00356
Mg1 -0.00050 -0.00243 0.00228
Mg2 -0.00024 -0.00249 -0.00120
Mg3 -0.00140 0.00318 -0.00471
Mg4 0.00247 0.01977 -0.01178
Mg5 -0.00031 -0.00043 0.00527
Mg6 0.00127 -0.00281 -0.00508
Mg7 0.00838 0.01929 -0.00021
Mg8 0.01559 0.03547 -0.01126
Mg9 0.00065 0.00220 0.00217
Mg10 -0.00101 -0.00105 -0.00048
Sn1 0.00071 0.00059 0.00540
Sn2 -0.00134 0.00180 0.00039
Sn3 0.00481 -0.00954 -0.00323
Sn4 0.00025 -0.00889 0.00070
Sn5 0.00102 0.00085 -0.00189
Sn6 0.00122 -0.00332 0.00077
Sn7 -0.00249 0.00155 0.00246
Sn8 -0.00155 -0.00037 0.00051

F7 moved by -0.00006 -0.01500 0.00001
O1 -0.00179 -0.00033 -0.00058
O2 -0.00180 -0.00349 -0.00225
O3 -0.00407 -0.00288 -0.00406
O4 0.00161 0.00491 -0.00117
F1 0.00047 0.00407 0.00072
F2 0.00242 0.00207 -0.00577
F3 -0.01966 -0.01007 0.01272
F4 -0.00729 -0.01392 -0.00896
F5 0.00024 -0.00107 0.00119
F6 0.00115 -0.00061 -0.00104
F7 0.05373 0.11244 -0.03124
F8 -0.00151 0.00336 -0.00030
F9 0.00103 0.00200 0.00023
F10 -0.00075 0.00385 0.00630
F11 -0.00018 -0.00102 0.00027
F12 0.00111 -0.00089 -0.00084
F13 -0.00226 -0.00330 0.00006
F14 -0.00019 -0.00120 -0.00091
F15 0.00029 -0.00098 -0.00009
F16 -0.00036 -0.00118 0.00091
F17 0.00019 -0.00033 -0.00212
F18 0.00007 -0.00007 0.00235
F19 -0.00011 -0.00236 -0.00055
F20 -0.00009 -0.00182 0.00066
F21 0.00155 0.00282 -0.00093
F22 -0.00019 -0.00185 0.00167
F23 0.00157 -0.00540 0.00346
F24 -0.00076 -0.01317 -0.00777
F25 0.00428 0.00279 -0.00076
F26 -0.00053 -0.00238 0.00090
F27 0.00078 -0.00326 -0.00193
F28 0.00613 -0.01451 0.00499
Mg1 -0.00005 0.00337 -0.00265
Mg2 0.00021 0.00293 0.00060
Mg3 0.00165 -0.00329 0.00507
Mg4 -0.00271 -0.02018 0.01250
Mg5 0.00095 0.00015 -0.00505
Mg6 -0.00145 0.00285 0.00490
Mg7 -0.00796 -0.02083 -0.00048
Mg8 -0.01793 -0.03606 0.01205
Mg9 0.00066 0.00307 0.00054
Mg10 -0.00104 0.00037 -0.00014
Sn1 0.00075 -0.00154 0.00414
Sn2 -0.00152 0.00105 0.00091
Sn3 -0.00251 0.00980 0.00228
Sn4 -0.00238 0.00832 0.00063
Sn5 0.00104 0.00375 0.00135
Sn6 0.00188 0.00085 -0.00039
Sn7 -0.00207 0.00008 -0.00115
Sn8 -0.00258 -0.00690 -0.00025

F7 moved by 0.00137 0.00004 0.01494
O1 -0.00125 0.00143 -0.00208
O2 -0.00232 -0.00222 -0.00178
O3 -0.00464 -0.00407 -0.00012
O4 0.00068 0.00431 0.00175
F1 0.00615 -0.00079 0.00639
F2 -0.00661 0.00874 0.01086
F3 -0.01192 -0.00981 -0.00056
F4 0.00303 0.00787 -0.00093
F5 0.00004 -0.00155 0.00211
F6 0.00087 0.00084 0.00123
F7 -0.00017 0.02476 -0.11936
F8 0.00373 -0.00104 -0.00848
F9 0.00608 -0.00239 0.01092
F10 -0.00383 0.00055 0.01137
F11 0.00006 0.00018 0.00186
F12 0.00103 -0.00093 0.00043
F13 -0.00078 -0.00099 -0.00174
F14 -0.00037 0.00267 -0.00191
F15 0.00023 -0.00037 0.00129
F16 -0.00030 -0.00079 0.00214
F17 0.00081 0.00087 0.00189
F18 -0.00046 -0.00239 0.00316
F19 -0.00016 -0.00002 0.00007
F20 -0.00017 -0.00103 0.00023
F21 0.00179 0.00102 0.00167
F22 -0.00037 -0.00150 0.00259
F23 0.00132 -0.00669 0.00036
F24 0.00043 0.00983 0.00176
F25 0.00435 0.00310 0.00067
F26 0.00005 -0.00214 0.00230
F27 -0.00129 0.00273 -0.00093
F28 0.00286 -0.00808 0.00016
Mg1 -0.00011 0.00303 -0.00281
Mg2 -0.00008 -0.00026 -0.00151
Mg3 0.00020 -0.00549 0.00321
Mg4 -0.00105 -0.01170 0.04908
Mg5 -0.00022 0.00438 -0.00283
Mg6 -0.00057 -0.00537 -0.00163
Mg7 0.00986 0.00081 0.02248
Mg8 -0.00468 -0.00877 0.02110
Mg9 0.00067 0.00238 -0.00191
Mg10 -0.00105 -0.00012 -0.00327
Sn1 0.00074 -0.00056 0.00049
Sn2 -0.00119 0.00186 -0.00422
Sn3 0.00249 -0.00217 0.00468
Sn4 -0.00246 0.00165 0.00398
Sn5 0.00054 0.00088 -0.00125
Sn6 0.00165 -0.00002 -0.00057
Sn7 -0.00222 0.00375 -0.00531
Sn8 -0.00142 -0.00639 -0.00700

F7 moved by -0.00137 -0.00004 -0.01494
O1 -0.00199 0.00168 -0.00022
O2 -0.00283 -0.00220 0.00129
O3 -0.00311 -0.00377 -0.00845
O4 0.00230 0.00323 -0.00507
F1 -0.00607 0.00033 -0.00601
F2 0.00683 -0.00860 -0.01146
F3 0.01149 0.01049 0.00046
F4 -0.00354 -0.00854 0.00207
F5 0.00038 0.00023 -0.00285
F6 0.00125 -0.00075 -0.00189
F7 0.00023 -0.02628 0.12509
F8 -0.00261 -0.00002 0.00859
F9 -0.00443 0.00163 -0.01070
F10 0.00506 0.00253 -0.00954
F11 -0.00006 -0.00082 -0.00069
F12 0.00136 -0.00082 -0.00226
F13 0.00069 0.00168 0.00003
F14 0.00020 -0.00150 0.00126
F15 0.00020 -0.00048 -0.00155
F16 -0.00030 -0.00056 -0.00109
F17 0.00036 -0.00116 -0.00204
F18 0.00089 0.00220 -0.00317
F19 -0.00017 0.00003 -0.00028
F20 -0.00003 0.00160 -0.00037
F21 0.00135 0.00356 -0.00331
F22 -0.00047 -0.00097 0.00014
F23 -0.00125 0.00575 -0.00135
F24 -0.00048 -0.01021 -0.00174
F25 0.00397 0.00200 -0.00277
F26 -0.00139 -0.00265 -0.00091
F27 0.00029 -0.00274 0.00242
F28 -0.00205 0.00697 0.00110
Mg1 -0.00044 -0.00212 0.00242
Mg2 0.00005 0.00071 0.00088
Mg3 0.00000 0.00550 -0.00297
Mg4 0.00121 0.01354 -0.05343
Mg5 0.00086 -0.00473 0.00300
Mg6 0.00043 0.00548 0.00137
Mg7 -0.00906 -0.00201 -0.02318
Mg8 0.00413 0.01039 -0.02200
Mg9 0.00064 0.00287 0.00463
Mg10 -0.00099 -0.00054 0.00265
Sn1 0.00072 -0.00042 0.00906
Sn2 -0.00166 0.00102 0.00553
Sn3 -0.00023 0.00248 -0.00558
Sn4 0.00035 -0.00228 -0.00264
Sn5 0.00152 0.00370 0.00075
Sn6 0.00145 -0.00243 0.00100
Sn7 -0.00234 -0.00204 0.00658
Sn8 -0.00270 -0.00093 0.00722

F8 moved by 0.01500 0.00001 0.00002
O1 -0.00164 0.00151 -0.00122
O2 -0.00257 -0.00242 -0.00020
O3 -0.00352 -0.00381 -0.00425
O4 0.00114 0.00389 -0.00166
F1 -0.00042 0.00241 -0.00441
F2 0.00436 0.00174 0.00479
F3 0.00106 -0.00753 0.00402
F4 0.01678 -0.01841 -0.01367
F5 0.00017 -0.00064 -0.00029
F6 0.00118 0.00018 -0.00023
F7 0.03147 0.00240 0.00052
F8 -0.10994 0.05500 0.00716
F9 0.00184 -0.00071 -0.00618
F10 0.00247 0.00300 0.00665
F11 -0.00006 -0.00039 0.00057
F12 0.00125 -0.00085 -0.00092
F13 -0.00224 -0.00469 0.00161
F14 -0.00032 0.00247 0.00074
F15 0.00015 -0.00048 -0.00013
F16 -0.00025 -0.00075 0.00055
F17 -0.00010 -0.00020 -0.00134
F18 0.00046 -0.00044 0.00083
F19 -0.00015 -0.00086 -0.00066
F20 -0.00016 -0.00020 0.00022
F21 0.00161 0.00220 -0.00054
F22 -0.00035 -0.00138 0.00147
F23 0.00040 -0.00052 -0.00044
F24 0.00107 -0.00157 -0.00039
F25 0.00412 0.00257 -0.00095
F26 -0.00077 -0.00237 0.00066
F27 -0.00166 0.00172 0.00130
F28 0.00479 0.00218 -0.00076
Mg1 -0.00079 0.00115 -0.00042
Mg2 0.00087 0.00062 -0.00025
Mg3 0.01325 -0.00332 -0.00200
Mg4 -0.00621 -0.00006 -0.00011
Mg5 0.00224 -0.00028 -0.00150
Mg6 -0.00378 -0.00084 0.00269
Mg7 0.01842 -0.01848 -0.00806
Mg8 0.02742 -0.01114 0.00899
Mg9 0.00065 0.00268 0.00125
Mg10 -0.00103 -0.00035 -0.00034
Sn1 0.00071 -0.00044 0.00458
Sn2 -0.00143 0.00136 0.00076
Sn3 0.00028 0.00070 -0.00034
Sn4 0.00108 -0.00091 0.00131
Sn5 0.00123 0.00256 -0.00016
Sn6 0.00119 -0.00093 -0.00010
Sn7 -0.00139 -0.00034 0.00183
Sn8 -0.00286 -0.00503 -0.00097

F8 moved by -0.01500 -0.00001 -0.00002
O1 -0.00159 0.00160 -0.00105
O2 -0.00259 -0.00200 -0.00028
O3 -0.00424 -0.00404 -0.00431
O4 0.00184 0.00366 -0.00167
F1 0.00057 -0.00291 0.00492
F2 -0.00432 -0.00143 -0.00522
F3 -0.00139 0.00827 -0.00431
F4 -0.01703 0.01729 0.01440
F5 0.00024 -0.00069 -0.00045
F6 0.00094 -0.00009 -0.00043
F7 -0.03025 -0.00145 -0.00013
F8 0.10825 -0.05574 -0.00956
F9 -0.00031 -0.00003 0.00623
F10 -0.00113 0.00017 -0.00494
F11 0.00006 -0.00024 0.00060
F12 0.00114 -0.00090 -0.00092
F13 0.00211 0.00543 -0.00334
F14 0.00018 -0.00128 -0.00140
F15 0.00028 -0.00036 -0.00013
F16 -0.00036 -0.00061 0.00049
F17 0.00126 -0.00006 0.00117
F18 -0.00005 0.00022 -0.00084
F19 -0.00019 0.00086 0.00043
F20 -0.00004 0.00076 -0.00038
F21 0.00153 0.00237 -0.00110
F22 -0.00049 -0.00110 0.00127
F23 -0.00033 -0.00047 -0.00056
F24 -0.00115 0.00112 0.00044
F25 0.00420 0.00253 -0.00115
F26 -0.00056 -0.00241 0.00074
F27 0.00062 -0.00174 0.00022
F28 -0.00399 -0.00341 0.00211
Mg1 0.00025 -0.00022 0.00003
Mg2 -0.00089 -0.00018 -0.00036
Mg3 -0.01311 0.00343 0.00276
Mg4 0.00597 -0.00041 0.00150
Mg5 -0.00162 -0.00002 0.00171
Mg6 0.00362 0.00093 -0.00289
Mg7 -0.01907 0.01809 0.00773
Mg8 -0.02442 0.01172 -0.00829
Mg9 0.00066 0.00258 0.00146
Mg10 -0.00102 -0.00032 -0.00028
Sn1 0.00076 -0.00052 0.00496
Sn2 -0.00142 0.00151 0.00054
Sn3 0.00200 -0.00042 -0.00058
Sn4 -0.00324 0.00031 0.00004
Sn5 0.00083 0.00204 -0.00036
Sn6 0.00192 -0.00154 0.00050
Sn7 -0.00317 0.00201 -0.00054
Sn8 -0.00126 -0.00226 0.00120

F8 moved by 0.00006 0.01500 -0.00001
O1 -0.00095 0.00285 -0.00316
O2 -0.00282 -0.00025 0.00031
O3 -0.00377 -0.00495 -0.00349
O4 0.00121 0.00299 -0.00126
F1 0.00212 -0.00243 -0.00466
F2 0.00053 -0.00421 0.00053
F3 -0.00763 0.01439 -0.01031
F4 -0.02001 0.01097 0.01354
F5 0.00031 0.00000 -0.00107
F6 0.00111 0.00041 0.00118
F7 -0.00067 -0.00360 -0.00016
F8 0.05630 -0.11711 -0.03469
F9 -0.00090 -0.00268 0.00568
F10 0.00093 -0.00066 0.00100
F11 0.00021 0.00029 0.00088
F12 0.00134 -0.00119 -0.00079
F13 -0.00072 0.01365 -0.00904
F14 0.00135 0.00526 0.00328
F15 0.00015 0.00013 0.00021
F16 -0.00023 -0.00013 0.00055
F17 0.00047 -0.00031 0.00259
F18 -0.00020 0.00015 -0.00190
F19 -0.00016 0.00208 0.00064
F20 -0.00003 0.00267 -0.00053
F21 0.00156 0.00184 -0.00063
F22 -0.00064 -0.00045 0.00105
F23 -0.00008 0.00124 -0.00110
F24 -0.00227 0.00345 0.00092
F25 0.00411 0.00260 -0.00094
F26 -0.00073 -0.00267 0.00070
F27 0.00530 0.01411 0.00512
F28 0.00153 0.00260 -0.00190
Mg1 0.00000 -0.00225 0.00073
Mg2 0.00019 -0.00263 -0.00271
Mg3 -0.00241 0.02106 0.01530
Mg4 0.00149 0.00333 0.00544
Mg5 -0.00118 -0.00280 0.00512
Mg6 0.00059 -0.00039 -0.00536
Mg7 -0.01930 0.03783 0.01273
Mg8 -0.00879 0.02133 -0.00081
Mg9 0.00064 0.00188 0.00155
Mg10 -0.00105 -0.00071 -0.00110
Sn1 0.00077 -0.00015 0.00468
Sn2 -0.00128 0.00235 -0.00032
Sn3 -0.00011 -0.00845 -0.00043
Sn4 -0.00464 -0.00991 0.00342
Sn5 0.00139 0.00010 -0.00084
Sn6 0.00158 -0.00262 0.00180
Sn7 -0.00280 0.00386 0.00008
Sn8 -0.00181 -0.00287 -0.00181

F8 moved by -0.00006 -0.01500 0.00001
O1 -0.00230 0.00026 0.00090
O2 -0.00234 -0.00416 -0.00075
O3 -0.00399 -0.00290 -0.00508
O4 0.00177 0.00455 -0.00207
F1 -0.00191 0.00188 0.00519
F2 -0.00045 0.00456 -0.00081
F3 0.00695 -0.01333 0.00976
F4 0.01993 -0.01171 -0.01275
F5 0.00010 -0.00134 0.00033
F6 0.00101 -0.00031 -0.00184
F7 0.00185 0.00411 0.00057
F8 -0.05375 0.11319 0.03358
F9 0.00241 0.00190 -0.00571
F10 0.00040 0.00381 0.00059
F11 -0.00021 -0.00092 0.00030
F12 0.00105 -0.00056 -0.00104
F13 0.00073 -0.01324 0.00760
F14 -0.00155 -0.00414 -0.00404
F15 0.00028 -0.00097 -0.00047
F16 -0.00037 -0.00122 0.00050
F17 0.00070 0.00005 -0.00276
F18 0.00061 -0.00038 0.00188
F19 -0.00018 -0.00207 -0.00086
F20 -0.00017 -0.00211 0.00036
F21 0.00159 0.00272 -0.00100
F22 -0.00020 -0.00203 0.00169
F23 0.00015 -0.00224 0.00009
F24 0.00218 -0.00392 -0.00086
F25 0.00421 0.00249 -0.00116
F26 -0.00061 -0.00210 0.00070
F27 -0.00621 -0.01384 -0.00346
F28 -0.00078 -0.00370 0.00324
Mg1 -0.00054 0.00318 -0.00111
Mg2 -0.00023 0.00306 0.00212
Mg3 0.00263 -0.02108 -0.01560
Mg4 -0.00170 -0.00365 -0.00418
Mg5 0.00177 0.00252 -0.00486
Mg6 -0.00073 0.00043 0.00515
Mg7 0.01692 -0.03670 -0.01195
Mg8 0.00915 -0.01930 0.00013
Mg9 0.00067 0.00338 0.00116
Mg10 -0.00099 0.00004 0.00048
Sn1 0.00070 -0.00081 0.00486
Sn2 -0.00157 0.00051 0.00162
Sn3 0.00234 0.00870 -0.00048
Sn4 0.00257 0.00934 -0.00212
Sn5 0.00067 0.00450 0.00030
Sn6 0.00152 0.00015 -0.00142
Sn7 -0.00177 -0.00221 0.00124
Sn8 -0.00231 -0.00438 0.00207

F8 moved by 0.00137 0.00004 0.01494
O1 -0.00110 0.00123 -0.00259
O2 -0.00248 -0.00246 -0.00125
O3 -0.00499 -0.00384 0.00034
O4 0.00098 0.00449 0.00141
F1 -0.00586 -0.00786 0.01087
F2 0.00641 0.00102 0.00587
F3 0.00335 -0.00851 -0.00126
F4 -0.01186 0.01012 0.00003
F5 -0.00009 -0.00143 0.00132
F6 0.00100 0.00092 0.00191
F7 0.00388 0.00079 -0.00833
F8 -0.00123 -0.02865 -0.12544
F9 -0.00451 0.00100 0.01137
F10 0.00559 0.00363 0.01093
F11 0.00001 0.00006 0.00181
F12 0.00105 -0.00094 0.00059
F13 0.00031 -0.01025 0.00102
F14 0.00109 0.00640 0.00020
F15 0.00019 -0.00005 0.00140
F16 -0.00026 -0.00050 0.00198
F17 -0.00011 0.00160 0.00355
F18 0.00050 -0.00156 0.00162
F19 -0.00021 0.00123 0.00019
F20 -0.00012 0.00020 0.00012
F21 0.00176 0.00096 0.00151
F22 -0.00032 -0.00164 0.00263
F23 -0.00018 -0.00255 -0.00201
F24 -0.00074 0.00108 -0.00081
F25 0.00433 0.00301 0.00048
F26 0.00007 -0.00212 0.00243
F27 0.00196 0.00760 0.00028
F28 -0.00021 -0.00314 -0.00108
Mg1 -0.00043 0.00104 -0.00153
Mg2 0.00019 -0.00221 -0.00270
Mg3 -0.00050 0.01490 0.05478
Mg4 -0.00030 0.00522 0.00348
Mg5 0.00006 0.00521 -0.00150
Mg6 -0.00066 -0.00451 -0.00299
Mg7 -0.00517 0.00976 0.02104
Mg8 0.01083 -0.00094 0.02270
Mg9 0.00071 0.00217 -0.00157
Mg10 -0.00109 -0.00035 -0.00356
Sn1 0.00071 -0.00041 0.00088
Sn2 -0.00109 0.00205 -0.00479
Sn3 -0.00029 -0.00173 0.00286
Sn4 0.00043 0.00206 0.00580
Sn5 0.00116 0.00126 -0.00086
Sn6 0.00105 0.00032 -0.00101
Sn7 -0.00185 0.00319 -0.00648
Sn8 -0.00196 -0.00686 -0.00564

F8 moved by -0.00137 -0.00004 -0.01494
O1 -0.00213 0.00188 0.00028
O2 -0.00267 -0.00196 0.00075
O3 -0.00276 -0.00401 -0.00890
O4 0.00199 0.00306 -0.00473
F1 0.00625 0.00754 -0.01062
F2 -0.00653 -0.00071 -0.00633
F3 -0.00379 0.00924 0.00108
F4 0.01135 -0.01075 0.00120
F5 0.00051 0.00011 -0.00206
F6 0.00112 -0.00084 -0.00256
F7 -0.00267 -0.00022 0.00876
F8 0.00130 0.03004 0.13121
F9 0.00586 -0.00167 -0.01116
F10 -0.00410 -0.00046 -0.00909
F11 -0.00001 -0.00070 -0.00065
F12 0.00134 -0.00082 -0.00243
F13 -0.00038 0.01083 -0.00273
F14 -0.00127 -0.00527 -0.00086
F15 0.00024 -0.00079 -0.00167
F16 -0.00034 -0.00085 -0.00093
F17 0.00130 -0.00190 -0.00373
F18 -0.00009 0.00136 -0.00162
F19 -0.00012 -0.00123 -0.00040
F20 -0.00007 0.00036 -0.00026
F21 0.00138 0.00362 -0.00315
F22 -0.00052 -0.00083 0.00010
F23 0.00026 0.00156 0.00103
F24 0.00067 -0.00156 0.00084
F25 0.00399 0.00209 -0.00258
F26 -0.00141 -0.00266 -0.00104
F27 -0.00298 -0.00757 0.00120
F28 0.00103 0.00205 0.00235
Mg1 -0.00012 -0.00011 0.00112
Mg2 -0.00022 0.00267 0.00208
Mg3 0.00106 -0.01750 -0.06041
Mg4 0.00004 -0.00567 -0.00233
Mg5 0.00059 -0.00557 0.00167
Mg6 0.00053 0.00462 0.00272
Mg7 0.00469 -0.01092 -0.02199
Mg8 -0.01007 0.00261 -0.02338
Mg9 0.00060 0.00309 0.00429
Mg10 -0.00096 -0.00032 0.00295
Sn1 0.00076 -0.00057 0.00867
Sn2 -0.00176 0.00082 0.00611
Sn3 0.00256 0.00203 -0.00375
Sn4 -0.00254 -0.00270 -0.00445
Sn5 0.00090 0.00332 0.00037
Sn6 0.00205 -0.00277 0.00144
Sn7 -0.00270 -0.00149 0.00775
Sn8 -0.00216 -0.00047 0.00586

F9 moved by 0.01500 0.00001 0.00002
O1 -0.00148 0.00050 -0.00127
O2 -0.00259 -0.00350 -0.00026
O3 -0.00308 -0.00034 -0.01041
O4 0.00860 0.00748 0.00353
F1 0.00037 -0.00011 0.00011
F2 -0.00024 0.00031 -0.00014
F3 -0.00074 0.00040 -0.00036
F4 0.00023 -0.00038 0.00047
F5 0.00016 -0.00073 -0.00048
F6 0.00109 0.00005 -0.00024
F7 0.00252 0.00002 0.00529
F8 0.00162 -0.00222 -0.00525
F9 -0.03764 0.00599 -0.00027
F10 0.02471 0.00079 0.00099
F11 -0.00003 -0.00076 0.00075
F12 0.00058 -0.00091 0.00000
F13 -0.00009 0.00015 -0.00075
F14 -0.00015 0.00049 -0.00041
F15 0.00025 -0.00058 -0.00009
F16 -0.00034 -0.00084 0.00056
F17 0.00057 -0.00003 -0.00029
F18 0.00019 -0.00013 -0.00010
F19 -0.00018 -0.00003 -0.00012
F20 -0.00010 0.00023 -0.00010
F21 0.00156 0.00249 -0.00084
F22 -0.00035 -0.00220 0.00138
F23 0.00011 -0.00057 -0.00050
F24 0.00123 -0.00589 0.00218
F25 0.00479 0.00265 -0.00224
F26 0.00039 -0.00201 0.00181
F27 0.00373 0.00573 -0.00178
F28 0.00000 0.00151 0.00126
Mg1 -0.00025 0.00059 -0.00015
Mg2 -0.00005 0.00026 -0.00031
Mg3 0.00005 0.00030 0.00128
Mg4 0.00002 0.00011 -0.00021
Mg5 0.00029 -0.00020 0.00034
Mg6 -0.00004 -0.00004 -0.00012
Mg7 0.00789 0.00184 -0.00749
Mg8 -0.00530 0.00010 -0.00139
Mg9 0.00083 0.00319 0.00174
Mg10 -0.00117 0.00018 -0.00096
Sn1 0.00170 -0.00133 0.00456
Sn2 -0.00261 -0.00006 0.00082
Sn3 -0.00125 -0.00041 -0.00095
Sn4 -0.00034 -0.00042 0.00082
Sn5 0.00158 0.00369 -0.00049
Sn6 0.00118 0.00042 0.00063
Sn7 0.00612 -0.00799 0.00419
Sn8 -0.01434 -0.00777 0.00527

F9 moved by -0.01500 -0.00001 -0.00002
O1 -0.00177 0.00265 -0.00100
O2 -0.00257 -0.00088 -0.00022
O3 -0.00466 -0.00754 0.00196
O4 -0.00571 -0.00007 -0.00668
F1 -0.00015 -0.00037 0.00039
F2 0.00027 0.00002 -0.00020
F3 0.00031 0.00029 0.00011
F4 -0.00073 -0.00026 0.00057
F5 0.00026 -0.00060 -0.00025
F6 0.00103 0.00004 -0.00042
F7 -0.00128 0.00062 -0.00495
F8 -0.00053 0.00109 0.00531
F9 0.03958 -0.00647 -0.00020
F10 -0.02343 0.00211 0.00072
F11 0.00003 0.00014 0.00041
F12 0.00183 -0.00084 -0.00185
F13 -0.00002 0.00050 -0.00094
F14 -0.00003 0.00068 -0.00027
F15 0.00018 -0.00026 -0.00017
F16 -0.00027 -0.00051 0.00049
F17 0.00060 -0.00024 0.00012
F18 0.00022 -0.00009 0.00009
F19 -0.00015 0.00003 -0.00010
F20 -0.00010 0.00033 -0.00006
F21 0.00158 0.00207 -0.00078
F22 -0.00049 -0.00025 0.00136
F23 -0.00003 -0.00042 -0.00049
F24 -0.00125 0.00542 -0.00214
F25 0.00351 0.00246 0.00019
F26 -0.00178 -0.00278 -0.00048
F27 -0.00471 -0.00564 0.00324
F28 0.00084 -0.00263 0.00003
Mg1 -0.00030 0.00034 -0.00025
Mg2 0.00002 0.00019 -0.00030
Mg3 0.00016 -0.00032 -0.00092
Mg4 -0.00027 -0.00052 0.00148
Mg5 0.00034 -0.00012 -0.00013
Mg6 -0.00012 0.00012 -0.00010
Mg7 -0.00825 -0.00368 0.00697
Mg8 0.00509 0.00209 0.00053
Mg9 0.00048 0.00205 0.00096
Mg10 -0.00088 -0.00087 0.00037
Sn1 -0.00021 0.00038 0.00497
Sn2 -0.00023 0.00298 0.00048
Sn3 0.00349 0.00068 0.00004
Sn4 -0.00176 -0.00018 0.00051
Sn5 0.00049 0.00086 0.00000
Sn6 0.00192 -0.00293 -0.00024
Sn7 -0.01079 0.00986 -0.00291
Sn8 0.01022 0.00049 -0.00524

F9 moved by 0.00006 0.01500 -0.00001
O1 -0.00379 0.00786 0.00124
O2 -0.00121 0.00281 0.00270
O3 0.00030 -0.01218 -0.00517
O4 -0.00305 -0.00899 0.00173
F1 0.00006 -0.00070 -0.00048
F2 0.00005 -0.00044 -0.00084
F3 -0.00011 0.00054 -0.00265
F4 -0.00020 -0.00074 0.00031
F5 0.00025 -0.00041 -0.00091
F6 0.00105 0.00023 -0.00151
F7 -0.00080 -0.00206 -0.00161
F8 0.00021 -0.00284 0.00144
F9 0.00644 -0.08139 0.06847
F10 0.00200 -0.00097 0.00150
F11 0.00089 0.00557 0.00305
F12 0.00325 -0.00078 -0.00437
F13 0.00068 0.00149 0.00095
F14 -0.00007 0.00064 -0.00094
F15 0.00011 0.00044 -0.00067
F16 -0.00024 -0.00003 0.00002
F17 0.00060 -0.00008 -0.00105
F18 0.00017 -0.00007 -0.00077
F19 -0.00019 0.00039 -0.00067
F20 -0.00012 0.00080 -0.00064
F21 0.00155 0.00020 -0.00046
F22 -0.00181 0.00195 0.00146
F23 0.00007 -0.00017 -0.00123
F24 -0.00948 0.01729 -0.00596
F25 0.00330 0.00207 0.00038
F26 -0.00612 -0.00238 -0.00560
F27 0.00614 0.00745 -0.00261
F28 0.00036 0.00411 0.00312
Mg1 -0.00029 -0.00028 0.00105
Mg2 0.00004 -0.00047 0.00111
Mg3 -0.00004 0.00089 0.00128
Mg4 0.00026 0.00043 0.00298
Mg5 0.00005 -0.00038 0.00195
Mg6 -0.00001 0.00017 0.00115
Mg7 0.00235 0.01758 -0.02418
Mg8 -0.00063 0.00367 -0.00310
Mg9 0.00050 0.00136 0.00109
Mg10 -0.00077 -0.00407 0.00246
Sn1 0.00129 0.00351 0.00380
Sn2 -0.00095 0.00558 0.00299
Sn3 0.00376 -0.00783 -0.00084
Sn4 -0.00095 -0.00436 -0.00222
Sn5 0.00027 -0.00636 -0.00178
Sn6 0.00155 -0.01059 -0.00372
Sn7 -0.00799 0.05397 -0.02266
Sn8 0.00124 0.00757 -0.00960

F9 moved by -0.00006 -0.01500 0.00001
O1 0.00055 -0.00475 -0.00357
O2 -0.00393 -0.00724 -0.00319
O3 -0.00806 0.00441 -0.00351
O4 0.00600 0.01660 -0.00518
F1 0.00016 0.00021 0.00100
F2 -0.00001 0.00078 0.00052
F3 -0.00032 0.00012 0.00239
F4 -0.00031 0.00012 0.00075
F5 0.00016 -0.00092 0.00018
F6 0.00107 -0.00014 0.00086
F7 0.00207 0.00266 0.00213
F8 0.00088 0.00177 -0.00125
F9 -0.00556 0.08213 -0.06958
F10 -0.00063 0.00419 0.00008
F11 -0.00087 -0.00619 -0.00186
F12 -0.00090 -0.00096 0.00259
F13 -0.00076 -0.00077 -0.00264
F14 -0.00011 0.00054 0.00027
F15 0.00032 -0.00129 0.00042
F16 -0.00037 -0.00133 0.00104
F17 0.00057 -0.00018 0.00088
F18 0.00024 -0.00015 0.00077
F19 -0.00015 -0.00038 0.00045
F20 -0.00008 -0.00024 0.00048
F21 0.00160 0.00437 -0.00117
F22 0.00096 -0.00443 0.00128
F23 0.00002 -0.00084 0.00023
F24 0.00918 -0.01735 0.00574
F25 0.00503 0.00302 -0.00248
F26 0.00486 -0.00239 0.00707
F27 -0.00709 -0.00744 0.00407
F28 0.00040 -0.00527 -0.00189
Mg1 -0.00026 0.00122 -0.00145
Mg2 -0.00007 0.00091 -0.00173
Mg3 0.00025 -0.00094 -0.00096
Mg4 -0.00051 -0.00081 -0.00176
Mg5 0.00057 0.00007 -0.00175
Mg6 -0.00014 -0.00012 -0.00139
Mg7 -0.00236 -0.01903 0.02197
Mg8 0.00042 -0.00164 0.00211
Mg9 0.00081 0.00391 0.00161
Mg10 -0.00128 0.00342 -0.00313
Sn1 0.00017 -0.00444 0.00576
Sn2 -0.00191 -0.00278 -0.00168
Sn3 -0.00146 0.00811 -0.00006
Sn4 -0.00117 0.00370 0.00357
Sn5 0.00179 0.01095 0.00129
Sn6 0.00155 0.00816 0.00416
Sn7 0.00411 -0.05466 0.02660
Sn8 -0.00542 -0.01470 0.00997

F9 moved by 0.00137 0.00004 0.01494
O1 -0.00051 0.00052 -0.00844
O2 -0.00176 -0.00416 -0.00739
O3 -0.01113 -0.00459 0.00746
O4 0.00897 0.00515 0.00933
F1 0.00016 -0.00059 0.00334
F2 0.00014 0.00132 0.00262
F3 -0.00078 -0.00210 0.00451
F4 -0.00088 0.00208 0.00295
F5 0.00007 -0.00094 0.00180
F6 0.00101 0.00002 0.00200
F7 0.00687 0.00001 0.01080
F8 -0.00547 0.00493 0.01129
F9 -0.00333 0.06825 -0.14362
F10 0.00295 0.00029 -0.00896
F11 0.00019 -0.00228 -0.00029
F12 0.00053 -0.00194 0.00098
F13 0.00005 0.00196 -0.00419
F14 -0.00011 0.00181 0.00110
F15 0.00029 -0.00085 0.00128
F16 -0.00032 -0.00085 0.00201
F17 0.00065 -0.00038 0.00342
F18 0.00035 -0.00055 0.00262
F19 -0.00009 -0.00004 0.00115
F20 -0.00007 -0.00037 0.00121
F21 0.00129 0.00305 0.00068
F22 -0.00034 -0.00137 0.00110
F23 0.00014 -0.00193 0.00093
F24 0.00648 -0.01441 0.00027
F25 0.00500 0.00384 -0.00059
F26 0.00221 -0.00333 0.00406
F27 -0.00708 -0.00879 0.00032
F28 0.00017 0.00611 -0.00036
Mg1 -0.00034 0.00131 -0.00354
Mg2 0.00007 0.00049 -0.00365
Mg3 0.00040 -0.00315 -0.00724
Mg4 -0.00049 0.00157 -0.00696
Mg5 0.00078 0.00141 -0.00452
Mg6 -0.00023 -0.00138 -0.00438
Mg7 -0.00487 -0.02141 0.06204
Mg8 -0.00166 -0.00736 0.00225
Mg9 0.00071 0.00230 -0.00051
Mg10 -0.00121 0.00233 -0.00366
Sn1 0.00181 -0.00593 -0.00007
Sn2 -0.00167 0.00283 -0.00524
Sn3 -0.00097 0.00816 0.00373
Sn4 -0.00025 -0.00361 0.00620
Sn5 0.00101 0.00367 0.00597
Sn6 0.00150 0.00372 0.00604
Sn7 0.00307 -0.02999 0.03673
Sn8 -0.00329 -0.00482 0.01342

F9 moved by -0.00137 -0.00004 -0.01494
O1 -0.00273 0.00258 0.00620
O2 -0.00341 -0.00025 0.00696
O3 0.00317 -0.00343 -0.01560
O4 -0.00570 0.00237 -0.01233
F1 0.00006 0.00012 -0.00286
F2 -0.00011 -0.00100 -0.00297
F3 0.00036 0.00283 -0.00483
F4 0.00039 -0.00276 -0.00190
F5 0.00035 -0.00039 -0.00256
F6 0.00111 0.00007 -0.00267
F7 -0.00581 0.00063 -0.01061
F8 0.00674 -0.00615 -0.01139
F9 0.00334 -0.06983 0.14755
F10 -0.00159 0.00290 0.01063
F11 -0.00019 0.00163 0.00144
F12 0.00187 0.00017 -0.00283
F13 -0.00014 -0.00129 0.00251
F14 -0.00007 -0.00066 -0.00177
F15 0.00014 0.00000 -0.00155
F16 -0.00028 -0.00050 -0.00098
F17 0.00052 0.00010 -0.00359
F18 0.00006 0.00034 -0.00266
F19 -0.00024 0.00004 -0.00137
F20 -0.00012 0.00093 -0.00137
F21 0.00185 0.00154 -0.00232
F22 -0.00049 -0.00111 0.00162
F23 -0.00006 0.00097 -0.00193
F24 -0.00656 0.01402 -0.00018
F25 0.00333 0.00126 -0.00153
F26 -0.00357 -0.00146 -0.00271
F27 0.00608 0.00882 0.00126
F28 0.00064 -0.00725 0.00168
Mg1 -0.00020 -0.00039 0.00316
Mg2 -0.00010 -0.00004 0.00306
Mg3 -0.00020 0.00316 0.00765
Mg4 0.00024 -0.00201 0.00829
Mg5 -0.00016 -0.00176 0.00477
Mg6 0.00007 0.00147 0.00417
Mg7 0.00563 0.02310 -0.06948
Mg8 0.00147 0.00956 -0.00335
Mg9 0.00061 0.00296 0.00325
Mg10 -0.00084 -0.00299 0.00308
Sn1 -0.00034 0.00492 0.00963
Sn2 -0.00117 0.00009 0.00655
Sn3 0.00324 -0.00790 -0.00469
Sn4 -0.00185 0.00303 -0.00491
Sn5 0.00106 0.00099 -0.00651
Sn6 0.00160 -0.00619 -0.00564
Sn7 -0.00706 0.02924 -0.03339
Sn8 -0.00095 -0.00248 -0.01297

F10 moved by 0.01500 0.00001 0.00002
O1 -0.00162 0.00261 -0.00131
O2 -0.00247 -0.00105 -0.00051
O3 0.00170 -0.00658 -0.00147
O4 0.00348 -0.00170 -0.00910
F1 -0.00011 -0.00039 0.00031
F2 0.00026 0.00003 -0.00025
F3 0.00022 0.00035 -0.00013
F4 -0.00076 -0.00033 0.00039
F5 0.00027 -0.00064 -0.00028
F6 0.00103 0.00009 -0.00042
F7 0.00141 0.00172 -0.00432
F8 0.00238 -0.00031 0.00473
F9 0.02483 0.00098 0.00007
F10 -0.03873 -0.00834 0.00147
F11 0.00007 0.00047 0.00070
F12 0.00162 -0.00063 -0.00158
F13 0.00167 0.00681 0.00169
F14 -0.00002 0.00066 -0.00035
F15 0.00018 -0.00024 -0.00010
F16 -0.00027 -0.00058 0.00053
F17 0.00058 -0.00011 -0.00012
F18 0.00021 -0.00012 0.00001
F19 -0.00016 0.00006 -0.00012
F20 -0.00011 0.00033 -0.00008
F21 0.00193 0.00205 -0.00096
F22 -0.00042 -0.00066 0.00162
F23 -0.00003 -0.00042 -0.00055
F24 -0.00008 -0.00020 0.00008
F25 0.00337 0.00238 0.00051
F26 -0.00138 -0.00249 0.00019
F27 -0.00085 -0.00188 0.00122
F28 0.00457 -0.00627 -0.00217
Mg1 -0.00029 0.00037 -0.00019
Mg2 0.00000 0.00010 -0.00026
Mg3 0.00019 -0.00034 -0.00068
Mg4 -0.00017 -0.00040 0.00150
Mg5 0.00032 -0.00008 0.00003
Mg6 -0.00008 0.00006 0.00006
Mg7 -0.00472 0.00012 -0.00117
Mg8 0.00729 -0.00147 -0.00725
Mg9 0.00039 0.00224 0.00080
Mg10 -0.00085 -0.00094 0.00009
Sn1 -0.00046 0.00134 0.00521
Sn2 -0.00069 0.00208 0.00068
Sn3 0.00174 0.00032 -0.00014
Sn4 -0.00356 0.00012 0.00036
Sn5 0.00075 0.00067 0.00024
Sn6 0.00206 -0.00268 0.00003
Sn7 -0.01288 0.00402 0.00528
Sn8 0.00817 0.00885 0.00573

F10 moved by -0.01500 -0.00001 -0.00002
O1 -0.00161 0.00047 -0.00097
O2 -0.00270 -0.00341 0.00004
O3 -0.00953 -0.00110 -0.00697
O4 -0.00048 0.00929 0.00592
F1 0.00033 -0.00008 0.00019
F2 -0.00023 0.00030 -0.00008
F3 -0.00065 0.00034 -0.00015
F4 0.00026 -0.00031 0.00068
F5 0.00014 -0.00069 -0.00046
F6 0.00109 0.00000 -0.00023
F7 -0.00023 -0.00110 0.00472
F8 -0.00123 -0.00083 -0.00470
F9 -0.02331 -0.00146 -0.00003
F10 0.04047 0.01129 -0.00024
F11 -0.00007 -0.00113 0.00046
F12 0.00076 -0.00113 -0.00024
F13 -0.00170 -0.00616 -0.00340
F14 -0.00016 0.00050 -0.00033
F15 0.00025 -0.00061 -0.00016
F16 -0.00033 -0.00078 0.00052
F17 0.00059 -0.00016 -0.00004
F18 0.00020 -0.00010 -0.00002
F19 -0.00017 -0.00006 -0.00009
F20 -0.00009 0.00023 -0.00007
F21 0.00121 0.00253 -0.00067
F22 -0.00042 -0.00184 0.00111
F23 0.00010 -0.00057 -0.00045
F24 -0.00001 -0.00025 -0.00003
F25 0.00498 0.00272 -0.00265
F26 0.00007 -0.00229 0.00122
F27 -0.00014 0.00191 0.00030
F28 -0.00373 0.00508 0.00341
Mg1 -0.00025 0.00056 -0.00020
Mg2 -0.00003 0.00035 -0.00035
Mg3 0.00001 0.00031 0.00105
Mg4 -0.00008 -0.00001 -0.00024
Mg5 0.00030 -0.00024 0.00018
Mg6 -0.00007 0.00002 -0.00029
Mg7 0.00458 -0.00183 0.00028
Mg8 -0.00771 0.00379 0.00677
Mg9 0.00093 0.00304 0.00193
Mg10 -0.00120 0.00029 -0.00072
Sn1 0.00192 -0.00236 0.00433
Sn2 -0.00216 0.00078 0.00062
Sn3 0.00052 -0.00004 -0.00079
Sn4 0.00144 -0.00071 0.00098
Sn5 0.00130 0.00396 -0.00077
Sn6 0.00105 0.00026 0.00039
Sn7 0.00832 -0.00238 -0.00420
Sn8 -0.01251 -0.01640 -0.00555

F10 moved by 0.00006 0.01500 -0.00001
O1 -0.00344 0.00682 -0.00398
O2 -0.00026 0.00514 -0.00262
O3 0.00124 -0.01815 -0.00594
O4 -0.00332 -0.00243 -0.00033
F1 0.00010 -0.00080 0.00107
F2 0.00007 -0.00022 0.00062
F3 -0.00027 -0.00013 0.00023
F4 -0.00032 -0.00004 0.00322
F5 0.00037 -0.00038 0.00101
F6 0.00102 0.00018 0.00031
F7 0.00079 -0.00196 -0.00077
F8 0.00201 -0.00279 0.00204
F9 0.00020 -0.00297 -0.00127
F10 -0.00959 -0.09649 -0.07888
F11 0.00137 0.00303 0.00059
F12 0.00191 -0.00197 -0.00235
F13 0.00986 0.01816 0.00546
F14 -0.00015 0.00092 0.00054
F15 0.00014 0.00030 0.00032
F16 -0.00022 0.00008 0.00099
F17 0.00065 -0.00030 0.00125
F18 0.00018 -0.00020 0.00105
F19 -0.00012 0.00046 0.00052
F20 -0.00009 0.00064 0.00054
F21 0.00143 0.00069 0.00041
F22 -0.00152 0.00578 -0.00104
F23 0.00003 -0.00047 0.00022
F24 -0.00076 0.00075 -0.00204
F25 0.00143 0.00379 0.00547
F26 -0.00168 -0.00373 -0.00096
F27 -0.00028 0.00385 -0.00136
F28 -0.00657 0.00725 0.00438
Mg1 -0.00036 -0.00021 -0.00170
Mg2 0.00005 -0.00036 -0.00172
Mg3 -0.00023 0.00050 -0.00255
Mg4 -0.00001 0.00071 -0.00074
Mg5 0.00029 0.00000 -0.00142
Mg6 0.00009 -0.00019 -0.00226
Mg7 0.00029 0.00196 0.00181
Mg8 -0.00193 0.01745 0.01929
Mg9 -0.00031 -0.00086 -0.00077
Mg10 -0.00100 -0.00139 0.00017
Sn1 0.00252 0.00259 0.00227
Sn2 -0.00099 0.00501 -0.00013
Sn3 0.00124 -0.00372 0.00264
Sn4 -0.00355 -0.00851 0.00121
Sn5 0.00113 -0.00763 0.00415
Sn6 0.00257 -0.01034 0.00204
Sn7 -0.00568 0.01249 0.01164
Sn8 0.01166 0.06769 0.03738

F10 moved by -0.00006 -0.01500 0.00001
O1 0.00022 -0.00371 0.00167
O2 -0.00490 -0.00957 0.00209
O3 -0.00901 0.01018 -0.00271
O4 0.00632 0.00987 -0.00309
F1 0.00012 0.00032 -0.00055
F2 -0.00003 0.00055 -0.00093
F3 -0.00017 0.00079 -0.00049
F4 -0.00018 -0.00058 -0.00216
F5 0.00004 -0.00096 -0.00173
F6 0.00109 -0.00008 -0.00096
F7 0.00039 0.00253 0.00128
F8 -0.00083 0.00169 -0.00184
F9 0.00131 0.00217 0.00121
F10 0.01005 0.09704 0.07839
F11 -0.00139 -0.00366 0.00058
F12 0.00048 0.00023 0.00053
F13 -0.01020 -0.01791 -0.00744
F14 -0.00003 0.00026 -0.00121
F15 0.00029 -0.00113 -0.00057
F16 -0.00038 -0.00143 0.00007
F17 0.00052 0.00004 -0.00141
F18 0.00022 -0.00003 -0.00104
F19 -0.00021 -0.00045 -0.00073
F20 -0.00010 -0.00008 -0.00069
F21 0.00171 0.00386 -0.00204
F22 0.00070 -0.00827 0.00381
F23 0.00005 -0.00054 -0.00121
F24 0.00069 -0.00127 0.00208
F25 0.00686 0.00132 -0.00749
F26 0.00033 -0.00103 0.00235
F27 -0.00077 -0.00381 0.00284
F28 0.00744 -0.00835 -0.00315
Mg1 -0.00018 0.00114 0.00130
Mg2 -0.00008 0.00079 0.00110
Mg3 0.00043 -0.00055 0.00286
Mg4 -0.00024 -0.00109 0.00196
Mg5 0.00034 -0.00031 0.00162
Mg6 -0.00024 0.00025 0.00202
Mg7 -0.00044 -0.00350 -0.00283
Mg8 0.00184 -0.01548 -0.02133
Mg9 0.00161 0.00610 0.00343
Mg10 -0.00105 0.00070 -0.00080
Sn1 -0.00106 -0.00347 0.00729
Sn2 -0.00186 -0.00216 0.00144
Sn3 0.00101 0.00406 -0.00354
Sn4 0.00149 0.00790 0.00013
Sn5 0.00092 0.01219 -0.00462
Sn6 0.00053 0.00789 -0.00162
Sn7 0.00108 -0.01097 -0.01020
Sn8 -0.01475 -0.07148 -0.03365

F10 moved by 0.00137 0.00004 0.01494
O1 -0.00088 0.00390 -0.00808
O2 -0.00150 -0.00077 -0.00754
O3 0.00148 -0.00281 0.00510
O4 -0.00762 0.00933 0.01002
F1 0.00024 -0.00115 0.00299
F2 0.00005 0.00074 0.00260
F3 -0.00086 -0.00193 0.00205
F4 -0.00072 0.00211 0.00510
F5 0.00013 -0.00068 0.00209
F6 0.00101 0.00027 0.00167
F7 -0.00496 -0.00495 0.01069
F8 0.00642 -0.00037 0.00986
F9 0.00309 0.00042 -0.00979
F10 -0.00247 -0.07782 -0.14363
F11 0.00013 0.00015 0.00044
F12 0.00167 -0.00202 -0.00071
F13 0.00690 0.01497 -0.00007
F14 -0.00006 0.00196 0.00102
F15 0.00017 -0.00002 0.00122
F16 -0.00022 -0.00006 0.00202
F17 0.00073 -0.00021 0.00318
F18 0.00026 -0.00060 0.00251
F19 -0.00011 0.00053 0.00114
F20 -0.00007 0.00019 0.00112
F21 0.00140 0.00130 0.00171
F22 -0.00029 0.00104 0.00063
F23 0.00010 -0.00173 0.00085
F24 0.00009 -0.00156 -0.00350
F25 0.00352 0.00410 0.00258
F26 -0.00113 -0.00342 0.00008
F27 -0.00086 -0.00609 -0.00056
F28 -0.00632 0.00854 0.00078
Mg1 -0.00033 0.00050 -0.00350
Mg2 0.00002 -0.00039 -0.00347
Mg3 -0.00015 -0.00193 -0.00721
Mg4 0.00004 0.00262 -0.00619
Mg5 0.00039 0.00129 -0.00385
Mg6 0.00020 -0.00152 -0.00469
Mg7 -0.00146 0.00738 0.00217
Mg8 -0.00450 0.02061 0.06203
Mg9 0.00044 0.00018 -0.00162
Mg10 -0.00121 -0.00011 -0.00208
Sn1 0.00150 -0.00345 -0.00025
Sn2 -0.00040 0.00531 -0.00471
Sn3 0.00192 0.00283 0.00509
Sn4 -0.00307 -0.00871 0.00479
Sn5 0.00097 -0.00270 0.00525
Sn6 0.00161 -0.00301 0.00646
Sn7 -0.00178 0.00310 0.01257
Sn8 0.00648 0.03468 0.04166

F10 moved by -0.00137 -0.00004 -0.01494
O1 -0.00237 -0.00079 0.00585
O2 -0.00366 -0.00364 0.00713
O3 -0.00905 -0.00494 -0.01344
O4 0.01033 -0.00152 -0.01291
F1 -0.00002 0.00069 -0.00251
F2 -0.00002 -0.00041 -0.00295
F3 0.00044 0.00265 -0.00234
F4 0.00023 -0.00279 -0.00410
F5 0.00028 -0.00064 -0.00284
F6 0.00111 -0.00018 -0.00234
F7 0.00630 0.00567 -0.01046
F8 -0.00544 -0.00077 -0.00998
F9 -0.00161 -0.00120 0.00984
F10 0.00256 0.08131 0.14950
F11 -0.00013 -0.00078 0.00072
F12 0.00073 0.00027 -0.00114
F13 -0.00702 -0.01441 -0.00158
F14 -0.00012 -0.00082 -0.00170
F15 0.00026 -0.00083 -0.00149
F16 -0.00038 -0.00129 -0.00098
F17 0.00044 -0.00007 -0.00337
F18 0.00015 0.00039 -0.00253
F19 -0.00023 -0.00053 -0.00137
F20 -0.00013 0.00038 -0.00128
F21 0.00174 0.00327 -0.00334
F22 -0.00056 -0.00350 0.00209
F23 -0.00003 0.00076 -0.00185
F24 -0.00016 0.00110 0.00356
F25 0.00483 0.00100 -0.00472
F26 -0.00022 -0.00138 0.00128
F27 -0.00015 0.00615 0.00211
F28 0.00716 -0.00968 0.00057
Mg1 -0.00022 0.00043 0.00313
Mg2 -0.00005 0.00084 0.00288
Mg3 0.00036 0.00194 0.00764
Mg4 -0.00030 -0.00307 0.00751
Mg5 0.00023 -0.00163 0.00409
Mg6 -0.00035 0.00162 0.00450
Mg7 0.00133 -0.00910 -0.00328
Mg8 0.00515 -0.02168 -0.06951
Mg9 0.00088 0.00508 0.00437
Mg10 -0.00084 -0.00056 0.00150
Sn1 -0.00004 0.00241 0.00980
Sn2 -0.00244 -0.00241 0.00603
Sn3 0.00034 -0.00257 -0.00605
Sn4 0.00097 0.00814 -0.00350
Sn5 0.00109 0.00732 -0.00579
Sn6 0.00150 0.00049 -0.00608
Sn7 -0.00287 -0.00142 -0.01109
Sn8 -0.01003 -0.03927 -0.03956

F11 moved by 0.01500 0.00001 0.00002
O1 0.00617 -0.00369 0.00294
O2 -0.00213 -0.00686 -0.00807
O3 -0.00394 -0.00266 -0.00457
O4 0.00146 0.00566 -0.00175
F1 0.00010 -0.00022 0.00022
F2 0.00002 0.00023 -0.00022
F3 -0.00022 0.00034 -0.00004
F4 -0.00025 -0.00025 0.00038
F5 0.00077 -0.00064 -0.00042
F6 0.00050 0.00004 -0.00062
F7 0.00067 0.00050 0.00026
F8 0.00050 -0.00035 0.00006
F9 0.00072 0.00052 0.00020
F10 0.00075 0.00298 0.00095
F11 -0.04738 -0.01286 -0.00201
F12 0.00453 -0.00510 -0.00240
F13 -0.00106 0.00019 -0.00188
F14 -0.00012 0.00061 -0.00040
F15 0.00246 0.00041 0.00650
F16 0.00144 0.00113 -0.00556
F17 0.00065 -0.00001 -0.00011
F18 0.00015 -0.00005 -0.00017
F19 0.00012 -0.00012 -0.00028
F20 -0.00037 0.00010 -0.00004
F21 0.00166 0.00269 -0.00100
F22 0.02679 0.00048 0.00138
F23 0.00007 -0.00066 -0.00078
F24 0.00148 -0.00073 0.00168
F25 0.00425 0.00063 -0.00086
F26 0.00045 0.00411 0.00287
F27 -0.00116 -0.00021 0.00155
F28 0.00082 -0.00045 0.00015
Mg1 -0.00034 0.00018 0.00102
Mg2 0.00015 -0.00018 -0.00125
Mg3 0.00015 -0.00016 0.00029
Mg4 -0.00020 -0.00022 0.00068
Mg5 0.00040 -0.00002 0.00015
Mg6 -0.00013 0.00004 0.00015
Mg7 -0.00010 -0.00143 -0.00132
Mg8 -0.00004 0.00032 0.00007
Mg9 -0.00586 0.00420 -0.00058
Mg10 0.00864 -0.00552 -0.00913
Sn1 0.00168 -0.00100 0.00585
Sn2 -0.00375 0.00132 0.00029
Sn3 -0.00006 0.00226 0.00017
Sn4 0.00002 0.00066 0.00030
Sn5 0.01325 0.01733 0.00826
Sn6 -0.00982 0.00328 0.00637
Sn7 -0.00150 -0.00122 0.00009
Sn8 -0.00235 -0.00557 0.00063

F11 moved by -0.01500 -0.00001 -0.00002
O1 -0.00932 0.00666 -0.00535
O2 -0.00304 0.00242 0.00748
O3 -0.00383 -0.00517 -0.00399
O4 0.00153 0.00192 -0.00158
F1 0.00013 -0.00026 0.00028
F2 0.00002 0.00010 -0.00012
F3 -0.00021 0.00035 -0.00023
F4 -0.00025 -0.00040 0.00066
F5 -0.00035 -0.00069 -0.00032
F6 0.00162 0.00005 -0.00005
F7 0.00055 0.00013 0.00015
F8 0.00062 -0.00077 0.00003
F9 0.00078 -0.00125 -0.00018
F10 0.00060 0.00022 0.00071
F11 0.04700 0.01265 0.00362
F12 -0.00216 0.00341 0.00061
F13 0.00094 0.00048 0.00016
F14 -0.00005 0.00055 -0.00029
F15 -0.00205 -0.00124 -0.00667
F16 -0.00200 -0.00248 0.00665
F17 0.00052 -0.00026 -0.00007
F18 0.00026 -0.00017 0.00015
F19 -0.00046 0.00013 0.00005
F20 0.00017 0.00046 -0.00012
F21 0.00148 0.00188 -0.00064
F22 -0.02768 -0.00321 0.00130
F23 0.00001 -0.00033 -0.00022
F24 -0.00151 0.00025 -0.00159
F25 0.00406 0.00444 -0.00123
F26 -0.00186 -0.00889 -0.00147
F27 0.00014 0.00022 -0.00001
F28 0.00001 -0.00066 0.00114
Mg1 -0.00021 0.00074 -0.00140
Mg2 -0.00017 0.00063 0.00065
Mg3 0.00006 0.00013 0.00009
Mg4 -0.00006 -0.00019 0.00060
Mg5 0.00022 -0.00030 0.00008
Mg6 -0.00002 0.00004 -0.00036
Mg7 -0.00005 -0.00025 0.00031
Mg8 -0.00016 0.00181 -0.00102
Mg9 0.00717 0.00112 0.00317
Mg10 -0.01043 0.00475 0.00832
Sn1 -0.00021 0.00001 0.00371
Sn2 0.00092 0.00154 0.00101
Sn3 0.00231 -0.00194 -0.00109
Sn4 -0.00212 -0.00124 0.00105
Sn5 -0.01104 -0.01278 -0.00899
Sn6 0.01293 -0.00572 -0.00579
Sn7 -0.00306 0.00284 0.00118
Sn8 -0.00176 -0.00175 -0.00039

F11 moved by 0.00006 0.01500 -0.00001
O1 0.00395 -0.01161 -0.00515
O2 -0.00701 -0.00786 0.00150
O3 -0.00481 0.00138 -0.00655
O4 0.00300 0.01117 -0.00333
F1 0.00014 0.00016 0.00076
F2 0.00003 0.00066 0.00032
F3 -0.00027 0.00055 0.00081
F4 -0.00026 -0.00015 0.00104
F5 0.00023 -0.00136 -0.00032
F6 0.00095 0.00038 0.00232
F7 0.00073 0.00102 0.00069
F8 0.00049 0.00004 0.00043
F9 0.00029 0.00551 -0.00193
F10 0.00148 0.00493 0.00121
F11 -0.01229 -0.08718 -0.07177
F12 -0.00423 0.00548 0.00156
F13 -0.00116 -0.00063 -0.00230
F14 -0.00005 0.00051 0.00074
F15 0.00208 -0.00303 0.00256
F16 0.00003 -0.00361 -0.00051
F17 0.00054 0.00019 0.00061
F18 0.00014 -0.00017 0.00004
F19 -0.00012 -0.00043 0.00064
F20 -0.00013 -0.00039 0.00062
F21 0.00170 0.00573 -0.00203
F22 -0.00136 -0.00472 0.00068
F23 0.00006 -0.00046 0.00033
F24 0.00407 -0.00057 0.00519
F25 0.00373 0.00475 -0.00239
F26 0.01012 0.01841 0.00688
F27 -0.00177 -0.00013 0.00293
F28 0.00101 -0.00140 -0.00036
Mg1 -0.00016 0.00168 -0.00118
Mg2 -0.00037 0.00070 -0.00288
Mg3 0.00016 -0.00064 -0.00098
Mg4 -0.00025 -0.00090 -0.00045
Mg5 0.00035 -0.00002 -0.00084
Mg6 0.00011 -0.00029 -0.00197
Mg7 -0.00011 -0.00378 -0.00262
Mg8 -0.00012 -0.00008 -0.00015
Mg9 0.00172 0.00648 0.00415
Mg10 -0.00508 0.02060 0.02053
Sn1 0.00055 -0.00647 0.00902
Sn2 -0.00442 -0.00715 0.00043
Sn3 0.00057 0.00326 -0.00289
Sn4 -0.00075 0.00234 0.00081
Sn5 0.01259 0.05654 0.02771
Sn6 -0.00343 0.01121 0.01038
Sn7 -0.00139 -0.00864 0.00232
Sn8 -0.00127 -0.01201 0.00340

F11 moved by -0.00006 -0.01500 0.00001
O1 -0.00716 0.01479 0.00297
O2 0.00185 0.00352 -0.00188
O3 -0.00296 -0.00923 -0.00200
O4 -0.00002 -0.00362 0.00003
F1 0.00008 -0.00063 -0.00026
F2 0.00000 -0.00034 -0.00066
F3 -0.00016 0.00015 -0.00109
F4 -0.00024 -0.00050 0.00000
F5 0.00019 0.00005 -0.00044
F6 0.00117 -0.00031 -0.00299
F7 0.00049 -0.00039 -0.00028
F8 0.00064 -0.00117 -0.00035
F9 0.00119 -0.00625 0.00193
F10 -0.00012 -0.00177 0.00044
F11 0.01331 0.08718 0.07372
F12 0.00659 -0.00723 -0.00335
F13 0.00106 0.00130 0.00061
F14 -0.00012 0.00064 -0.00142
F15 -0.00171 0.00214 -0.00294
F16 -0.00058 0.00231 0.00145
F17 0.00063 -0.00048 -0.00078
F18 0.00027 -0.00004 -0.00006
F19 -0.00022 0.00043 -0.00087
F20 -0.00007 0.00096 -0.00079
F21 0.00145 -0.00116 0.00040
F22 0.00051 0.00231 0.00213
F23 0.00002 -0.00051 -0.00133
F24 -0.00421 0.00011 -0.00521
F25 0.00463 0.00034 0.00032
F26 -0.01117 -0.02263 -0.00520
F27 0.00079 0.00016 -0.00142
F28 -0.00019 0.00027 0.00165
Mg1 -0.00039 -0.00078 0.00084
Mg2 0.00034 -0.00023 0.00231
Mg3 0.00004 0.00062 0.00136
Mg4 -0.00001 0.00048 0.00174
Mg5 0.00027 -0.00033 0.00107
Mg6 -0.00026 0.00039 0.00176
Mg7 -0.00004 0.00213 0.00167
Mg8 -0.00009 0.00223 -0.00080
Mg9 -0.00039 -0.00135 -0.00140
Mg10 0.00273 -0.02061 -0.01949
Sn1 0.00089 0.00545 0.00051
Sn2 0.00152 0.01001 0.00085
Sn3 0.00171 -0.00305 0.00196
Sn4 -0.00135 -0.00292 0.00051
Sn5 -0.01152 -0.05401 -0.03092
Sn6 0.00660 -0.01350 -0.01009
Sn7 -0.00318 0.01031 -0.00103
Sn8 -0.00284 0.00474 -0.00319

F11 moved by 0.00137 0.00004 0.01494
O1 0.00347 0.00057 0.00815
O2 -0.00929 0.00041 0.01099
O3 -0.00388 -0.00310 -0.01029
O4 0.00266 0.00479 -0.00716
F1 0.00019 -0.00021 0.00138
F2 0.00007 0.00070 0.00096
F3 -0.00029 0.00035 0.00195
F4 -0.00029 -0.00014 0.00248
F5 -0.00024 -0.00347 0.00178
F6 0.00043 0.00255 0.00421
F7 0.00070 0.00065 0.00149
F8 0.00054 -0.00025 0.00129
F9 0.00092 0.00216 -0.00085
F10 0.00081 0.00172 0.00070
F11 -0.00593 -0.07422 -0.13200
F12 -0.00391 0.00630 -0.00221
F13 -0.00077 -0.00097 -0.00132
F14 -0.00002 0.00052 0.00298
F15 0.00820 0.00101 0.01408
F16 -0.00785 -0.00704 0.01279
F17 0.00062 0.00131 0.00131
F18 0.00008 -0.00123 0.00108
F19 -0.00006 0.00042 0.00299
F20 -0.00003 -0.00081 0.00282
F21 0.00161 0.00504 -0.00215
F22 0.00224 -0.00053 -0.00839
F23 0.00003 -0.00033 0.00267
F24 0.00208 0.00056 0.00312
F25 0.00369 -0.00207 -0.00323
F26 0.00574 0.01267 0.00005
F27 -0.00074 0.00104 0.00203
F28 0.00097 -0.00201 0.00090
Mg1 -0.00006 0.00388 -0.00722
Mg2 -0.00022 -0.00194 -0.00839
Mg3 0.00017 -0.00063 -0.00285
Mg4 -0.00010 -0.00038 -0.00228
Mg5 0.00028 0.00131 -0.00369
Mg6 0.00017 -0.00162 -0.00456
Mg7 -0.00016 -0.00313 -0.00335
Mg8 -0.00030 0.00150 -0.00220
Mg9 -0.00349 0.01259 0.00306
Mg10 -0.00682 0.01877 0.04573
Sn1 0.00233 -0.00026 0.01118
Sn2 -0.00352 -0.00616 0.00323
Sn3 0.00122 -0.00116 -0.00616
Sn4 0.00031 0.00365 -0.00413
Sn5 0.01121 0.03703 0.04128
Sn6 0.00103 -0.00093 0.01354
Sn7 -0.00220 -0.00083 0.00657
Sn8 -0.00156 -0.00805 0.00564

F11 moved by -0.00137 -0.00004 -0.01494
O1 -0.00695 0.00254 -0.01066
O2 0.00434 -0.00502 -0.01192
O3 -0.00386 -0.00475 0.00168
O4 0.00033 0.00274 0.00380
F1 0.00003 -0.00027 -0.00088
F2 -0.00003 -0.00037 -0.00129
F3 -0.00014 0.00033 -0.00221
F4 -0.00021 -0.00050 -0.00142
F5 0.00065 0.00211 -0.00252
F6 0.00168 -0.00243 -0.00484
F7 0.00052 -0.00002 -0.00106
F8 0.00059 -0.00088 -0.00119
F9 0.00058 -0.00292 0.00090
F10 0.00055 0.00144 0.00098
F11 0.00787 0.07362 0.13184
F12 0.00630 -0.00805 0.00032
F13 0.00070 0.00166 -0.00033
F14 -0.00016 0.00065 -0.00364
F15 -0.00753 -0.00181 -0.01399
F16 0.00705 0.00559 -0.01151
F17 0.00056 -0.00156 -0.00149
F18 0.00033 0.00100 -0.00110
F19 -0.00027 -0.00041 -0.00319
F20 -0.00017 0.00136 -0.00296
F21 0.00154 -0.00047 0.00050
F22 -0.00307 -0.00191 0.01112
F23 0.00005 -0.00067 -0.00366
F24 -0.00213 -0.00104 -0.00304
F25 0.00463 0.00715 0.00110
F26 -0.00711 -0.01741 0.00126
F27 -0.00027 -0.00103 -0.00048
F28 -0.00016 0.00091 0.00042
Mg1 -0.00049 -0.00292 0.00679
Mg2 0.00019 0.00235 0.00772
Mg3 0.00003 0.00060 0.00320
Mg4 -0.00015 -0.00002 0.00354
Mg5 0.00034 -0.00161 0.00390
Mg6 -0.00032 0.00168 0.00432
Mg7 0.00002 0.00148 0.00233
Mg8 0.00010 0.00065 0.00119
Mg9 0.00477 -0.00727 -0.00020
Mg10 0.00379 -0.01649 -0.04205
Sn1 -0.00088 -0.00068 -0.00160
Sn2 0.00067 0.00901 -0.00188
Sn3 0.00104 0.00148 0.00523
Sn4 -0.00243 -0.00429 0.00543
Sn5 -0.01025 -0.03535 -0.04443
Sn6 0.00224 -0.00151 -0.01337
Sn7 -0.00238 0.00257 -0.00526
Sn8 -0.00255 0.00076 -0.00539

F12 moved by 0.01500 0.00001 0.00002
O1 -0.00227 0.00147 -0.00123
O2 -0.00209 -0.00146 0.00004
O3 -0.00820 -0.00491 0.00079
O4 0.00338 0.00464 0.00279
F1 -0.00005 -0.00039 -0.00096
F2 0.00009 0.00100 -0.00020
F3 -0.00015 0.00021 -0.00031
F4 -0.00039 0.00000 0.00049
F5 -0.00045 -0.00212 -0.00042
F6 0.00636 -0.00096 0.00969
F7 0.00054 0.00039 0.00005
F8 0.00062 -0.00042 -0.00010
F9 0.00013 0.00170 -0.00061
F10 0.00110 0.00230 0.00126
F11 0.00336 -0.00578 -0.00487
F12 -0.11653 0.06144 -0.01651
F13 0.00037 0.00019 -0.00072
F14 0.00043 0.00104 0.00093
F15 0.00421 0.00055 -0.00094
F16 -0.00142 -0.00611 0.00287
F17 0.00053 0.00114 -0.00071
F18 0.00037 -0.00083 -0.00023
F19 -0.00080 -0.00012 0.00044
F20 0.00019 -0.00062 0.00028
F21 0.00502 0.00630 0.00016
F22 -0.00106 -0.00142 0.00112
F23 -0.00002 -0.00096 -0.00059
F24 -0.00013 -0.00031 0.00009
F25 0.00427 -0.00008 -0.00016
F26 0.03583 0.00202 0.00030
F27 -0.00045 -0.00006 0.00093
F28 0.00022 -0.00069 0.00048
Mg1 0.00016 0.00270 -0.00161
Mg2 -0.00249 0.00044 -0.00093
Mg3 -0.00046 -0.00129 0.00104
Mg4 0.00029 -0.00004 0.00137
Mg5 0.00003 0.00137 0.00091
Mg6 0.00177 -0.00176 -0.00267
Mg7 -0.00014 -0.00096 -0.00018
Mg8 -0.00006 0.00084 -0.00053
Mg9 0.00239 0.00540 0.00186
Mg10 0.04701 -0.03145 0.01225
Sn1 0.00071 0.00129 0.00386
Sn2 0.01786 -0.02679 -0.01230
Sn3 0.00124 0.00044 -0.00081
Sn4 -0.00110 -0.00005 0.00049
Sn5 0.00155 0.00522 0.00247
Sn6 0.00235 -0.00307 0.00145
Sn7 -0.00190 -0.00660 0.00191
Sn8 -0.00222 -0.00283 -0.00273

F12 moved by -0.01500 -0.00001 -0.00002
O1 -0.00096 0.00164 -0.00106
O2 -0.00306 -0.00295 -0.00050
O3 0.00049 -0.00301 -0.00933
O4 -0.00038 0.00290 -0.00611
F1 0.00027 -0.00009 0.00146
F2 -0.00005 -0.00067 -0.00013
F3 -0.00028 0.00048 0.00004
F4 -0.00011 -0.00064 0.00056
F5 0.00087 0.00079 -0.00032
F6 -0.00424 0.00103 -0.01022
F7 0.00068 0.00023 0.00036
F8 0.00051 -0.00071 0.00019
F9 0.00137 -0.00244 0.00062
F10 0.00025 0.00087 0.00040
F11 -0.00334 0.00506 0.00597
F12 0.11578 -0.06166 0.01309
F13 -0.00046 0.00048 -0.00097
F14 -0.00060 0.00013 -0.00160
F15 -0.00378 -0.00147 0.00073
F16 0.00077 0.00481 -0.00186
F17 0.00064 -0.00141 0.00054
F18 0.00004 0.00061 0.00022
F19 0.00047 0.00013 -0.00066
F20 -0.00039 0.00118 -0.00043
F21 -0.00182 -0.00172 -0.00179
F22 0.00024 -0.00103 0.00165
F23 0.00010 -0.00003 -0.00041
F24 0.00005 -0.00016 -0.00005
F25 0.00405 0.00518 -0.00195
F26 -0.03739 -0.00651 0.00093
F27 -0.00055 0.00008 0.00061
F28 0.00059 -0.00043 0.00082
Mg1 -0.00071 -0.00178 0.00123
Mg2 0.00244 0.00000 0.00030
Mg3 0.00066 0.00127 -0.00066
Mg4 -0.00055 -0.00038 -0.00010
Mg5 0.00059 -0.00169 -0.00069
Mg6 -0.00191 0.00184 0.00247
Mg7 -0.00001 -0.00070 -0.00080
Mg8 -0.00014 0.00131 -0.00044
Mg9 -0.00112 -0.00017 0.00086
Mg10 -0.04464 0.02747 -0.01166
Sn1 0.00076 -0.00224 0.00568
Sn2 -0.02185 0.03136 0.01393
Sn3 0.00102 -0.00016 -0.00011
Sn4 -0.00100 -0.00055 0.00084
Sn5 0.00053 -0.00061 -0.00297
Sn6 0.00071 0.00061 -0.00108
Sn7 -0.00260 0.00822 -0.00057
Sn8 -0.00191 -0.00446 0.00296

F12 moved by 0.00006 0.01500 -0.00001
O1 -0.00263 0.00263 -0.00073
O2 -0.00177 0.00050 0.00115
O3 -0.00351 0.00653 -0.01499
O4 -0.00103 0.00438 -0.00776
F1 0.00037 0.00023 0.00191
F2 -0.00005 -0.00083 0.00044
F3 -0.00023 0.00085 -0.00005
F4 -0.00015 -0.00101 0.00043
F5 0.00123 0.00263 -0.00089
F6 -0.00162 -0.00343 -0.00565
F7 0.00064 0.00033 0.00015
F8 0.00059 -0.00088 -0.00002
F9 0.00072 -0.00030 -0.00104
F10 0.00093 0.00047 -0.00034
F11 -0.00421 0.00602 0.00812
F12 0.06281 -0.10027 0.00096
F13 0.00041 -0.00035 -0.00050
F14 -0.00037 -0.00035 -0.00133
F15 0.00281 0.00219 -0.00300
F16 -0.00197 0.01220 -0.00596
F17 0.00134 -0.00372 0.00006
F18 -0.00009 0.00194 0.00044
F19 0.00014 -0.00039 -0.00176
F20 -0.00029 0.00165 -0.00132
F21 -0.00232 0.00897 -0.00125
F22 0.00155 0.00403 0.00809
F23 0.00006 0.00058 -0.00059
F24 -0.00019 0.00062 -0.00045
F25 0.00498 0.00784 -0.00171
F26 -0.00547 -0.01350 -0.00005
F27 -0.00031 0.00098 0.00032
F28 0.00040 -0.00120 0.00061
Mg1 -0.00057 -0.00393 0.00384
Mg2 0.00009 0.00198 0.00434
Mg3 0.00026 0.00213 -0.00107
Mg4 -0.00048 -0.00126 -0.00050
Mg5 0.00039 -0.00342 -0.00049
Mg6 -0.00077 0.00367 0.00200
Mg7 -0.00014 -0.00145 0.00016
Mg8 -0.00019 0.00227 0.00001
Mg9 -0.00268 -0.01064 0.00086
Mg10 -0.02057 0.02492 -0.00667
Sn1 0.00027 -0.00999 0.00797
Sn2 -0.02410 0.06163 0.01855
Sn3 0.00140 -0.00145 -0.00057
Sn4 -0.00112 0.00038 0.00067
Sn5 0.00071 -0.00416 -0.00463
Sn6 -0.00044 -0.00042 -0.00836
Sn7 -0.00406 0.00776 0.00517
Sn8 -0.00076 -0.00738 0.00547

F12 moved by -0.00006 -0.01500 0.00001
O1 -0.00063 0.00052 -0.00156
O2 -0.00336 -0.00487 -0.00161
O3 -0.00436 -0.01406 0.00624
O4 0.00398 0.00311 0.00437
F1 -0.00014 -0.00072 -0.00140
F2 0.00008 0.00114 -0.00077
F3 -0.00020 -0.00016 -0.00022
F4 -0.00034 0.00036 0.00061
F5 -0.00082 -0.00397 0.00017
F6 0.00366 0.00359 0.00487
F7 0.00058 0.00030 0.00027
F8 0.00054 -0.00025 0.00011
F9 0.00079 -0.00050 0.00108
F10 0.00042 0.00266 0.00199
F11 0.00430 -0.00668 -0.00701
F12 -0.05941 0.09573 -0.00398
F13 -0.00050 0.00103 -0.00118
F14 0.00020 0.00151 0.00064
F15 -0.00244 -0.00301 0.00279
F16 0.00145 -0.01379 0.00718
F17 -0.00015 0.00342 -0.00026
F18 0.00050 -0.00216 -0.00044
F19 -0.00047 0.00042 0.00154
F20 0.00010 -0.00107 0.00118
F21 0.00547 -0.00430 -0.00033
F22 -0.00245 -0.00664 -0.00550
F23 0.00002 -0.00157 -0.00040
F24 0.00011 -0.00109 0.00049
F25 0.00333 -0.00274 -0.00040
F26 0.00402 0.00858 0.00146
F27 -0.00069 -0.00096 0.00121
F28 0.00042 0.00009 0.00070
Mg1 0.00002 0.00485 -0.00427
Mg2 -0.00010 -0.00158 -0.00494
Mg3 -0.00006 -0.00212 0.00144
Mg4 0.00023 0.00086 0.00176
Mg5 0.00023 0.00309 0.00069
Mg6 0.00061 -0.00359 -0.00216
Mg7 -0.00001 -0.00020 -0.00116
Mg8 -0.00002 -0.00012 -0.00098
Mg9 0.00405 0.01595 0.00184
Mg10 0.02047 -0.02652 0.00651
Sn1 0.00121 0.00903 0.00161
Sn2 0.01841 -0.05506 -0.01632
Sn3 0.00086 0.00171 -0.00035
Sn4 -0.00099 -0.00100 0.00067
Sn5 0.00133 0.00874 0.00417
Sn6 0.00358 -0.00217 0.00881
Sn7 -0.00049 -0.00593 -0.00394
Sn8 -0.00334 0.00011 -0.00519

F12 moved by 0.00137 0.00004 0.01494
O1 -0.00370 0.00349 0.00023
O2 -0.00084 0.00243 0.00296
O3 0.00102 -0.01411 -0.00805
O4 -0.00005 0.00177 -0.00834
F1 0.00022 0.00025 0.00118
F2 0.00006 0.00111 0.00106
F3 -0.00026 0.00036 0.00106
F4 -0.00027 -0.00010 0.00272
F5 0.00015 -0.00127 -0.00024
F6 0.01011 -0.00239 0.01013
F7 0.00066 0.00025 0.00153
F8 0.00057 -0.00042 0.00153
F9 0.00160 -0.00362 0.00177
F10 0.00006 0.00023 0.00115
F11 -0.00120 0.00166 -0.00100
F12 -0.02413 0.00718 -0.03674
F13 0.00065 0.00065 0.00146
F14 0.00007 0.00045 0.00291
F15 -0.00084 -0.00309 -0.00179
F16 0.00013 -0.00598 0.00011
F17 -0.00045 0.00215 0.00155
F18 0.00007 -0.00019 0.00027
F19 -0.00041 -0.00101 0.00151
F20 0.00007 -0.00076 0.00103
F21 0.00013 0.00708 -0.00303
F22 0.00007 0.00154 0.00009
F23 0.00003 -0.00041 0.00091
F24 -0.00012 -0.00020 0.00039
F25 0.00361 0.00316 -0.00273
F26 0.00269 -0.00469 -0.00433
F27 -0.00030 0.00042 0.00141
F28 0.00042 -0.00052 0.00224
Mg1 -0.00015 0.00269 -0.00202
Mg2 -0.00051 0.00263 -0.00401
Mg3 0.00015 -0.00114 -0.00327
Mg4 -0.00015 -0.00087 -0.00136
Mg5 0.00028 0.00000 -0.00148
Mg6 0.00026 -0.00113 -0.00678
Mg7 -0.00010 -0.00072 -0.00281
Mg8 -0.00011 0.00171 -0.00355
Mg9 0.00093 0.00418 0.00591
Mg10 0.01571 -0.01047 0.01698
Sn1 0.00202 -0.00208 0.01021
Sn2 -0.00656 0.01210 0.02287
Sn3 0.00171 -0.00070 -0.00332
Sn4 -0.00125 -0.00085 -0.00284
Sn5 0.00047 0.00037 0.00029
Sn6 0.00161 -0.00770 -0.00174
Sn7 -0.00054 0.00960 0.00177
Sn8 -0.00357 -0.00301 0.00218

F12 moved by -0.00137 -0.00004 -0.01494
O1 0.00048 -0.00040 -0.00248
O2 -0.00435 -0.00695 -0.00347
O3 -0.00878 0.00639 -0.00048
O4 0.00305 0.00580 0.00511
F1 0.00000 -0.00072 -0.00070
F2 -0.00002 -0.00076 -0.00140
F3 -0.00016 0.00034 -0.00135
F4 -0.00022 -0.00054 -0.00168
F5 0.00026 -0.00006 -0.00052
F6 -0.00772 0.00241 -0.01056
F7 0.00056 0.00038 -0.00112
F8 0.00056 -0.00070 -0.00145
F9 -0.00012 0.00293 -0.00177
F10 0.00131 0.00296 0.00052
F11 0.00120 -0.00229 0.00222
F12 0.02613 -0.00859 0.03529
F13 -0.00076 0.00002 -0.00318
F14 -0.00024 0.00072 -0.00358
F15 0.00126 0.00224 0.00149
F16 -0.00073 0.00462 0.00090
F17 0.00158 -0.00237 -0.00167
F18 0.00033 -0.00003 -0.00029
F19 0.00008 0.00100 -0.00173
F20 -0.00026 0.00131 -0.00119
F21 0.00306 -0.00254 0.00140
F22 -0.00091 -0.00405 0.00268
F23 0.00004 -0.00058 -0.00192
F24 0.00004 -0.00028 -0.00034
F25 0.00472 0.00192 0.00065
F26 -0.00412 -0.00014 0.00580
F27 -0.00071 -0.00041 0.00012
F28 0.00040 -0.00060 -0.00094
Mg1 -0.00039 -0.00175 0.00166
Mg2 0.00048 -0.00215 0.00342
Mg3 0.00006 0.00109 0.00366
Mg4 -0.00010 0.00046 0.00267
Mg5 0.00034 -0.00031 0.00173
Mg6 -0.00042 0.00119 0.00653
Mg7 -0.00004 -0.00095 0.00183
Mg8 -0.00009 0.00042 0.00260
Mg9 0.00038 0.00106 -0.00321
Mg10 -0.01761 0.00963 -0.01790
Sn1 -0.00057 0.00117 -0.00073
Sn2 0.00381 -0.00944 -0.02182
Sn3 0.00054 0.00099 0.00242
Sn4 -0.00085 0.00027 0.00418
Sn5 0.00160 0.00425 -0.00086
Sn6 0.00146 0.00533 0.00207
Sn7 -0.00401 -0.00803 -0.00060
Sn8 -0.00055 -0.00428 -0.00200

F13 moved by 0.01500 0.00001 0.00002
O1 0.00277 0.00220 -0.01230
O2 -0.00382 -0.00555 -0.00438
O3 -0.00270 -0.00440 -0.00450
O4 0.00077 0.00346 -0.00144
F1 -0.00002 0.00065 0.00008
F2 0.00049 0.00036 -0.00043
F3 0.00011 0.00167 0.00015
F4 0.00160 0.00120 -0.00757
F5 0.00016 -0.00061 0.00016
F6 0.00116 -0.00022 0.00005
F7 0.00173 0.00252 -0.00065
F8 -0.00157 -0.00134 0.00063
F9 0.00072 0.00035 0.00010
F10 0.00231 0.01164 0.00764
F11 -0.00100 -0.00143 -0.00006
F12 0.00161 -0.00042 -0.00024
F13 -0.10589 -0.07568 -0.00972
F14 -0.00099 -0.00146 0.00034
F15 0.00014 -0.00056 0.00037
F16 -0.00020 -0.00084 0.00104
F17 0.00012 -0.00058 -0.00075
F18 0.00022 0.00030 0.00033
F19 -0.00001 -0.00078 0.00024
F20 -0.00011 0.00040 0.00129
F21 0.00154 0.00259 -0.00084
F22 0.00130 -0.00551 0.00316
F23 -0.00017 0.00019 0.00025
F24 0.00028 0.00159 -0.00074
F25 0.00399 0.00253 -0.00077
F26 -0.00138 -0.00179 0.00127
F27 0.00037 0.00341 -0.00049
F28 0.03566 -0.00556 -0.00001
Mg1 -0.00067 0.00034 -0.00160
Mg2 0.00048 0.00145 -0.00147
Mg3 0.00197 -0.00036 0.00154
Mg4 -0.00044 -0.00213 0.00094
Mg5 0.00052 -0.00151 -0.00101
Mg6 -0.00166 0.00181 0.00094
Mg7 -0.00049 -0.00404 -0.00045
Mg8 0.01576 0.01884 -0.00779
Mg9 0.00074 0.00302 0.00019
Mg10 -0.00107 -0.00001 -0.00082
Sn1 0.00087 -0.00108 0.00471
Sn2 -0.00152 0.00063 0.00030
Sn3 0.00183 -0.00084 0.00468
Sn4 0.04888 0.05126 0.03002
Sn5 0.00251 0.00045 0.00341
Sn6 -0.00344 0.00943 -0.00203
Sn7 -0.00088 0.00107 -0.00154
Sn8 -0.00257 -0.00666 -0.00219

F13 moved by -0.01500 -0.00001 -0.00002
O1 -0.00608 0.00083 0.01009
O2 -0.00135 0.00119 0.00387
O3 -0.00505 -0.00346 -0.00408
O4 0.00221 0.00409 -0.00189
F1 0.00023 -0.00113 0.00043
F2 -0.00045 -0.00003 0.00010
F3 -0.00053 -0.00099 -0.00042
F4 -0.00218 -0.00183 0.00861
F5 0.00025 -0.00072 -0.00089
F6 0.00096 0.00032 -0.00070
F7 -0.00051 -0.00188 0.00105
F8 0.00277 0.00010 -0.00046
F9 0.00079 -0.00110 -0.00008
F10 -0.00104 -0.00845 -0.00600
F11 0.00100 0.00079 0.00123
F12 0.00078 -0.00132 -0.00159
F13 0.10898 0.07827 0.01052
F14 0.00081 0.00262 -0.00100
F15 0.00029 -0.00028 -0.00062
F16 -0.00041 -0.00051 0.00002
F17 0.00105 0.00031 0.00058
F18 0.00019 -0.00052 -0.00034
F19 -0.00032 0.00079 -0.00046
F20 -0.00009 0.00016 -0.00144
F21 0.00161 0.00198 -0.00079
F22 -0.00213 0.00300 -0.00040
F23 0.00024 -0.00118 -0.00125
F24 -0.00035 -0.00208 0.00079
F25 0.00433 0.00256 -0.00133
F26 0.00004 -0.00298 0.00013
F27 -0.00138 -0.00340 0.00202
F28 -0.03479 0.00460 0.00110
Mg1 0.00012 0.00059 0.00121
Mg2 -0.00051 -0.00101 0.00086
Mg3 -0.00177 0.00034 -0.00123
Mg4 0.00019 0.00172 0.00034
Mg5 0.00010 0.00120 0.00122
Mg6 0.00151 -0.00174 -0.00116
Mg7 0.00031 0.00242 -0.00052
Mg8 -0.01504 -0.01507 0.00617
Mg9 0.00058 0.00224 0.00251
Mg10 -0.00097 -0.00067 0.00020
Sn1 0.00060 0.00012 0.00483
Sn2 -0.00133 0.00223 0.00100
Sn3 0.00051 0.00120 -0.00562
Sn4 -0.05503 -0.05563 -0.03031
Sn5 -0.00050 0.00417 -0.00394
Sn6 0.00661 -0.01184 0.00232
Sn7 -0.00371 0.00062 0.00288
Sn8 -0.00156 -0.00061 0.00243

F13 moved by 0.00006 0.01500 -0.00001
O1 0.00015 0.00165 -0.00939
O2 -0.00220 0.00537 -0.01102
O3 -0.00552 -0.00118 -0.00259
O4 0.00164 0.00575 -0.00080
F1 0.00040 0.00153 -0.00085
F2 0.00005 0.00011 -0.00121
F3 -0.00006 0.00341 -0.00031
F4 0.00300 -0.00216 -0.00686
F5 0.00027 -0.00035 0.00020
F6 0.00116 -0.00053 -0.00023
F7 0.00195 0.00395 -0.00128
F8 -0.00455 0.01304 -0.01026
F9 0.00057 0.00075 0.00168
F10 0.00726 0.01987 0.01513
F11 -0.00014 -0.00128 -0.00072
F12 0.00105 -0.00157 -0.00059
F13 -0.07724 -0.12155 0.00194
F14 -0.00158 -0.00314 0.00103
F15 0.00022 -0.00075 -0.00003
F16 -0.00028 -0.00070 0.00071
F17 0.00018 -0.00106 -0.00094
F18 0.00004 0.00074 0.00017
F19 0.00003 -0.00120 0.00050
F20 -0.00008 0.00048 0.00138
F21 0.00141 0.00309 -0.00100
F22 0.00009 -0.00140 0.00052
F23 -0.00034 0.00166 0.00183
F24 -0.00173 0.00370 -0.00152
F25 0.00420 0.00324 -0.00051
F26 -0.00007 -0.00302 0.00104
F27 0.00293 0.00863 -0.00137
F28 0.00528 -0.01282 -0.00234
Mg1 -0.00043 0.00006 -0.00194
Mg2 0.00031 0.00221 -0.00128
Mg3 0.00141 0.00118 0.00667
Mg4 -0.00019 -0.00399 0.00198
Mg5 0.00009 -0.00287 -0.00088
Mg6 -0.00147 0.00311 0.00121
Mg7 0.00090 -0.01053 -0.00204
Mg8 0.01710 0.03497 -0.01271
Mg9 0.00058 0.00210 0.00145
Mg10 -0.00117 0.00091 -0.00025
Sn1 0.00088 -0.00277 0.00414
Sn2 -0.00130 0.00202 0.00005
Sn3 0.00259 -0.00489 0.00428
Sn4 0.04611 0.05985 0.02771
Sn5 -0.00076 -0.00151 0.00454
Sn6 0.00055 0.00751 0.00318
Sn7 -0.00063 -0.00071 -0.00474
Sn8 -0.00265 -0.01090 -0.00365

F13 moved by -0.00006 -0.01500 0.00001
O1 -0.00339 0.00147 0.00709
O2 -0.00289 -0.01010 0.01075
O3 -0.00222 -0.00670 -0.00596
O4 0.00131 0.00176 -0.00252
F1 -0.00017 -0.00201 0.00133
F2 -0.00003 0.00021 0.00087
F3 -0.00037 -0.00270 0.00002
F4 -0.00351 0.00145 0.00797
F5 0.00014 -0.00097 -0.00094
F6 0.00096 0.00062 -0.00043
F7 -0.00072 -0.00331 0.00167
F8 0.00557 -0.01389 0.01006
F9 0.00093 -0.00152 -0.00162
F10 -0.00567 -0.01624 -0.01315
F11 0.00015 0.00066 0.00189
F12 0.00134 -0.00019 -0.00126
F13 0.07748 0.12084 -0.00132
F14 0.00141 0.00430 -0.00171
F15 0.00021 -0.00009 -0.00023
F16 -0.00032 -0.00065 0.00033
F17 0.00100 0.00079 0.00077
F18 0.00037 -0.00096 -0.00018
F19 -0.00036 0.00121 -0.00072
F20 -0.00011 0.00009 -0.00153
F21 0.00173 0.00148 -0.00064
F22 -0.00095 -0.00101 0.00219
F23 0.00042 -0.00265 -0.00285
F24 0.00166 -0.00415 0.00157
F25 0.00412 0.00186 -0.00158
F26 -0.00127 -0.00177 0.00033
F27 -0.00395 -0.00863 0.00292
F28 -0.00446 0.01167 0.00370
Mg1 -0.00012 0.00086 0.00156
Mg2 -0.00034 -0.00177 0.00067
Mg3 -0.00122 -0.00115 -0.00627
Mg4 -0.00006 0.00357 -0.00068
Mg5 0.00054 0.00254 0.00111
Mg6 0.00133 -0.00303 -0.00144
Mg7 -0.00102 0.00882 0.00104
Mg8 -0.01480 -0.02986 0.01028
Mg9 0.00073 0.00315 0.00128
Mg10 -0.00087 -0.00159 -0.00036
Sn1 0.00058 0.00181 0.00540
Sn2 -0.00155 0.00086 0.00126
Sn3 -0.00022 0.00503 -0.00522
Sn4 -0.05144 -0.06208 -0.02746
Sn5 0.00287 0.00605 -0.00506
Sn6 0.00259 -0.01009 -0.00270
Sn7 -0.00390 0.00245 0.00597
Sn8 -0.00148 0.00358 0.00380

F13 moved by 0.00137 0.00004 0.01494
O1 0.00034 -0.00164 -0.01707
O2 -0.00185 -0.01142 -0.00629
O3 -0.00654 0.00000 -0.00174
O4 0.00255 0.00683 -0.00054
F1 0.00013 -0.00084 0.00157
F2 -0.00022 -0.00035 0.00108
F3 0.00005 0.00024 0.00062
F4 -0.00531 -0.00381 0.01119
F5 0.00009 -0.00073 0.00131
F6 0.00101 0.00014 0.00182
F7 0.00028 -0.00038 -0.00071
F8 0.00281 -0.00884 0.00176
F9 0.00084 0.00149 -0.00337
F10 0.00339 0.00899 0.00196
F11 -0.00111 -0.00188 0.00012
F12 0.00136 -0.00049 0.00147
F13 -0.01991 -0.00534 -0.05286
F14 -0.00032 0.00133 -0.00008
F15 0.00016 -0.00041 0.00154
F16 -0.00017 -0.00077 0.00215
F17 0.00088 -0.00028 0.00282
F18 0.00024 -0.00014 0.00142
F19 -0.00007 0.00052 0.00134
F20 -0.00008 0.00047 0.00140
F21 0.00166 0.00224 0.00019
F22 0.00169 -0.00718 0.00441
F23 -0.00017 -0.00028 0.00080
F24 -0.00065 0.00142 -0.00272
F25 0.00436 0.00281 -0.00038
F26 -0.00045 -0.00162 0.00317
F27 0.00064 0.00295 -0.00206
F28 0.00255 -0.00190 -0.00397
Mg1 -0.00037 0.00015 -0.00314
Mg2 -0.00012 -0.00007 -0.00386
Mg3 -0.00136 0.00163 -0.00475
Mg4 -0.00003 0.00044 -0.00104
Mg5 0.00031 -0.00025 -0.00239
Mg6 0.00088 -0.00043 -0.00491
Mg7 -0.00107 -0.00075 0.00326
Mg8 -0.00910 -0.01188 0.01678
Mg9 0.00086 0.00302 -0.00167
Mg10 -0.00126 0.00061 -0.00339
Sn1 0.00061 -0.00150 0.00297
Sn2 -0.00128 0.00045 -0.00314
Sn3 0.00123 -0.00041 0.01028
Sn4 0.02747 0.02644 0.03474
Sn5 0.00226 0.00253 0.00326
Sn6 -0.00239 0.00971 0.00288
Sn7 -0.00256 -0.00486 0.00215
Sn8 -0.00227 -0.00599 0.00162

F13 moved by -0.00137 -0.00004 -0.01494
O1 -0.00358 0.00472 0.01471
O2 -0.00328 0.00691 0.00571
O3 -0.00126 -0.00778 -0.00680
O4 0.00045 0.00074 -0.00279
F1 0.00009 0.00037 -0.00106
F2 0.00026 0.00069 -0.00141
F3 -0.00047 0.00045 -0.00088
F4 0.00499 0.00328 -0.01038
F5 0.00032 -0.00060 -0.00203
F6 0.00111 -0.00004 -0.00246
F7 0.00093 0.00099 0.00114
F8 -0.00169 0.00780 -0.00163
F9 0.00066 -0.00222 0.00333
F10 -0.00201 -0.00576 -0.00037
F11 0.00110 0.00122 0.00103
F12 0.00104 -0.00124 -0.00326
F13 0.02008 0.00611 0.05052
F14 0.00012 -0.00020 -0.00058
F15 0.00027 -0.00044 -0.00178
F16 -0.00043 -0.00059 -0.00109
F17 0.00029 0.00000 -0.00298
F18 0.00017 -0.00008 -0.00141
F19 -0.00026 -0.00052 -0.00155
F20 -0.00012 0.00009 -0.00154
F21 0.00149 0.00234 -0.00182
F22 -0.00249 0.00454 -0.00159
F23 0.00024 -0.00070 -0.00177
F24 0.00056 -0.00187 0.00273
F25 0.00396 0.00228 -0.00172
F26 -0.00090 -0.00315 -0.00176
F27 -0.00163 -0.00290 0.00357
F28 -0.00179 0.00078 0.00529
Mg1 -0.00018 0.00078 0.00271
Mg2 0.00009 0.00053 0.00321
Mg3 0.00158 -0.00168 0.00509
Mg4 -0.00022 -0.00086 0.00228
Mg5 0.00031 -0.00008 0.00258
Mg6 -0.00105 0.00052 0.00466
Mg7 0.00092 -0.00090 -0.00423
Mg8 0.00909 0.01428 -0.01751
Mg9 0.00046 0.00226 0.00434
Mg10 -0.00080 -0.00127 0.00274
Sn1 0.00085 0.00052 0.00656
Sn2 -0.00157 0.00238 0.00441
Sn3 0.00107 0.00065 -0.01110
Sn4 -0.03017 -0.02762 -0.03304
Sn5 -0.00021 0.00208 -0.00371
Sn6 0.00552 -0.01200 -0.00231
Sn7 -0.00206 0.00648 -0.00075
Sn8 -0.00184 -0.00129 -0.00132

F14 moved by 0.01500 0.00001 0.00002
O1 -0.00127 0.00143 -0.00107
O2 -0.00267 -0.00199 -0.00041
O3 -0.00338 -0.00380 -0.00504
O4 0.00132 0.00381 -0.00186
F1 0.00063 0.00117 0.00009
F2 0.00092 -0.01615 0.00364
F3 -0.00051 0.00019 -0.00037
F4 0.02072 0.00127 0.00226
F5 0.00028 -0.00057 -0.00033
F6 -0.00042 0.00126 0.01543
F7 0.00098 0.00042 -0.00011
F8 0.00029 0.00089 0.00125
F9 0.00069 -0.00035 0.00000
F10 0.00075 0.00152 0.00086
F11 -0.00003 -0.00028 0.00066
F12 0.00172 -0.00117 -0.00080
F13 -0.00095 -0.00116 -0.00096
F14 -0.09832 -0.00130 -0.00622
F15 -0.00047 -0.00055 -0.00083
F16 -0.00005 -0.00028 0.00069
F17 0.01945 0.00811 -0.01729
F18 0.00013 -0.00074 0.00020
F19 0.00925 0.00023 0.00076
F20 -0.00280 0.00005 -0.00027
F21 0.00158 0.00210 -0.00047
F22 -0.00040 -0.00123 0.00134
F23 0.00030 -0.00042 -0.00047
F24 -0.00028 0.00019 -0.00021
F25 0.00416 0.00266 -0.00107
F26 -0.00110 -0.00282 0.00089
F27 -0.00052 -0.00004 0.00083
F28 0.00054 0.00031 -0.00011
Mg1 -0.00064 -0.00047 -0.00055
Mg2 0.01575 -0.00143 -0.00604
Mg3 0.01858 0.01197 -0.00223
Mg4 -0.00171 0.00136 0.00131
Mg5 0.00071 -0.00012 0.00015
Mg6 0.02022 -0.00415 0.00967
Mg7 0.00048 -0.00129 -0.00048
Mg8 -0.00169 0.00098 -0.00153
Mg9 0.00043 0.00263 0.00135
Mg10 -0.00082 -0.00106 -0.00210
Sn1 0.00072 -0.00061 0.00459
Sn2 -0.00157 0.00144 0.00272
Sn3 0.00053 -0.00023 -0.00045
Sn4 0.00041 -0.00011 0.00121
Sn5 0.00093 0.00216 -0.00007
Sn6 0.00151 -0.00116 0.00038
Sn7 -0.00236 0.00114 0.00078
Sn8 -0.00202 -0.00383 0.00029

F14 moved by -0.01500 -0.00001 -0.00002
O1 -0.00193 0.00168 -0.00128
O2 -0.00249 -0.00243 -0.00006
O3 -0.00437 -0.00405 -0.00354
O4 0.00165 0.00374 -0.00147
F1 -0.00042 -0.00164 0.00040
F2 -0.00068 0.01646 -0.00400
F3 0.00008 0.00050 0.00010
F4 -0.02106 -0.00163 -0.00105
F5 0.00013 -0.00077 -0.00042
F6 0.00273 -0.00114 -0.01597
F7 0.00025 0.00023 0.00053
F8 0.00079 -0.00203 -0.00117
F9 0.00081 -0.00039 0.00002
F10 0.00061 0.00164 0.00081
F11 0.00003 -0.00035 0.00050
F12 0.00068 -0.00058 -0.00103
F13 0.00085 0.00182 -0.00070
F14 0.10059 0.00027 0.00855
F15 0.00089 -0.00029 0.00056
F16 -0.00054 -0.00107 0.00034
F17 -0.01809 -0.00814 0.01665
F18 0.00028 0.00052 -0.00021
F19 -0.00962 -0.00035 -0.00109
F20 0.00261 0.00061 0.00014
F21 0.00156 0.00247 -0.00116
F22 -0.00044 -0.00125 0.00139
F23 -0.00022 -0.00058 -0.00053
F24 0.00020 -0.00065 0.00026
F25 0.00416 0.00243 -0.00103
F26 -0.00024 -0.00196 0.00050
F27 -0.00048 0.00007 0.00070
F28 0.00029 -0.00144 0.00146
Mg1 0.00006 0.00146 0.00018
Mg2 -0.01550 0.00144 0.00476
Mg3 -0.01797 -0.01089 0.00256
Mg4 0.00143 -0.00177 -0.00002
Mg5 -0.00007 -0.00020 0.00007
Mg6 -0.02415 0.00520 -0.01180
Mg7 -0.00063 -0.00038 -0.00051
Mg8 0.00150 0.00112 0.00047
Mg9 0.00089 0.00263 0.00137
Mg10 -0.00122 0.00038 0.00146
Sn1 0.00075 -0.00036 0.00496
Sn2 -0.00128 0.00142 -0.00138
Sn3 0.00174 0.00049 -0.00048
Sn4 -0.00255 -0.00039 0.00009
Sn5 0.00114 0.00242 -0.00043
Sn6 0.00157 -0.00129 0.00003
Sn7 -0.00221 0.00053 0.00051
Sn8 -0.00210 -0.00347 -0.00005

F14 moved by 0.00006 0.01500 -0.00001
O1 0.00097 0.00191 -0.00726
O2 -0.00307 -0.00200 -0.00217
O3 -0.00337 -0.00353 -0.00547
O4 0.00138 0.00407 -0.00211
F1 0.00074 0.00412 -0.00083
F2 -0.01673 0.03497 -0.01096
F3 0.00019 0.00383 -0.00009
F4 0.00268 -0.00270 0.00257
F5 -0.00023 0.00098 0.00000
F6 0.00280 -0.00803 0.00400
F7 0.00061 0.00210 0.00230
F8 0.00245 0.00416 0.00576
F9 0.00065 -0.00032 0.00127
F10 0.00075 0.00191 0.00222
F11 0.00003 -0.00038 0.00052
F12 0.00166 -0.00181 -0.00108
F13 -0.00208 -0.00338 0.00013
F14 -0.00244 -0.11777 0.00539
F15 0.00014 -0.00069 0.00157
F16 -0.00006 -0.00049 0.00155
F17 0.00879 -0.00441 -0.00885
F18 0.00082 0.00442 -0.00078
F19 0.00007 -0.00086 0.00197
F20 0.00032 0.01683 0.00563
F21 0.00136 0.00340 -0.00247
F22 -0.00029 -0.00112 0.00115
F23 -0.00007 0.00249 -0.00055
F24 -0.00075 0.00194 -0.00020
F25 0.00432 0.00315 -0.00092
F26 -0.00111 -0.00342 0.00045
F27 0.00037 0.00254 0.00089
F28 0.00138 -0.00399 0.00299
Mg1 -0.00288 -0.00453 -0.00238
Mg2 -0.00229 0.01973 0.00540
Mg3 0.01215 0.03959 -0.00161
Mg4 0.00170 -0.00992 -0.00079
Mg5 0.00143 -0.00860 0.00098
Mg6 -0.00682 0.02202 -0.00057
Mg7 0.00038 -0.00548 -0.00361
Mg8 -0.00107 0.00246 -0.00621
Mg9 0.00080 0.00151 0.00048
Mg10 -0.00139 0.00095 -0.00126
Sn1 0.00065 -0.00233 0.00582
Sn2 -0.00152 0.00223 0.00357
Sn3 0.00149 -0.00362 0.00093
Sn4 -0.00246 0.01003 0.00096
Sn5 0.00133 0.00044 0.00083
Sn6 0.00065 0.00070 0.00090
Sn7 -0.00246 0.00186 0.00015
Sn8 -0.00196 -0.00493 -0.00019

F14 moved by -0.00006 -0.01500 0.00001
O1 -0.00421 0.00119 0.00498
O2 -0.00209 -0.00242 0.00171
O3 -0.00440 -0.00432 -0.00309
O4 0.00160 0.00347 -0.00121
F1 -0.00051 -0.00458 0.00131
F2 0.01619 -0.03359 0.01019
F3 -0.00062 -0.00313 -0.00016
F4 -0.00316 0.00196 -0.00155
F5 0.00066 -0.00230 -0.00077
F6 -0.00059 0.00820 -0.00431
F7 0.00060 -0.00148 -0.00187
F8 -0.00128 -0.00524 -0.00560
F9 0.00084 -0.00043 -0.00123
F10 0.00060 0.00125 -0.00055
F11 -0.00003 -0.00025 0.00066
F12 0.00075 0.00006 -0.00074
F13 0.00200 0.00406 -0.00181
F14 -0.00007 0.11484 -0.00481
F15 0.00027 -0.00013 -0.00183
F16 -0.00054 -0.00084 -0.00051
F17 -0.00768 0.00401 0.00873
F18 -0.00042 -0.00464 0.00075
F19 -0.00039 0.00092 -0.00222
F20 -0.00052 -0.01675 -0.00602
F21 0.00178 0.00116 0.00083
F22 -0.00055 -0.00135 0.00159
F23 0.00015 -0.00347 -0.00044
F24 0.00067 -0.00240 0.00025
F25 0.00400 0.00194 -0.00118
F26 -0.00024 -0.00137 0.00095
F27 -0.00137 -0.00251 0.00065
F28 -0.00058 0.00288 -0.00169
Mg1 0.00239 0.00543 0.00203
Mg2 0.00275 -0.01969 -0.00680
Mg3 -0.00959 -0.03557 0.00175
Mg4 -0.00193 0.00948 0.00204
Mg5 -0.00083 0.00829 -0.00076
Mg6 0.00658 -0.02203 0.00036
Mg7 -0.00052 0.00380 0.00258
Mg8 0.00085 -0.00027 0.00524
Mg9 0.00051 0.00373 0.00224
Mg10 -0.00065 -0.00165 0.00059
Sn1 0.00082 0.00138 0.00373
Sn2 -0.00133 0.00066 -0.00229
Sn3 0.00077 0.00388 -0.00186
Sn4 0.00036 -0.01062 0.00044
Sn5 0.00073 0.00415 -0.00135
Sn6 0.00245 -0.00316 -0.00050
Sn7 -0.00210 -0.00018 0.00113
Sn8 -0.00216 -0.00235 0.00042

F14 moved by 0.00137 0.00004 0.01494
O1 -0.00678 0.00063 0.01188
O2 -0.00174 -0.00260 0.00394
O3 -0.00513 -0.00434 0.00003
O4 0.00134 0.00403 0.00096
F1 0.00017 -0.00098 -0.00136
F2 0.00412 -0.01309 -0.00529
F3 -0.00029 0.00037 -0.00268
F4 0.00423 0.00164 -0.00462
F5 -0.00005 0.00053 -0.00029
F6 0.01419 0.00371 0.04177
F7 0.00074 0.00088 -0.00144
F8 0.00162 0.00324 0.00057
F9 0.00067 -0.00097 0.00145
F10 0.00067 0.00245 0.00219
F11 -0.00006 0.00076 0.00391
F12 0.00249 -0.00188 0.00223
F13 0.00053 0.00155 -0.00068
F14 -0.01617 0.00599 -0.10830
F15 -0.00112 0.00232 0.00364
F16 0.00062 0.00170 0.00255
F17 -0.01463 -0.00808 0.00745
F18 0.00056 0.00043 -0.00024
F19 0.00066 0.00293 -0.00239
F20 -0.00041 0.00853 -0.00133
F21 0.00183 -0.00028 0.00117
F22 -0.00064 -0.00218 0.00466
F23 0.00009 -0.00046 -0.00332
F24 0.00080 -0.00278 0.00143
F25 0.00436 0.00282 0.00024
F26 -0.00105 -0.00282 0.00383
F27 -0.00118 -0.00188 0.00146
F28 0.00002 -0.00088 0.00208
Mg1 -0.00173 -0.00416 0.00096
Mg2 -0.00295 0.00363 0.02394
Mg3 0.00086 0.00084 0.01785
Mg4 -0.00081 0.00143 0.00476
Mg5 0.00112 -0.00196 0.00286
Mg6 0.01192 -0.00074 0.02656
Mg7 0.00061 -0.00074 0.00029
Mg8 -0.00057 -0.00116 -0.00093
Mg9 0.00094 0.00044 -0.00252
Mg10 -0.00109 -0.00314 -0.01099
Sn1 0.00055 0.00121 0.00164
Sn2 -0.00101 0.00422 -0.00551
Sn3 0.00011 0.00496 -0.00165
Sn4 0.00199 -0.00491 -0.00642
Sn5 0.00032 0.00508 -0.00515
Sn6 0.00346 -0.00338 -0.00513
Sn7 -0.00205 -0.00035 -0.00314
Sn8 -0.00211 -0.00255 -0.00290

F14 moved by -0.00137 -0.00004 -0.01494
O1 0.00345 0.00248 -0.01397
O2 -0.00338 -0.00183 -0.00437
O3 -0.00264 -0.00350 -0.00856
O4 0.00164 0.00352 -0.00427
F1 0.00004 0.00045 0.00186
F2 -0.00401 0.01322 0.00510
F3 -0.00014 0.00031 0.00237
F4 -0.00468 -0.00230 0.00556
F5 0.00046 -0.00186 -0.00043
F6 -0.01264 -0.00372 -0.04392
F7 0.00047 -0.00027 0.00181
F8 -0.00047 -0.00434 -0.00052
F9 0.00083 0.00023 -0.00144
F10 0.00068 0.00072 -0.00054
F11 0.00007 -0.00139 -0.00272
F12 -0.00012 0.00015 -0.00406
F13 -0.00063 -0.00088 -0.00103
F14 0.01632 -0.00334 0.11100
F15 0.00156 -0.00317 -0.00388
F16 -0.00123 -0.00307 -0.00148
F17 0.01600 0.00788 -0.00759
F18 -0.00014 -0.00066 0.00025
F19 -0.00100 -0.00287 0.00222
F20 0.00023 -0.00791 0.00122
F21 0.00132 0.00484 -0.00278
F22 -0.00020 -0.00031 -0.00190
F23 -0.00001 -0.00054 0.00229
F24 -0.00087 0.00226 -0.00137
F25 0.00397 0.00228 -0.00233
F26 -0.00028 -0.00194 -0.00243
F27 0.00017 0.00186 0.00007
F28 0.00076 -0.00024 -0.00073
Mg1 0.00117 0.00506 -0.00139
Mg2 0.00422 -0.00462 -0.02657
Mg3 -0.00069 -0.00096 -0.01735
Mg4 0.00054 -0.00176 -0.00344
Mg5 -0.00049 0.00165 -0.00263
Mg6 -0.01335 0.00109 -0.02717
Mg7 -0.00075 -0.00088 -0.00123
Mg8 0.00036 0.00329 0.00006
Mg9 0.00038 0.00482 0.00520
Mg10 -0.00096 0.00249 0.01038
Sn1 0.00091 -0.00215 0.00787
Sn2 -0.00183 -0.00137 0.00676
Sn3 0.00213 -0.00460 0.00074
Sn4 -0.00402 0.00419 0.00771
Sn5 0.00173 -0.00045 0.00459
Sn6 -0.00033 0.00089 0.00550
Sn7 -0.00250 0.00200 0.00442
Sn8 -0.00201 -0.00473 0.00312

F15 moved by 0.01500 0.00001 0.00002
O1 -0.00133 0.00168 -0.00107
O2 -0.00288 -0.00209 -0.00005
O3 -0.00393 -0.00407 -0.00436
O4 0.00155 0.00325 -0.00180
F1 0.00006 -0.00069 0.00053
F2 0.00002 -0.00068 -0.00069
F3 -0.00024 0.00040 -0.00007
F4 -0.00012 -0.00020 0.00061
F5 0.00175 -0.00908 0.00382
F6 0.01926 -0.01886 -0.01578
F7 0.00067 0.00024 0.00022
F8 0.00050 -0.00063 0.00003
F9 0.00079 -0.00048 0.00009
F10 0.00065 0.00151 0.00078
F11 0.00226 0.00157 0.00825
F12 0.00519 0.00178 -0.00237
F13 -0.00012 0.00034 -0.00089
F14 -0.00076 0.00052 -0.00161
F15 -0.10577 0.06507 0.02085
F16 0.03082 0.00108 0.00082
F17 0.00035 0.00175 0.00108
F18 0.00056 -0.00006 0.00014
F19 0.00379 0.00140 0.00444
F20 -0.00068 0.00299 -0.00483
F21 0.00151 0.00159 -0.00047
F22 0.00096 -0.00164 -0.00418
F23 0.00028 -0.00074 0.00041
F24 0.00007 -0.00025 0.00012
F25 0.00275 0.00216 -0.00140
F26 -0.00274 -0.00713 0.00346
F27 -0.00055 0.00000 0.00080
F28 0.00044 -0.00055 0.00065
Mg1 -0.00648 0.00039 -0.00088
Mg2 0.01271 -0.00282 -0.00253
Mg3 0.00098 0.00039 0.00023
Mg4 -0.00063 0.00046 0.00042
Mg5 0.00225 -0.00026 -0.00153
Mg6 -0.00375 -0.00059 0.00271
Mg7 -0.00007 -0.00079 -0.00056
Mg8 -0.00011 0.00108 -0.00049
Mg9 0.02889 -0.02921 -0.01378
Mg10 0.01155 -0.00609 0.00248
Sn1 0.00088 -0.00002 0.00480
Sn2 0.00065 0.00117 0.00119
Sn3 0.00115 0.00010 -0.00077
Sn4 -0.00105 -0.00035 0.00079
Sn5 -0.00022 0.00090 -0.00151
Sn6 0.00282 -0.00233 0.00122
Sn7 -0.00266 0.00120 0.00041
Sn8 -0.00201 -0.00344 0.00027

F15 moved by -0.01500 -0.00001 -0.00002
O1 -0.00191 0.00143 -0.00121
O2 -0.00227 -0.00233 -0.00043
O3 -0.00383 -0.00378 -0.00420
O4 0.00143 0.00429 -0.00153
F1 0.00016 0.00022 -0.00003
F2 0.00001 0.00102 0.00036
F3 -0.00019 0.00029 -0.00020
F4 -0.00037 -0.00045 0.00043
F5 -0.00144 0.00770 -0.00454
F6 -0.01742 0.01948 0.01550
F7 0.00055 0.00039 0.00019
F8 0.00063 -0.00050 0.00006
F9 0.00071 -0.00026 -0.00007
F10 0.00071 0.00166 0.00087
F11 -0.00224 -0.00222 -0.00716
F12 -0.00280 -0.00343 0.00049
F13 0.00002 0.00033 -0.00080
F14 0.00060 0.00064 0.00094
F15 0.10819 -0.06542 -0.01876
F16 -0.03151 -0.00277 0.00023
F17 0.00080 -0.00204 -0.00127
F18 -0.00015 -0.00016 -0.00014
F19 -0.00413 -0.00138 -0.00458
F20 0.00056 -0.00241 0.00466
F21 0.00163 0.00298 -0.00117
F22 -0.00182 -0.00085 0.00688
F23 -0.00020 -0.00025 -0.00142
F24 -0.00014 -0.00022 -0.00007
F25 0.00557 0.00297 -0.00069
F26 0.00145 0.00228 -0.00202
F27 -0.00046 0.00002 0.00073
F28 0.00038 -0.00057 0.00065
Mg1 0.00592 0.00060 0.00038
Mg2 -0.01270 0.00314 0.00153
Mg3 -0.00078 -0.00041 0.00014
Mg4 0.00038 -0.00088 0.00086
Mg5 -0.00163 -0.00009 0.00177
Mg6 0.00361 0.00066 -0.00295
Mg7 -0.00008 -0.00088 -0.00042
Mg8 -0.00009 0.00106 -0.00048
Mg9 -0.02690 0.03266 0.01551
Mg10 -0.01598 0.00663 -0.00431
Sn1 0.00057 -0.00094 0.00474
Sn2 -0.00346 0.00169 0.00011
Sn3 0.00111 0.00018 -0.00014
Sn4 -0.00105 -0.00025 0.00054
Sn5 0.00228 0.00370 0.00101
Sn6 0.00029 -0.00014 -0.00082
Sn7 -0.00190 0.00047 0.00089
Sn8 -0.00211 -0.00385 -0.00003

F15 moved by 0.00006 0.01500 -0.00001
O1 -0.00138 0.00055 -0.00032
O2 -0.00296 -0.00305 0.00002
O3 -0.00254 -0.00140 -0.00614
O4 0.00101 0.00655 -0.00140
F1 0.00017 0.00218 -0.00013
F2 0.00004 0.00222 0.00065
F3 -0.00014 0.00104 -0.00090
F4 -0.00019 0.00002 0.00210
F5 -0.00807 0.01343 -0.01032
F6 -0.02071 0.01206 0.01439
F7 0.00068 0.00087 0.00025
F8 0.00051 -0.00002 0.00042
F9 0.00059 0.00049 -0.00041
F10 0.00086 0.00229 0.00121
F11 0.00084 -0.00289 0.00200
F12 0.00225 0.00172 -0.00372
F13 -0.00019 0.00000 -0.00082
F14 -0.00022 0.00029 0.00242
F15 0.06403 -0.12250 -0.04200
F16 -0.00065 -0.00448 0.00049
F17 0.00198 0.00452 0.00381
F18 0.00020 0.00150 -0.00113
F19 0.00020 -0.00432 0.00050
F20 0.00196 -0.00182 -0.00537
F21 0.00167 0.00519 -0.00186
F22 -0.00195 -0.00337 0.00639
F23 -0.00032 -0.00033 -0.00263
F24 0.00009 -0.00030 0.00023
F25 0.00614 0.01026 0.00301
F26 -0.00170 0.00958 -0.00877
F27 -0.00056 -0.00002 0.00083
F28 0.00059 -0.00095 0.00077
Mg1 0.00119 0.00401 0.00460
Mg2 -0.00208 0.02084 0.01512
Mg3 0.00033 -0.00285 -0.00234
Mg4 0.00005 -0.00307 0.00158
Mg5 -0.00109 -0.00327 0.00526
Mg6 0.00054 -0.00049 -0.00547
Mg7 -0.00007 -0.00158 -0.00029
Mg8 -0.00014 0.00065 -0.00134
Mg9 -0.02807 0.05387 0.02118
Mg10 -0.00523 0.01787 0.00129
Sn1 -0.00203 -0.00687 0.00385
Sn2 -0.00447 -0.00762 0.00383
Sn3 0.00101 0.00053 -0.00031
Sn4 -0.00085 0.00069 -0.00032
Sn5 0.00136 0.00260 -0.00213
Sn6 0.00089 0.00209 0.00006
Sn7 -0.00198 -0.00092 0.00257
Sn8 -0.00162 -0.00579 -0.00071

F15 moved by -0.00006 -0.01500 0.00001
O1 -0.00186 0.00256 -0.00196
O2 -0.00219 -0.00137 -0.00050
O3 -0.00521 -0.00645 -0.00244
O4 0.00196 0.00099 -0.00195
F1 0.00005 -0.00265 0.00064
F2 0.00000 -0.00189 -0.00098
F3 -0.00029 -0.00034 0.00063
F4 -0.00031 -0.00067 -0.00104
F5 0.00877 -0.01513 0.00985
F6 0.02237 -0.01186 -0.01476
F7 0.00054 -0.00024 0.00016
F8 0.00062 -0.00111 -0.00033
F9 0.00091 -0.00123 0.00042
F10 0.00049 0.00086 0.00044
F11 -0.00081 0.00228 -0.00074
F12 0.00019 -0.00349 0.00185
F13 0.00009 0.00066 -0.00087
F14 0.00005 0.00085 -0.00310
F15 -0.06582 0.12472 0.04333
F16 0.00007 0.00325 0.00056
F17 -0.00078 -0.00474 -0.00390
F18 0.00022 -0.00171 0.00113
F19 -0.00058 0.00430 -0.00077
F20 -0.00215 0.00246 0.00518
F21 0.00147 -0.00061 0.00022
F22 0.00110 0.00093 -0.00361
F23 0.00040 -0.00065 0.00165
F24 -0.00017 -0.00017 -0.00018
F25 0.00218 -0.00527 -0.00518
F26 0.00027 -0.01412 0.00990
F27 -0.00044 0.00005 0.00070
F28 0.00023 -0.00017 0.00053
Mg1 -0.00177 -0.00318 -0.00498
Mg2 0.00203 -0.02042 -0.01512
Mg3 -0.00012 0.00283 0.00269
Mg4 -0.00031 0.00265 -0.00032
Mg5 0.00174 0.00292 -0.00508
Mg6 -0.00070 0.00062 0.00525
Mg7 -0.00008 -0.00009 -0.00070
Mg8 -0.00006 0.00150 0.00038
Mg9 0.03233 -0.05190 -0.02072
Mg10 0.00265 -0.01835 -0.00219
Sn1 0.00352 0.00592 0.00571
Sn2 0.00158 0.01046 -0.00249
Sn3 0.00125 -0.00026 -0.00060
Sn4 -0.00126 -0.00128 0.00165
Sn5 0.00070 0.00197 0.00159
Sn6 0.00222 -0.00453 0.00032
Sn7 -0.00258 0.00260 -0.00125
Sn8 -0.00251 -0.00150 0.00097

F15 moved by 0.00137 0.00004 0.01494
O1 -0.00285 0.00138 0.00377
O2 -0.00340 -0.00151 0.00425
O3 -0.00318 -0.00387 -0.00582
O4 0.00158 0.00359 -0.00206
F1 0.00012 -0.00026 0.00036
F2 -0.00002 0.00134 0.00016
F3 -0.00041 -0.00050 0.00142
F4 -0.00031 0.00055 0.00275
F5 0.00423 -0.00969 -0.00188
F6 -0.01181 0.01124 -0.00050
F7 0.00062 0.00027 0.00163
F8 0.00056 -0.00023 0.00158
F9 0.00079 -0.00093 0.00143
F10 0.00071 0.00202 0.00218
F11 0.00663 0.00255 0.01457
F12 0.00073 -0.00352 -0.00260
F13 0.00044 0.00043 0.00077
F14 -0.00086 0.00229 0.00337
F15 0.01097 -0.03861 -0.13429
F16 0.00316 -0.00020 -0.00792
F17 0.00176 0.00582 0.00064
F18 -0.00017 -0.00179 -0.00118
F19 0.00568 0.00050 0.00562
F20 -0.00619 -0.00772 0.01103
F21 0.00125 0.00331 -0.00257
F22 -0.00499 -0.00001 0.01052
F23 0.00019 -0.00147 0.00141
F24 0.00044 -0.00040 0.00151
F25 0.00473 0.00681 -0.00122
F26 -0.00044 -0.01321 0.00365
F27 -0.00048 0.00016 0.00202
F28 0.00045 -0.00077 0.00200
Mg1 -0.00006 0.00563 0.00306
Mg2 -0.00030 0.01742 0.06124
Mg3 0.00030 -0.00245 -0.00216
Mg4 -0.00013 0.00034 -0.00051
Mg5 -0.00014 0.00506 -0.00109
Mg6 -0.00061 -0.00438 -0.00280
Mg7 -0.00009 -0.00104 -0.00355
Mg8 -0.00016 0.00106 -0.00384
Mg9 -0.01040 0.02113 0.02635
Mg10 0.00278 0.00072 0.01932
Sn1 -0.00062 -0.00230 0.00684
Sn2 0.00004 0.00360 0.00639
Sn3 0.00145 -0.00019 -0.00524
Sn4 -0.00062 0.00032 -0.00475
Sn5 0.00095 -0.00096 -0.00709
Sn6 0.00241 0.00067 -0.00715
Sn7 -0.00297 0.00254 -0.00072
Sn8 -0.00173 -0.00474 -0.00090

F15 moved by -0.00137 -0.00004 -0.01494
O1 -0.00039 0.00173 -0.00605
O2 -0.00175 -0.00292 -0.00472
O3 -0.00458 -0.00398 -0.00273
O4 0.00140 0.00396 -0.00125
F1 0.00010 -0.00021 0.00013
F2 0.00006 -0.00101 -0.00051
F3 -0.00002 0.00119 -0.00170
F4 -0.00019 -0.00119 -0.00170
F5 -0.00381 0.00832 0.00103
F6 0.01393 -0.01115 -0.00036
F7 0.00060 0.00036 -0.00121
F8 0.00057 -0.00090 -0.00149
F9 0.00071 0.00017 -0.00140
F10 0.00065 0.00114 -0.00051
F11 -0.00685 -0.00323 -0.01371
F12 0.00165 0.00175 0.00080
F13 -0.00053 0.00024 -0.00246
F14 0.00067 -0.00110 -0.00404
F15 -0.00973 0.03539 0.12823
F16 -0.00374 -0.00108 0.00896
F17 -0.00057 -0.00605 -0.00083
F18 0.00057 0.00157 0.00114
F19 -0.00588 -0.00047 -0.00574
F20 0.00582 0.00811 -0.01092
F21 0.00190 0.00126 0.00093
F22 0.00427 -0.00254 -0.00791
F23 -0.00011 0.00047 -0.00243
F24 -0.00052 -0.00007 -0.00146
F25 0.00360 -0.00171 -0.00085
F26 -0.00093 0.00856 -0.00225
F27 -0.00052 -0.00014 -0.00049
F28 0.00036 -0.00034 -0.00070
Mg1 -0.00048 -0.00468 -0.00332
Mg2 0.00000 -0.01443 -0.05573
Mg3 -0.00010 0.00241 0.00254
Mg4 -0.00012 -0.00075 0.00181
Mg5 0.00074 -0.00535 0.00136
Mg6 0.00043 0.00443 0.00263
Mg7 -0.00005 -0.00062 0.00256
Mg8 -0.00004 0.00108 0.00287
Mg9 0.01214 -0.01645 -0.02356
Mg10 -0.00560 -0.00098 -0.02023
Sn1 0.00208 0.00132 0.00269
Sn2 -0.00289 -0.00070 -0.00510
Sn3 0.00081 0.00047 0.00432
Sn4 -0.00148 -0.00092 0.00607
Sn5 0.00111 0.00560 0.00660
Sn6 0.00069 -0.00316 0.00757
Sn7 -0.00159 -0.00087 0.00199
Sn8 -0.00239 -0.00254 0.00111

F16 moved by 0.01500 0.00001 0.00002
O1 -0.00195 0.00139 -0.00095
O2 -0.00225 -0.00233 -0.00022
O3 -0.00388 -0.00403 -0.00449
O4 0.00146 0.00427 -0.00134
F1 0.00014 0.00059 -0.00025
F2 -0.00004 0.00060 0.00012
F3 -0.00010 0.00021 -0.00002
F4 -0.00028 -0.00037 0.00060
F5 0.01769 0.01739 -0.01495
F6 0.00237 0.00802 0.00400
F7 0.00054 0.00037 0.00021
F8 0.00062 -0.00050 0.00008
F9 0.00071 -0.00031 0.00000
F10 0.00071 0.00166 0.00091
F11 0.00171 -0.00002 -0.00707
F12 0.00012 -0.00260 -0.00038
F13 0.00006 0.00036 -0.00072
F14 0.00015 0.00082 0.00057
F15 0.03145 -0.00075 0.00048
F16 -0.11030 -0.05254 0.00549
F17 0.00093 -0.00011 0.00001
F18 -0.00010 -0.00204 0.00116
F19 -0.00076 -0.00257 -0.00470
F20 0.00374 -0.00113 0.00442
F21 0.00168 0.00286 -0.00107
F22 0.00155 -0.00257 0.00874
F23 -0.00063 -0.00042 -0.00176
F24 -0.00010 -0.00025 0.00000
F25 0.00549 0.00334 -0.00042
F26 0.00042 -0.00110 0.00019
F27 -0.00047 0.00000 0.00078
F28 0.00037 -0.00054 0.00071
Mg1 0.01323 0.00365 -0.00269
Mg2 -0.00605 0.00018 -0.00128
Mg3 -0.00039 -0.00064 -0.00005
Mg4 0.00075 -0.00061 0.00066
Mg5 -0.00340 0.00044 0.00287
Mg6 0.00179 0.00010 -0.00174
Mg7 -0.00008 -0.00083 -0.00055
Mg8 -0.00010 0.00103 -0.00059
Mg9 0.03306 0.01497 0.01191
Mg10 0.01378 0.01245 -0.00533
Sn1 0.00004 0.00031 0.00515
Sn2 -0.00217 0.00091 0.00076
Sn3 0.00112 0.00021 -0.00037
Sn4 -0.00104 -0.00028 0.00031
Sn5 0.00238 0.00358 0.00101
Sn6 0.00021 0.00015 -0.00086
Sn7 -0.00228 0.00058 0.00075
Sn8 -0.00195 -0.00388 -0.00007

F16 moved by -0.01500 -0.00001 -0.00002
O1 -0.00129 0.00171 -0.00132
O2 -0.00291 -0.00210 -0.00026
O3 -0.00386 -0.00381 -0.00406
O4 0.00150 0.00328 -0.00198
F1 0.00009 -0.00108 0.00075
F2 0.00007 -0.00027 -0.00046
F3 -0.00033 0.00048 -0.00025
F4 -0.00022 -0.00028 0.00044
F5 -0.01754 -0.01922 0.01456
F6 -0.00036 -0.00787 -0.00464
F7 0.00067 0.00025 0.00020
F8 0.00051 -0.00063 0.00001
F9 0.00078 -0.00044 0.00002
F10 0.00064 0.00150 0.00075
F11 -0.00174 -0.00060 0.00817
F12 0.00231 0.00081 -0.00144
F13 -0.00015 0.00032 -0.00096
F14 -0.00033 0.00034 -0.00125
F15 -0.03088 0.00023 -0.00071
F16 0.11331 0.05204 -0.00199
F17 0.00024 -0.00016 -0.00018
F18 0.00049 0.00183 -0.00117
F19 0.00050 0.00256 0.00447
F20 -0.00394 0.00168 -0.00449
F21 0.00146 0.00173 -0.00057
F22 -0.00237 0.00010 -0.00607
F23 0.00072 -0.00056 0.00077
F24 0.00002 -0.00022 0.00004
F25 0.00279 0.00168 -0.00172
F26 -0.00176 -0.00366 0.00119
F27 -0.00053 0.00002 0.00075
F28 0.00044 -0.00057 0.00059
Mg1 -0.01371 -0.00262 0.00196
Mg2 0.00601 0.00021 0.00055
Mg3 0.00059 0.00062 0.00042
Mg4 -0.00101 0.00019 0.00062
Mg5 0.00404 -0.00074 -0.00268
Mg6 -0.00194 0.00000 0.00153
Mg7 -0.00007 -0.00083 -0.00044
Mg8 -0.00011 0.00111 -0.00037
Mg9 -0.03563 -0.01144 -0.01107
Mg10 -0.01547 -0.01219 0.00423
Sn1 0.00146 -0.00123 0.00442
Sn2 -0.00071 0.00194 0.00056
Sn3 0.00114 0.00007 -0.00055
Sn4 -0.00107 -0.00031 0.00102
Sn5 -0.00032 0.00103 -0.00152
Sn6 0.00289 -0.00262 0.00128
Sn7 -0.00228 0.00109 0.00054
Sn8 -0.00218 -0.00340 0.00031

F16 moved by 0.00006 0.01500 -0.00001
O1 -0.00107 0.00026 -0.00098
O2 -0.00323 -0.00360 -0.00065
O3 -0.00179 0.00111 -0.00387
O4 -0.00136 0.00753 0.00094
F1 0.00011 0.00167 -0.00033
F2 -0.00003 0.00245 0.00036
F3 -0.00029 0.00064 -0.00136
F4 -0.00035 0.00036 0.00146
F5 0.01990 0.01032 -0.01311
F6 0.00898 0.01459 0.01043
F7 0.00067 0.00082 0.00008
F8 0.00050 -0.00002 0.00023
F9 0.00058 0.00028 -0.00016
F10 0.00077 0.00233 0.00143
F11 0.00182 -0.00331 -0.00592
F12 -0.00431 0.01224 -0.00583
F13 -0.00021 0.00031 -0.00092
F14 0.00031 0.00075 0.00203
F15 0.00229 -0.00436 0.00015
F16 -0.05363 -0.10524 0.03269
F17 0.00062 0.00178 0.00055
F18 -0.00090 0.00363 -0.00372
F19 -0.00226 -0.00192 0.00534
F20 -0.00039 -0.00389 -0.00037
F21 0.00114 0.00652 -0.00274
F22 -0.00069 -0.00357 0.00018
F23 0.00019 -0.00078 -0.00272
F24 0.00022 -0.00058 0.00031
F25 0.00402 0.00268 0.00009
F26 0.00149 0.00116 -0.00082
F27 -0.00070 -0.00034 0.00084
F28 0.00051 -0.00061 0.00074
Mg1 0.00214 0.02100 -0.01454
Mg2 -0.00157 0.00330 -0.00561
Mg3 -0.00012 -0.00268 -0.00103
Mg4 -0.00038 -0.00285 0.00265
Mg5 -0.00022 -0.00055 0.00468
Mg6 0.00140 -0.00312 -0.00550
Mg7 -0.00004 -0.00126 -0.00016
Mg8 -0.00012 0.00034 -0.00108
Mg9 0.01452 0.02270 0.00364
Mg10 0.01085 0.02998 -0.00833
Sn1 0.00203 -0.00339 0.00513
Sn2 -0.00016 -0.00724 0.00225
Sn3 0.00093 0.00109 -0.00011
Sn4 -0.00089 0.00012 -0.00003
Sn5 0.00175 0.00608 0.00132
Sn6 0.00119 -0.00067 0.00286
Sn7 -0.00249 -0.00222 0.00113
Sn8 -0.00175 -0.00381 -0.00160

F16 moved by -0.00006 -0.01500 0.00001
O1 -0.00217 0.00286 -0.00129
O2 -0.00191 -0.00082 0.00018
O3 -0.00598 -0.00898 -0.00473
O4 0.00438 -0.00001 -0.00430
F1 0.00011 -0.00214 0.00083
F2 0.00006 -0.00212 -0.00069
F3 -0.00014 0.00006 0.00108
F4 -0.00015 -0.00101 -0.00041
F5 -0.01991 -0.01172 0.01264
F6 -0.00660 -0.01412 -0.01080
F7 0.00055 -0.00018 0.00033
F8 0.00063 -0.00111 -0.00014
F9 0.00092 -0.00102 0.00017
F10 0.00058 0.00082 0.00021
F11 -0.00183 0.00264 0.00716
F12 0.00662 -0.01378 0.00388
F13 0.00012 0.00036 -0.00077
F14 -0.00048 0.00040 -0.00269
F15 -0.00182 0.00340 -0.00041
F16 0.05188 0.10106 -0.03090
F17 0.00056 -0.00207 -0.00071
F18 0.00133 -0.00389 0.00379
F19 0.00194 0.00184 -0.00561
F20 0.00015 0.00447 0.00017
F21 0.00201 -0.00194 0.00111
F22 -0.00012 0.00108 0.00266
F23 -0.00010 -0.00019 0.00171
F24 -0.00030 0.00012 -0.00027
F25 0.00432 0.00245 -0.00218
F26 -0.00281 -0.00593 0.00220
F27 -0.00030 0.00037 0.00068
F28 0.00031 -0.00051 0.00056
Mg1 -0.00269 -0.02011 0.01484
Mg2 0.00150 -0.00275 0.00501
Mg3 0.00032 0.00266 0.00139
Mg4 0.00014 0.00243 -0.00139
Mg5 0.00083 0.00018 -0.00446
Mg6 -0.00152 0.00324 0.00525
Mg7 -0.00011 -0.00041 -0.00082
Mg8 -0.00009 0.00181 0.00012
Mg9 -0.01377 -0.01747 -0.00121
Mg10 -0.01105 -0.02799 0.00612
Sn1 -0.00058 0.00236 0.00437
Sn2 -0.00267 0.01008 -0.00095
Sn3 0.00132 -0.00082 -0.00079
Sn4 -0.00122 -0.00071 0.00137
Sn5 0.00031 -0.00152 -0.00187
Sn6 0.00191 -0.00175 -0.00248
Sn7 -0.00208 0.00390 0.00019
Sn8 -0.00237 -0.00350 0.00186

F16 moved by 0.00137 0.00004 0.01494
O1 -0.00268 0.00120 0.00340
O2 -0.00354 -0.00164 0.00480
O3 -0.00272 -0.00290 -0.00466
O4 0.00051 0.00463 -0.00120
F1 0.00008 -0.00155 0.00050
F2 0.00002 0.00015 0.00002
F3 -0.00027 -0.00059 0.00222
F4 -0.00046 0.00052 0.00210
F5 -0.01211 -0.01159 -0.00046
F6 0.00485 0.00936 -0.00126
F7 0.00058 -0.00006 0.00183
F8 0.00060 -0.00053 0.00150
F9 0.00077 -0.00088 0.00151
F10 0.00068 0.00205 0.00234
F11 -0.00585 -0.00120 0.01247
F12 0.00344 -0.00755 -0.00145
F13 0.00047 0.00053 0.00074
F14 0.00011 0.00163 0.00174
F15 0.00338 -0.00054 -0.00856
F16 -0.00616 0.02694 -0.12241
F17 0.00026 0.00210 -0.00169
F18 0.00122 -0.00574 0.00134
F19 -0.00636 0.00790 0.01114
F20 0.00570 -0.00029 0.00586
F21 0.00101 0.00467 -0.00350
F22 0.00560 -0.00292 0.01407
F23 -0.00076 -0.00218 0.00320
F24 0.00040 -0.00037 0.00162
F25 0.00391 0.00319 -0.00271
F26 -0.00150 -0.00352 -0.00015
F27 -0.00043 0.00019 0.00218
F28 0.00040 -0.00068 0.00192
Mg1 -0.00096 -0.01362 0.05096
Mg2 -0.00003 -0.00537 0.00233
Mg3 0.00001 -0.00054 -0.00096
Mg4 0.00019 0.00242 -0.00185
Mg5 -0.00040 0.00444 -0.00277
Mg6 -0.00039 -0.00541 -0.00153
Mg7 -0.00013 -0.00075 -0.00398
Mg8 -0.00012 0.00128 -0.00369
Mg9 0.01583 0.00483 0.02588
Mg10 -0.00331 -0.00827 0.01979
Sn1 0.00129 -0.00032 0.00826
Sn2 -0.00285 0.00260 0.00470
Sn3 0.00159 -0.00046 -0.00594
Sn4 -0.00075 0.00000 -0.00430
Sn5 0.00158 -0.00012 -0.00754
Sn6 0.00151 0.00144 -0.00599
Sn7 -0.00232 0.00167 -0.00062
Sn8 -0.00194 -0.00413 -0.00120

F16 moved by -0.00137 -0.00004 -0.01494
O1 -0.00056 0.00190 -0.00566
O2 -0.00162 -0.00278 -0.00527
O3 -0.00503 -0.00494 -0.00388
O4 0.00245 0.00292 -0.00210
F1 0.00014 0.00107 -0.00001
F2 0.00002 0.00018 -0.00036
F3 -0.00016 0.00127 -0.00249
F4 -0.00003 -0.00116 -0.00105
F5 0.01252 0.01027 -0.00047
F6 -0.00272 -0.00921 0.00050
F7 0.00064 0.00069 -0.00141
F8 0.00053 -0.00060 -0.00141
F9 0.00072 0.00012 -0.00148
F10 0.00067 0.00111 -0.00068
F11 0.00602 0.00065 -0.01153
F12 -0.00105 0.00580 -0.00034
F13 -0.00056 0.00015 -0.00243
F14 -0.00028 -0.00046 -0.00243
F15 -0.00295 -0.00036 0.00827
F16 0.00670 -0.02615 0.11852
F17 0.00091 -0.00237 0.00149
F18 -0.00079 0.00547 -0.00136
F19 0.00585 -0.00772 -0.01109
F20 -0.00576 0.00083 -0.00591
F21 0.00213 -0.00011 0.00187
F22 -0.00665 0.00047 -0.01164
F23 0.00081 0.00117 -0.00419
F24 -0.00048 -0.00011 -0.00157
F25 0.00441 0.00192 0.00063
F26 0.00015 -0.00127 0.00157
F27 -0.00058 -0.00018 -0.00065
F28 0.00041 -0.00043 -0.00062
Mg1 0.00011 0.01224 -0.04596
Mg2 0.00000 0.00578 -0.00281
Mg3 0.00019 0.00052 0.00134
Mg4 -0.00044 -0.00281 0.00313
Mg5 0.00099 -0.00474 0.00303
Mg6 0.00021 0.00546 0.00136
Mg7 -0.00002 -0.00091 0.00298
Mg8 -0.00008 0.00086 0.00271
Mg9 -0.01554 -0.00005 -0.02338
Mg10 0.00156 0.00809 -0.02048
Sn1 0.00018 -0.00067 0.00130
Sn2 0.00000 0.00029 -0.00339
Sn3 0.00067 0.00075 0.00500
Sn4 -0.00135 -0.00060 0.00561
Sn5 0.00047 0.00476 0.00704
Sn6 0.00160 -0.00395 0.00641
Sn7 -0.00224 -0.00001 0.00188
Sn8 -0.00218 -0.00315 0.00141

F17 moved by 0.01500 0.00001 0.00002
O1 -0.00125 0.00156 -0.00185
O2 -0.00274 -0.00221 -0.00027
O3 -0.00418 -0.00419 -0.00315
O4 0.00143 0.00388 -0.00200
F1 -0.00261 -0.00025 0.00014
F2 0.00916 0.00039 0.00071
F3 -0.00015 0.00047 -0.00008
F4 -0.00193 0.00095 0.01704
F5 -0.00007 -0.00084 -0.00068
F6 0.02169 0.00130 0.00141
F7 0.00087 0.00071 0.00042
F8 -0.00011 -0.00068 -0.00059
F9 0.00073 -0.00036 0.00008
F10 0.00067 0.00165 0.00098
F11 0.00007 -0.00036 0.00061
F12 0.00113 -0.00012 -0.00195
F13 -0.00051 -0.00007 -0.00050
F14 0.01858 0.00860 -0.01722
F15 0.00001 0.00097 0.00107
F16 0.00004 -0.00066 0.00016
F17 -0.11054 -0.00182 -0.01301
F18 0.00043 -0.00001 -0.00003
F19 0.00079 -0.01645 0.00397
F20 0.00045 0.00168 -0.00022
F21 0.00049 0.00268 -0.00128
F22 -0.00046 -0.00124 0.00134
F23 -0.00003 -0.00109 -0.00022
F24 -0.00002 -0.00008 0.00003
F25 0.00413 0.00265 -0.00107
F26 -0.00120 -0.00342 0.00032
F27 -0.00052 0.00007 0.00080
F28 0.00096 -0.00084 0.00085
Mg1 -0.00186 0.00208 0.00059
Mg2 0.01985 0.01512 -0.00287
Mg3 0.01599 -0.00184 -0.00590
Mg4 -0.00057 -0.00130 0.00023
Mg5 0.00071 -0.00020 0.00019
Mg6 0.03242 -0.00606 0.01492
Mg7 -0.00028 -0.00088 -0.00062
Mg8 0.00016 0.00023 -0.00240
Mg9 0.00117 0.00235 0.00147
Mg10 -0.00267 -0.00020 -0.00103
Sn1 0.00093 -0.00074 0.00505
Sn2 0.00079 0.00059 0.00166
Sn3 0.00124 -0.00011 -0.00070
Sn4 -0.00129 -0.00013 0.00265
Sn5 0.00109 0.00216 -0.00014
Sn6 0.00145 -0.00099 0.00032
Sn7 -0.00212 0.00072 0.00071
Sn8 -0.00231 -0.00366 0.00006

F17 moved by -0.01500 -0.00001 -0.00002
O1 -0.00199 0.00155 -0.00042
O2 -0.00241 -0.00221 -0.00020
O3 -0.00362 -0.00367 -0.00535
O4 0.00156 0.00366 -0.00132
F1 0.00283 -0.00033 0.00033
F2 -0.00911 0.00006 -0.00094
F3 -0.00027 0.00023 -0.00019
F4 0.00124 -0.00163 -0.01612
F5 0.00049 -0.00049 -0.00006
F6 -0.01974 -0.00149 -0.00223
F7 0.00034 -0.00008 0.00001
F8 0.00125 -0.00045 0.00069
F9 0.00076 -0.00039 -0.00005
F10 0.00068 0.00151 0.00068
F11 -0.00006 -0.00028 0.00055
F12 0.00124 -0.00161 0.00008
F13 0.00042 0.00075 -0.00119
F14 -0.01895 -0.00767 0.01702
F15 0.00046 -0.00181 -0.00132
F16 -0.00065 -0.00072 0.00088
F17 0.10856 0.00388 0.00956
F18 -0.00002 -0.00019 0.00002
F19 -0.00133 0.01647 -0.00417
F20 -0.00064 -0.00113 0.00007
F21 0.00266 0.00193 -0.00040
F22 -0.00038 -0.00124 0.00139
F23 0.00010 0.00010 -0.00078
F24 -0.00006 -0.00039 0.00002
F25 0.00419 0.00244 -0.00103
F26 -0.00013 -0.00133 0.00105
F27 -0.00048 -0.00005 0.00073
F28 -0.00015 -0.00028 0.00045
Mg1 0.00133 -0.00115 -0.00099
Mg2 -0.02028 -0.01590 0.00229
Mg3 -0.01607 0.00227 0.00694
Mg4 0.00036 0.00083 0.00102
Mg5 -0.00010 -0.00012 0.00003
Mg6 -0.02809 0.00515 -0.01297
Mg7 0.00013 -0.00079 -0.00038
Mg8 -0.00037 0.00193 0.00145
Mg9 0.00016 0.00292 0.00125
Mg10 0.00061 -0.00043 0.00051
Sn1 0.00054 -0.00023 0.00452
Sn2 -0.00359 0.00217 -0.00031
Sn3 0.00102 0.00039 -0.00022
Sn4 -0.00081 -0.00046 -0.00135
Sn5 0.00097 0.00244 -0.00038
Sn6 0.00166 -0.00147 0.00008
Sn7 -0.00243 0.00093 0.00058
Sn8 -0.00181 -0.00362 0.00016

F17 moved by 0.00006 0.01500 -0.00001
O1 -0.00133 0.00176 -0.00248
O2 -0.00229 -0.00202 -0.00132
O3 -0.00024 -0.00259 -0.01021
O4 0.00047 0.00439 -0.00329
F1 0.00054 0.01709 0.00571
F2 0.00009 -0.00076 0.00183
F3 -0.00064 0.00208 0.00019
F4 0.00158 -0.00890 0.00505
F5 0.00052 0.00269 -0.00025
F6 0.00397 -0.00213 0.00176
F7 0.00087 0.00050 0.00120
F8 0.00050 -0.00076 0.00181
F9 0.00086 -0.00033 -0.00025
F10 0.00070 0.00141 0.00075
F11 0.00012 0.00001 0.00201
F12 0.00247 -0.00445 0.00124
F13 -0.00049 -0.00059 -0.00095
F14 0.00817 -0.00356 -0.00919
F15 0.00207 0.00418 0.00561
F16 -0.00028 0.00125 0.00275
F17 -0.00131 -0.11988 0.00435
F18 0.00011 0.00279 -0.00030
F19 -0.01644 0.03298 -0.01088
F20 0.00055 0.00466 -0.00106
F21 0.00128 0.00285 -0.00137
F22 -0.00053 -0.00112 0.00254
F23 0.00071 0.00399 -0.00121
F24 -0.00055 0.00074 -0.00028
F25 0.00460 0.00440 -0.00067
F26 -0.00307 -0.00665 0.00106
F27 -0.00005 0.00111 0.00061
F28 0.00087 -0.00143 0.00053
Mg1 0.00145 -0.00890 -0.00189
Mg2 0.01350 0.04214 -0.00195
Mg3 -0.00304 0.02019 0.00787
Mg4 -0.00280 -0.00534 -0.00141
Mg5 0.00155 -0.00858 0.00101
Mg6 -0.00799 0.02182 -0.00082
Mg7 -0.00003 -0.00212 -0.00127
Mg8 -0.00046 0.00230 -0.00151
Mg9 0.00132 -0.00181 -0.00189
Mg10 -0.00187 0.00137 -0.00612
Sn1 0.00024 -0.00351 0.00512
Sn2 -0.00325 0.01096 0.00123
Sn3 0.00107 -0.00143 0.00110
Sn4 -0.00123 0.00065 0.00336
Sn5 0.00093 0.00077 -0.00055
Sn6 0.00141 -0.00024 -0.00025
Sn7 -0.00300 0.00308 0.00139
Sn8 -0.00161 -0.00510 0.00129

F17 moved by -0.00006 -0.01500 0.00001
O1 -0.00190 0.00135 0.00020
O2 -0.00286 -0.00240 0.00085
O3 -0.00752 -0.00525 0.00164
O4 0.00251 0.00315 -0.00004
F1 -0.00031 -0.01707 -0.00498
F2 -0.00006 0.00104 -0.00215
F3 0.00020 -0.00140 -0.00044
F4 -0.00217 0.00817 -0.00437
F5 -0.00010 -0.00402 -0.00051
F6 -0.00187 0.00232 -0.00239
F7 0.00035 0.00010 -0.00078
F8 0.00064 -0.00040 -0.00172
F9 0.00064 -0.00042 0.00027
F10 0.00065 0.00175 0.00090
F11 -0.00012 -0.00065 -0.00085
F12 -0.00007 0.00270 -0.00307
F13 0.00041 0.00127 -0.00075
F14 -0.00828 0.00486 0.00845
F15 -0.00169 -0.00507 -0.00594
F16 -0.00032 -0.00260 -0.00172
F17 0.00526 0.12398 -0.00574
F18 0.00030 -0.00302 0.00028
F19 0.01668 -0.03399 0.01109
F20 -0.00076 -0.00411 0.00092
F21 0.00186 0.00171 -0.00026
F22 -0.00030 -0.00136 0.00018
F23 -0.00062 -0.00497 0.00023
F24 0.00047 -0.00121 0.00032
F25 0.00372 0.00069 -0.00144
F26 0.00172 0.00187 0.00032
F27 -0.00095 -0.00108 0.00092
F28 -0.00006 0.00032 0.00075
Mg1 -0.00201 0.00985 0.00153
Mg2 -0.01618 -0.04614 0.00156
Mg3 0.00271 -0.01978 -0.00664
Mg4 0.00250 0.00496 0.00266
Mg5 -0.00090 0.00823 -0.00079
Mg6 0.00782 -0.02161 0.00055
Mg7 -0.00012 0.00047 0.00027
Mg8 0.00025 -0.00012 0.00060
Mg9 -0.00002 0.00709 0.00464
Mg10 -0.00016 -0.00208 0.00550
Sn1 0.00123 0.00256 0.00443
Sn2 0.00039 -0.00811 0.00001
Sn3 0.00119 0.00169 -0.00204
Sn4 -0.00088 -0.00128 -0.00200
Sn5 0.00113 0.00383 0.00004
Sn6 0.00169 -0.00224 0.00066
Sn7 -0.00156 -0.00141 -0.00009
Sn8 -0.00251 -0.00218 -0.00104

F17 moved by 0.00137 0.00004 0.01494
O1 -0.00277 0.00077 0.00362
O2 -0.00323 -0.00218 0.00362
O3 -0.01028 -0.00572 0.00758
O4 0.00298 0.00311 0.00227
F1 -0.00017 0.00773 -0.00124
F2 0.00070 0.00275 -0.00224
F3 -0.00031 0.00144 -0.00016
F4 0.01403 0.00358 0.04534
F5 0.00014 -0.00049 -0.00287
F6 0.00534 0.00198 -0.00521
F7 0.00151 0.00238 0.00209
F8 -0.00076 0.00210 0.00373
F9 0.00054 -0.00133 0.00353
F10 0.00063 0.00291 0.00411
F11 -0.00001 0.00037 0.00199
F12 0.00058 -0.00065 0.00065
F13 -0.00077 -0.00056 0.00215
F14 -0.01535 -0.00740 0.00715
F15 0.00135 0.00353 0.00063
F16 -0.00018 -0.00003 -0.00108
F17 -0.02066 0.00344 -0.11592
F18 0.00023 0.00041 -0.00200
F19 0.00384 -0.01266 -0.00540
F20 0.00002 -0.00017 -0.00175
F21 0.00166 0.00139 -0.00190
F22 -0.00048 -0.00180 0.00270
F23 0.00023 0.00023 -0.00078
F24 0.00048 -0.00069 0.00186
F25 0.00390 0.00088 -0.00060
F26 0.00049 -0.00025 0.00129
F27 -0.00055 0.00004 0.00232
F28 0.00203 -0.00191 0.00368
Mg1 -0.00084 0.00149 0.00398
Mg2 0.00064 0.00115 0.01664
Mg3 -0.00496 0.00630 0.02759
Mg4 -0.00139 -0.00448 0.00197
Mg5 0.00092 -0.00207 0.00301
Mg6 0.01761 -0.00134 0.02826
Mg7 0.00003 -0.00269 -0.00449
Mg8 -0.00014 -0.00200 -0.01112
Mg9 0.00143 0.00218 0.00214
Mg10 -0.00134 -0.00251 -0.00091
Sn1 0.00119 0.00301 0.00459
Sn2 0.00165 -0.00373 -0.00447
Sn3 0.00117 0.00077 -0.00419
Sn4 -0.00048 0.00274 -0.00575
Sn5 0.00111 0.00391 -0.00321
Sn6 0.00189 -0.00249 -0.00368
Sn7 -0.00092 -0.00163 -0.00457
Sn8 -0.00273 -0.00182 -0.00493

F17 moved by -0.00137 -0.00004 -0.01494
O1 -0.00047 0.00234 -0.00594
O2 -0.00192 -0.00224 -0.00413
O3 0.00263 -0.00211 -0.01632
O4 -0.00003 0.00445 -0.00564
F1 0.00038 -0.00826 0.00170
F2 -0.00065 -0.00247 0.00186
F3 -0.00012 -0.00075 -0.00014
F4 -0.01393 -0.00411 -0.04273
F5 0.00028 -0.00082 0.00216
F6 -0.00328 -0.00188 0.00465
F7 -0.00028 -0.00173 -0.00171
F8 0.00188 -0.00323 -0.00366
F9 0.00096 0.00059 -0.00353
F10 0.00072 0.00025 -0.00247
F11 0.00002 -0.00101 -0.00082
F12 0.00184 -0.00110 -0.00251
F13 0.00066 0.00121 -0.00384
F14 0.01498 0.00849 -0.00786
F15 -0.00095 -0.00441 -0.00086
F16 -0.00042 -0.00130 0.00216
F17 0.02143 -0.00539 0.11241
F18 0.00018 -0.00063 0.00201
F19 -0.00425 0.01285 0.00504
F20 -0.00022 0.00077 0.00159
F21 0.00148 0.00316 0.00030
F22 -0.00036 -0.00067 0.00004
F23 -0.00015 -0.00121 -0.00024
F24 -0.00056 0.00023 -0.00183
F25 0.00442 0.00425 -0.00149
F26 -0.00182 -0.00454 0.00014
F27 -0.00045 -0.00002 -0.00081
F28 -0.00119 0.00078 -0.00238
Mg1 0.00031 -0.00064 -0.00442
Mg2 -0.00059 -0.00052 -0.01738
Mg3 0.00386 -0.00484 -0.02522
Mg4 0.00114 0.00410 -0.00066
Mg5 -0.00031 0.00175 -0.00280
Mg6 -0.01644 0.00118 -0.02819
Mg7 -0.00018 0.00102 0.00354
Mg8 -0.00006 0.00412 0.01015
Mg9 -0.00012 0.00304 0.00053
Mg10 -0.00070 0.00185 0.00021
Sn1 0.00027 -0.00401 0.00493
Sn2 -0.00458 0.00673 0.00577
Sn3 0.00109 -0.00049 0.00332
Sn4 -0.00164 -0.00332 0.00713
Sn5 0.00095 0.00067 0.00271
Sn6 0.00121 0.00005 0.00410
Sn7 -0.00366 0.00334 0.00589
Sn8 -0.00138 -0.00550 0.00521

F18 moved by 0.01500 0.00001 0.00002
O1 -0.00170 0.00136 -0.00103
O2 -0.00237 -0.00235 -0.00081
O3 -0.00365 -0.00358 -0.00461
O4 0.00100 0.00416 -0.00141
F1 0.00968 -0.00078 0.00141
F2 -0.00256 0.00045 -0.00035
F3 -0.00221 -0.00086 0.01584
F4 -0.00016 -0.00046 0.00063
F5 0.02076 -0.00215 0.00155
F6 0.00078 0.00024 -0.00060
F7 -0.00004 0.00045 -0.00041
F8 0.00082 -0.00097 0.00033
F9 0.00073 -0.00041 0.00016
F10 0.00068 0.00156 0.00089
F11 -0.00006 -0.00039 0.00046
F12 0.00136 -0.00117 -0.00106
F13 -0.00003 0.00017 -0.00081
F14 -0.00016 0.00120 0.00002
F15 0.00056 -0.00043 -0.00053
F16 -0.00058 -0.00180 0.00157
F17 0.00081 -0.00024 -0.00009
F18 -0.11225 0.00239 -0.01499
F19 0.00038 -0.00138 -0.00023
F20 0.00087 0.01634 0.00424
F21 0.00029 0.00250 -0.00051
F22 -0.00031 -0.00123 0.00132
F23 0.01833 -0.00812 -0.01677
F24 -0.00043 0.00018 0.00043
F25 0.00409 0.00256 -0.00228
F26 -0.00078 -0.00243 0.00054
F27 0.00003 0.00031 0.00100
F28 0.00040 -0.00065 0.00070
Mg1 0.02007 -0.01432 -0.00327
Mg2 -0.00161 -0.00149 0.00042
Mg3 -0.00024 0.00121 -0.00038
Mg4 0.01557 0.00066 -0.00430
Mg5 0.03380 0.00639 0.01557
Mg6 0.00029 -0.00001 -0.00009
Mg7 0.00022 -0.00008 -0.00248
Mg8 -0.00033 0.00113 -0.00067
Mg9 -0.00106 0.00253 0.00092
Mg10 -0.00061 -0.00003 -0.00008
Sn1 0.00331 -0.00062 0.00581
Sn2 -0.00181 0.00155 0.00124
Sn3 0.00089 0.00000 0.00131
Sn4 -0.00094 0.00000 0.00030
Sn5 0.00096 0.00235 -0.00013
Sn6 0.00160 -0.00103 0.00041
Sn7 -0.00239 0.00086 0.00062
Sn8 -0.00200 -0.00358 0.00021

F18 moved by -0.01500 -0.00001 -0.00002
O1 -0.00153 0.00174 -0.00125
O2 -0.00279 -0.00208 0.00035
O3 -0.00410 -0.00425 -0.00396
O4 0.00196 0.00338 -0.00192
F1 -0.00943 0.00018 -0.00081
F2 0.00259 -0.00003 -0.00001
F3 0.00159 0.00159 -0.01627
F4 -0.00033 -0.00019 0.00042
F5 -0.02052 0.00110 -0.00245
F6 0.00134 -0.00015 -0.00005
F7 0.00127 0.00019 0.00082
F8 0.00031 -0.00015 -0.00023
F9 0.00076 -0.00033 -0.00014
F10 0.00067 0.00160 0.00077
F11 0.00006 -0.00025 0.00070
F12 0.00103 -0.00059 -0.00077
F13 -0.00006 0.00050 -0.00088
F14 -0.00002 -0.00004 -0.00070
F15 -0.00015 -0.00040 0.00027
F16 0.00002 0.00043 -0.00051
F17 0.00036 -0.00005 -0.00009
F18 0.10942 -0.00490 0.01166
F19 -0.00071 0.00139 0.00002
F20 -0.00127 -0.01581 -0.00438
F21 0.00286 0.00210 -0.00109
F22 -0.00053 -0.00125 0.00141
F23 -0.01843 0.00735 0.01622
F24 0.00036 -0.00065 -0.00039
F25 0.00423 0.00253 0.00015
F26 -0.00056 -0.00236 0.00085
F27 -0.00104 -0.00029 0.00053
F28 0.00041 -0.00047 0.00060
Mg1 -0.02101 0.01645 0.00292
Mg2 0.00160 0.00195 -0.00105
Mg3 0.00049 -0.00119 0.00073
Mg4 -0.01614 -0.00154 0.00627
Mg5 -0.02860 -0.00567 -0.01306
Mg6 -0.00046 0.00009 -0.00014
Mg7 -0.00036 -0.00159 0.00152
Mg8 0.00012 0.00102 -0.00030
Mg9 0.00234 0.00269 0.00187
Mg10 -0.00142 -0.00064 -0.00054
Sn1 -0.00182 -0.00035 0.00372
Sn2 -0.00105 0.00132 0.00009
Sn3 0.00137 0.00028 -0.00225
Sn4 -0.00117 -0.00059 0.00104
Sn5 0.00111 0.00225 -0.00038
Sn6 0.00150 -0.00143 0.00000
Sn7 -0.00217 0.00081 0.00068
Sn8 -0.00212 -0.00371 0.00004

F18 moved by 0.00006 0.01500 -0.00001
O1 -0.00167 0.00148 -0.00068
O2 -0.00287 -0.00230 0.00044
O3 -0.00437 -0.00471 -0.00320
O4 0.00161 0.00322 -0.00111
F1 -0.00019 -0.00052 -0.00204
F2 -0.00024 0.01593 -0.00575
F3 -0.00230 -0.00807 -0.00606
F4 0.00018 0.00151 -0.00002
F5 -0.00249 -0.00322 -0.00199
F6 0.00068 0.00324 -0.00014
F7 0.00076 0.00028 -0.00211
F8 0.00024 -0.00029 -0.00139
F9 0.00073 -0.00033 -0.00044
F10 0.00067 0.00149 0.00034
F11 0.00007 -0.00039 -0.00055
F12 0.00047 0.00118 -0.00094
F13 0.00036 0.00118 -0.00091
F14 -0.00072 0.00511 0.00027
F15 0.00027 0.00118 -0.00183
F16 -0.00226 0.00311 -0.00497
F17 0.00068 0.00277 0.00042
F18 0.00489 -0.12389 -0.00676
F19 -0.00086 0.00412 0.00090
F20 0.01575 0.03188 0.01120
F21 0.00282 0.00427 0.00686
F22 -0.00046 -0.00107 0.00019
F23 -0.00702 -0.00545 0.00687
F24 0.00046 -0.00114 -0.00017
F25 0.00360 0.00106 -0.00213
F26 0.00001 -0.00076 0.00098
F27 -0.00106 -0.00092 0.00056
F28 -0.00003 0.00047 0.00048
Mg1 -0.01668 0.05023 0.00252
Mg2 -0.00171 -0.00880 0.00100
Mg3 0.00283 -0.00587 0.00271
Mg4 0.00092 0.01804 -0.00250
Mg5 0.01026 0.02303 0.00219
Mg6 -0.00132 -0.00854 -0.00106
Mg7 0.00029 0.00021 0.00168
Mg8 -0.00015 -0.00032 0.00115
Mg9 0.00127 0.00407 0.00606
Mg10 -0.00137 -0.00431 0.00206
Sn1 0.00087 0.00467 0.00042
Sn2 -0.00151 -0.00078 -0.00204
Sn3 0.00122 0.00128 -0.00215
Sn4 -0.00100 -0.00171 -0.00015
Sn5 0.00114 0.00325 0.00042
Sn6 0.00160 -0.00210 0.00066
Sn7 -0.00219 0.00010 0.00042
Sn8 -0.00216 -0.00288 0.00031

F18 moved by -0.00006 -0.01500 0.00001
O1 -0.00157 0.00162 -0.00159
O2 -0.00228 -0.00213 -0.00092
O3 -0.00338 -0.00311 -0.00538
O4 0.00137 0.00434 -0.00222
F1 0.00040 0.00009 0.00256
F2 0.00027 -0.01602 0.00562
F3 0.00178 0.00885 0.00544
F4 -0.00069 -0.00215 0.00109
F5 0.00289 0.00181 0.00128
F6 0.00144 -0.00315 -0.00053
F7 0.00047 0.00037 0.00253
F8 0.00089 -0.00082 0.00149
F9 0.00077 -0.00041 0.00046
F10 0.00069 0.00167 0.00132
F11 -0.00006 -0.00026 0.00170
F12 0.00192 -0.00292 -0.00090
F13 -0.00046 -0.00051 -0.00078
F14 0.00055 -0.00395 -0.00092
F15 0.00017 -0.00203 0.00155
F16 0.00161 -0.00442 0.00594
F17 0.00050 -0.00303 -0.00060
F18 -0.00172 0.11932 0.00554
F19 0.00052 -0.00410 -0.00111
F20 -0.01541 -0.03038 -0.01094
F21 0.00031 0.00022 -0.00865
F22 -0.00038 -0.00141 0.00254
F23 0.00717 0.00434 -0.00793
F24 -0.00053 0.00066 0.00021
F25 0.00472 0.00403 0.00003
F26 -0.00134 -0.00401 0.00040
F27 0.00004 0.00093 0.00096
F28 0.00085 -0.00159 0.00083
Mg1 0.01348 -0.04476 -0.00260
Mg2 0.00166 0.00922 -0.00158
Mg3 -0.00267 0.00582 -0.00238
Mg4 -0.00167 -0.01889 0.00458
Mg5 -0.00964 -0.02352 -0.00201
Mg6 0.00119 0.00864 0.00084
Mg7 -0.00044 -0.00191 -0.00261
Mg8 -0.00005 0.00245 -0.00213
Mg9 0.00006 0.00124 -0.00335
Mg10 -0.00068 0.00363 -0.00264
Sn1 0.00060 -0.00569 0.00913
Sn2 -0.00134 0.00363 0.00338
Sn3 0.00103 -0.00098 0.00125
Sn4 -0.00111 0.00113 0.00146
Sn5 0.00092 0.00136 -0.00093
Sn6 0.00151 -0.00036 -0.00025
Sn7 -0.00237 0.00157 0.00088
Sn8 -0.00197 -0.00442 -0.00006

F18 moved by 0.00137 0.00004 0.01494
O1 -0.00161 0.00022 0.00231
O2 -0.00454 -0.00262 0.00412
O3 -0.00258 -0.00124 -0.00218
O4 -0.00074 0.00606 0.00119
F1 0.00090 -0.00230 -0.00220
F2 -0.00034 -0.00665 -0.00122
F3 0.01325 -0.00319 0.04261
F4 -0.00034 -0.00132 0.00039
F5 0.00424 -0.00298 -0.00439
F6 0.00102 -0.00039 -0.00231
F7 -0.00067 -0.00201 0.00342
F8 0.00142 -0.00250 0.00161
F9 0.00065 -0.00115 0.00267
F10 0.00068 0.00262 0.00334
F11 -0.00016 -0.00028 0.00168
F12 0.00098 -0.00046 -0.00063
F13 0.00028 0.00049 0.00054
F14 0.00011 -0.00012 -0.00058
F15 0.00039 -0.00155 -0.00133
F16 0.00081 -0.00448 0.00187
F17 0.00058 -0.00043 -0.00208
F18 -0.02321 -0.00544 -0.11284
F19 -0.00006 0.00012 -0.00172
F20 0.00369 0.01190 -0.00516
F21 0.00252 0.00553 0.00280
F22 -0.00025 -0.00229 0.00294
F23 -0.01413 0.00673 0.00591
F24 -0.00050 0.00072 0.00300
F25 0.00437 0.00283 0.00055
F26 -0.00035 -0.00177 0.00125
F27 0.00098 0.00137 0.00367
F28 0.00043 -0.00085 0.00181
Mg1 -0.00122 0.00309 0.01688
Mg2 -0.00061 -0.00023 0.00336
Mg3 -0.00113 0.00373 0.00152
Mg4 -0.00516 -0.00649 0.02898
Mg5 0.02114 0.00231 0.03101
Mg6 0.00058 0.00189 0.00230
Mg7 -0.00005 0.00161 -0.01020
Mg8 -0.00004 0.00282 -0.00372
Mg9 -0.00008 0.00513 0.00017
Mg10 -0.00037 0.00102 -0.00004
Sn1 0.00153 -0.00486 -0.00220
Sn2 -0.00199 -0.00054 0.00151
Sn3 0.00164 -0.00262 -0.00609
Sn4 -0.00093 -0.00037 -0.00260
Sn5 0.00156 0.00427 -0.00321
Sn6 0.00145 -0.00151 -0.00219
Sn7 -0.00225 -0.00019 -0.00249
Sn8 -0.00188 -0.00363 -0.00402

F18 moved by -0.00137 -0.00004 -0.01494
O1 -0.00163 0.00291 -0.00462
O2 -0.00059 -0.00179 -0.00462
O3 -0.00521 -0.00666 -0.00638
O4 0.00376 0.00145 -0.00454
F1 -0.00068 0.00187 0.00265
F2 0.00036 0.00702 0.00084
F3 -0.01311 0.00377 -0.04136
F4 -0.00016 0.00067 0.00064
F5 -0.00387 0.00164 0.00375
F6 0.00111 0.00047 0.00168
F7 0.00188 0.00263 -0.00302
F8 -0.00028 0.00134 -0.00154
F9 0.00085 0.00039 -0.00266
F10 0.00067 0.00053 -0.00170
F11 0.00017 -0.00035 -0.00050
F12 0.00141 -0.00130 -0.00120
F13 -0.00038 0.00017 -0.00224
F14 -0.00029 0.00128 -0.00012
F15 0.00004 0.00070 0.00110
F16 -0.00144 0.00318 -0.00080
F17 0.00059 0.00015 0.00192
F18 0.02314 0.00674 0.10954
F19 -0.00027 -0.00015 0.00149
F20 -0.00395 -0.01149 0.00487
F21 0.00061 -0.00108 -0.00450
F22 -0.00059 -0.00018 -0.00020
F23 0.01402 -0.00766 -0.00694
F24 0.00040 -0.00118 -0.00296
F25 0.00395 0.00227 -0.00265
F26 -0.00098 -0.00301 0.00015
F27 -0.00196 -0.00134 -0.00214
F28 0.00039 -0.00027 -0.00052
Mg1 0.00077 -0.00239 -0.01745
Mg2 0.00060 0.00074 -0.00400
Mg3 0.00135 -0.00377 -0.00112
Mg4 0.00364 0.00469 -0.02580
Mg5 -0.01912 -0.00237 -0.03050
Mg6 -0.00074 -0.00180 -0.00252
Mg7 -0.00009 -0.00324 0.00920
Mg8 -0.00017 -0.00067 0.00278
Mg9 0.00140 0.00011 0.00247
Mg10 -0.00168 -0.00169 -0.00061
Sn1 -0.00009 0.00400 0.01180
Sn2 -0.00085 0.00343 -0.00025
Sn3 0.00062 0.00288 0.00522
Sn4 -0.00118 -0.00023 0.00398
Sn5 0.00049 0.00029 0.00270
Sn6 0.00165 -0.00095 0.00260
Sn7 -0.00231 0.00188 0.00379
Sn8 -0.00224 -0.00365 0.00428

F19 moved by 0.01500 0.00001 0.00002
O1 -0.00171 0.00152 -0.00092
O2 -0.00260 -0.00223 0.00001
O3 -0.00423 -0.00405 -0.00379
O4 0.00163 0.00374 -0.00153
F1 0.00005 -0.00085 -0.00010
F2 0.00036 0.00078 0.00008
F3 -0.00009 0.00027 -0.00009
F4 -0.00217 -0.00035 -0.00004
F5 -0.00065 0.00233 0.00102
F6 0.01327 0.00696 -0.00930
F7 0.00055 0.00026 0.00021
F8 0.00059 -0.00055 0.00000
F9 0.00073 -0.00039 0.00009
F10 0.00068 0.00163 0.00089
F11 0.00029 -0.00027 0.00067
F12 0.00056 -0.00057 -0.00110
F13 0.00011 0.00053 -0.00076
F14 0.00935 0.00084 -0.00034
F15 0.00418 -0.00005 0.00528
F16 -0.00097 -0.00276 -0.00551
F17 0.00174 -0.01670 0.00389
F18 0.00074 -0.00081 0.00004
F19 -0.10703 0.03383 -0.00170
F20 0.02231 0.00037 0.00020
F21 0.00156 0.00243 -0.00094
F22 -0.00067 -0.00123 0.00147
F23 -0.00266 -0.00075 -0.00065
F24 -0.00006 -0.00024 0.00006
F25 0.00432 0.00271 -0.00078
F26 -0.00024 -0.00230 0.00054
F27 -0.00054 -0.00010 0.00085
F28 0.00038 -0.00054 0.00067
Mg1 0.02027 -0.01876 -0.00745
Mg2 0.03119 -0.00765 0.01074
Mg3 -0.00151 0.00134 0.00206
Mg4 0.00028 0.00014 0.00061
Mg5 -0.00113 -0.00186 0.00081
Mg6 0.01413 0.00191 -0.00029
Mg7 -0.00007 -0.00074 -0.00059
Mg8 -0.00005 0.00102 -0.00043
Mg9 0.00279 0.00187 -0.00015
Mg10 -0.00309 0.00029 0.00236
Sn1 0.00057 -0.00038 0.00487
Sn2 -0.00122 0.00142 -0.00066
Sn3 0.00137 0.00016 -0.00069
Sn4 -0.00159 -0.00043 0.00028
Sn5 0.00106 0.00238 -0.00037
Sn6 0.00157 -0.00126 -0.00001
Sn7 -0.00223 0.00068 0.00053
Sn8 -0.00207 -0.00359 -0.00008

F19 moved by -0.01500 -0.00001 -0.00002
O1 -0.00153 0.00159 -0.00134
O2 -0.00255 -0.00219 -0.00049
O3 -0.00353 -0.00380 -0.00477
O4 0.00134 0.00380 -0.00180
F1 0.00018 0.00037 0.00060
F2 -0.00033 -0.00044 -0.00042
F3 -0.00034 0.00041 -0.00017
F4 0.00170 -0.00037 0.00104
F5 0.00112 -0.00364 -0.00176
F6 -0.01106 -0.00664 0.00840
F7 0.00066 0.00036 0.00020
F8 0.00055 -0.00058 0.00009
F9 0.00076 -0.00035 -0.00007
F10 0.00067 0.00154 0.00077
F11 -0.00029 -0.00037 0.00050
F12 0.00183 -0.00118 -0.00073
F13 -0.00020 0.00014 -0.00093
F14 -0.00952 0.00046 -0.00027
F15 -0.00374 -0.00080 -0.00562
F16 0.00029 0.00142 0.00659
F17 -0.00038 0.01642 -0.00409
F18 -0.00035 0.00057 -0.00007
F19 0.11101 -0.03498 0.00397
F20 -0.02250 -0.00011 -0.00037
F21 0.00158 0.00214 -0.00069
F22 -0.00016 -0.00125 0.00127
F23 0.00275 -0.00013 -0.00039
F24 -0.00003 -0.00022 -0.00001
F25 0.00401 0.00238 -0.00132
F26 -0.00110 -0.00247 0.00084
F27 -0.00045 0.00012 0.00068
F28 0.00043 -0.00057 0.00063
Mg1 -0.02055 0.01857 0.00668
Mg2 -0.03628 0.00953 -0.01316
Mg3 0.00167 -0.00140 -0.00168
Mg4 -0.00051 -0.00056 0.00065
Mg5 0.00169 0.00162 -0.00058
Mg6 -0.01399 -0.00113 0.00013
Mg7 -0.00007 -0.00092 -0.00041
Mg8 -0.00015 0.00112 -0.00052
Mg9 -0.00150 0.00339 0.00284
Mg10 0.00107 -0.00094 -0.00295
Sn1 0.00090 -0.00058 0.00468
Sn2 -0.00163 0.00144 0.00195
Sn3 0.00088 0.00012 -0.00022
Sn4 -0.00050 -0.00016 0.00100
Sn5 0.00100 0.00222 -0.00014
Sn6 0.00154 -0.00120 0.00041
Sn7 -0.00233 0.00099 0.00076
Sn8 -0.00205 -0.00370 0.00031

F19 moved by 0.00006 0.01500 -0.00001
O1 -0.00200 0.00103 -0.00061
O2 -0.00187 -0.00274 -0.00181
O3 -0.00260 -0.00262 -0.00618
O4 0.00093 0.00488 -0.00179
F1 0.00071 0.00575 0.00027
F2 0.00068 0.00474 0.00046
F3 -0.00020 0.00258 -0.00168
F4 -0.00169 0.00858 0.00900
F5 0.00327 0.00757 0.00640
F6 0.00927 -0.00046 -0.00815
F7 0.00106 0.00268 0.00014
F8 -0.00030 0.00151 0.00136
F9 0.00072 0.00001 -0.00002
F10 0.00073 0.00204 0.00135
F11 -0.00013 -0.00074 0.00102
F12 0.00107 -0.00129 -0.00191
F13 -0.00083 -0.00087 -0.00024
F14 0.00024 -0.00034 0.00254
F15 0.00165 -0.00473 0.00030
F16 -0.00288 -0.00251 0.00860
F17 -0.01617 0.03386 -0.01167
F18 -0.00117 0.00400 0.00024
F19 0.03206 -0.15198 -0.00685
F20 -0.00047 -0.00094 0.00019
F21 0.00156 0.00399 -0.00158
F22 -0.00028 -0.00177 0.00233
F23 0.00058 0.01599 -0.00836
F24 -0.00017 -0.00004 -0.00018
F25 0.00483 0.00372 0.00030
F26 -0.00069 -0.00281 0.00002
F27 -0.00048 0.00024 0.00035
F28 0.00139 -0.00183 0.00148
Mg1 -0.01765 0.04662 0.01313
Mg2 -0.00970 0.02573 -0.00263
Mg3 0.00329 -0.00788 -0.00388
Mg4 0.00116 -0.00949 0.00137
Mg5 -0.00344 -0.00850 0.00167
Mg6 0.00267 0.02336 -0.00013
Mg7 -0.00001 -0.00304 0.00021
Mg8 -0.00029 -0.00076 -0.00484
Mg9 -0.00061 0.00342 -0.00457
Mg10 -0.00066 0.00476 0.00196
Sn1 0.00031 -0.00357 0.00407
Sn2 -0.00191 -0.00033 0.00586
Sn3 0.00051 0.00103 0.00326
Sn4 -0.00062 0.00282 -0.00131
Sn5 0.00074 0.00231 -0.00054
Sn6 0.00170 0.00008 0.00008
Sn7 -0.00251 0.00077 0.00088
Sn8 -0.00184 -0.00480 0.00009

F19 moved by -0.00006 -0.01500 0.00001
O1 -0.00124 0.00208 -0.00167
O2 -0.00328 -0.00168 0.00134
O3 -0.00515 -0.00523 -0.00240
O4 0.00205 0.00267 -0.00154
F1 -0.00049 -0.00624 0.00023
F2 -0.00063 -0.00441 -0.00079
F3 -0.00023 -0.00188 0.00142
F4 0.00117 -0.00908 -0.00780
F5 -0.00292 -0.00904 -0.00729
F6 -0.00708 0.00049 0.00745
F7 0.00016 -0.00205 0.00029
F8 0.00142 -0.00264 -0.00126
F9 0.00078 -0.00076 0.00005
F10 0.00062 0.00112 0.00031
F11 0.00013 0.00011 0.00016
F12 0.00132 -0.00048 0.00009
F13 0.00073 0.00153 -0.00144
F14 -0.00040 0.00144 -0.00323
F15 -0.00117 0.00390 -0.00048
F16 0.00227 0.00124 -0.00751
F17 0.01676 -0.03312 0.01106
F18 0.00160 -0.00422 -0.00026
F19 -0.03599 0.15245 0.00852
F20 0.00030 0.00161 -0.00035
F21 0.00158 0.00058 -0.00007
F22 -0.00056 -0.00070 0.00042
F23 -0.00051 -0.01744 0.00757
F24 0.00008 -0.00042 0.00023
F25 0.00348 0.00138 -0.00241
F26 -0.00066 -0.00199 0.00137
F27 -0.00052 -0.00020 0.00118
F28 -0.00057 0.00070 -0.00017
Mg1 0.01970 -0.04991 -0.01536
Mg2 0.00950 -0.02536 0.00198
Mg3 -0.00305 0.00788 0.00422
Mg4 -0.00144 0.00910 -0.00010
Mg5 0.00412 0.00815 -0.00145
Mg6 -0.00123 -0.02004 0.00013
Mg7 -0.00014 0.00137 -0.00123
Mg8 0.00008 0.00292 0.00383
Mg9 0.00193 0.00177 0.00728
Mg10 -0.00140 -0.00540 -0.00262
Sn1 0.00115 0.00259 0.00549
Sn2 -0.00095 0.00322 -0.00451
Sn3 0.00175 -0.00079 -0.00420
Sn4 -0.00149 -0.00340 0.00266
Sn5 0.00131 0.00227 0.00001
Sn6 0.00140 -0.00254 0.00031
Sn7 -0.00205 0.00091 0.00041
Sn8 -0.00228 -0.00249 0.00014

F19 moved by 0.00137 0.00004 0.01494
O1 -0.00222 0.00109 0.00261
O2 -0.00392 -0.00181 0.00449
O3 -0.00410 -0.00384 -0.00230
O4 0.00110 0.00423 -0.00013
F1 -0.00025 -0.00036 -0.00122
F2 0.00030 0.00077 -0.00153
F3 -0.00013 0.00023 -0.00112
F4 -0.00181 0.00762 0.00260
F5 0.00194 0.00541 -0.00074
F6 -0.00453 -0.00490 -0.00076
F7 0.00090 0.00075 0.00035
F8 0.00002 0.00019 0.00038
F9 0.00073 -0.00093 0.00129
F10 0.00066 0.00221 0.00209
F11 -0.00014 0.00044 0.00370
F12 0.00168 -0.00249 0.00064
F13 0.00031 0.00096 0.00058
F14 0.00171 0.00268 -0.00275
F15 0.00500 0.00021 0.00559
F16 -0.00488 0.00453 0.01138
F17 0.00473 -0.01256 -0.00525
F18 0.00013 0.00085 -0.00159
F19 -0.01249 -0.00480 -0.06087
F20 0.00231 0.00004 -0.00490
F21 0.00158 0.00173 -0.00064
F22 -0.00040 -0.00187 0.00420
F23 -0.00049 -0.00611 -0.00194
F24 0.00145 -0.00177 0.00149
F25 0.00455 0.00348 0.00014
F26 -0.00084 -0.00326 0.00214
F27 -0.00143 -0.00149 0.00178
F28 0.00043 -0.00010 0.00177
Mg1 -0.00557 0.01441 0.01930
Mg2 0.01578 -0.00273 0.02234
Mg3 0.00063 -0.00189 0.00465
Mg4 -0.00061 -0.00007 0.00301
Mg5 0.00031 -0.00069 0.00492
Mg6 0.00016 -0.00238 0.01578
Mg7 0.00000 -0.00048 -0.00121
Mg8 -0.00003 -0.00046 -0.00329
Mg9 -0.00042 -0.00154 -0.00429
Mg10 -0.00056 0.00286 -0.00539
Sn1 0.00047 -0.00105 0.00339
Sn2 -0.00149 0.00344 -0.00109
Sn3 0.00153 0.00202 -0.00472
Sn4 -0.00097 -0.00094 -0.00367
Sn5 0.00145 0.00292 -0.00376
Sn6 0.00162 -0.00180 -0.00360
Sn7 -0.00222 0.00056 -0.00168
Sn8 -0.00198 -0.00331 -0.00212

F19 moved by -0.00137 -0.00004 -0.01494
O1 -0.00102 0.00202 -0.00487
O2 -0.00124 -0.00260 -0.00493
O3 -0.00366 -0.00402 -0.00625
O4 0.00188 0.00331 -0.00319
F1 0.00047 -0.00012 0.00171
F2 -0.00027 -0.00045 0.00119
F3 -0.00030 0.00046 0.00083
F4 0.00130 -0.00814 -0.00154
F5 -0.00153 -0.00679 0.00003
F6 0.00669 0.00502 0.00016
F7 0.00032 -0.00012 0.00005
F8 0.00111 -0.00132 -0.00030
F9 0.00077 0.00018 -0.00126
F10 0.00069 0.00095 -0.00043
F11 0.00014 -0.00107 -0.00253
F12 0.00071 0.00075 -0.00247
F13 -0.00041 -0.00028 -0.00227
F14 -0.00186 -0.00151 0.00203
F15 -0.00470 -0.00106 -0.00595
F16 0.00443 -0.00603 -0.01059
F17 -0.00352 0.01221 0.00521
F18 0.00028 -0.00105 0.00159
F19 0.01267 0.00500 0.06049
F20 -0.00251 0.00057 0.00474
F21 0.00156 0.00283 -0.00098
F22 -0.00044 -0.00061 -0.00146
F23 0.00056 0.00513 0.00089
F24 -0.00151 0.00128 -0.00144
F25 0.00377 0.00161 -0.00223
F26 -0.00050 -0.00151 -0.00074
F27 0.00041 0.00149 -0.00025
F28 0.00038 -0.00101 -0.00047
Mg1 0.00514 -0.01369 -0.01948
Mg2 -0.01650 0.00336 -0.02289
Mg3 -0.00042 0.00188 -0.00423
Mg4 0.00036 -0.00036 -0.00172
Mg5 0.00031 0.00033 -0.00470
Mg6 -0.00034 0.00238 -0.01592
Mg7 -0.00015 -0.00117 0.00024
Mg8 -0.00018 0.00260 0.00233
Mg9 0.00174 0.00684 0.00700
Mg10 -0.00149 -0.00357 0.00475
Sn1 0.00100 0.00010 0.00614
Sn2 -0.00136 -0.00058 0.00236
Sn3 0.00073 -0.00172 0.00380
Sn4 -0.00114 0.00033 0.00500
Sn5 0.00062 0.00169 0.00324
Sn6 0.00148 -0.00067 0.00399
Sn7 -0.00234 0.00110 0.00296
Sn8 -0.00215 -0.00398 0.00235

F20 moved by 0.01500 0.00001 0.00002
O1 -0.00162 0.00153 -0.00092
O2 -0.00270 -0.00221 -0.00004
O3 -0.00379 -0.00383 -0.00416
O4 0.00136 0.00377 -0.00158
F1 0.00041 -0.00085 0.00046
F2 -0.00004 0.00078 -0.00052
F3 -0.00220 0.00052 -0.00085
F4 -0.00012 -0.00025 0.00055
F5 0.01276 -0.00741 -0.00953
F6 0.00022 -0.00264 0.00096
F7 0.00064 0.00031 0.00013
F8 0.00050 -0.00049 0.00002
F9 0.00075 -0.00039 0.00004
F10 0.00067 0.00159 0.00086
F11 -0.00027 -0.00035 0.00069
F12 0.00149 -0.00107 -0.00078
F13 -0.00006 0.00035 -0.00082
F14 -0.00279 0.00097 -0.00043
F15 -0.00044 0.00162 -0.00608
F16 0.00354 -0.00096 0.00590
F17 0.00112 0.00053 -0.00002
F18 0.00137 0.01551 0.00368
F19 0.02224 -0.00033 0.00023
F20 -0.11091 -0.03321 -0.00336
F21 0.00164 0.00231 -0.00036
F22 -0.00014 -0.00128 0.00144
F23 0.00957 -0.00095 -0.00046
F24 0.00014 -0.00045 0.00010
F25 0.00380 0.00223 -0.00154
F26 -0.00079 -0.00216 0.00068
F27 -0.00053 0.00000 0.00077
F28 0.00037 -0.00047 0.00071
Mg1 0.03485 0.00960 0.01237
Mg2 0.02022 0.01961 -0.00773
Mg3 0.00048 -0.00041 0.00018
Mg4 -0.00184 -0.00158 0.00259
Mg5 0.01515 -0.00343 0.00006
Mg6 -0.00141 0.00181 0.00055
Mg7 -0.00002 -0.00081 -0.00035
Mg8 -0.00010 0.00098 -0.00052
Mg9 -0.00173 0.00198 0.00403
Mg10 0.00085 0.00030 -0.00156
Sn1 0.00096 -0.00043 0.00395
Sn2 -0.00162 0.00135 0.00070
Sn3 0.00056 0.00030 -0.00084
Sn4 -0.00081 -0.00033 0.00044
Sn5 0.00105 0.00237 -0.00042
Sn6 0.00156 -0.00129 0.00013
Sn7 -0.00224 0.00079 0.00054
Sn8 -0.00210 -0.00354 0.00008

F20 moved by -0.01500 -0.00001 -0.00002
O1 -0.00161 0.00158 -0.00136
O2 -0.00247 -0.00221 -0.00042
O3 -0.00397 -0.00402 -0.00441
O4 0.00162 0.00377 -0.00175
F1 -0.00020 0.00036 0.00003
F2 0.00009 -0.00046 0.00019
F3 0.00179 0.00024 0.00052
F4 -0.00038 -0.00038 0.00051
F5 -0.01224 0.00586 0.00854
F6 0.00195 0.00271 -0.00161
F7 0.00058 0.00032 0.00028
F8 0.00063 -0.00064 0.00006
F9 0.00075 -0.00035 -0.00002
F10 0.00068 0.00157 0.00080
F11 0.00027 -0.00029 0.00048
F12 0.00090 -0.00067 -0.00106
F13 -0.00004 0.00032 -0.00087
F14 0.00262 0.00008 -0.00029
F15 0.00079 -0.00247 0.00585
F16 -0.00413 -0.00039 -0.00492
F17 0.00003 -0.00078 -0.00016
F18 -0.00078 -0.01570 -0.00371
F19 -0.02257 0.00063 -0.00048
F20 0.11528 0.03504 0.00584
F21 0.00150 0.00226 -0.00127
F22 -0.00070 -0.00120 0.00129
F23 -0.00947 -0.00018 -0.00048
F24 -0.00021 -0.00003 -0.00006
F25 0.00452 0.00287 -0.00056
F26 -0.00055 -0.00262 0.00071
F27 -0.00048 0.00001 0.00076
F28 0.00045 -0.00065 0.00059
Mg1 -0.04068 -0.01019 -0.01472
Mg2 -0.02001 -0.01807 0.00675
Mg3 -0.00025 0.00039 0.00019
Mg4 0.00154 0.00120 -0.00130
Mg5 -0.01425 0.00239 0.00021
Mg6 0.00120 -0.00181 -0.00077
Mg7 -0.00012 -0.00086 -0.00062
Mg8 -0.00010 0.00116 -0.00045
Mg9 0.00307 0.00325 -0.00129
Mg10 -0.00292 -0.00098 0.00093
Sn1 0.00050 -0.00054 0.00559
Sn2 -0.00123 0.00152 0.00060
Sn3 0.00170 -0.00002 -0.00011
Sn4 -0.00130 -0.00027 0.00090
Sn5 0.00102 0.00223 -0.00010
Sn6 0.00154 -0.00118 0.00027
Sn7 -0.00232 0.00089 0.00075
Sn8 -0.00202 -0.00375 0.00015

F20 moved by 0.00006 0.01500 -0.00001
O1 -0.00220 0.00086 0.00044
O2 -0.00228 -0.00287 -0.00070
O3 -0.00342 -0.00291 -0.00463
O4 0.00109 0.00469 -0.00129
F1 -0.00056 0.00444 -0.00032
F2 -0.00055 0.00623 -0.00022
F3 0.00128 0.00958 -0.00890
F4 -0.00027 0.00190 0.00203
F5 -0.00785 -0.00169 0.00758
F6 -0.00207 0.00795 -0.00669
F7 0.00150 0.00241 -0.00120
F8 0.00008 0.00183 0.00001
F9 0.00070 0.00015 -0.00064
F10 0.00073 0.00194 0.00073
F11 -0.00018 -0.00099 -0.00049
F12 0.00030 0.00048 -0.00188
F13 0.00007 0.00052 -0.00067
F14 -0.00040 0.01761 0.00801
F15 0.00293 -0.00261 -0.00834
F16 -0.00167 -0.00486 0.00016
F17 0.00200 0.00425 -0.00071
F18 0.01598 0.03055 0.00999
F19 0.00018 -0.00132 -0.00040
F20 -0.03649 -0.15501 0.00849
F21 0.00182 0.00359 0.00002
F22 -0.00027 -0.00173 0.00098
F23 -0.00028 -0.00138 -0.00335
F24 0.00081 -0.00147 -0.00054
F25 0.00439 0.00254 0.00001
F26 0.00004 -0.00101 -0.00007
F27 -0.00152 -0.00127 -0.00010
F28 0.00039 -0.00036 0.00102
Mg1 0.01026 0.02672 0.00258
Mg2 0.02009 0.05130 -0.01586
Mg3 -0.00123 -0.00937 -0.00046
Mg4 -0.00348 -0.00828 0.00485
Mg5 -0.00140 0.02291 0.00042
Mg6 0.00386 -0.00844 -0.00178
Mg7 0.00009 -0.00267 0.00407
Mg8 -0.00016 -0.00116 -0.00106
Mg9 0.00006 0.00796 -0.00062
Mg10 0.00040 0.00030 0.00539
Sn1 0.00047 -0.00197 0.00196
Sn2 -0.00178 -0.00167 0.00182
Sn3 0.00065 0.00333 0.00145
Sn4 -0.00047 0.00061 -0.00316
Sn5 0.00089 0.00374 0.00018
Sn6 0.00177 -0.00103 0.00073
Sn7 -0.00227 -0.00025 0.00097
Sn8 -0.00200 -0.00401 0.00015

F20 moved by -0.00006 -0.01500 0.00001
O1 -0.00104 0.00225 -0.00272
O2 -0.00287 -0.00155 0.00022
O3 -0.00434 -0.00493 -0.00395
O4 0.00188 0.00285 -0.00204
F1 0.00080 -0.00492 0.00082
F2 0.00058 -0.00589 -0.00012
F3 -0.00173 -0.00905 0.00879
F4 -0.00022 -0.00255 -0.00097
F5 0.00833 0.00043 -0.00834
F6 0.00413 -0.00773 0.00589
F7 -0.00029 -0.00178 0.00162
F8 0.00105 -0.00296 0.00010
F9 0.00080 -0.00090 0.00067
F10 0.00063 0.00122 0.00093
F11 0.00018 0.00036 0.00166
F12 0.00209 -0.00224 0.00004
F13 -0.00017 0.00013 -0.00102
F14 0.00023 -0.01598 -0.00847
F15 -0.00251 0.00169 0.00811
F16 0.00112 0.00349 0.00096
F17 -0.00081 -0.00451 0.00052
F18 -0.01612 -0.03170 -0.01042
F19 -0.00049 0.00122 0.00017
F20 0.03255 0.15515 -0.00671
F21 0.00132 0.00099 -0.00168
F22 -0.00057 -0.00075 0.00177
F23 0.00038 0.00046 0.00235
F24 -0.00089 0.00102 0.00059
F25 0.00393 0.00257 -0.00211
F26 -0.00138 -0.00378 0.00146
F27 0.00052 0.00130 0.00163
F28 0.00044 -0.00078 0.00029
Mg1 -0.01099 -0.02570 -0.00302
Mg2 -0.01750 -0.04651 0.01338
Mg3 0.00141 0.00933 0.00083
Mg4 0.00327 0.00785 -0.00361
Mg5 0.00371 -0.02669 -0.00004
Mg6 -0.00395 0.00855 0.00157
Mg7 -0.00023 0.00100 -0.00510
Mg8 -0.00005 0.00332 0.00006
Mg9 0.00126 -0.00273 0.00329
Mg10 -0.00245 -0.00091 -0.00601
Sn1 0.00099 0.00099 0.00761
Sn2 -0.00107 0.00454 -0.00049
Sn3 0.00161 -0.00307 -0.00234
Sn4 -0.00163 -0.00117 0.00447
Sn5 0.00117 0.00084 -0.00071
Sn6 0.00133 -0.00142 -0.00034
Sn7 -0.00229 0.00193 0.00032
Sn8 -0.00212 -0.00328 0.00008

F20 moved by 0.00137 0.00004 0.01494
O1 -0.00267 0.00079 0.00339
O2 -0.00342 -0.00214 0.00357
O3 -0.00388 -0.00360 -0.00261
O4 0.00100 0.00438 -0.00013
F1 0.00037 -0.00078 -0.00119
F2 -0.00036 0.00031 -0.00158
F3 -0.00184 -0.00782 0.00191
F4 -0.00017 -0.00020 -0.00045
F5 -0.00576 0.00434 -0.00033
F6 0.00272 -0.00535 -0.00106
F7 0.00007 -0.00041 0.00054
F8 0.00085 -0.00100 0.00020
F9 0.00073 -0.00093 0.00130
F10 0.00067 0.00220 0.00203
F11 0.00001 0.00038 0.00347
F12 0.00157 -0.00213 0.00018
F13 0.00132 0.00179 0.00050
F14 -0.00054 0.00646 -0.00162
F15 -0.00450 -0.00540 0.01060
F16 0.00441 -0.00099 0.00645
F17 0.00050 -0.00106 -0.00174
F18 0.00465 0.01242 -0.00502
F19 0.00217 0.00020 -0.00492
F20 -0.01467 0.00421 -0.06217
F21 0.00162 0.00193 -0.00047
F22 -0.00053 -0.00190 0.00432
F23 0.00199 -0.00262 -0.00299
F24 0.00038 -0.00087 0.00153
F25 0.00455 0.00377 0.00043
F26 -0.00081 -0.00338 0.00210
F27 -0.00048 -0.00045 0.00197
F28 -0.00047 0.00085 0.00156
Mg1 0.01765 0.00426 0.02289
Mg2 -0.00531 -0.01370 0.01930
Mg3 -0.00045 -0.00022 0.00255
Mg4 0.00038 0.00156 0.00524
Mg5 0.00068 0.00225 0.01598
Mg6 0.00006 0.00045 0.00468
Mg7 0.00002 0.00064 -0.00334
Mg8 -0.00004 0.00071 -0.00120
Mg9 0.00154 -0.00064 -0.00383
Mg10 -0.00228 0.00342 -0.00534
Sn1 0.00023 -0.00162 0.00279
Sn2 -0.00134 0.00270 -0.00022
Sn3 0.00117 0.00084 -0.00480
Sn4 -0.00066 -0.00204 -0.00357
Sn5 0.00116 0.00299 -0.00378
Sn6 0.00190 -0.00170 -0.00343
Sn7 -0.00230 0.00054 -0.00154
Sn8 -0.00193 -0.00341 -0.00216

F20 moved by -0.00137 -0.00004 -0.01494
O1 -0.00058 0.00231 -0.00564
O2 -0.00174 -0.00229 -0.00403
O3 -0.00388 -0.00424 -0.00594
O4 0.00198 0.00317 -0.00319
F1 -0.00015 0.00032 0.00168
F2 0.00039 0.00001 0.00124
F3 0.00139 0.00839 -0.00218
F4 -0.00032 -0.00046 0.00148
F5 0.00622 -0.00570 -0.00035
F6 -0.00061 0.00548 0.00042
F7 0.00115 0.00104 -0.00014
F8 0.00028 -0.00014 -0.00012
F9 0.00077 0.00018 -0.00128
F10 0.00068 0.00097 -0.00037
F11 -0.00001 -0.00102 -0.00231
F12 0.00082 0.00039 -0.00201
F13 -0.00140 -0.00110 -0.00218
F14 0.00036 -0.00530 0.00090
F15 0.00509 0.00470 -0.01111
F16 -0.00514 -0.00035 -0.00550
F17 0.00067 0.00077 0.00157
F18 -0.00421 -0.01259 0.00513
F19 -0.00251 -0.00024 0.00470
F20 0.01509 -0.00381 0.06184
F21 0.00152 0.00264 -0.00115
F22 -0.00031 -0.00058 -0.00158
F23 -0.00189 0.00163 0.00195
F24 -0.00046 0.00039 -0.00148
F25 0.00377 0.00132 -0.00253
F26 -0.00053 -0.00139 -0.00070
F27 -0.00053 0.00047 -0.00044
F28 0.00127 -0.00194 -0.00026
Mg1 -0.01897 -0.00354 -0.02321
Mg2 0.00538 0.01434 -0.01968
Mg3 0.00065 0.00021 -0.00216
Mg4 -0.00063 -0.00199 -0.00392
Mg5 -0.00010 -0.00246 -0.01569
Mg6 -0.00021 -0.00033 -0.00489
Mg7 -0.00017 -0.00229 0.00235
Mg8 -0.00016 0.00143 0.00024
Mg9 -0.00023 0.00594 0.00652
Mg10 0.00024 -0.00412 0.00472
Sn1 0.00123 0.00066 0.00673
Sn2 -0.00151 0.00015 0.00151
Sn3 0.00108 -0.00055 0.00387
Sn4 -0.00144 0.00143 0.00490
Sn5 0.00090 0.00162 0.00326
Sn6 0.00120 -0.00077 0.00383
Sn7 -0.00226 0.00112 0.00283
Sn8 -0.00220 -0.00388 0.00239

F21 moved by 0.01500 0.00001 0.00002
O1 -0.00138 0.00064 -0.00052
O2 -0.00342 -0.00287 0.00030
O3 -0.00111 -0.00559 -0.00523
O4 0.00529 0.00561 -0.01029
F1 0.00040 -0.00025 0.00039
F2 -0.00075 -0.00011 0.00059
F3 -0.00016 0.00043 0.00029
F4 -0.00029 -0.00043 0.00071
F5 0.00030 -0.00028 -0.00047
F6 0.00113 -0.00049 -0.00040
F7 0.00059 0.00034 0.00044
F8 0.00060 -0.00058 0.00024
F9 0.00074 -0.00038 -0.00028
F10 0.00104 0.00145 0.00063
F11 0.00008 -0.00022 0.00059
F12 0.00468 -0.00489 -0.00274
F13 -0.00008 0.00017 -0.00076
F14 -0.00008 0.00036 -0.00007
F15 0.00015 -0.00034 -0.00046
F16 -0.00019 -0.00114 -0.00006
F17 -0.00050 -0.00043 0.00012
F18 -0.00109 0.00115 0.00106
F19 -0.00018 -0.00002 -0.00009
F20 -0.00003 0.00052 -0.00003
F21 -0.01106 0.02121 -0.01079
F22 -0.00025 -0.00140 0.00132
F23 -0.00010 -0.00030 -0.00016
F24 0.00019 -0.00005 0.00037
F25 0.00067 0.00346 -0.00249
F26 0.00683 0.00333 0.00395
F27 -0.00051 0.00021 0.00103
F28 0.00050 -0.00080 0.00077
Mg1 -0.00007 -0.00013 0.00004
Mg2 -0.00012 0.00033 -0.00010
Mg3 -0.00032 0.00038 -0.00053
Mg4 0.00040 -0.00021 0.00028
Mg5 -0.00028 -0.00092 -0.00073
Mg6 0.00021 0.00034 -0.00025
Mg7 -0.00013 -0.00114 -0.00089
Mg8 -0.00012 0.00129 -0.00072
Mg9 0.00011 0.00216 0.00197
Mg10 -0.00183 -0.00009 0.00054
Sn1 0.01239 -0.01952 0.02167
Sn2 -0.01051 -0.00135 0.00060
Sn3 0.00118 -0.00010 -0.00107
Sn4 -0.00094 0.00006 0.00006
Sn5 0.00111 0.00323 0.00005
Sn6 0.00159 -0.00092 0.00031
Sn7 -0.00114 0.00217 0.00079
Sn8 -0.00353 -0.00392 0.00000

F21 moved by -0.01500 -0.00001 -0.00002
O1 -0.00183 0.00239 -0.00173
O2 -0.00179 -0.00161 -0.00075
O3 -0.00663 -0.00212 -0.00362
O4 -0.00247 0.00200 0.00683
F1 -0.00018 -0.00021 0.00013
F2 0.00077 0.00045 -0.00094
F3 -0.00027 0.00027 -0.00056
F4 -0.00021 -0.00022 0.00036
F5 0.00013 -0.00104 -0.00029
F6 0.00098 0.00058 -0.00024
F7 0.00063 0.00029 -0.00002
F8 0.00053 -0.00055 -0.00014
F9 0.00075 -0.00033 0.00028
F10 0.00032 0.00173 0.00103
F11 -0.00009 -0.00047 0.00054
F12 -0.00218 0.00294 0.00082
F13 -0.00001 0.00049 -0.00094
F14 -0.00010 0.00079 -0.00058
F15 0.00028 -0.00054 0.00019
F16 -0.00041 -0.00026 0.00108
F17 0.00168 0.00014 -0.00025
F18 0.00148 -0.00140 -0.00110
F19 -0.00015 0.00001 -0.00012
F20 -0.00017 0.00003 -0.00012
F21 0.01419 -0.01607 0.00907
F22 -0.00058 -0.00111 0.00142
F23 0.00019 -0.00069 -0.00084
F24 -0.00026 -0.00042 -0.00030
F25 0.00773 0.00173 0.00033
F26 -0.00832 -0.00837 -0.00274
F27 -0.00049 -0.00019 0.00051
F28 0.00032 -0.00033 0.00053
Mg1 -0.00048 0.00108 -0.00042
Mg2 0.00009 0.00015 -0.00054
Mg3 0.00053 -0.00041 0.00085
Mg4 -0.00067 -0.00022 0.00100
Mg5 0.00092 0.00058 0.00093
Mg6 -0.00038 -0.00026 0.00000
Mg7 -0.00001 -0.00054 -0.00011
Mg8 -0.00009 0.00085 -0.00026
Mg9 0.00113 0.00317 0.00079
Mg10 -0.00021 -0.00050 -0.00117
Sn1 -0.01044 0.01790 -0.01182
Sn2 0.00740 0.00455 0.00116
Sn3 0.00108 0.00037 0.00013
Sn4 -0.00115 -0.00063 0.00125
Sn5 0.00097 0.00146 -0.00055
Sn6 0.00150 -0.00148 0.00015
Sn7 -0.00343 -0.00053 0.00051
Sn8 -0.00058 -0.00345 0.00026

F21 moved by 0.00006 0.01500 -0.00001
O1 -0.00395 0.00751 -0.00388
O2 0.00219 0.00238 -0.00268
O3 -0.00550 -0.01378 0.00616
O4 0.00477 -0.00575 -0.00047
F1 0.00008 -0.00180 -0.00080
F2 -0.00044 -0.00116 -0.00449
F3 -0.00013 -0.00037 -0.00085
F4 -0.00009 -0.00016 -0.00137
F5 -0.00022 -0.00066 0.00120
F6 -0.00010 0.00632 -0.00326
F7 0.00058 -0.00022 -0.00107
F8 0.00048 -0.00100 -0.00129
F9 0.00096 -0.00245 0.00075
F10 0.00044 -0.00001 -0.00013
F11 0.00040 0.00313 0.00330
F12 0.00511 0.00568 0.00348
F13 0.00026 0.00114 -0.00093
F14 -0.00027 0.00170 -0.00289
F15 -0.00048 0.00248 0.00096
F16 0.00026 0.00353 0.00286
F17 0.00095 0.00044 -0.00102
F18 0.00039 0.00195 0.00334
F19 -0.00002 0.00171 -0.00067
F20 -0.00008 0.00158 -0.00044
F21 0.02041 -0.11989 0.08107
F22 -0.00134 0.00160 0.00097
F23 -0.00011 -0.00106 -0.00108
F24 -0.00117 -0.00046 -0.00224
F25 0.00400 0.00051 0.00127
F26 -0.00381 0.00525 0.00814
F27 -0.00032 -0.00054 -0.00036
F28 -0.00002 0.00057 0.00021
Mg1 -0.00030 -0.00142 -0.00116
Mg2 0.00120 -0.00373 0.00157
Mg3 0.00108 0.00029 0.00442
Mg4 -0.00009 0.00333 0.00249
Mg5 -0.00009 0.00123 0.00006
Mg6 -0.00133 -0.00348 0.00634
Mg7 0.00001 0.00098 0.00152
Mg8 0.00001 0.00103 0.00156
Mg9 0.00430 -0.00391 -0.00349
Mg10 -0.00052 -0.01155 -0.00364
Sn1 -0.01787 0.12540 -0.07384
Sn2 -0.00762 0.00099 -0.01528
Sn3 0.00129 0.00018 0.00237
Sn4 -0.00168 -0.00246 0.00362
Sn5 -0.00038 -0.00493 -0.00117
Sn6 0.00248 -0.00603 -0.00313
Sn7 -0.00137 0.00327 -0.00586
Sn8 -0.00238 0.00263 -0.00015

F21 moved by -0.00006 -0.01500 0.00001
O1 0.00069 -0.00437 0.00160
O2 -0.00732 -0.00678 0.00220
O3 -0.00223 0.00584 -0.01461
O4 -0.00181 0.01314 -0.00269
F1 0.00014 0.00132 0.00128
F2 0.00047 0.00153 0.00413
F3 -0.00030 0.00106 0.00057
F4 -0.00041 -0.00048 0.00242
F5 0.00065 -0.00069 -0.00194
F6 0.00225 -0.00638 0.00269
F7 0.00064 0.00085 0.00148
F8 0.00065 -0.00012 0.00137
F9 0.00054 0.00171 -0.00072
F10 0.00091 0.00316 0.00179
F11 -0.00040 -0.00376 -0.00214
F12 -0.00291 -0.00753 -0.00540
F13 -0.00035 -0.00047 -0.00076
F14 0.00010 -0.00053 0.00222
F15 0.00092 -0.00333 -0.00122
F16 -0.00086 -0.00492 -0.00181
F17 0.00021 -0.00069 0.00082
F18 0.00002 -0.00211 -0.00325
F19 -0.00032 -0.00171 0.00046
F20 -0.00012 -0.00103 0.00029
F21 -0.01665 0.11846 -0.07645
F22 0.00049 -0.00407 0.00176
F23 0.00019 0.00006 0.00007
F24 0.00109 -0.00002 0.00228
F25 0.00429 0.00460 -0.00336
F26 0.00270 -0.01006 -0.00683
F27 -0.00068 0.00055 0.00188
F28 0.00084 -0.00168 0.00109
Mg1 -0.00025 0.00239 0.00078
Mg2 -0.00126 0.00419 -0.00219
Mg3 -0.00088 -0.00034 -0.00403
Mg4 -0.00017 -0.00373 -0.00116
Mg5 0.00071 -0.00152 0.00018
Mg6 0.00120 0.00354 -0.00662
Mg7 -0.00016 -0.00263 -0.00250
Mg8 -0.00022 0.00111 -0.00252
Mg9 -0.00299 0.00919 0.00616
Mg10 -0.00154 0.01096 0.00306
Sn1 0.01861 -0.11982 0.07694
Sn2 0.00484 0.00162 0.01650
Sn3 0.00097 0.00010 -0.00327
Sn4 -0.00043 0.00185 -0.00228
Sn5 0.00243 0.00947 0.00070
Sn6 0.00062 0.00356 0.00355
Sn7 -0.00319 -0.00166 0.00713
Sn8 -0.00171 -0.00984 0.00037

F21 moved by 0.00137 0.00004 0.01494
O1 -0.00109 -0.00085 0.00181
O2 -0.00472 -0.00387 0.00270
O3 0.00434 -0.00416 -0.00366
O4 -0.00592 0.00020 0.01185
F1 -0.00008 0.00042 0.00164
F2 0.00094 -0.00156 0.00837
F3 -0.00001 0.00103 0.00240
F4 -0.00065 -0.00095 0.00251
F5 0.00076 0.00033 -0.00267
F6 0.00185 -0.00421 -0.00050
F7 0.00050 0.00044 0.00274
F8 0.00084 -0.00038 0.00238
F9 0.00072 -0.00003 0.00150
F10 0.00056 0.00279 0.00334
F11 -0.00017 -0.00151 -0.00072
F12 0.00248 -0.00165 -0.00336
F13 -0.00008 0.00014 0.00018
F14 0.00026 -0.00110 0.00163
F15 0.00056 -0.00144 -0.00195
F16 -0.00054 -0.00262 -0.00220
F17 0.00004 -0.00072 -0.00115
F18 0.00037 0.00782 0.00374
F19 -0.00030 -0.00074 0.00007
F20 0.00036 0.00116 0.00022
F21 -0.00918 0.07961 -0.10050
F22 -0.00003 -0.00235 0.00118
F23 -0.00052 0.00086 0.00114
F24 0.00038 -0.00028 0.00203
F25 0.00271 0.00332 -0.00369
F26 -0.00316 -0.00166 -0.00121
F27 -0.00037 0.00037 0.00222
F28 0.00069 -0.00112 0.00178
Mg1 0.00088 -0.00190 0.00129
Mg2 -0.00088 0.00232 -0.00007
Mg3 -0.00210 0.00204 -0.00441
Mg4 0.00138 -0.00358 -0.00652
Mg5 -0.00161 -0.00354 -0.00175
Mg6 0.00154 0.00545 -0.00416
Mg7 -0.00018 -0.00167 -0.00469
Mg8 -0.00014 0.00132 -0.00440
Mg9 -0.00151 0.00542 0.00591
Mg10 -0.00110 0.00252 0.00417
Sn1 0.01356 -0.07841 0.07594
Sn2 -0.00164 0.00220 0.01691
Sn3 0.00119 -0.00014 -0.00414
Sn4 -0.00070 0.00077 -0.00290
Sn5 0.00175 0.00614 -0.00077
Sn6 0.00136 -0.00054 0.00036
Sn7 -0.00336 -0.00290 -0.00214
Sn8 -0.00002 -0.00276 -0.00244

F21 moved by -0.00137 -0.00004 -0.01494
O1 -0.00215 0.00393 -0.00404
O2 -0.00047 -0.00057 -0.00313
O3 -0.01235 -0.00362 -0.00520
O4 0.00917 0.00753 -0.01564
F1 0.00029 -0.00088 -0.00114
F2 -0.00088 0.00184 -0.00842
F3 -0.00041 -0.00033 -0.00264
F4 0.00015 0.00029 -0.00145
F5 -0.00034 -0.00164 0.00190
F6 0.00028 0.00425 -0.00019
F7 0.00071 0.00020 -0.00230
F8 0.00029 -0.00075 -0.00227
F9 0.00078 -0.00072 -0.00146
F10 0.00079 0.00037 -0.00169
F11 0.00017 0.00087 0.00188
F12 -0.00012 -0.00005 0.00155
F13 -0.00002 0.00052 -0.00185
F14 -0.00043 0.00223 -0.00230
F15 -0.00013 0.00060 0.00166
F16 -0.00007 0.00127 0.00321
F17 0.00112 0.00043 0.00094
F18 0.00005 -0.00787 -0.00368
F19 -0.00004 0.00075 -0.00030
F20 -0.00056 -0.00058 -0.00038
F21 0.01256 -0.07993 0.10166
F22 -0.00081 -0.00014 0.00157
F23 0.00059 -0.00183 -0.00213
F24 -0.00045 -0.00018 -0.00196
F25 0.00563 0.00176 0.00158
F26 0.00187 -0.00307 0.00265
F27 -0.00064 -0.00034 -0.00068
F28 0.00013 -0.00001 -0.00046
Mg1 -0.00142 0.00280 -0.00166
Mg2 0.00084 -0.00186 -0.00052
Mg3 0.00226 -0.00202 0.00474
Mg4 -0.00161 0.00310 0.00771
Mg5 0.00221 0.00317 0.00197
Mg6 -0.00166 -0.00528 0.00392
Mg7 0.00003 -0.00001 0.00366
Mg8 -0.00007 0.00084 0.00340
Mg9 0.00281 -0.00014 -0.00314
Mg10 -0.00095 -0.00324 -0.00473
Sn1 -0.01232 0.08209 -0.06873
Sn2 -0.00125 0.00061 -0.01565
Sn3 0.00107 0.00040 0.00319
Sn4 -0.00140 -0.00135 0.00419
Sn5 0.00031 -0.00152 0.00026
Sn6 0.00175 -0.00192 0.00003
Sn7 -0.00121 0.00461 0.00340
Sn8 -0.00413 -0.00460 0.00266

F22 moved by 0.01500 0.00001 0.00002
O1 -0.00116 0.00665 -0.00935
O2 0.00568 0.00360 0.00353
O3 -0.00371 -0.00589 -0.00465
O4 0.00225 0.00143 -0.00229
F1 0.00011 -0.00028 0.00026
F2 0.00001 0.00011 -0.00012
F3 -0.00021 0.00028 -0.00022
F4 -0.00026 -0.00034 0.00070
F5 -0.00035 -0.00055 -0.00084
F6 0.00157 -0.00006 -0.00039
F7 0.00054 0.00008 0.00026
F8 0.00064 -0.00078 0.00014
F9 0.00082 -0.00177 0.00009
F10 0.00068 0.00047 0.00097
F11 0.02730 -0.00124 0.00073
F12 0.00054 0.00114 -0.00037
F13 0.00168 0.00085 0.00111
F14 -0.00007 0.00071 -0.00055
F15 0.00162 -0.00195 -0.00487
F16 0.00165 -0.00097 0.00655
F17 0.00055 -0.00025 -0.00014
F18 0.00031 -0.00015 0.00016
F19 -0.00042 0.00014 -0.00006
F20 0.00018 0.00043 -0.00022
F21 0.00174 0.00137 -0.00044
F22 -0.04851 0.00095 0.01102
F23 -0.00002 -0.00048 -0.00054
F24 -0.00106 -0.00005 -0.00098
F25 0.00810 0.00903 -0.00327
F26 -0.00076 -0.00259 0.00053
F27 -0.00004 -0.00008 0.00024
F28 -0.00028 -0.00035 0.00147
Mg1 -0.00004 0.00076 -0.00109
Mg2 -0.00008 0.00055 0.00082
Mg3 0.00002 0.00006 0.00007
Mg4 -0.00006 -0.00009 0.00059
Mg5 0.00018 -0.00024 0.00033
Mg6 0.00000 0.00000 -0.00018
Mg7 -0.00001 -0.00008 0.00005
Mg8 -0.00011 0.00182 -0.00146
Mg9 0.00993 0.00761 -0.01286
Mg10 -0.00564 -0.00180 -0.00158
Sn1 -0.00105 -0.00009 0.00352
Sn2 -0.00063 0.00169 0.00093
Sn3 0.00211 -0.00089 -0.00081
Sn4 -0.00237 -0.00247 0.00126
Sn5 -0.00897 -0.00372 0.00632
Sn6 0.01194 -0.01418 0.00422
Sn7 -0.00264 0.00367 0.00167
Sn8 -0.00170 -0.00204 -0.00026

F22 moved by -0.01500 -0.00001 -0.00002
O1 -0.00210 -0.00352 0.00697
O2 -0.01074 -0.00787 -0.00413
O3 -0.00404 -0.00199 -0.00392
O4 0.00073 0.00609 -0.00103
F1 0.00011 -0.00020 0.00024
F2 0.00002 0.00021 -0.00022
F3 -0.00022 0.00041 -0.00006
F4 -0.00024 -0.00031 0.00034
F5 0.00076 -0.00077 0.00008
F6 0.00055 0.00015 -0.00027
F7 0.00067 0.00054 0.00015
F8 0.00049 -0.00035 -0.00005
F9 0.00068 0.00099 -0.00006
F10 0.00068 0.00268 0.00069
F11 -0.02717 0.00086 0.00042
F12 0.00183 -0.00290 -0.00146
F13 -0.00174 -0.00017 -0.00276
F14 -0.00011 0.00046 -0.00013
F15 -0.00116 0.00110 0.00464
F16 -0.00227 -0.00039 -0.00543
F17 0.00063 -0.00002 -0.00004
F18 0.00009 -0.00006 -0.00017
F19 0.00009 -0.00013 -0.00016
F20 -0.00038 0.00013 0.00006
F21 0.00141 0.00319 -0.00119
F22 0.04694 -0.00383 -0.00768
F23 0.00009 -0.00051 -0.00047
F24 0.00096 -0.00042 0.00100
F25 0.00025 -0.00398 0.00121
F26 -0.00057 -0.00217 0.00086
F27 -0.00095 0.00010 0.00127
F28 0.00109 -0.00076 -0.00016
Mg1 -0.00050 0.00017 0.00071
Mg2 0.00005 -0.00010 -0.00142
Mg3 0.00018 -0.00008 0.00030
Mg4 -0.00019 -0.00032 0.00069
Mg5 0.00044 -0.00008 -0.00010
Mg6 -0.00015 0.00008 -0.00004
Mg7 -0.00014 -0.00156 -0.00102
Mg8 -0.00009 0.00034 0.00048
Mg9 -0.00826 -0.00225 0.01522
Mg10 0.00362 0.00108 0.00087
Sn1 0.00251 -0.00087 0.00601
Sn2 -0.00223 0.00119 0.00038
Sn3 0.00014 0.00115 -0.00009
Sn4 0.00025 0.00184 0.00007
Sn5 0.01110 0.00823 -0.00671
Sn6 -0.00879 0.01179 -0.00402
Sn7 -0.00191 -0.00197 -0.00037
Sn8 -0.00242 -0.00520 0.00048

F22 moved by 0.00006 0.01500 -0.00001
O1 0.00373 -0.00422 -0.00399
O2 -0.00865 -0.01594 0.00288
O3 -0.00502 0.00361 -0.00256
O4 0.00220 0.01118 0.00106
F1 0.00010 0.00022 -0.00024
F2 -0.00002 0.00056 -0.00061
F3 -0.00021 0.00048 -0.00064
F4 -0.00022 -0.00008 -0.00051
F5 0.00011 -0.00052 -0.00269
F6 0.00111 -0.00031 -0.00047
F7 0.00069 0.00092 -0.00007
F8 0.00043 0.00023 -0.00036
F9 -0.00022 0.00282 -0.00004
F10 0.00125 0.00859 0.00303
F11 0.00195 -0.00387 0.00116
F12 0.00101 0.00451 0.00194
F13 -0.00432 0.00016 -0.00637
F14 -0.00007 0.00069 -0.00129
F15 -0.00015 -0.00260 0.00111
F16 -0.00166 -0.00298 -0.00109
F17 0.00058 -0.00002 -0.00066
F18 0.00021 0.00007 -0.00107
F19 -0.00016 -0.00054 -0.00075
F20 -0.00014 -0.00021 -0.00075
F21 0.00143 0.00510 -0.00191
F22 0.00228 -0.07342 0.06266
F23 0.00003 -0.00065 -0.00156
F24 0.00110 -0.00159 0.00169
F25 0.01083 0.01212 -0.00502
F26 0.00011 -0.00143 0.00264
F27 -0.00111 -0.00114 0.00202
F28 0.00168 -0.00050 -0.00145
Mg1 0.00005 0.00114 0.00200
Mg2 -0.00015 0.00105 0.00063
Mg3 0.00015 -0.00073 0.00138
Mg4 -0.00020 -0.00080 0.00179
Mg5 0.00020 -0.00033 0.00196
Mg6 -0.00002 0.00005 0.00096
Mg7 -0.00003 -0.00185 -0.00116
Mg8 -0.00009 -0.00228 0.00155
Mg9 0.00573 0.02007 -0.02236
Mg10 -0.00216 0.00193 -0.00305
Sn1 -0.00291 -0.00625 0.00351
Sn2 -0.00100 -0.00336 -0.00082
Sn3 0.00071 0.00332 -0.00062
Sn4 -0.00047 0.00262 0.00336
Sn5 0.00451 0.01604 -0.00918
Sn6 -0.00855 0.04907 -0.02148
Sn7 -0.00273 -0.00940 -0.00314
Sn8 -0.00197 -0.01153 -0.00142

F22 moved by -0.00006 -0.01500 0.00001
O1 -0.00698 0.00726 0.00179
O2 0.00353 0.01145 -0.00325
O3 -0.00275 -0.01145 -0.00597
O4 0.00076 -0.00365 -0.00438
F1 0.00012 -0.00069 0.00073
F2 0.00005 -0.00023 0.00027
F3 -0.00021 0.00022 0.00036
F4 -0.00028 -0.00058 0.00154
F5 0.00031 -0.00078 0.00194
F6 0.00101 0.00038 -0.00021
F7 0.00053 -0.00029 0.00048
F8 0.00070 -0.00135 0.00044
F9 0.00173 -0.00356 0.00006
F10 0.00009 -0.00545 -0.00140
F11 -0.00196 0.00318 0.00009
F12 0.00142 -0.00617 -0.00369
F13 0.00416 0.00051 0.00461
F14 -0.00010 0.00046 0.00060
F15 0.00061 0.00171 -0.00145
F16 0.00100 0.00166 0.00201
F17 0.00059 -0.00026 0.00048
F18 0.00019 -0.00028 0.00105
F19 -0.00018 0.00054 0.00052
F20 -0.00006 0.00078 0.00058
F21 0.00171 -0.00056 0.00030
F22 -0.00198 0.06905 -0.05852
F23 0.00005 -0.00033 0.00056
F24 -0.00118 0.00113 -0.00164
F25 -0.00264 -0.00712 0.00305
F26 -0.00145 -0.00340 -0.00125
F27 0.00010 0.00117 -0.00050
F28 -0.00084 -0.00063 0.00273
Mg1 -0.00060 -0.00025 -0.00234
Mg2 0.00012 -0.00058 -0.00118
Mg3 0.00005 0.00071 -0.00100
Mg4 -0.00005 0.00037 -0.00050
Mg5 0.00042 -0.00001 -0.00173
Mg6 -0.00014 0.00005 -0.00116
Mg7 -0.00012 0.00017 0.00018
Mg8 -0.00012 0.00441 -0.00247
Mg9 -0.00457 -0.01482 0.02596
Mg10 0.00012 -0.00248 0.00245
Sn1 0.00439 0.00526 0.00607
Sn2 -0.00184 0.00627 0.00211
Sn3 0.00155 -0.00306 -0.00031
Sn4 -0.00161 -0.00316 -0.00204
Sn5 -0.00237 -0.01160 0.00850
Sn6 0.01067 -0.04928 0.01953
Sn7 -0.00183 0.01105 0.00440
Sn8 -0.00217 0.00424 0.00162

F22 moved by 0.00137 0.00004 0.01494
O1 -0.00971 -0.00092 0.01139
O2 0.00259 -0.00130 0.00916
O3 -0.00391 -0.00654 -0.01100
O4 0.00270 0.00006 -0.00775
F1 0.00017 -0.00074 0.00141
F2 0.00009 0.00016 0.00091
F3 -0.00026 0.00017 0.00179
F4 -0.00030 -0.00034 0.00264
F5 -0.00011 -0.00341 0.00405
F6 0.00053 0.00239 0.00203
F7 0.00057 0.00000 0.00145
F8 0.00067 -0.00090 0.00131
F9 0.00076 -0.00040 -0.00024
F10 0.00093 -0.00091 0.00011
F11 0.00254 -0.00116 -0.00917
F12 0.00087 0.00610 -0.00216
F13 0.00188 -0.00045 0.00217
F14 -0.00011 0.00038 0.00292
F15 -0.00524 0.00447 0.00921
F16 0.00733 -0.00198 0.01340
F17 0.00055 0.00104 0.00123
F18 0.00017 -0.00129 0.00158
F19 -0.00009 0.00097 0.00272
F20 0.00000 -0.00011 0.00286
F21 0.00154 0.00181 -0.00098
F22 0.00585 0.05951 -0.14967
F23 0.00011 -0.00039 0.00271
F24 -0.00083 0.00108 -0.00065
F25 -0.00150 -0.00661 -0.00225
F26 -0.00056 -0.00086 -0.00317
F27 0.00006 0.00147 0.00098
F28 0.00027 -0.00163 0.00187
Mg1 -0.00051 0.00262 -0.00774
Mg2 0.00019 -0.00268 -0.00725
Mg3 0.00018 0.00016 -0.00282
Mg4 -0.00008 0.00040 -0.00236
Mg5 0.00059 0.00138 -0.00429
Mg6 -0.00018 -0.00133 -0.00400
Mg7 -0.00028 -0.00125 -0.00216
Mg8 -0.00018 0.00334 -0.00335
Mg9 -0.01304 -0.02149 0.08024
Mg10 -0.00381 -0.00896 0.00230
Sn1 0.00368 0.00349 0.01095
Sn2 -0.00046 -0.00116 0.00434
Sn3 0.00248 -0.00378 -0.00511
Sn4 -0.00098 0.00113 -0.00520
Sn5 0.00151 0.00213 0.01105
Sn6 0.00786 -0.02651 0.03178
Sn7 -0.00217 0.00566 0.00632
Sn8 -0.00237 -0.00285 0.00639

F22 moved by -0.00137 -0.00004 -0.01494
O1 0.00670 0.00428 -0.01417
O2 -0.00798 -0.00310 -0.00986
O3 -0.00385 -0.00131 0.00239
O4 0.00029 0.00749 0.00439
F1 0.00005 0.00026 -0.00091
F2 -0.00006 0.00017 -0.00124
F3 -0.00017 0.00052 -0.00205
F4 -0.00019 -0.00030 -0.00159
F5 0.00052 0.00204 -0.00475
F6 0.00158 -0.00227 -0.00269
F7 0.00065 0.00062 -0.00102
F8 0.00046 -0.00022 -0.00121
F9 0.00073 -0.00034 0.00027
F10 0.00042 0.00409 0.00157
F11 -0.00255 0.00050 0.01031
F12 0.00152 -0.00782 0.00030
F13 -0.00194 0.00113 -0.00383
F14 -0.00006 0.00079 -0.00360
F15 0.00556 -0.00525 -0.00935
F16 -0.00773 0.00061 -0.01204
F17 0.00062 -0.00129 -0.00141
F18 0.00024 0.00106 -0.00159
F19 -0.00024 -0.00095 -0.00292
F20 -0.00019 0.00066 -0.00300
F21 0.00160 0.00275 -0.00066
F22 -0.00453 -0.06105 0.14739
F23 -0.00003 -0.00060 -0.00369
F24 0.00077 -0.00157 0.00073
F25 0.00981 0.01170 0.00008
F26 -0.00079 -0.00392 0.00454
F27 -0.00107 -0.00146 0.00057
F28 0.00053 0.00053 -0.00056
Mg1 -0.00004 -0.00166 0.00729
Mg2 -0.00022 0.00309 0.00661
Mg3 0.00002 -0.00019 0.00318
Mg4 -0.00017 -0.00080 0.00362
Mg5 0.00004 -0.00168 0.00448
Mg6 0.00003 0.00139 0.00377
Mg7 0.00014 -0.00041 0.00114
Mg8 -0.00002 -0.00121 0.00235
Mg9 0.01274 0.02350 -0.07040
Mg10 0.00175 0.00823 -0.00279
Sn1 -0.00224 -0.00443 -0.00136
Sn2 -0.00239 0.00401 -0.00299
Sn3 -0.00024 0.00409 0.00416
Sn4 -0.00113 -0.00177 0.00653
Sn5 0.00070 0.00246 -0.01181
Sn6 -0.00549 0.02613 -0.03304
Sn7 -0.00239 -0.00399 -0.00502
Sn8 -0.00176 -0.00450 -0.00613

F23 moved by 0.01500 0.00001 0.00002
O1 -0.00173 0.00143 -0.00121
O2 -0.00221 -0.00204 -0.00018
O3 -0.00402 -0.00405 -0.00430
O4 0.00163 0.00374 -0.00172
F1 0.00120 0.01555 0.00418
F2 0.00054 -0.00133 -0.00031
F3 0.02119 -0.00134 0.00176
F4 -0.00054 -0.00018 0.00031
F5 -0.00178 -0.00231 0.01553
F6 0.00114 -0.00004 -0.00034
F7 0.00027 -0.00122 0.00152
F8 0.00093 -0.00070 -0.00021
F9 0.00082 -0.00035 0.00011
F10 0.00061 0.00157 0.00090
F11 0.00003 -0.00030 0.00057
F12 0.00114 -0.00086 -0.00092
F13 -0.00025 -0.00005 -0.00103
F14 0.00017 0.00048 -0.00031
F15 0.00046 -0.00079 -0.00001
F16 -0.00098 -0.00053 -0.00020
F17 0.00052 0.00053 0.00011
F18 0.01867 -0.00739 -0.01602
F19 -0.00287 0.00050 -0.00038
F20 0.00940 -0.00003 0.00093
F21 0.00142 0.00213 -0.00136
F22 -0.00048 -0.00125 0.00145
F23 -0.09850 0.00553 -0.00774
F24 -0.00093 0.00121 -0.00008
F25 0.00452 0.00281 -0.00069
F26 -0.00061 -0.00241 0.00072
F27 -0.00037 -0.00082 -0.00004
F28 0.00039 -0.00051 0.00075
Mg1 0.01493 0.00117 -0.00469
Mg2 -0.00033 0.00115 -0.00059
Mg3 -0.00151 -0.00148 0.00092
Mg4 0.01981 -0.01476 -0.00222
Mg5 0.01995 0.00388 0.00937
Mg6 0.00031 -0.00002 -0.00003
Mg7 -0.00170 -0.00071 -0.00167
Mg8 0.00045 0.00153 -0.00056
Mg9 0.00099 0.00341 -0.00024
Mg10 -0.00123 -0.00039 -0.00027
Sn1 0.00067 -0.00045 0.00596
Sn2 -0.00133 0.00149 0.00045
Sn3 0.00270 0.00000 0.00014
Sn4 -0.00169 0.00004 0.00065
Sn5 0.00096 0.00220 -0.00014
Sn6 0.00149 -0.00116 0.00031
Sn7 -0.00230 0.00092 0.00066
Sn8 -0.00200 -0.00378 0.00015

F23 moved by -0.01500 -0.00001 -0.00002
O1 -0.00153 0.00168 -0.00107
O2 -0.00291 -0.00238 -0.00037
O3 -0.00374 -0.00380 -0.00427
O4 0.00135 0.00380 -0.00161
F1 -0.00077 -0.01600 -0.00370
F2 -0.00052 0.00165 -0.00003
F3 -0.02146 0.00175 -0.00187
F4 0.00004 -0.00046 0.00074
F5 0.00239 0.00095 -0.01613
F6 0.00097 0.00014 -0.00032
F7 0.00091 0.00186 -0.00113
F8 0.00021 -0.00046 0.00031
F9 0.00067 -0.00040 -0.00008
F10 0.00074 0.00159 0.00076
F11 -0.00003 -0.00034 0.00059
F12 0.00125 -0.00089 -0.00092
F13 0.00016 0.00071 -0.00066
F14 -0.00035 0.00069 -0.00036
F15 -0.00002 -0.00006 -0.00026
F16 0.00037 -0.00082 0.00124
F17 0.00065 -0.00080 -0.00029
F18 -0.01809 0.00695 0.01557
F19 0.00254 -0.00059 0.00019
F20 -0.00963 0.00072 -0.00120
F21 0.00172 0.00244 -0.00028
F22 -0.00036 -0.00122 0.00129
F23 0.10096 -0.00429 0.00973
F24 0.00084 -0.00166 0.00015
F25 0.00381 0.00229 -0.00141
F26 -0.00073 -0.00237 0.00067
F27 -0.00062 0.00085 0.00162
F28 0.00043 -0.00062 0.00056
Mg1 -0.01514 0.00021 0.00363
Mg2 0.00026 -0.00076 0.00001
Mg3 0.00169 0.00146 -0.00053
Mg4 -0.01965 0.01315 0.00344
Mg5 -0.02309 -0.00513 -0.01105
Mg6 -0.00044 0.00011 -0.00019
Mg7 0.00157 -0.00090 0.00059
Mg8 -0.00066 0.00063 -0.00041
Mg9 0.00032 0.00186 0.00294
Mg10 -0.00082 -0.00028 -0.00034
Sn1 0.00080 -0.00052 0.00360
Sn2 -0.00152 0.00137 0.00086
Sn3 -0.00048 0.00018 -0.00109
Sn4 -0.00041 -0.00062 0.00067
Sn5 0.00108 0.00238 -0.00038
Sn6 0.00162 -0.00129 0.00011
Sn7 -0.00226 0.00076 0.00063
Sn8 -0.00212 -0.00351 0.00009

F23 moved by 0.00006 0.01500 -0.00001
O1 -0.00108 0.00146 0.00065
O2 -0.00546 -0.00212 0.00601
O3 -0.00422 -0.00399 -0.00345
O4 0.00154 0.00377 -0.00126
F1 0.01577 0.03200 0.01069
F2 -0.00070 0.00471 0.00070
F3 -0.00291 -0.00203 -0.00224
F4 -0.00062 0.00311 0.00044
F5 -0.00168 -0.00894 -0.00511
F6 0.00150 0.00169 -0.00072
F7 -0.00133 0.00522 -0.00583
F8 0.00054 0.00118 -0.00201
F9 0.00068 -0.00004 -0.00144
F10 0.00076 0.00162 -0.00042
F11 -0.00017 -0.00029 0.00077
F12 0.00073 0.00020 -0.00079
F13 0.00063 0.00248 -0.00070
F14 -0.00001 0.00356 -0.00031
F15 -0.00002 -0.00027 -0.00109
F16 -0.00024 -0.00099 -0.00117
F17 -0.00002 0.00436 0.00067
F18 -0.00749 -0.00494 0.00790
F19 -0.00048 0.01696 -0.00589
F20 -0.00044 -0.00067 -0.00218
F21 0.00176 0.00173 0.00051
F22 -0.00041 -0.00140 0.00148
F23 0.00337 -0.11678 -0.00456
F24 0.00203 -0.00394 -0.00087
F25 0.00394 0.00201 -0.00118
F26 -0.00018 -0.00139 0.00104
F27 -0.00149 -0.00339 -0.00150
F28 -0.00047 0.00199 0.00048
Mg1 0.00206 0.01981 -0.00540
Mg2 0.00261 -0.00478 0.00187
Mg3 -0.00163 -0.00955 0.00183
Mg4 -0.01229 0.03957 0.00269
Mg5 0.00673 0.02186 0.00061
Mg6 -0.00123 -0.00843 -0.00099
Mg7 0.00096 0.00065 0.00524
Mg8 -0.00059 -0.00361 0.00271
Mg9 0.00092 0.00377 0.00236
Mg10 -0.00104 -0.00159 0.00050
Sn1 0.00074 0.00071 0.00313
Sn2 -0.00135 0.00006 -0.00110
Sn3 0.00267 0.01029 -0.00125
Sn4 -0.00134 -0.00402 -0.00071
Sn5 0.00204 0.00443 -0.00082
Sn6 0.00122 -0.00283 -0.00096
Sn7 -0.00215 -0.00046 0.00096
Sn8 -0.00214 -0.00277 0.00071

F23 moved by -0.00006 -0.01500 0.00001
O1 -0.00216 0.00165 -0.00291
O2 0.00030 -0.00229 -0.00647
O3 -0.00353 -0.00385 -0.00512
O4 0.00144 0.00379 -0.00206
F1 -0.01610 -0.03346 -0.01061
F2 0.00075 -0.00440 -0.00104
F3 0.00249 0.00282 0.00194
F4 0.00012 -0.00376 0.00062
F5 0.00218 0.00751 0.00473
F6 0.00063 -0.00161 0.00004
F7 0.00259 -0.00465 0.00631
F8 0.00058 -0.00230 0.00212
F9 0.00082 -0.00071 0.00146
F10 0.00060 0.00155 0.00209
F11 0.00017 -0.00034 0.00040
F12 0.00166 -0.00195 -0.00105
F13 -0.00073 -0.00182 -0.00099
F14 -0.00017 -0.00241 -0.00036
F15 0.00046 -0.00060 0.00082
F16 -0.00038 -0.00039 0.00222
F17 0.00118 -0.00462 -0.00086
F18 0.00783 0.00484 -0.00786
F19 0.00015 -0.01647 0.00544
F20 0.00025 0.00118 0.00200
F21 0.00138 0.00285 -0.00215
F22 -0.00043 -0.00108 0.00127
F23 -0.00583 0.12004 0.00481
F24 -0.00209 0.00347 0.00091
F25 0.00439 0.00309 -0.00090
F26 -0.00116 -0.00339 0.00035
F27 0.00048 0.00340 0.00303
F28 0.00130 -0.00311 0.00082
Mg1 -0.00211 -0.01846 0.00423
Mg2 -0.00259 0.00525 -0.00244
Mg3 0.00186 0.00955 -0.00149
Mg4 0.01458 -0.04425 -0.00169
Mg5 -0.00620 -0.02209 -0.00039
Mg6 0.00105 0.00849 0.00077
Mg7 -0.00112 -0.00235 -0.00622
Mg8 0.00039 0.00577 -0.00371
Mg9 0.00040 0.00153 0.00030
Mg10 -0.00101 0.00094 -0.00111
Sn1 0.00072 -0.00170 0.00640
Sn2 -0.00150 0.00279 0.00244
Sn3 -0.00040 -0.01001 0.00040
Sn4 -0.00077 0.00344 0.00203
Sn5 0.00002 0.00017 0.00030
Sn6 0.00189 0.00037 0.00136
Sn7 -0.00242 0.00213 0.00032
Sn8 -0.00197 -0.00453 -0.00048

F23 moved by 0.00137 0.00004 0.01494
O1 -0.00064 0.00107 0.00279
O2 -0.00822 -0.00207 0.01241
O3 -0.00401 -0.00346 -0.00114
O4 0.00061 0.00490 0.00117
F1 0.00437 0.01309 -0.00459
F2 0.00008 0.00087 -0.00179
F3 0.00429 -0.00165 -0.00532
F4 -0.00034 -0.00032 -0.00199
F5 0.01279 -0.00574 0.04346
F6 0.00095 -0.00104 -0.00043
F7 0.00180 -0.00383 0.00105
F8 0.00066 -0.00116 -0.00153
F9 0.00075 -0.00110 0.00144
F10 0.00062 0.00229 0.00218
F11 -0.00028 0.00052 0.00379
F12 0.00109 -0.00096 0.00052
F13 0.00068 0.00265 0.00035
F14 -0.00003 0.00053 -0.00316
F15 0.00114 -0.00258 0.00173
F16 -0.00162 -0.00286 0.00428
F17 0.00086 -0.00078 -0.00035
F18 -0.01448 0.00663 0.00650
F19 -0.00054 -0.00786 -0.00151
F20 0.00078 -0.00262 -0.00242
F21 0.00190 0.00169 0.00075
F22 -0.00047 -0.00229 0.00459
F23 -0.01733 -0.00573 -0.10707
F24 0.00063 -0.00143 0.00044
F25 0.00548 0.00398 0.00260
F26 -0.00020 -0.00205 0.00244
F27 -0.00092 0.00033 0.00245
F28 -0.00024 0.00119 0.00125
Mg1 -0.00260 -0.00171 0.02193
Mg2 -0.00138 0.00468 0.00112
Mg3 -0.00062 -0.00163 0.00442
Mg4 0.00038 -0.00068 0.01822
Mg5 0.01266 0.00102 0.02659
Mg6 0.00070 0.00175 0.00270
Mg7 -0.00062 0.00123 -0.00115
Mg8 0.00061 0.00107 0.00021
Mg9 0.00097 0.00541 -0.00895
Mg10 -0.00096 0.00142 -0.00396
Sn1 -0.00015 -0.00168 0.00007
Sn2 -0.00135 0.00104 -0.00237
Sn3 0.00428 0.00434 -0.00773
Sn4 -0.00188 -0.00470 -0.00063
Sn5 0.00303 0.00468 -0.00483
Sn6 0.00082 -0.00336 -0.00471
Sn7 -0.00222 -0.00032 -0.00225
Sn8 -0.00184 -0.00276 -0.00359

F23 moved by -0.00137 -0.00004 -0.01494
O1 -0.00258 0.00204 -0.00503
O2 0.00298 -0.00236 -0.01271
O3 -0.00375 -0.00439 -0.00740
O4 0.00237 0.00264 -0.00448
F1 -0.00408 -0.01339 0.00523
F2 -0.00006 -0.00049 0.00145
F3 -0.00467 0.00236 0.00493
F4 -0.00016 -0.00030 0.00300
F5 -0.01295 0.00456 -0.04577
F6 0.00117 0.00113 -0.00021
F7 -0.00055 0.00442 -0.00067
F8 0.00047 0.00004 0.00158
F9 0.00075 0.00035 -0.00143
F10 0.00074 0.00087 -0.00053
F11 0.00028 -0.00115 -0.00259
F12 0.00130 -0.00078 -0.00234
F13 -0.00077 -0.00194 -0.00204
F14 -0.00015 0.00065 0.00245
F15 -0.00072 0.00175 -0.00197
F16 0.00103 0.00151 -0.00321
F17 0.00031 0.00051 0.00019
F18 0.01507 -0.00692 -0.00648
F19 0.00021 0.00781 0.00134
F20 -0.00099 0.00313 0.00231
F21 0.00125 0.00286 -0.00236
F22 -0.00037 -0.00019 -0.00184
F23 0.01787 0.00332 0.10935
F24 -0.00071 0.00096 -0.00042
F25 0.00283 0.00110 -0.00471
F26 -0.00113 -0.00272 -0.00104
F27 -0.00012 -0.00031 -0.00087
F28 0.00104 -0.00227 0.00005
Mg1 0.00327 0.00396 -0.02415
Mg2 0.00134 -0.00420 -0.00177
Mg3 0.00081 0.00153 -0.00401
Mg4 -0.00070 0.00041 -0.01680
Mg5 -0.01333 -0.00161 -0.02677
Mg6 -0.00084 -0.00168 -0.00290
Mg7 0.00048 -0.00287 0.00025
Mg8 -0.00081 0.00103 -0.00113
Mg9 0.00033 -0.00018 0.01167
Mg10 -0.00109 -0.00210 0.00330
Sn1 0.00162 0.00074 0.00944
Sn2 -0.00150 0.00183 0.00363
Sn3 -0.00194 -0.00396 0.00677
Sn4 -0.00025 0.00402 0.00197
Sn5 -0.00095 -0.00006 0.00429
Sn6 0.00228 0.00086 0.00508
Sn7 -0.00233 0.00198 0.00353
Sn8 -0.00229 -0.00451 0.00382

F24 moved by 0.01500 0.00001 0.00002
O1 -0.00237 0.00458 -0.00523
O2 0.00156 -0.00284 -0.01104
O3 -0.00476 -0.00336 -0.00484
O4 0.00305 0.00408 -0.00221
F1 0.00057 -0.00045 0.00006
F2 -0.00012 -0.00077 -0.00024
F3 0.00146 -0.00124 -0.00775
F4 0.00011 -0.00171 0.00091
F5 0.00020 -0.00031 0.00008
F6 0.00101 -0.00008 0.00025
F7 -0.00134 0.00117 0.00089
F8 0.00168 -0.00280 -0.00077
F9 0.00194 -0.00971 0.00645
F10 0.00064 0.00085 0.00095
F11 0.00150 0.00384 0.00257
F12 0.00110 -0.00102 -0.00099
F13 0.00027 -0.00135 -0.00148
F14 -0.00033 -0.00013 0.00053
F15 0.00032 -0.00029 0.00035
F16 -0.00037 -0.00041 0.00097
F17 0.00061 -0.00064 0.00044
F18 -0.00019 0.00039 -0.00041
F19 -0.00018 -0.00012 0.00138
F20 0.00008 0.00113 0.00033
F21 0.00180 0.00115 -0.00041
F22 -0.00143 -0.00009 0.00065
F23 -0.00085 0.00156 0.00026
F24 -0.10458 0.07520 -0.00792
F25 0.00460 0.00241 -0.00136
F26 -0.00041 -0.00243 0.00065
F27 0.03440 0.00488 -0.00024
F28 0.00137 -0.00415 -0.00057
Mg1 0.00025 -0.00093 -0.00150
Mg2 -0.00042 0.00040 -0.00185
Mg3 -0.00022 0.00201 0.00030
Mg4 0.00169 0.00017 0.00174
Mg5 -0.00127 -0.00195 0.00099
Mg6 0.00013 0.00150 -0.00144
Mg7 0.01561 -0.01910 -0.00776
Mg8 -0.00062 0.00435 -0.00044
Mg9 0.00075 0.00211 0.00103
Mg10 -0.00089 -0.00062 -0.00127
Sn1 0.00010 0.00127 0.00494
Sn2 -0.00146 0.00193 0.00071
Sn3 0.05014 -0.05067 0.02921
Sn4 -0.00011 0.00083 0.00570
Sn5 -0.00393 -0.00868 -0.00278
Sn6 0.00282 0.00058 0.00393
Sn7 -0.00287 0.00357 -0.00149
Sn8 -0.00103 -0.00411 -0.00230

F24 moved by -0.01500 -0.00001 -0.00002
O1 -0.00088 -0.00153 0.00292
O2 -0.00680 -0.00150 0.01064
O3 -0.00299 -0.00449 -0.00372
O4 -0.00006 0.00347 -0.00113
F1 -0.00034 -0.00003 0.00045
F2 0.00015 0.00111 -0.00009
F3 -0.00196 0.00192 0.00748
F4 -0.00060 0.00107 0.00014
F5 0.00021 -0.00102 -0.00082
F6 0.00111 0.00018 -0.00091
F7 0.00262 -0.00043 -0.00041
F8 -0.00055 0.00166 0.00084
F9 -0.00053 0.00895 -0.00646
F10 0.00072 0.00231 0.00070
F11 -0.00149 -0.00444 -0.00137
F12 0.00129 -0.00072 -0.00085
F13 -0.00036 0.00205 -0.00021
F14 0.00015 0.00129 -0.00120
F15 0.00011 -0.00055 -0.00061
F16 -0.00024 -0.00094 0.00008
F17 0.00057 0.00038 -0.00061
F18 0.00060 -0.00061 0.00040
F19 -0.00015 0.00012 -0.00160
F20 -0.00027 -0.00057 -0.00048
F21 0.00135 0.00341 -0.00122
F22 0.00058 -0.00238 0.00208
F23 0.00093 -0.00255 -0.00124
F24 0.10769 -0.07756 0.01043
F25 0.00372 0.00268 -0.00073
F26 -0.00093 -0.00235 0.00074
F27 -0.03527 -0.00502 0.00156
F28 -0.00055 0.00305 0.00187
Mg1 -0.00080 0.00187 0.00110
Mg2 0.00039 0.00004 0.00124
Mg3 0.00042 -0.00204 0.00006
Mg4 -0.00195 -0.00059 -0.00052
Mg5 0.00189 0.00163 -0.00078
Mg6 -0.00028 -0.00143 0.00122
Mg7 -0.01491 0.01584 0.00616
Mg8 0.00038 -0.00224 -0.00051
Mg9 0.00056 0.00315 0.00167
Mg10 -0.00116 -0.00006 0.00064
Sn1 0.00135 -0.00221 0.00460
Sn2 -0.00139 0.00093 0.00059
Sn3 -0.05194 0.05465 -0.03177
Sn4 -0.00191 -0.00151 -0.00439
Sn5 0.00605 0.01320 0.00214
Sn6 0.00024 -0.00306 -0.00353
Sn7 -0.00169 -0.00192 0.00280
Sn8 -0.00312 -0.00320 0.00259

F24 moved by 0.00006 0.01500 -0.00001
O1 -0.00166 0.00810 0.00976
O2 -0.00456 -0.00266 0.00764
O3 -0.00442 -0.00218 -0.00544
O4 0.00375 0.00589 -0.00335
F1 0.00004 -0.00025 0.00125
F2 -0.00027 0.00201 0.00087
F3 -0.00340 -0.00117 0.00727
F4 -0.00046 0.00273 0.00053
F5 0.00007 -0.00126 -0.00051
F6 0.00101 0.00040 -0.00094
F7 0.00563 0.01322 0.00964
F8 -0.00077 0.00311 0.00147
F9 -0.00479 0.01670 -0.01361
F10 0.00071 0.00260 -0.00049
F11 -0.00049 -0.00067 0.00142
F12 0.00111 -0.00002 -0.00087
F13 0.00179 0.00424 0.00064
F14 0.00034 0.00275 -0.00292
F15 0.00020 -0.00049 -0.00029
F16 -0.00032 -0.00103 0.00040
F17 0.00074 0.00084 -0.00057
F18 0.00062 -0.00101 0.00091
F19 -0.00017 0.00019 -0.00164
F20 -0.00031 -0.00096 -0.00069
F21 0.00175 0.00207 -0.00089
F22 -0.00023 -0.00260 0.00269
F23 0.00148 -0.00420 -0.00183
F24 0.07603 -0.11915 -0.00027
F25 0.00439 0.00187 -0.00212
F26 -0.00093 -0.00150 0.00087
F27 -0.00572 -0.01215 0.00389
F28 -0.00316 0.00824 0.00273
Mg1 -0.00059 0.00246 0.00076
Mg2 0.00011 -0.00022 0.00158
Mg3 0.00015 -0.00390 -0.00095
Mg4 -0.00140 0.00079 -0.00562
Mg5 0.00169 0.00286 -0.00123
Mg6 0.00021 -0.00272 0.00109
Mg7 -0.01535 0.03192 0.01073
Mg8 -0.00095 -0.00850 0.00116
Mg9 0.00083 0.00384 0.00125
Mg10 -0.00092 -0.00100 -0.00037
Sn1 0.00021 0.00092 0.00578
Sn2 -0.00155 0.00004 0.00133
Sn3 -0.04740 0.05935 -0.02814
Sn4 -0.00248 -0.00495 -0.00424
Sn5 0.00182 0.01162 -0.00328
Sn6 0.00335 -0.00454 -0.00475
Sn7 -0.00130 -0.00606 0.00437
Sn8 -0.00443 -0.00558 0.00500

F24 moved by -0.00006 -0.01500 0.00001
O1 -0.00152 -0.00469 -0.01185
O2 -0.00059 -0.00177 -0.00814
O3 -0.00336 -0.00562 -0.00312
O4 -0.00076 0.00169 0.00004
F1 0.00018 -0.00022 -0.00076
F2 0.00030 -0.00168 -0.00122
F3 0.00296 0.00194 -0.00750
F4 -0.00004 -0.00340 0.00050
F5 0.00034 -0.00007 -0.00024
F6 0.00111 -0.00031 0.00027
F7 -0.00452 -0.01286 -0.00950
F8 0.00191 -0.00426 -0.00140
F9 0.00650 -0.01790 0.01395
F10 0.00065 0.00059 0.00219
F11 0.00048 -0.00003 -0.00029
F12 0.00127 -0.00173 -0.00096
F13 -0.00188 -0.00358 -0.00231
F14 -0.00051 -0.00159 0.00223
F15 0.00022 -0.00036 0.00003
F16 -0.00029 -0.00033 0.00065
F17 0.00043 -0.00111 0.00038
F18 -0.00021 0.00079 -0.00092
F19 -0.00016 -0.00019 0.00142
F20 0.00011 0.00152 0.00053
F21 0.00138 0.00252 -0.00076
F22 -0.00060 0.00011 0.00006
F23 -0.00139 0.00321 0.00082
F24 -0.07598 0.12037 0.00262
F25 0.00393 0.00323 0.00002
F26 -0.00040 -0.00328 0.00053
F27 0.00470 0.01220 -0.00230
F28 0.00396 -0.00934 -0.00141
Mg1 0.00004 -0.00152 -0.00115
Mg2 -0.00015 0.00068 -0.00218
Mg3 0.00006 0.00388 0.00135
Mg4 0.00114 -0.00126 0.00693
Mg5 -0.00105 -0.00319 0.00145
Mg6 -0.00036 0.00281 -0.00129
Mg7 0.01775 -0.03671 -0.01322
Mg8 0.00077 0.01069 -0.00214
Mg9 0.00048 0.00143 0.00147
Mg10 -0.00113 0.00035 -0.00024
Sn1 0.00126 -0.00192 0.00376
Sn2 -0.00130 0.00281 -0.00003
Sn3 0.04661 -0.05760 0.02622
Sn4 0.00048 0.00449 0.00555
Sn5 0.00027 -0.00690 0.00284
Sn6 -0.00020 0.00213 0.00515
Sn7 -0.00327 0.00776 -0.00318
Sn8 0.00035 -0.00176 -0.00484

F24 moved by 0.00137 0.00004 0.01494
O1 -0.00042 0.00991 -0.00689
O2 -0.00117 0.00058 -0.01594
O3 -0.00313 -0.00724 -0.00283
O4 -0.00114 0.00006 -0.00014
F1 -0.00012 0.00032 0.00170
F2 0.00005 0.00081 0.00117
F3 -0.00500 0.00393 0.01027
F4 0.00003 -0.00029 0.00141
F5 -0.00002 -0.00064 0.00203
F6 0.00102 0.00002 0.00134
F7 0.00290 0.00824 0.00181
F8 0.00025 0.00013 -0.00081
F9 0.00301 -0.00704 0.00057
F10 0.00074 -0.00055 -0.00272
F11 0.00177 0.00530 0.00373
F12 0.00125 -0.00136 -0.00057
F13 -0.00078 -0.00136 -0.00356
F14 -0.00034 0.00030 0.00117
F15 0.00032 -0.00020 0.00140
F16 -0.00033 -0.00036 0.00217
F17 0.00059 -0.00048 0.00182
F18 0.00057 -0.00026 0.00291
F19 -0.00013 -0.00021 0.00149
F20 0.00000 -0.00021 0.00147
F21 0.00192 -0.00009 0.00120
F22 -0.00150 0.00054 0.00069
F23 -0.00016 -0.00118 0.00002
F24 -0.01843 0.00498 -0.05144
F25 0.00438 0.00291 0.00061
F26 -0.00048 -0.00259 0.00093
F27 0.00150 0.00150 -0.00390
F28 0.00170 -0.00373 -0.00211
Mg1 -0.00042 0.00061 -0.00409
Mg2 -0.00006 0.00066 -0.00336
Mg3 0.00027 -0.00063 -0.00177
Mg4 -0.00159 -0.00187 -0.00443
Mg5 0.00130 0.00024 -0.00492
Mg6 -0.00018 0.00027 -0.00291
Mg7 -0.00894 0.01254 0.01656
Mg8 -0.00111 0.00112 0.00325
Mg9 0.00065 0.00124 -0.00138
Mg10 -0.00091 -0.00070 -0.00297
Sn1 0.00020 0.00201 0.00236
Sn2 -0.00115 0.00296 -0.00177
Sn3 0.02886 -0.02555 0.03289
Sn4 -0.00079 0.00030 0.01141
Sn5 -0.00283 -0.00869 0.00254
Sn6 0.00275 -0.00125 0.00385
Sn7 -0.00235 0.00361 0.00265
Sn8 -0.00253 0.00139 0.00307

F24 moved by -0.00137 -0.00004 -0.01494
O1 -0.00279 -0.00671 0.00453
O2 -0.00399 -0.00498 0.01539
O3 -0.00461 -0.00065 -0.00574
O4 0.00408 0.00741 -0.00317
F1 0.00035 -0.00080 -0.00119
F2 -0.00002 -0.00049 -0.00150
F3 0.00474 -0.00336 -0.01076
F4 -0.00053 -0.00036 -0.00035
F5 0.00044 -0.00069 -0.00275
F6 0.00109 0.00007 -0.00198
F7 -0.00169 -0.00770 -0.00136
F8 0.00088 -0.00125 0.00091
F9 -0.00150 0.00624 -0.00062
F10 0.00062 0.00369 0.00433
F11 -0.00173 -0.00579 -0.00248
F12 0.00114 -0.00039 -0.00127
F13 0.00067 0.00201 0.00185
F14 0.00017 0.00086 -0.00182
F15 0.00012 -0.00064 -0.00164
F16 -0.00027 -0.00098 -0.00110
F17 0.00058 0.00020 -0.00197
F18 -0.00017 0.00004 -0.00290
F19 -0.00020 0.00022 -0.00169
F20 -0.00019 0.00078 -0.00161
F21 0.00123 0.00462 -0.00282
F22 0.00065 -0.00299 0.00202
F23 0.00022 0.00023 -0.00099
F24 0.01866 -0.00553 0.05082
F25 0.00394 0.00219 -0.00269
F26 -0.00086 -0.00219 0.00046
F27 -0.00256 -0.00147 0.00544
F28 -0.00087 0.00258 0.00338
Mg1 -0.00012 0.00030 0.00366
Mg2 0.00003 -0.00022 0.00271
Mg3 -0.00006 0.00061 0.00211
Mg4 0.00135 0.00148 0.00568
Mg5 -0.00069 -0.00057 0.00511
Mg6 0.00002 -0.00018 0.00265
Mg7 0.00898 -0.01446 -0.01730
Mg8 0.00090 0.00102 -0.00420
Mg9 0.00066 0.00400 0.00407
Mg10 -0.00113 0.00001 0.00232
Sn1 0.00126 -0.00291 0.00715
Sn2 -0.00170 -0.00008 0.00307
Sn3 -0.02720 0.02639 -0.03346
Sn4 -0.00127 -0.00086 -0.00998
Sn5 0.00491 0.01309 -0.00289
Sn6 0.00034 -0.00121 -0.00338
Sn7 -0.00220 -0.00193 -0.00129
Sn8 -0.00167 -0.00865 -0.00271

F25 moved by 0.01500 0.00001 0.00002
O1 -0.00114 0.00094 -0.00071
O2 -0.00358 -0.00250 0.00034
O3 0.00213 0.00897 0.00479
O4 0.00475 0.00720 0.00154
F1 0.00013 -0.00082 0.00038
F2 0.00001 0.00010 -0.00033
F3 -0.00028 0.00017 0.00018
F4 -0.00025 -0.00029 0.00065
F5 0.00406 0.00140 0.01000
F6 0.00085 0.00065 -0.00035
F7 0.00065 0.00020 0.00040
F8 0.00053 -0.00062 0.00022
F9 0.00138 -0.00123 0.00079
F10 -0.00011 -0.00111 0.00026
F11 0.00011 -0.00078 0.00012
F12 0.00131 -0.00006 -0.00149
F13 -0.00022 0.00038 -0.00063
F14 -0.00009 0.00074 -0.00014
F15 -0.00121 0.00153 0.00054
F16 0.00106 -0.00082 0.00016
F17 0.00056 0.00030 -0.00035
F18 0.00014 -0.00067 0.00021
F19 -0.00002 0.00068 0.00027
F20 -0.00046 0.00051 0.00034
F21 -0.00196 0.00214 -0.00194
F22 0.00347 0.00553 -0.00470
F23 0.00039 -0.00072 0.00080
F24 0.00040 -0.00001 0.00021
F25 -0.07587 -0.06292 -0.03416
F26 -0.00076 -0.00157 0.00032
F27 -0.00070 0.00025 0.00077
F28 0.00051 -0.00055 0.00093
Mg1 -0.00197 0.00015 -0.00096
Mg2 0.00022 -0.00110 -0.00104
Mg3 0.00019 0.00008 0.00019
Mg4 -0.00036 0.00048 0.00046
Mg5 0.00163 0.00090 -0.00187
Mg6 -0.00013 -0.00054 -0.00009
Mg7 -0.00009 -0.00067 -0.00111
Mg8 -0.00016 0.00126 -0.00069
Mg9 0.02967 0.04825 0.01750
Mg10 -0.00081 -0.00179 0.00070
Sn1 0.03932 -0.00639 0.00377
Sn2 -0.00362 -0.00044 0.00385
Sn3 0.00120 -0.00027 -0.00111
Sn4 -0.00096 -0.00045 -0.00014
Sn5 0.00136 0.00442 0.00035
Sn6 0.00240 -0.00379 0.00233
Sn7 -0.00026 -0.00106 -0.00214
Sn8 -0.00343 0.00396 0.00060

F25 moved by -0.01500 -0.00001 -0.00002
O1 -0.00210 0.00218 -0.00157
O2 -0.00156 -0.00192 -0.00082
O3 -0.00992 -0.01698 -0.01351
O4 -0.00165 0.00028 -0.00494
F1 0.00009 0.00035 0.00011
F2 0.00003 0.00023 0.00000
F3 -0.00015 0.00052 -0.00046
F4 -0.00025 -0.00036 0.00039
F5 -0.00380 -0.00269 -0.01067
F6 0.00128 -0.00057 -0.00031
F7 0.00056 0.00043 0.00001
F8 0.00060 -0.00051 -0.00013
F9 0.00011 0.00050 -0.00077
F10 0.00148 0.00429 0.00139
F11 -0.00008 0.00012 0.00109
F12 0.00108 -0.00170 -0.00034
F13 0.00012 0.00029 -0.00106
F14 -0.00009 0.00042 -0.00054
F15 0.00162 -0.00247 -0.00085
F16 -0.00164 -0.00051 0.00091
F17 0.00061 -0.00058 0.00018
F18 0.00028 0.00046 -0.00023
F19 -0.00032 -0.00068 -0.00049
F20 0.00027 0.00005 -0.00051
F21 0.00510 0.00239 0.00035
F22 -0.00439 -0.00790 0.00742
F23 -0.00031 -0.00026 -0.00182
F24 -0.00048 -0.00046 -0.00017
F25 0.08640 0.06671 0.03146
F26 -0.00059 -0.00324 0.00108
F27 -0.00030 -0.00023 0.00076
F28 0.00030 -0.00057 0.00037
Mg1 0.00142 0.00078 0.00058
Mg2 -0.00025 0.00157 0.00047
Mg3 0.00001 -0.00010 0.00018
Mg4 0.00010 -0.00090 0.00082
Mg5 -0.00100 -0.00123 0.00214
Mg6 -0.00002 0.00063 -0.00012
Mg7 -0.00005 -0.00099 0.00013
Mg8 -0.00005 0.00088 -0.00027
Mg9 -0.02681 -0.04019 -0.01380
Mg10 -0.00127 0.00118 -0.00133
Sn1 -0.04155 0.00411 0.00561
Sn2 0.00083 0.00334 -0.00257
Sn3 0.00106 0.00055 0.00021
Sn4 -0.00115 -0.00014 0.00148
Sn5 0.00062 0.00015 -0.00096
Sn6 0.00072 0.00135 -0.00195
Sn7 -0.00432 0.00274 0.00346
Sn8 -0.00060 -0.01134 -0.00039

F25 moved by 0.00006 0.01500 -0.00001
O1 -0.00137 0.00238 -0.00207
O2 -0.00271 -0.00254 -0.00033
O3 -0.00380 -0.00203 -0.00167
O4 0.01236 0.01981 0.01324
F1 0.00006 -0.00113 0.00018
F2 -0.00001 0.00017 -0.00038
F3 -0.00027 -0.00011 0.00047
F4 -0.00033 -0.00005 0.00062
F5 0.00403 -0.00301 0.00726
F6 0.00032 0.00194 0.00004
F7 0.00058 0.00007 0.00076
F8 0.00058 -0.00051 0.00051
F9 0.00083 -0.00084 0.00129
F10 0.00051 0.00284 0.00240
F11 -0.00192 0.00191 -0.00392
F12 -0.00143 0.00443 -0.00008
F13 -0.00006 0.00103 -0.00058
F14 0.00003 0.00119 -0.00007
F15 -0.00020 0.00741 0.00422
F16 0.00054 -0.00057 0.00110
F17 0.00069 0.00172 -0.00178
F18 0.00022 -0.00160 0.00027
F19 0.00000 0.00117 0.00082
F20 -0.00042 0.00026 0.00119
F21 0.00238 0.00026 -0.00013
F22 0.00619 0.00845 -0.00855
F23 0.00029 -0.00104 0.00092
F24 -0.00017 -0.00092 0.00041
F25 -0.06255 -0.09789 -0.03691
F26 0.00152 0.00159 0.00151
F27 -0.00051 -0.00061 0.00131
F28 0.00030 0.00016 0.00105
Mg1 -0.00104 0.00095 -0.00310
Mg2 0.00000 -0.00324 -0.00334
Mg3 -0.00002 -0.00024 0.00049
Mg4 -0.00016 0.00112 0.00018
Mg5 0.00112 0.00236 -0.00219
Mg6 0.00029 -0.00161 -0.00011
Mg7 -0.00003 -0.00008 -0.00182
Mg8 -0.00005 0.00041 -0.00165
Mg9 0.03954 0.06829 0.02294
Mg10 0.00122 -0.00785 0.00095
Sn1 0.00402 0.00716 0.00480
Sn2 -0.00069 -0.00470 0.00006
Sn3 0.00114 0.00099 -0.00112
Sn4 -0.00119 -0.00134 0.00041
Sn5 0.00145 0.00540 0.00526
Sn6 0.00243 -0.00690 0.00451
Sn7 -0.00394 -0.00431 -0.00276
Sn8 0.00025 -0.00031 -0.00660

F25 moved by -0.00006 -0.01500 0.00001
O1 -0.00186 0.00070 -0.00022
O2 -0.00246 -0.00192 -0.00015
O3 -0.00390 -0.00568 -0.00686
O4 -0.00970 -0.01275 -0.01711
F1 0.00016 0.00067 0.00032
F2 0.00004 0.00017 0.00005
F3 -0.00016 0.00080 -0.00075
F4 -0.00016 -0.00059 0.00044
F5 -0.00364 0.00158 -0.00808
F6 0.00179 -0.00183 -0.00068
F7 0.00064 0.00056 -0.00035
F8 0.00055 -0.00062 -0.00041
F9 0.00064 0.00012 -0.00129
F10 0.00087 0.00039 -0.00073
F11 0.00188 -0.00251 0.00500
F12 0.00385 -0.00619 -0.00178
F13 -0.00003 -0.00036 -0.00111
F14 -0.00020 -0.00003 -0.00059
F15 0.00065 -0.00814 -0.00439
F16 -0.00114 -0.00079 -0.00002
F17 0.00048 -0.00199 0.00163
F18 0.00019 0.00138 -0.00030
F19 -0.00033 -0.00117 -0.00103
F20 0.00023 0.00028 -0.00134
F21 0.00068 0.00436 -0.00154
F22 -0.00687 -0.01079 0.01113
F23 -0.00022 0.00004 -0.00193
F24 0.00009 0.00043 -0.00035
F25 0.06751 0.09952 0.03359
F26 -0.00287 -0.00636 -0.00014
F27 -0.00049 0.00062 0.00024
F28 0.00052 -0.00127 0.00024
Mg1 0.00051 0.00002 0.00270
Mg2 -0.00002 0.00369 0.00268
Mg3 0.00023 0.00020 -0.00014
Mg4 -0.00009 -0.00154 0.00110
Mg5 -0.00050 -0.00268 0.00244
Mg6 -0.00045 0.00168 -0.00013
Mg7 -0.00012 -0.00159 0.00082
Mg8 -0.00015 0.00172 0.00067
Mg9 -0.03432 -0.05891 -0.01836
Mg10 -0.00324 0.00713 -0.00157
Sn1 -0.00289 -0.00849 0.00468
Sn2 -0.00220 0.00750 0.00132
Sn3 0.00112 -0.00069 0.00020
Sn4 -0.00092 0.00075 0.00092
Sn5 0.00063 -0.00070 -0.00572
Sn6 0.00068 0.00442 -0.00403
Sn7 -0.00056 0.00595 0.00407
Sn8 -0.00442 -0.00712 0.00683

F25 moved by 0.00137 0.00004 0.01494
O1 -0.00164 0.00086 0.00049
O2 -0.00264 -0.00275 0.00095
O3 -0.00439 -0.00307 -0.00983
O4 0.01078 0.01435 0.00169
F1 0.00023 -0.00161 0.00154
F2 0.00003 -0.00028 0.00042
F3 -0.00029 -0.00007 0.00211
F4 -0.00029 -0.00021 0.00176
F5 0.01194 0.00548 0.01884
F6 0.00077 0.00094 -0.00012
F7 0.00055 0.00001 0.00195
F8 0.00066 -0.00047 0.00158
F9 -0.00039 0.00096 0.00067
F10 0.00215 0.00773 0.00425
F11 0.00020 -0.00170 -0.00163
F12 0.00209 -0.00143 -0.00274
F13 0.00022 0.00087 -0.00017
F14 -0.00011 0.00073 0.00096
F15 -0.00027 0.00386 -0.00024
F16 0.00047 0.00044 -0.00126
F17 0.00056 0.00030 0.00032
F18 -0.00103 -0.00124 0.00174
F19 0.00012 0.00143 0.00108
F20 -0.00063 0.00137 0.00149
F21 -0.00017 0.00458 -0.00345
F22 -0.00228 -0.00462 -0.00012
F23 0.00043 -0.00065 0.00326
F24 -0.00031 -0.00127 0.00172
F25 -0.03634 -0.03877 -0.04930
F26 -0.00190 -0.00261 -0.00150
F27 -0.00015 -0.00077 0.00279
F28 0.00032 -0.00029 0.00136
Mg1 -0.00238 -0.00191 -0.00333
Mg2 0.00034 -0.00244 -0.00231
Mg3 0.00022 0.00054 -0.00176
Mg4 -0.00032 0.00149 -0.00268
Mg5 0.00169 0.00134 -0.00763
Mg6 -0.00022 -0.00069 -0.00141
Mg7 -0.00009 -0.00077 -0.00388
Mg8 -0.00002 0.00037 -0.00368
Mg9 0.01576 0.02505 0.02026
Mg10 -0.00042 -0.00240 0.00335
Sn1 0.01013 0.00482 0.01729
Sn2 -0.00179 0.00108 0.00637
Sn3 0.00117 0.00145 -0.00384
Sn4 -0.00088 -0.00036 -0.00152
Sn5 0.00126 0.00560 -0.00042
Sn6 0.00136 -0.00112 0.00073
Sn7 -0.00398 -0.00197 0.00187
Sn8 -0.00048 -0.01216 0.00198

F25 moved by -0.00137 -0.00004 -0.01494
O1 -0.00162 0.00228 -0.00275
O2 -0.00252 -0.00167 -0.00138
O3 -0.00332 -0.00466 0.00141
O4 -0.00794 -0.00708 -0.00508
F1 0.00000 0.00111 -0.00104
F2 0.00000 0.00060 -0.00076
F3 -0.00014 0.00076 -0.00238
F4 -0.00021 -0.00044 -0.00072
F5 -0.01114 -0.00657 -0.01900
F6 0.00135 -0.00084 -0.00056
F7 0.00066 0.00061 -0.00154
F8 0.00047 -0.00067 -0.00149
F9 0.00192 -0.00174 -0.00063
F10 -0.00084 -0.00469 -0.00263
F11 -0.00019 0.00107 0.00284
F12 0.00029 -0.00030 0.00091
F13 -0.00031 -0.00020 -0.00151
F14 -0.00006 0.00044 -0.00165
F15 0.00070 -0.00471 -0.00006
F16 -0.00108 -0.00179 0.00227
F17 0.00061 -0.00056 -0.00052
F18 0.00141 0.00101 -0.00173
F19 -0.00045 -0.00140 -0.00131
F20 0.00042 -0.00079 -0.00164
F21 0.00328 0.00001 0.00178
F22 0.00143 0.00212 0.00294
F23 -0.00034 -0.00034 -0.00424
F24 0.00024 0.00082 -0.00169
F25 0.04396 0.04352 0.04718
F26 0.00057 -0.00216 0.00291
F27 -0.00086 0.00080 -0.00127
F28 0.00050 -0.00083 -0.00005
Mg1 0.00181 0.00280 0.00296
Mg2 -0.00036 0.00287 0.00173
Mg3 -0.00002 -0.00055 0.00214
Mg4 0.00007 -0.00189 0.00396
Mg5 -0.00106 -0.00166 0.00780
Mg6 0.00007 0.00077 0.00121
Mg7 -0.00005 -0.00089 0.00290
Mg8 -0.00018 0.00179 0.00273
Mg9 -0.01412 -0.01926 -0.01782
Mg10 -0.00163 0.00174 -0.00396
Sn1 -0.00851 -0.00595 -0.00771
Sn2 -0.00108 0.00174 -0.00506
Sn3 0.00110 -0.00121 0.00292
Sn4 -0.00123 -0.00024 0.00284
Sn5 0.00077 -0.00103 -0.00019
Sn6 0.00175 -0.00132 -0.00038
Sn7 -0.00054 0.00364 -0.00064
Sn8 -0.00361 0.00496 -0.00200

F26 moved by 0.01500 0.00001 0.00002
O1 0.00016 0.00130 -0.00136
O2 -0.00321 -0.00306 -0.00026
O3 0.00060 -0.00428 -0.01372
O4 -0.00044 0.00057 -0.00346
F1 0.00017 0.00006 0.00200
F2 0.00009 -0.00044 0.00028
F3 -0.00031 0.00045 0.00046
F4 -0.00013 -0.00056 0.00114
F5 0.00056 0.00069 -0.00032
F6 0.00227 0.00065 -0.00632
F7 0.00075 0.00017 0.00092
F8 0.00046 -0.00062 0.00080
F9 0.00183 -0.00585 0.00282
F10 -0.00004 0.00058 0.00044
F11 0.00119 0.01033 0.00692
F12 0.03790 -0.00584 -0.00072
F13 -0.00076 0.00094 -0.00056
F14 -0.00051 0.00014 -0.00068
F15 -0.00191 -0.00136 0.00027
F16 0.00079 0.00146 -0.00041
F17 0.00005 -0.00253 0.00112
F18 0.00009 0.00057 0.00032
F19 0.00026 -0.00001 -0.00032
F20 -0.00022 0.00099 -0.00021
F21 0.00913 -0.00097 -0.00402
F22 -0.00052 -0.00045 0.00148
F23 0.00010 0.00000 -0.00004
F24 0.00022 -0.00050 0.00019
F25 0.00407 0.00476 -0.00230
F26 -0.09967 -0.07184 -0.00187
F27 -0.00068 -0.00014 0.00083
F28 0.00081 0.00010 0.00153
Mg1 -0.00061 -0.00116 0.00022
Mg2 0.00163 0.00038 0.00087
Mg3 0.00067 0.00113 -0.00159
Mg4 -0.00067 -0.00058 -0.00095
Mg5 0.00066 -0.00177 -0.00112
Mg6 -0.00157 0.00180 0.00046
Mg7 0.00007 -0.00027 -0.00213
Mg8 -0.00020 0.00120 -0.00142
Mg9 0.00041 -0.00002 0.00169
Mg10 0.02344 0.02571 -0.01318
Sn1 -0.00159 -0.00217 0.00799
Sn2 0.02819 0.04437 0.02920
Sn3 0.00102 0.00006 -0.00055
Sn4 -0.00102 -0.00137 0.00008
Sn5 0.00027 -0.00025 -0.00338
Sn6 0.00298 -0.00115 -0.00311
Sn7 -0.00582 0.01287 -0.00130
Sn8 -0.00099 -0.00407 0.00324

F26 moved by -0.01500 -0.00001 -0.00002
O1 -0.00342 0.00183 -0.00090
O2 -0.00194 -0.00136 -0.00022
O3 -0.00831 -0.00351 0.00519
O4 0.00345 0.00689 0.00017
F1 0.00005 -0.00054 -0.00150
F2 -0.00006 0.00077 -0.00062
F3 -0.00011 0.00024 -0.00074
F4 -0.00037 -0.00009 -0.00010
F5 -0.00015 -0.00201 -0.00042
F6 -0.00010 -0.00057 0.00566
F7 0.00046 0.00046 -0.00051
F8 0.00067 -0.00051 -0.00072
F9 -0.00034 0.00516 -0.00283
F10 0.00141 0.00259 0.00122
F11 -0.00111 -0.01099 -0.00573
F12 -0.03532 0.00396 -0.00085
F13 0.00067 -0.00027 -0.00114
F14 0.00034 0.00102 0.00000
F15 0.00227 0.00062 -0.00061
F16 -0.00139 -0.00283 0.00147
F17 0.00112 0.00226 -0.00131
F18 0.00031 -0.00079 -0.00033
F19 -0.00060 0.00002 0.00009
F20 0.00003 -0.00042 0.00005
F21 -0.00605 0.00557 0.00242
F22 -0.00033 -0.00202 0.00125
F23 -0.00002 -0.00099 -0.00096
F24 -0.00030 0.00003 -0.00015
F25 0.00425 0.00036 0.00020
F26 0.09722 0.06685 0.00056
F27 -0.00032 0.00017 0.00070
F28 0.00000 -0.00122 -0.00023
Mg1 0.00006 0.00209 -0.00061
Mg2 -0.00165 0.00007 -0.00143
Mg3 -0.00046 -0.00115 0.00196
Mg4 0.00042 0.00016 0.00222
Mg5 -0.00004 0.00144 0.00134
Mg6 0.00142 -0.00172 -0.00067
Mg7 -0.00022 -0.00140 0.00115
Mg8 -0.00001 0.00095 0.00046
Mg9 0.00093 0.00525 0.00101
Mg10 -0.02681 -0.02855 0.01367
Sn1 0.00302 0.00120 0.00156
Sn2 -0.02886 -0.03896 -0.02664
Sn3 0.00123 0.00021 -0.00036
Sn4 -0.00108 0.00079 0.00126
Sn5 0.00179 0.00483 0.00286
Sn6 0.00016 -0.00134 0.00345
Sn7 0.00120 -0.01130 0.00268
Sn8 -0.00311 -0.00324 -0.00300

F26 moved by 0.00006 0.01500 -0.00001
O1 -0.00490 0.00462 0.00066
O2 -0.00158 0.00057 0.00072
O3 -0.00183 -0.00367 -0.01168
O4 -0.00011 0.01500 -0.01057
F1 0.00013 0.00038 0.00215
F2 0.00019 -0.00073 0.00060
F3 -0.00024 0.00083 0.00028
F4 -0.00012 -0.00092 0.00100
F5 0.00021 0.00226 -0.00076
F6 0.00339 -0.00197 -0.00607
F7 0.00065 0.00031 0.00046
F8 0.00058 -0.00085 0.00032
F9 0.00114 -0.00043 -0.00094
F10 0.00058 0.00022 -0.00019
F11 0.00634 0.01992 0.01490
F12 0.00563 -0.01193 -0.00359
F13 0.00055 -0.00028 -0.00012
F14 -0.00052 -0.00044 -0.00075
F15 -0.00444 0.01132 -0.01052
F16 0.00098 0.00287 -0.00073
F17 -0.00047 -0.00440 0.00219
F18 0.00017 0.00152 0.00062
F19 -0.00008 -0.00040 -0.00099
F20 0.00013 0.00167 -0.00110
F21 0.00744 0.00995 -0.00063
F22 -0.00064 -0.00024 0.00291
F23 0.00002 0.00051 -0.00016
F24 -0.00008 0.00066 -0.00018
F25 0.00499 0.00651 -0.00137
F26 -0.07015 -0.12728 -0.00074
F27 -0.00027 0.00096 0.00061
F28 0.00036 -0.00132 0.00092
Mg1 -0.00052 -0.00256 0.00114
Mg2 0.00126 0.00225 0.00542
Mg3 0.00058 0.00182 -0.00161
Mg4 -0.00060 -0.00130 -0.00112
Mg5 0.00046 -0.00316 -0.00073
Mg6 -0.00157 0.00334 0.00042
Mg7 -0.00016 -0.00151 -0.00037
Mg8 -0.00021 0.00237 -0.00074
Mg9 0.00276 -0.00600 0.00031
Mg10 0.02262 0.03708 -0.01649
Sn1 -0.00079 -0.00938 0.00785
Sn2 0.02965 0.05906 0.03221
Sn3 0.00131 -0.00143 -0.00106
Sn4 -0.00097 0.00056 -0.00030
Sn5 -0.00064 -0.00498 -0.00511
Sn6 0.00467 -0.00408 -0.00574
Sn7 -0.00246 0.00931 0.00406
Sn8 -0.00344 -0.00658 0.00462

F26 moved by -0.00006 -0.01500 0.00001
O1 0.00163 -0.00147 -0.00294
O2 -0.00354 -0.00494 -0.00119
O3 -0.00595 -0.00420 0.00315
O4 0.00302 -0.00705 0.00700
F1 0.00009 -0.00086 -0.00164
F2 -0.00016 0.00105 -0.00093
F3 -0.00018 -0.00014 -0.00055
F4 -0.00038 0.00027 0.00005
F5 0.00021 -0.00361 0.00003
F6 -0.00126 0.00212 0.00534
F7 0.00057 0.00032 -0.00005
F8 0.00055 -0.00028 -0.00022
F9 0.00036 -0.00040 0.00099
F10 0.00077 0.00292 0.00184
F11 -0.00661 -0.02116 -0.01408
F12 -0.00322 0.01023 0.00170
F13 -0.00064 0.00096 -0.00155
F14 0.00034 0.00161 0.00007
F15 0.00497 -0.01240 0.01054
F16 -0.00159 -0.00423 0.00179
F17 0.00163 0.00412 -0.00235
F18 0.00024 -0.00174 -0.00063
F19 -0.00025 0.00042 0.00078
F20 -0.00033 -0.00110 0.00095
F21 -0.00431 -0.00528 -0.00091
F22 -0.00021 -0.00222 -0.00021
F23 0.00006 -0.00150 -0.00083
F24 0.00000 -0.00113 0.00022
F25 0.00333 -0.00144 -0.00073
F26 0.06925 0.12326 -0.00086
F27 -0.00073 -0.00094 0.00092
F28 0.00046 0.00021 0.00040
Mg1 -0.00002 0.00349 -0.00155
Mg2 -0.00128 -0.00185 -0.00604
Mg3 -0.00037 -0.00184 0.00197
Mg4 0.00035 0.00089 0.00238
Mg5 0.00017 0.00284 0.00094
Mg6 0.00141 -0.00325 -0.00063
Mg7 0.00002 -0.00014 -0.00063
Mg8 0.00000 -0.00022 -0.00024
Mg9 -0.00146 0.01130 0.00241
Mg10 -0.02745 -0.04042 0.01764
Sn1 0.00224 0.00844 0.00168
Sn2 -0.02977 -0.05419 -0.02950
Sn3 0.00095 0.00170 0.00014
Sn4 -0.00114 -0.00118 0.00162
Sn5 0.00271 0.00960 0.00470
Sn6 -0.00162 0.00156 0.00622
Sn7 -0.00213 -0.00748 -0.00285
Sn8 -0.00073 -0.00066 -0.00438

F26 moved by 0.00137 0.00004 0.01494
O1 -0.00663 0.00707 0.00200
O2 -0.00045 0.00271 0.00217
O3 0.00074 -0.00727 -0.02269
O4 0.00222 -0.00549 -0.00538
F1 0.00017 0.00018 0.00216
F2 0.00013 0.00064 0.00140
F3 -0.00031 0.00038 0.00144
F4 -0.00027 -0.00031 0.00283
F5 0.00064 -0.00087 0.00011
F6 -0.00275 -0.00247 0.00839
F7 0.00074 0.00010 0.00186
F8 0.00051 -0.00057 0.00184
F9 0.00198 -0.00711 0.00352
F10 0.00010 -0.00015 0.00025
F11 0.00228 0.00671 0.00044
F12 0.00428 -0.00210 -0.00597
F13 0.00045 0.00073 0.00159
F14 0.00007 0.00030 0.00274
F15 0.00275 -0.00985 0.00260
F16 -0.00069 -0.00196 -0.00038
F17 0.00018 0.00002 0.00061
F18 0.00004 0.00024 0.00059
F19 -0.00029 -0.00067 0.00132
F20 -0.00013 -0.00041 0.00131
F21 0.00559 0.00941 -0.00335
F22 -0.00059 0.00076 -0.00243
F23 0.00007 -0.00011 0.00127
F24 -0.00006 -0.00008 0.00028
F25 0.00378 0.00359 -0.00333
F26 -0.01115 -0.00917 -0.05780
F27 -0.00037 0.00055 0.00118
F28 0.00060 -0.00029 0.00293
Mg1 -0.00020 0.00139 -0.00177
Mg2 -0.00130 0.00193 -0.00555
Mg3 0.00012 -0.00009 -0.00383
Mg4 -0.00038 -0.00094 -0.00240
Mg5 0.00043 -0.00067 -0.00241
Mg6 0.00066 -0.00014 -0.00506
Mg7 0.00001 -0.00034 -0.00356
Mg8 -0.00035 0.00220 -0.00379
Mg9 -0.00045 0.00385 0.00538
Mg10 -0.01584 -0.01739 0.02059
Sn1 -0.00128 -0.00390 0.01399
Sn2 0.01834 0.02966 0.03852
Sn3 0.00145 -0.00121 -0.00305
Sn4 -0.00084 -0.00112 -0.00362
Sn5 0.00068 -0.00084 0.00138
Sn6 0.00156 -0.00799 0.00315
Sn7 -0.00592 0.01414 0.00484
Sn8 -0.00030 -0.00303 0.00369

F26 moved by -0.00137 -0.00004 -0.01494
O1 0.00347 -0.00405 -0.00432
O2 -0.00474 -0.00718 -0.00265
O3 -0.00850 -0.00054 0.01421
O4 0.00073 0.01309 0.00215
F1 0.00005 -0.00066 -0.00168
F2 -0.00009 -0.00031 -0.00175
F3 -0.00011 0.00031 -0.00173
F4 -0.00023 -0.00033 -0.00181
F5 -0.00022 -0.00046 -0.00086
F6 0.00474 0.00248 -0.00889
F7 0.00048 0.00054 -0.00146
F8 0.00062 -0.00056 -0.00178
F9 -0.00049 0.00652 -0.00359
F10 0.00125 0.00333 0.00142
F11 -0.00229 -0.00735 0.00084
F12 -0.00183 0.00036 0.00410
F13 -0.00054 -0.00007 -0.00329
F14 -0.00024 0.00088 -0.00343
F15 -0.00230 0.00888 -0.00287
F16 0.00009 0.00064 0.00142
F17 0.00101 -0.00025 -0.00084
F18 0.00037 -0.00046 -0.00061
F19 -0.00006 0.00067 -0.00155
F20 -0.00007 0.00097 -0.00147
F21 -0.00249 -0.00490 0.00174
F22 -0.00025 -0.00326 0.00523
F23 0.00001 -0.00089 -0.00229
F24 -0.00002 -0.00038 -0.00023
F25 0.00454 0.00151 0.00125
F26 0.00942 0.00411 0.05968
F27 -0.00063 -0.00053 0.00035
F28 0.00021 -0.00084 -0.00166
Mg1 -0.00035 -0.00046 0.00140
Mg2 0.00125 -0.00147 0.00496
Mg3 0.00008 0.00006 0.00424
Mg4 0.00013 0.00053 0.00372
Mg5 0.00019 0.00036 0.00265
Mg6 -0.00080 0.00021 0.00488
Mg7 -0.00016 -0.00134 0.00261
Mg8 0.00016 -0.00006 0.00285
Mg9 0.00177 0.00137 -0.00268
Mg10 0.01338 0.01621 -0.02142
Sn1 0.00273 0.00300 -0.00453
Sn2 -0.02030 -0.02580 -0.03728
Sn3 0.00081 0.00150 0.00215
Sn4 -0.00128 0.00054 0.00499
Sn5 0.00137 0.00543 -0.00197
Sn6 0.00164 0.00555 -0.00291
Sn7 0.00126 -0.01262 -0.00378
Sn8 -0.00380 -0.00428 -0.00350

F27 moved by 0.01500 0.00001 0.00002
O1 -0.00090 0.00063 0.00299
O2 -0.00585 -0.00151 0.00594
O3 -0.00311 -0.00489 -0.00384
O4 0.00071 0.00346 -0.00172
F1 -0.00053 0.00001 0.00086
F2 0.00035 0.00123 0.00020
F3 0.00597 0.00163 0.01133
F4 -0.00082 0.00115 0.00032
F5 0.00010 -0.00102 -0.00019
F6 0.00108 0.00017 -0.00045
F7 0.00507 -0.00106 -0.00102
F8 -0.00056 0.00523 0.00263
F9 0.00495 0.00616 -0.00696
F10 0.00031 0.00183 0.00049
F11 -0.00064 -0.00159 0.00042
F12 0.00124 -0.00068 -0.00071
F13 0.00081 0.00376 0.00020
F14 -0.00010 0.00145 -0.00102
F15 0.00017 -0.00048 -0.00010
F16 -0.00027 -0.00087 0.00060
F17 0.00057 0.00031 -0.00013
F18 0.00073 -0.00066 0.00142
F19 -0.00021 0.00002 -0.00103
F20 -0.00013 -0.00074 -0.00004
F21 0.00156 0.00246 -0.00068
F22 0.00003 -0.00184 0.00189
F23 0.00016 -0.00148 -0.00091
F24 0.03474 -0.00540 -0.00108
F25 0.00396 0.00254 -0.00068
F26 -0.00085 -0.00216 0.00085
F27 -0.11621 -0.07964 -0.00887
F28 0.00004 0.00151 0.00087
Mg1 -0.00082 0.00183 0.00013
Mg2 0.00029 0.00019 0.00036
Mg3 0.00052 -0.00258 -0.00126
Mg4 -0.00268 -0.00080 -0.00012
Mg5 0.00220 0.00159 -0.00281
Mg6 -0.00024 -0.00129 0.00050
Mg7 0.03502 0.02179 0.00846
Mg8 0.00139 -0.00238 0.00038
Mg9 0.00061 0.00293 0.00090
Mg10 -0.00107 -0.00038 -0.00036
Sn1 0.00081 -0.00058 0.00435
Sn2 -0.00130 0.00106 0.00019
Sn3 0.03385 0.05159 -0.01392
Sn4 -0.00135 -0.00438 -0.00165
Sn5 0.00190 0.00840 0.00073
Sn6 0.00118 -0.00272 -0.00293
Sn7 -0.00169 -0.00229 0.00337
Sn8 -0.00106 -0.00150 0.00211

F27 moved by -0.01500 -0.00001 -0.00002
O1 -0.00233 0.00248 -0.00527
O2 0.00063 -0.00296 -0.00644
O3 -0.00466 -0.00296 -0.00473
O4 0.00226 0.00407 -0.00160
F1 0.00076 -0.00049 -0.00036
F2 -0.00031 -0.00091 -0.00054
F3 -0.00641 -0.00097 -0.01179
F4 0.00031 -0.00180 0.00072
F5 0.00032 -0.00031 -0.00055
F6 0.00104 -0.00008 -0.00021
F7 -0.00385 0.00160 0.00138
F8 0.00173 -0.00632 -0.00252
F9 -0.00349 -0.00702 0.00708
F10 0.00102 0.00134 0.00115
F11 0.00065 0.00096 0.00076
F12 0.00114 -0.00107 -0.00112
F13 -0.00093 -0.00311 -0.00190
F14 -0.00007 -0.00029 0.00035
F15 0.00026 -0.00036 -0.00016
F16 -0.00033 -0.00048 0.00045
F17 0.00061 -0.00059 -0.00004
F18 -0.00033 0.00044 -0.00144
F19 -0.00012 -0.00002 0.00081
F20 -0.00007 0.00130 -0.00011
F21 0.00158 0.00211 -0.00096
F22 -0.00087 -0.00063 0.00084
F23 -0.00009 0.00050 -0.00009
F24 -0.03493 0.00532 0.00122
F25 0.00436 0.00256 -0.00143
F26 -0.00049 -0.00262 0.00054
F27 0.11801 0.08003 0.01184
F28 0.00078 -0.00262 0.00044
Mg1 0.00028 -0.00090 -0.00052
Mg2 -0.00032 0.00025 -0.00097
Mg3 -0.00032 0.00256 0.00161
Mg4 0.00245 0.00039 0.00142
Mg5 -0.00160 -0.00191 0.00303
Mg6 0.00009 0.00138 -0.00071
Mg7 -0.03900 -0.02638 -0.01041
Mg8 -0.00156 0.00452 -0.00136
Mg9 0.00070 0.00233 0.00182
Mg10 -0.00098 -0.00029 -0.00026
Sn1 0.00066 -0.00038 0.00520
Sn2 -0.00156 0.00180 0.00112
Sn3 -0.03033 -0.04886 0.01264
Sn4 -0.00082 0.00377 0.00298
Sn5 0.00012 -0.00386 -0.00129
Sn6 0.00194 0.00026 0.00335
Sn7 -0.00288 0.00399 -0.00210
Sn8 -0.00303 -0.00579 -0.00184

F27 moved by 0.00006 0.01500 -0.00001
O1 -0.00082 0.00060 0.00573
O2 -0.00209 0.00638 0.01349
O3 -0.00478 -0.00161 -0.00612
O4 0.00244 0.00450 -0.00225
F1 -0.00021 -0.00040 0.00204
F2 0.00023 0.00193 0.00116
F3 0.00289 -0.00324 0.00587
F4 -0.00122 0.00326 0.00073
F5 0.00006 -0.00136 -0.00002
F6 0.00103 0.00046 -0.00053
F7 -0.00241 0.00359 0.00319
F8 0.00222 0.01329 0.00738
F9 0.00641 0.00705 -0.00935
F10 -0.00118 0.00537 -0.00509
F11 -0.00023 -0.00049 0.00164
F12 0.00112 0.00010 -0.00049
F13 0.00337 0.00899 0.00178
F14 -0.00014 0.00311 -0.00223
F15 0.00020 -0.00046 0.00002
F16 -0.00031 -0.00104 0.00071
F17 0.00064 0.00096 -0.00007
F18 0.00050 -0.00104 0.00134
F19 -0.00028 0.00022 -0.00161
F20 -0.00010 -0.00102 -0.00054
F21 0.00177 0.00175 -0.00048
F22 -0.00050 -0.00241 0.00286
F23 -0.00080 -0.00390 -0.00008
F24 0.00514 -0.01255 0.00109
F25 0.00440 0.00193 -0.00186
F26 -0.00083 -0.00143 0.00126
F27 -0.08228 -0.13160 -0.00052
F28 -0.00167 0.00527 0.00104
Mg1 -0.00041 0.00275 0.00041
Mg2 0.00020 -0.00040 0.00101
Mg3 0.00035 -0.00525 -0.00394
Mg4 -0.00024 0.00102 -0.00438
Mg5 0.00096 0.00323 -0.00283
Mg6 0.00004 -0.00302 0.00048
Mg7 0.01350 0.01988 0.00444
Mg8 0.00293 -0.01318 0.00100
Mg9 0.00086 0.00382 0.00061
Mg10 -0.00095 -0.00098 -0.00095
Sn1 0.00046 0.00111 0.00523
Sn2 -0.00174 -0.00015 0.00080
Sn3 0.05013 0.10021 -0.02000
Sn4 0.00006 -0.01024 -0.00385
Sn5 0.00343 0.01007 -0.00480
Sn6 0.00020 -0.00616 -0.00627
Sn7 -0.00151 -0.00587 0.00442
Sn8 -0.00089 -0.00303 0.00854

F27 moved by -0.00006 -0.01500 0.00001
O1 -0.00238 0.00248 -0.00794
O2 -0.00295 -0.01048 -0.01375
O3 -0.00300 -0.00618 -0.00245
O4 0.00055 0.00308 -0.00106
F1 0.00043 -0.00005 -0.00155
F2 -0.00020 -0.00158 -0.00151
F3 -0.00323 0.00401 -0.00602
F4 0.00074 -0.00391 0.00029
F5 0.00036 0.00003 -0.00071
F6 0.00109 -0.00037 -0.00014
F7 0.00370 -0.00294 -0.00284
F8 -0.00119 -0.01470 -0.00749
F9 -0.00503 -0.00784 0.00947
F10 0.00259 -0.00230 0.00687
F11 0.00022 -0.00018 -0.00048
F12 0.00127 -0.00184 -0.00134
F13 -0.00344 -0.00829 -0.00344
F14 -0.00004 -0.00195 0.00154
F15 0.00023 -0.00039 -0.00028
F16 -0.00029 -0.00032 0.00034
F17 0.00053 -0.00123 -0.00012
F18 -0.00010 0.00082 -0.00134
F19 -0.00006 -0.00022 0.00138
F20 -0.00009 0.00156 0.00038
F21 0.00137 0.00283 -0.00116
F22 -0.00033 -0.00009 -0.00011
F23 0.00086 0.00289 -0.00088
F24 -0.00505 0.01189 -0.00105
F25 0.00392 0.00317 -0.00024
F26 -0.00051 -0.00334 0.00014
F27 0.07826 0.12662 0.00328
F28 0.00249 -0.00640 0.00027
Mg1 -0.00013 -0.00180 -0.00081
Mg2 -0.00023 0.00087 -0.00161
Mg3 -0.00015 0.00521 0.00437
Mg4 -0.00003 -0.00150 0.00564
Mg5 -0.00033 -0.00355 0.00299
Mg6 -0.00020 0.00309 -0.00067
Mg7 -0.01545 -0.02249 -0.00580
Mg8 -0.00320 0.01538 -0.00196
Mg9 0.00046 0.00145 0.00210
Mg10 -0.00110 0.00031 0.00034
Sn1 0.00101 -0.00210 0.00431
Sn2 -0.00111 0.00300 0.00050
Sn3 -0.04318 -0.09383 0.01795
Sn4 -0.00226 0.00968 0.00515
Sn5 -0.00139 -0.00534 0.00435
Sn6 0.00288 0.00369 0.00663
Sn7 -0.00304 0.00753 -0.00320
Sn8 -0.00327 -0.00438 -0.00837

F27 moved by 0.00137 0.00004 0.01494
O1 -0.00213 0.00281 -0.00788
O2 0.00358 0.00991 -0.00198
O3 -0.00222 -0.00830 -0.00107
O4 -0.00002 0.00235 -0.00121
F1 -0.00016 0.00067 0.00184
F2 0.00020 0.00120 0.00093
F3 0.00970 0.00289 0.01163
F4 -0.00046 0.00013 0.00097
F5 0.00010 -0.00086 0.00193
F6 0.00103 0.00002 0.00096
F7 -0.00052 0.00290 -0.00142
F8 0.00100 0.00426 -0.00020
F9 -0.00135 -0.00307 -0.00091
F10 0.00110 -0.00050 -0.00060
F11 0.00072 0.00175 0.00176
F12 0.00136 -0.00130 -0.00027
F13 -0.00121 -0.00148 -0.00346
F14 -0.00002 0.00079 0.00030
F15 0.00025 -0.00036 0.00113
F16 -0.00028 -0.00061 0.00195
F17 0.00062 -0.00025 0.00148
F18 0.00048 -0.00036 0.00300
F19 -0.00008 -0.00040 0.00082
F20 -0.00010 -0.00067 0.00113
F21 0.00182 0.00118 0.00063
F22 -0.00090 -0.00003 0.00167
F23 -0.00075 -0.00282 0.00117
F24 0.00232 0.00231 -0.00470
F25 0.00414 0.00308 0.00102
F26 -0.00063 -0.00252 0.00111
F27 -0.02139 -0.00919 -0.03690
F28 0.00065 -0.00083 -0.00082
Mg1 -0.00031 0.00158 -0.00367
Mg2 0.00000 0.00078 -0.00243
Mg3 0.00025 -0.00199 -0.00198
Mg4 -0.00087 -0.00245 -0.00294
Mg5 0.00091 0.00101 -0.00627
Mg6 -0.00015 -0.00025 -0.00194
Mg7 0.01388 0.00733 0.01478
Mg8 0.00047 0.00053 0.00385
Mg9 0.00058 0.00175 -0.00140
Mg10 -0.00107 -0.00024 -0.00233
Sn1 0.00012 0.00030 0.00241
Sn2 -0.00076 0.00248 -0.00225
Sn3 -0.00725 -0.01362 0.01959
Sn4 -0.00104 0.00113 0.00629
Sn5 0.00302 -0.00402 0.00059
Sn6 -0.00046 -0.00185 0.00234
Sn7 -0.00290 0.00270 0.00174
Sn8 -0.00126 0.00217 -0.00038

F27 moved by -0.00137 -0.00004 -0.01494
O1 -0.00111 0.00032 0.00550
O2 -0.00869 -0.01412 0.00151
O3 -0.00549 0.00035 -0.00746
O4 0.00298 0.00518 -0.00215
F1 0.00039 -0.00117 -0.00134
F2 -0.00017 -0.00089 -0.00125
F3 -0.01046 -0.00228 -0.01221
F4 -0.00004 -0.00078 0.00009
F5 0.00032 -0.00046 -0.00267
F6 0.00109 0.00007 -0.00161
F7 0.00174 -0.00228 0.00187
F8 0.00013 -0.00541 0.00033
F9 0.00284 0.00232 0.00088
F10 0.00026 0.00363 0.00223
F11 -0.00070 -0.00235 -0.00058
F12 0.00103 -0.00045 -0.00157
F13 0.00109 0.00211 0.00173
F14 -0.00015 0.00037 -0.00094
F15 0.00018 -0.00048 -0.00138
F16 -0.00032 -0.00074 -0.00090
F17 0.00056 -0.00003 -0.00164
F18 -0.00008 0.00014 -0.00303
F19 -0.00025 0.00042 -0.00102
F20 -0.00010 0.00125 -0.00128
F21 0.00132 0.00338 -0.00226
F22 0.00005 -0.00242 0.00106
F23 0.00089 0.00188 -0.00224
F24 -0.00229 -0.00282 0.00469
F25 0.00417 0.00202 -0.00310
F26 -0.00072 -0.00226 0.00027
F27 0.02092 0.00983 0.03805
F28 0.00018 -0.00030 0.00211
Mg1 -0.00023 -0.00069 0.00327
Mg2 -0.00003 -0.00034 0.00179
Mg3 -0.00004 0.00199 0.00231
Mg4 0.00062 0.00208 0.00420
Mg5 -0.00028 -0.00134 0.00652
Mg6 0.00000 0.00034 0.00169
Mg7 -0.01410 -0.00910 -0.01550
Mg8 -0.00067 0.00162 -0.00482
Mg9 0.00073 0.00349 0.00411
Mg10 -0.00098 -0.00043 0.00170
Sn1 0.00133 -0.00125 0.00713
Sn2 -0.00208 0.00040 0.00354
Sn3 0.00918 0.01332 -0.02020
Sn4 -0.00109 -0.00167 -0.00488
Sn5 -0.00097 0.00853 -0.00101
Sn6 0.00355 -0.00060 -0.00188
Sn7 -0.00168 -0.00101 -0.00040
Sn8 -0.00282 -0.00936 0.00069

F28 moved by 0.01500 0.00001 0.00002
O1 -0.00491 0.00073 0.00506
O2 -0.00167 -0.00138 0.00440
O3 -0.00462 -0.00376 -0.00425
O4 0.00218 0.00418 -0.00185
F1 0.00041 -0.00127 0.00068
F2 -0.00065 -0.00006 0.00044
F3 -0.00076 -0.00107 -0.00029
F4 0.00620 -0.00146 0.01229
F5 0.00021 -0.00076 -0.00047
F6 0.00093 0.00037 -0.00016
F7 -0.00054 -0.00538 0.00280
F8 0.00496 0.00061 -0.00101
F9 0.00033 -0.00039 -0.00020
F10 0.00482 -0.00537 -0.00625
F11 0.00040 0.00028 0.00111
F12 0.00101 -0.00088 -0.00089
F13 0.03517 0.00486 -0.00187
F14 0.00004 0.00156 -0.00073
F15 0.00025 -0.00024 -0.00009
F16 -0.00034 -0.00058 0.00052
F17 0.00114 0.00033 0.00148
F18 0.00020 -0.00055 0.00002
F19 -0.00019 0.00098 -0.00008
F20 -0.00014 0.00025 -0.00094
F21 0.00166 0.00186 -0.00055
F22 -0.00110 0.00002 0.00130
F23 0.00003 -0.00138 -0.00113
F24 0.00091 -0.00378 0.00122
F25 0.00427 0.00244 -0.00115
F26 -0.00026 -0.00244 0.00086
F27 -0.00087 -0.00207 0.00105
F28 -0.12133 0.08578 -0.00994
Mg1 0.00002 0.00047 0.00043
Mg2 -0.00053 -0.00107 0.00003
Mg3 -0.00250 0.00054 -0.00061
Mg4 0.00029 0.00227 -0.00086
Mg5 0.00016 0.00113 0.00063
Mg6 0.00182 -0.00173 -0.00306
Mg7 0.00136 0.00260 0.00035
Mg8 0.03926 -0.02455 0.00973
Mg9 0.00066 0.00257 0.00137
Mg10 -0.00100 -0.00062 -0.00067
Sn1 0.00065 0.00033 0.00456
Sn2 -0.00142 0.00153 0.00023
Sn3 0.00062 0.00433 -0.00289
Sn4 0.03334 -0.05488 -0.01315
Sn5 0.00064 0.00392 -0.00344
Sn6 0.00232 -0.00728 0.00094
Sn7 -0.00185 -0.00085 0.00227
Sn8 -0.00154 -0.00013 0.00276

F28 moved by -0.01500 -0.00001 -0.00002
O1 0.00161 0.00244 -0.00735
O2 -0.00348 -0.00305 -0.00488
O3 -0.00314 -0.00408 -0.00431
O4 0.00079 0.00336 -0.00148
F1 -0.00018 0.00080 -0.00019
F2 0.00069 0.00039 -0.00078
F3 0.00033 0.00177 0.00002
F4 -0.00671 0.00084 -0.01144
F5 0.00021 -0.00057 -0.00027
F6 0.00119 -0.00028 -0.00050
F7 0.00181 0.00597 -0.00236
F8 -0.00382 -0.00165 0.00105
F9 0.00115 -0.00036 0.00020
F10 -0.00350 0.00866 0.00800
F11 -0.00040 -0.00092 0.00005
F12 0.00138 -0.00087 -0.00094
F13 -0.03528 -0.00457 0.00028
F14 -0.00021 -0.00040 0.00004
F15 0.00018 -0.00060 -0.00017
F16 -0.00027 -0.00078 0.00052
F17 0.00003 -0.00060 -0.00166
F18 0.00021 0.00033 -0.00003
F19 -0.00014 -0.00098 -0.00014
F20 -0.00006 0.00031 0.00079
F21 0.00148 0.00272 -0.00109
F22 0.00027 -0.00251 0.00145
F23 0.00006 0.00039 0.00014
F24 -0.00100 0.00333 -0.00119
F25 0.00405 0.00266 -0.00095
F26 -0.00108 -0.00234 0.00053
F27 -0.00013 0.00208 0.00049
F28 0.12510 -0.08735 0.01277
Mg1 -0.00056 0.00046 -0.00082
Mg2 0.00051 0.00152 -0.00064
Mg3 0.00273 -0.00057 0.00100
Mg4 -0.00055 -0.00269 0.00213
Mg5 0.00047 -0.00145 -0.00041
Mg6 -0.00199 0.00181 0.00285
Mg7 -0.00147 -0.00425 -0.00135
Mg8 -0.04353 0.02983 -0.01176
Mg9 0.00065 0.00269 0.00134
Mg10 -0.00104 -0.00005 0.00005
Sn1 0.00082 -0.00131 0.00499
Sn2 -0.00143 0.00134 0.00107
Sn3 0.00158 -0.00404 0.00198
Sn4 -0.03417 0.05171 0.01412
Sn5 0.00143 0.00067 0.00294
Sn6 0.00075 0.00487 -0.00058
Sn7 -0.00269 0.00252 -0.00096
Sn8 -0.00259 -0.00719 -0.00254

F28 moved by 0.00006 0.01500 -0.00001
O1 -0.00267 0.01073 -0.01399
O2 -0.00350 -0.00238 -0.00766
O3 -0.00451 -0.00255 -0.00365
O4 0.00169 0.00634 -0.00018
F1 -0.00009 0.00142 -0.00113
F2 0.00033 -0.00006 -0.00200
F3 0.00075 0.00383 -0.00049
F4 -0.00325 -0.00418 -0.00516
F5 0.00028 -0.00030 -0.00023
F6 0.00114 -0.00063 -0.00069
F7 -0.00107 0.01427 -0.00733
F8 0.00341 0.00256 -0.00285
F9 0.00284 0.00436 0.00659
F10 -0.00506 0.00940 0.01050
F11 0.00012 -0.00114 -0.00088
F12 0.00106 -0.00152 -0.00086
F13 -0.00490 -0.01177 -0.00169
F14 0.00078 -0.00285 -0.00072
F15 0.00023 -0.00081 -0.00034
F16 -0.00029 -0.00072 0.00039
F17 0.00031 -0.00101 -0.00140
F18 0.00011 0.00092 -0.00030
F19 -0.00015 -0.00125 0.00035
F20 -0.00001 0.00050 0.00131
F21 0.00134 0.00341 -0.00135
F22 -0.00022 -0.00115 0.00026
F23 0.00009 0.00206 0.00121
F24 -0.00363 0.00854 -0.00282
F25 0.00417 0.00326 -0.00078
F26 -0.00001 -0.00316 0.00090
F27 0.00157 0.00583 0.00030
F28 0.08496 -0.13447 0.00224
Mg1 -0.00050 -0.00010 -0.00136
Mg2 0.00011 0.00248 -0.00092
Mg3 0.00010 0.00133 0.00525
Mg4 -0.00040 -0.00529 0.00498
Mg5 0.00022 -0.00312 -0.00027
Mg6 -0.00069 0.00347 0.00280
Mg7 -0.00315 -0.01502 -0.00179
Mg8 -0.01818 0.02395 -0.00675
Mg9 0.00058 0.00216 0.00202
Mg10 -0.00115 0.00096 0.00038
Sn1 0.00126 -0.00327 0.00451
Sn2 -0.00151 0.00189 0.00077
Sn3 0.00047 -0.01008 0.00398
Sn4 -0.04865 0.09893 0.01939
Sn5 0.00220 -0.00318 0.00583
Sn6 -0.00047 0.00603 0.00481
Sn7 -0.00373 0.00196 -0.00739
Sn8 -0.00235 -0.01057 -0.00380

F28 moved by -0.00006 -0.01500 0.00001
O1 -0.00046 -0.00795 0.01193
O2 -0.00161 -0.00201 0.00726
O3 -0.00323 -0.00533 -0.00490
O4 0.00127 0.00116 -0.00314
F1 0.00030 -0.00191 0.00162
F2 -0.00030 0.00036 0.00166
F3 -0.00116 -0.00314 0.00020
F4 0.00285 0.00346 0.00634
F5 0.00013 -0.00103 -0.00052
F6 0.00097 0.00073 0.00004
F7 0.00219 -0.01336 0.00754
F8 -0.00222 -0.00372 0.00289
F9 -0.00127 -0.00500 -0.00643
F10 0.00630 -0.00619 -0.00874
F11 -0.00010 0.00052 0.00206
F12 0.00133 -0.00023 -0.00098
F13 0.00496 0.01264 0.00000
F14 -0.00097 0.00403 0.00007
F15 0.00020 -0.00003 0.00009
F16 -0.00032 -0.00063 0.00065
F17 0.00086 0.00073 0.00124
F18 0.00029 -0.00114 0.00028
F19 -0.00018 0.00128 -0.00057
F20 -0.00019 0.00008 -0.00147
F21 0.00181 0.00115 -0.00028
F22 -0.00063 -0.00129 0.00247
F23 -0.00001 -0.00304 -0.00223
F24 0.00357 -0.00903 0.00289
F25 0.00415 0.00183 -0.00131
F26 -0.00133 -0.00162 0.00047
F27 -0.00256 -0.00580 0.00124
F28 -0.08731 0.13860 0.00026
Mg1 -0.00005 0.00101 0.00099
Mg2 -0.00014 -0.00206 0.00030
Mg3 0.00009 -0.00129 -0.00490
Mg4 0.00015 0.00489 -0.00365
Mg5 0.00040 0.00280 0.00051
Mg6 0.00055 -0.00339 -0.00308
Mg7 0.00295 0.01330 0.00081
Mg8 0.01610 -0.02086 0.00539
Mg9 0.00073 0.00309 0.00069
Mg10 -0.00089 -0.00164 -0.00100
Sn1 0.00020 0.00232 0.00503
Sn2 -0.00133 0.00100 0.00053
Sn3 0.00169 0.01032 -0.00493
Sn4 0.05146 -0.10587 -0.01921
Sn5 -0.00016 0.00778 -0.00638
Sn6 0.00356 -0.00863 -0.00434
Sn7 -0.00085 -0.00018 0.00863
Sn8 -0.00177 0.00329 0.00398

F28 moved by 0.00137 0.00004 0.01494
O1 0.00484 -0.01141 -0.00218
O2 -0.00340 -0.00358 -0.00722
O3 -0.00572 -0.00209 -0.00270
O4 0.00281 0.00763 0.00021
F1 0.00028 -0.00118 0.00135
F2 -0.00027 -0.00068 0.00126
F3 -0.00044 -0.00011 0.00021
F4 0.00999 -0.00265 0.01237
F5 0.00010 -0.00067 0.00094
F6 0.00104 0.00027 0.00170
F7 0.00103 -0.00441 -0.00006
F8 -0.00045 -0.00300 -0.00162
F9 0.00133 0.00215 -0.00109
F10 -0.00175 0.00472 0.00053
F11 -0.00046 -0.00127 0.00091
F12 0.00100 -0.00092 0.00070
F13 0.00266 -0.00225 -0.00555
F14 -0.00083 0.00297 0.00106
F15 0.00022 -0.00029 0.00123
F16 -0.00025 -0.00058 0.00179
F17 0.00083 -0.00020 0.00306
F18 0.00025 -0.00032 0.00116
F19 -0.00015 0.00091 0.00102
F20 -0.00004 0.00064 0.00076
F21 0.00170 0.00182 0.00031
F22 0.00033 -0.00322 0.00251
F23 0.00013 -0.00073 0.00005
F24 -0.00118 0.00155 -0.00253
F25 0.00444 0.00294 -0.00038
F26 0.00025 -0.00214 0.00294
F27 -0.00031 0.00023 -0.00071
F28 -0.02158 0.00769 -0.03697
Mg1 -0.00030 0.00002 -0.00224
Mg2 -0.00001 -0.00088 -0.00347
Mg3 -0.00054 0.00214 -0.00322
Mg4 -0.00004 0.00170 -0.00132
Mg5 0.00032 0.00020 -0.00152
Mg6 0.00045 -0.00119 -0.00624
Mg7 0.00049 -0.00033 0.00378
Mg8 0.01570 -0.00859 0.01488
Mg9 0.00076 0.00244 -0.00074
Mg10 -0.00107 0.00030 -0.00313
Sn1 0.00101 -0.00096 0.00267
Sn2 -0.00160 0.00116 -0.00263
Sn3 0.00125 -0.00124 0.00494
Sn4 -0.01040 0.01516 0.02072
Sn5 -0.00125 0.00313 0.00191
Sn6 0.00372 0.00511 0.00034
Sn7 -0.00220 -0.00457 -0.00066
Sn8 -0.00271 -0.00541 0.00090

F28 moved by -0.00137 -0.00004 -0.01494
O1 -0.00804 0.01430 -0.00008
O2 -0.00175 -0.00086 0.00664
O3 -0.00207 -0.00573 -0.00588
O4 0.00020 0.00000 -0.00353
F1 -0.00006 0.00072 -0.00084
F2 0.00030 0.00103 -0.00160
F3 0.00001 0.00081 -0.00047
F4 -0.01085 0.00208 -0.01165
F5 0.00032 -0.00066 -0.00167
F6 0.00108 -0.00019 -0.00236
F7 0.00018 0.00506 0.00051
F8 0.00158 0.00188 0.00175
F9 0.00017 -0.00286 0.00108
F10 0.00308 -0.00155 0.00109
F11 0.00045 0.00061 0.00025
F12 0.00138 -0.00083 -0.00252
F13 -0.00266 0.00296 0.00380
F14 0.00071 -0.00186 -0.00181
F15 0.00021 -0.00056 -0.00148
F16 -0.00036 -0.00078 -0.00074
F17 0.00034 -0.00007 -0.00325
F18 0.00015 0.00010 -0.00116
F19 -0.00018 -0.00092 -0.00123
F20 -0.00015 -0.00009 -0.00090
F21 0.00144 0.00276 -0.00195
F22 -0.00116 0.00071 0.00024
F23 -0.00005 -0.00025 -0.00103
F24 0.00108 -0.00198 0.00254
F25 0.00388 0.00216 -0.00172
F26 -0.00157 -0.00264 -0.00152
F27 -0.00068 -0.00019 0.00222
F28 0.02299 -0.00948 0.03786
Mg1 -0.00025 0.00092 0.00183
Mg2 -0.00002 0.00135 0.00285
Mg3 0.00075 -0.00220 0.00358
Mg4 -0.00021 -0.00214 0.00257
Mg5 0.00030 -0.00053 0.00171
Mg6 -0.00060 0.00128 0.00607
Mg7 -0.00063 -0.00134 -0.00476
Mg8 -0.01597 0.01084 -0.01555
Mg9 0.00056 0.00282 0.00344
Mg10 -0.00097 -0.00095 0.00250
Sn1 0.00046 -0.00003 0.00687
Sn2 -0.00126 0.00168 0.00393
Sn3 0.00098 0.00147 -0.00578
Sn4 0.00793 -0.01511 -0.01905
Sn5 0.00329 0.00146 -0.00237
Sn6 -0.00062 -0.00749 0.00015
Sn7 -0.00234 0.00615 0.00201
Sn8 -0.00142 -0.00189 -0.00062

Mg1 moved by 0.01500 0.00001 0.00002
O1 -0.00114 0.00175 -0.00174
O2 -0.00328 -0.00206 0.00084
O3 -0.00364 -0.00373 -0.00416
O4 0.00128 0.00348 -0.00180
F1 -0.00155 -0.00324 0.00083
F2 0.00042 0.00152 -0.00069
F3 -0.00095 0.00340 -0.00462
F4 -0.00039 0.00071 0.00124
F5 0.02960 0.01234 0.01273
F6 0.00284 -0.00315 0.00060
F7 0.00152 0.00009 0.00029
F8 0.00004 -0.00029 -0.00007
F9 0.00077 -0.00039 -0.00007
F10 0.00066 0.00149 0.00077
F11 -0.00006 -0.00020 0.00079
F12 0.00162 -0.00116 -0.00084
F13 -0.00044 0.00018 -0.00091
F14 -0.00043 -0.00207 -0.00176
F15 -0.00599 0.00106 0.00071
F16 0.01313 0.00158 -0.00096
F17 -0.00102 0.00160 -0.00052
F18 0.02093 -0.01568 -0.00284
F19 0.02012 -0.01818 -0.00710
F20 0.04038 0.01152 0.01586
F21 0.00177 0.00225 0.00032
F22 -0.00019 -0.00091 0.00110
F23 0.01491 0.00136 -0.00453
F24 0.00048 -0.00055 -0.00018
F25 0.00247 0.00179 -0.00299
F26 -0.00100 -0.00264 0.00080
F27 -0.00105 -0.00013 0.00077
F28 0.00070 -0.00079 0.00059
Mg1 -0.18850 0.01202 -0.01922
Mg2 0.02405 0.00615 -0.00277
Mg3 0.00235 0.00036 -0.00008
Mg4 -0.01119 0.00099 0.00472
Mg5 0.04610 -0.00516 -0.00312
Mg6 -0.00617 -0.00326 0.00065
Mg7 -0.00016 -0.00136 0.00114
Mg8 -0.00003 0.00102 -0.00078
Mg9 0.00429 -0.00166 0.01843
Mg10 -0.00114 0.00116 -0.00363
Sn1 0.00087 -0.00064 0.00231
Sn2 -0.00150 0.00180 0.00100
Sn3 0.00151 -0.00045 -0.00397
Sn4 -0.00127 -0.00020 0.00208
Sn5 0.00128 0.00224 -0.00029
Sn6 0.00140 -0.00147 0.00015
Sn7 -0.00220 0.00091 0.00060
Sn8 -0.00221 -0.00338 0.00030

Mg1 moved by -0.01500 -0.00001 -0.00002
O1 -0.00210 0.00136 -0.00054
O2 -0.00187 -0.00236 -0.00131
O3 -0.00412 -0.00412 -0.00441
O4 0.00170 0.00406 -0.00153
F1 0.00176 0.00278 -0.00035
F2 -0.00039 -0.00120 0.00036
F3 0.00054 -0.00266 0.00431
F4 -0.00011 -0.00134 -0.00019
F5 -0.03272 -0.01553 -0.01526
F6 -0.00066 0.00322 -0.00125
F7 -0.00030 0.00054 0.00012
F8 0.00108 -0.00083 0.00016
F9 0.00073 -0.00036 0.00009
F10 0.00070 0.00168 0.00088
F11 0.00007 -0.00043 0.00037
F12 0.00076 -0.00058 -0.00100
F13 0.00035 0.00049 -0.00078
F14 0.00026 0.00321 0.00107
F15 0.00642 -0.00198 -0.00087
F16 -0.01382 -0.00311 0.00244
F17 0.00217 -0.00186 0.00034
F18 -0.02015 0.01454 0.00280
F19 -0.02070 0.01920 0.00724
F20 -0.03515 -0.00951 -0.01407
F21 0.00137 0.00231 -0.00196
F22 -0.00066 -0.00156 0.00164
F23 -0.01517 -0.00269 0.00404
F24 -0.00056 0.00008 0.00022
F25 0.00586 0.00333 0.00091
F26 -0.00034 -0.00215 0.00059
F27 0.00004 0.00014 0.00076
F28 0.00012 -0.00033 0.00071
Mg1 0.18623 -0.01001 0.01726
Mg2 -0.02401 -0.00533 0.00222
Mg3 -0.00214 -0.00039 0.00045
Mg4 0.01093 -0.00130 -0.00351
Mg5 -0.04545 0.00423 0.00362
Mg6 0.00598 0.00329 -0.00087
Mg7 0.00001 -0.00030 -0.00212
Mg8 -0.00018 0.00112 -0.00019
Mg9 -0.00284 0.00691 -0.01591
Mg10 -0.00101 -0.00185 0.00301
Sn1 0.00056 -0.00032 0.00725
Sn2 -0.00134 0.00107 0.00030
Sn3 0.00076 0.00072 0.00303
Sn4 -0.00084 -0.00039 -0.00074
Sn5 0.00078 0.00235 -0.00022
Sn6 0.00170 -0.00099 0.00025
Sn7 -0.00237 0.00077 0.00069
Sn8 -0.00191 -0.00391 -0.00006

Mg1 moved by 0.00006 0.01500 -0.00001
O1 -0.00131 0.00283 -0.00276
O2 -0.00250 -0.00107 0.00020
O3 -0.00476 -0.00606 -0.00419
O4 0.00262 0.00175 -0.00296
F1 -0.00119 -0.00822 0.00221
F2 0.00032 -0.00911 -0.00011
F3 0.00211 -0.00036 0.00804
F4 0.00040 -0.00560 -0.00259
F5 0.01521 0.02352 0.00320
F6 -0.00268 -0.00829 0.00346
F7 0.00017 -0.00259 0.00284
F8 0.00125 -0.00329 0.00056
F9 0.00087 -0.00113 0.00086
F10 0.00059 0.00090 0.00087
F11 -0.00028 0.00092 0.00402
F12 0.00344 -0.00527 0.00113
F13 -0.00017 -0.00006 -0.00115
F14 -0.00106 -0.00440 -0.00489
F15 0.00007 0.00322 0.00506
F16 0.00291 0.01989 -0.01309
F17 0.00220 -0.00951 0.00085
F18 -0.01387 0.04507 0.00391
F19 -0.02012 0.05044 0.01650
F20 0.00991 0.02642 0.00291
F21 0.00097 0.00037 -0.00310
F22 -0.00013 -0.00054 0.00348
F23 0.00042 0.01846 -0.00316
F24 -0.00143 0.00176 0.00031
F25 0.00383 0.00300 -0.00340
F26 -0.00230 -0.00540 0.00179
F27 0.00085 0.00227 0.00178
F28 0.00041 -0.00111 0.00020
Mg1 0.01066 -0.19222 0.00552
Mg2 -0.00487 0.00881 -0.00219
Mg3 -0.00049 0.01261 0.00097
Mg4 0.00151 0.02572 -0.01875
Mg5 -0.00212 -0.00947 -0.00943
Mg6 0.00265 0.02561 0.00589
Mg7 -0.00045 0.00056 -0.00545
Mg8 0.00001 0.00470 0.00034
Mg9 -0.00268 -0.01306 0.00296
Mg10 0.00148 0.00511 -0.01344
Sn1 0.00055 0.00280 0.01258
Sn2 -0.00125 0.00829 -0.00062
Sn3 0.00186 -0.00532 -0.00344
Sn4 -0.00158 -0.00079 0.00480
Sn5 0.00104 -0.00090 -0.00190
Sn6 0.00142 -0.00112 -0.00157
Sn7 -0.00224 0.00313 0.00033
Sn8 -0.00223 -0.00327 0.00067

Mg1 moved by -0.00006 -0.01500 0.00001
O1 -0.00193 0.00028 0.00049
O2 -0.00266 -0.00335 -0.00066
O3 -0.00301 -0.00179 -0.00436
O4 0.00036 0.00579 -0.00035
F1 0.00144 0.00773 -0.00173
F2 -0.00029 0.00943 -0.00024
F3 -0.00257 0.00102 -0.00835
F4 -0.00089 0.00496 0.00362
F5 -0.01544 -0.02498 -0.00422
F6 0.00471 0.00828 -0.00404
F7 0.00105 0.00321 -0.00244
F8 -0.00012 0.00215 -0.00048
F9 0.00063 0.00038 -0.00084
F10 0.00077 0.00225 0.00078
F11 0.00029 -0.00155 -0.00287
F12 -0.00105 0.00353 -0.00294
F13 0.00008 0.00074 -0.00054
F14 0.00085 0.00557 0.00418
F15 0.00035 -0.00398 -0.00530
F16 -0.00350 -0.02121 0.01357
F17 -0.00102 0.00924 -0.00104
F18 0.01685 -0.04993 -0.00415
F19 0.01719 -0.04610 -0.01487
F20 -0.01010 -0.02601 -0.00307
F21 0.00217 0.00418 0.00150
F22 -0.00071 -0.00193 -0.00077
F23 -0.00066 -0.01983 0.00276
F24 0.00136 -0.00223 -0.00026
F25 0.00447 0.00207 0.00128
F26 0.00096 0.00063 -0.00038
F27 -0.00186 -0.00226 -0.00024
F28 0.00040 0.00000 0.00110
Mg1 -0.01023 0.19422 -0.00775
Mg2 0.00490 -0.00849 0.00163
Mg3 0.00070 -0.01263 -0.00057
Mg4 -0.00176 -0.02642 0.02036
Mg5 0.00276 0.00941 0.00965
Mg6 -0.00286 -0.02534 -0.00599
Mg7 0.00031 -0.00221 0.00447
Mg8 -0.00022 -0.00256 -0.00128
Mg9 0.00408 0.01832 -0.00007
Mg10 -0.00352 -0.00589 0.01272
Sn1 0.00094 -0.00372 -0.00306
Sn2 -0.00160 -0.00541 0.00190
Sn3 0.00040 0.00559 0.00247
Sn4 -0.00053 0.00017 -0.00347
Sn5 0.00102 0.00551 0.00139
Sn6 0.00168 -0.00136 0.00198
Sn7 -0.00232 -0.00147 0.00096
Sn8 -0.00189 -0.00400 -0.00043

Mg1 moved by 0.00137 0.00004 0.01494
O1 -0.00075 0.00314 -0.00925
O2 0.00109 -0.00254 -0.01113
O3 -0.00514 -0.00628 -0.00720
O4 0.00380 0.00099 -0.00560
F1 0.00169 0.00351 0.00440
F2 0.00004 0.00101 0.00190
F3 -0.00157 0.00567 -0.00137
F4 -0.00003 -0.00103 0.00073
F5 0.01297 0.00405 0.02810
F6 0.00157 0.00366 0.00731
F7 0.00077 0.00274 -0.00240
F8 0.00030 0.00037 -0.00126
F9 0.00081 0.00087 -0.00335
F10 0.00069 0.00008 -0.00248
F11 0.00121 -0.00132 -0.00651
F12 -0.00017 0.00313 -0.00263
F13 -0.00148 -0.00143 -0.00364
F14 -0.00049 -0.00186 0.00076
F15 -0.00098 0.00449 0.00316
F16 -0.00136 -0.01387 0.04630
F17 0.00122 -0.00169 0.00399
F18 -0.00117 0.00138 0.01724
F19 -0.00545 0.01269 0.01917
F20 0.01719 0.00416 0.02310
F21 0.00181 0.00132 0.00071
F22 -0.00128 0.00095 -0.00609
F23 -0.00337 -0.00567 0.02346
F24 -0.00129 0.00070 -0.00376
F25 0.00324 -0.00041 -0.00432
F26 -0.00029 -0.00109 -0.00093
F27 -0.00022 0.00062 -0.00273
F28 0.00107 -0.00176 -0.00144
Mg1 -0.03436 0.00699 -0.15046
Mg2 -0.00025 0.00327 -0.01840
Mg3 0.00007 -0.00067 -0.00236
Mg4 0.00258 -0.01920 -0.00414
Mg5 0.00163 -0.00945 -0.02343
Mg6 0.00114 0.00538 -0.00711
Mg7 0.00009 -0.00325 0.00660
Mg8 -0.00034 0.00075 0.00341
Mg9 0.01789 0.00668 0.02394
Mg10 -0.00734 -0.01561 0.00739
Sn1 0.00035 0.00700 0.00877
Sn2 -0.00060 0.00035 -0.00077
Sn3 -0.00098 0.00137 0.01587
Sn4 -0.00108 0.00210 0.00869
Sn5 -0.00016 0.00080 0.00838
Sn6 0.00167 -0.00093 0.00811
Sn7 -0.00219 0.00159 0.00534
Sn8 -0.00253 -0.00376 0.00592

Mg1 moved by -0.00137 -0.00004 -0.01494
O1 -0.00249 -0.00004 0.00697
O2 -0.00624 -0.00189 0.01063
O3 -0.00260 -0.00154 -0.00139
O4 -0.00084 0.00658 0.00228
F1 -0.00147 -0.00401 -0.00388
F2 0.00000 -0.00070 -0.00222
F3 0.00110 -0.00493 0.00114
F4 -0.00047 0.00040 0.00035
F5 -0.01348 -0.00582 -0.02918
F6 0.00056 -0.00355 -0.00804
F7 0.00046 -0.00211 0.00283
F8 0.00083 -0.00150 0.00137
F9 0.00069 -0.00161 0.00338
F10 0.00067 0.00309 0.00415
F11 -0.00121 0.00068 0.00766
F12 0.00256 -0.00488 0.00078
F13 0.00138 0.00208 0.00196
F14 0.00031 0.00304 -0.00139
F15 0.00142 -0.00536 -0.00349
F16 0.00095 0.01485 -0.05074
F17 -0.00006 0.00146 -0.00419
F18 0.00137 -0.00123 -0.01715
F19 0.00505 -0.01254 -0.01960
F20 -0.01660 -0.00339 -0.02326
F21 0.00132 0.00328 -0.00240
F22 0.00044 -0.00343 0.00883
F23 0.00226 0.00341 -0.02262
F24 0.00120 -0.00116 0.00380
F25 0.00507 0.00551 0.00219
F26 -0.00105 -0.00370 0.00230
F27 -0.00078 -0.00058 0.00427
F28 -0.00024 0.00063 0.00275
Mg1 0.03554 -0.00738 0.15483
Mg2 0.00024 -0.00297 0.01785
Mg3 0.00014 0.00065 0.00269
Mg4 -0.00285 0.01873 0.00524
Mg5 -0.00100 0.00923 0.02341
Mg6 -0.00132 -0.00539 0.00685
Mg7 -0.00024 0.00156 -0.00761
Mg8 0.00013 0.00140 -0.00442
Mg9 -0.01689 -0.00143 -0.02146
Mg10 0.00533 0.01502 -0.00800
Sn1 0.00114 -0.00801 0.00083
Sn2 -0.00226 0.00251 0.00215
Sn3 0.00322 -0.00112 -0.01677
Sn4 -0.00101 -0.00266 -0.00738
Sn5 0.00221 0.00379 -0.00889
Sn6 0.00144 -0.00151 -0.00769
Sn7 -0.00237 0.00008 -0.00404
Sn8 -0.00159 -0.00354 -0.00568

Mg2 moved by 0.01500 0.00001 0.00002
O1 -0.00225 0.00136 0.00001
O2 -0.00207 -0.00247 -0.00077
O3 -0.00470 -0.00401 -0.00314
O4 0.00177 0.00387 -0.00140
F1 0.00046 -0.00165 -0.00025
F2 -0.00152 0.00328 0.00049
F3 -0.00036 -0.00070 0.00063
F4 -0.00103 -0.00320 -0.00369
F5 0.00192 0.00267 0.00058
F6 0.02802 -0.01267 0.01143
F7 0.00010 0.00009 0.00018
F8 0.00145 -0.00037 0.00016
F9 0.00071 -0.00031 0.00009
F10 0.00069 0.00164 0.00086
F11 0.00015 -0.00068 0.00034
F12 -0.00126 -0.00077 -0.00119
F13 0.00045 0.00066 -0.00100
F14 0.01539 -0.00182 -0.00506
F15 0.01288 -0.00240 -0.00107
F16 -0.00633 -0.00216 0.00112
F17 0.02085 0.01509 -0.00133
F18 -0.00141 -0.00180 -0.00046
F19 0.03617 -0.01043 0.01400
F20 0.01991 0.01845 -0.00715
F21 0.00147 0.00351 -0.00167
F22 -0.00048 -0.00137 0.00156
F23 -0.00025 0.00212 -0.00185
F24 -0.00045 -0.00010 0.00001
F25 0.00439 0.00255 -0.00073
F26 0.00097 -0.00111 -0.00075
F27 -0.00020 0.00023 0.00075
F28 -0.00011 -0.00043 0.00070
Mg1 0.02380 -0.00471 -0.00263
Mg2 -0.18024 -0.01197 -0.01289
Mg3 -0.01065 -0.00102 0.00417
Mg4 0.00213 -0.00073 0.00034
Mg5 -0.00578 0.00325 0.00095
Mg6 0.04522 0.00364 -0.00425
Mg7 -0.00001 -0.00078 -0.00094
Mg8 -0.00015 0.00156 0.00092
Mg9 0.00063 0.00066 -0.00277
Mg10 0.00250 0.00322 0.01574
Sn1 0.00069 -0.00079 0.00529
Sn2 -0.00210 0.00199 -0.00357
Sn3 0.00088 0.00006 0.00091
Sn4 -0.00071 0.00028 -0.00302
Sn5 0.00086 0.00263 -0.00035
Sn6 0.00173 -0.00115 0.00016
Sn7 -0.00201 0.00032 0.00067
Sn8 -0.00214 -0.00353 -0.00014

Mg2 moved by -0.01500 -0.00001 -0.00002
O1 -0.00100 0.00175 -0.00228
O2 -0.00308 -0.00195 0.00029
O3 -0.00306 -0.00383 -0.00543
O4 0.00120 0.00367 -0.00193
F1 -0.00024 0.00118 0.00076
F2 0.00154 -0.00296 -0.00084
F3 -0.00007 0.00138 -0.00090
F4 0.00056 0.00251 0.00471
F5 -0.00145 -0.00398 -0.00130
F6 -0.02926 0.01460 -0.01377
F7 0.00111 0.00054 0.00023
F8 -0.00031 -0.00076 -0.00007
F9 0.00079 -0.00043 -0.00007
F10 0.00066 0.00152 0.00080
F11 -0.00016 0.00004 0.00082
F12 0.00366 -0.00100 -0.00063
F13 -0.00054 0.00001 -0.00069
F14 -0.01586 0.00331 0.00489
F15 -0.01252 0.00175 0.00133
F16 0.00573 0.00088 0.00003
F17 -0.01928 -0.01439 0.00114
F18 0.00179 0.00157 0.00044
F19 -0.03130 0.00907 -0.01242
F20 -0.02033 -0.01889 0.00734
F21 0.00168 0.00105 0.00004
F22 -0.00035 -0.00111 0.00117
F23 0.00033 -0.00308 0.00084
F24 0.00037 -0.00037 0.00004
F25 0.00393 0.00254 -0.00138
F26 -0.00232 -0.00365 0.00214
F27 -0.00081 -0.00021 0.00078
F28 0.00092 -0.00068 0.00060
Mg1 -0.02427 0.00526 0.00230
Mg2 0.17849 0.01119 0.01063
Mg3 0.01084 0.00089 -0.00386
Mg4 -0.00238 0.00031 0.00094
Mg5 0.00636 -0.00351 -0.00074
Mg6 -0.04538 -0.00295 0.00431
Mg7 -0.00013 -0.00089 -0.00005
Mg8 -0.00006 0.00059 -0.00188
Mg9 0.00057 0.00462 0.00548
Mg10 -0.00441 -0.00388 -0.01652
Sn1 0.00079 -0.00018 0.00425
Sn2 -0.00079 0.00087 0.00490
Sn3 0.00138 0.00022 -0.00181
Sn4 -0.00138 -0.00087 0.00432
Sn5 0.00120 0.00197 -0.00017
Sn6 0.00138 -0.00131 0.00025
Sn7 -0.00255 0.00135 0.00063
Sn8 -0.00198 -0.00376 0.00037

Mg2 moved by 0.00006 0.01500 -0.00001
O1 -0.00124 0.00215 -0.00169
O2 -0.00325 -0.00154 0.00141
O3 -0.00691 -0.00652 0.00070
O4 0.00257 0.00173 -0.00086
F1 -0.00023 -0.00953 0.00018
F2 0.00139 -0.00764 -0.00230
F3 -0.00088 -0.00506 0.00306
F4 -0.00247 -0.00091 -0.00737
F5 0.00427 -0.00898 -0.00460
F6 -0.01317 0.02409 -0.00448
F7 -0.00004 -0.00239 -0.00022
F8 0.00097 -0.00341 -0.00244
F9 0.00078 -0.00106 0.00028
F10 0.00055 0.00101 0.00023
F11 -0.00041 0.00014 -0.00155
F12 0.00139 0.00093 0.00145
F13 0.00119 0.00232 -0.00126
F14 -0.00163 0.02046 0.00415
F15 -0.00275 0.02023 0.01574
F16 -0.00034 0.00231 -0.00507
F17 0.01748 0.04626 -0.00087
F18 -0.00152 -0.00912 -0.00032
F19 -0.00861 0.02561 -0.00241
F20 0.01755 0.04696 -0.01514
F21 0.00166 -0.00167 0.00129
F22 -0.00009 -0.00043 -0.00157
F23 0.00098 -0.00550 0.00386
F24 0.00014 -0.00069 0.00045
F25 0.00283 -0.00092 -0.00357
F26 -0.00050 -0.00032 0.00238
F27 -0.00053 -0.00063 0.00133
F28 -0.00089 0.00172 -0.00035
Mg1 0.00558 0.00914 0.00241
Mg2 -0.01181 -0.19521 -0.01285
Mg3 -0.00108 0.02517 0.01936
Mg4 0.00053 0.01252 -0.00020
Mg5 -0.00264 0.02549 -0.00533
Mg6 0.00093 -0.00944 0.00965
Mg7 -0.00017 0.00280 -0.00160
Mg8 0.00028 0.00235 0.00421
Mg9 -0.00296 0.00810 0.01536
Mg10 0.00186 -0.01544 -0.00344
Sn1 0.00206 0.00640 0.00538
Sn2 0.00074 0.00614 -0.01385
Sn3 0.00165 -0.00024 -0.00465
Sn4 -0.00172 -0.00564 0.00385
Sn5 0.00127 0.00300 0.00095
Sn6 0.00144 -0.00389 0.00103
Sn7 -0.00169 0.00039 -0.00048
Sn8 -0.00259 -0.00123 -0.00023

Mg2 moved by -0.00006 -0.01500 0.00001
O1 -0.00201 0.00095 -0.00057
O2 -0.00191 -0.00289 -0.00188
O3 -0.00087 -0.00133 -0.00923
O4 0.00041 0.00583 -0.00246
F1 0.00044 0.00906 0.00031
F2 -0.00132 0.00798 0.00194
F3 0.00046 0.00575 -0.00335
F4 0.00195 0.00030 0.00838
F5 -0.00394 0.00774 0.00393
F6 0.01462 -0.02383 0.00352
F7 0.00126 0.00302 0.00062
F8 0.00016 0.00229 0.00251
F9 0.00071 0.00032 -0.00026
F10 0.00081 0.00215 0.00143
F11 0.00040 -0.00079 0.00268
F12 0.00098 -0.00263 -0.00330
F13 -0.00128 -0.00165 -0.00043
F14 0.00113 -0.01894 -0.00420
F15 0.00318 -0.02104 -0.01653
F16 -0.00027 -0.00373 0.00613
F17 -0.01373 -0.04201 0.00057
F18 0.00193 0.00890 0.00029
F19 0.00827 -0.02547 0.00218
F20 -0.02038 -0.05085 0.01687
F21 0.00149 0.00624 -0.00291
F22 -0.00074 -0.00205 0.00429
F23 -0.00093 0.00451 -0.00490
F24 -0.00021 0.00021 -0.00040
F25 0.00549 0.00600 0.00149
F26 -0.00082 -0.00442 -0.00099
F27 -0.00048 0.00064 0.00020
F28 0.00170 -0.00283 0.00166
Mg1 -0.00609 -0.00808 -0.00276
Mg2 0.01283 0.19478 0.01031
Mg3 0.00129 -0.02493 -0.01867
Mg4 -0.00078 -0.01294 0.00151
Mg5 0.00321 -0.02600 0.00566
Mg6 -0.00107 0.00925 -0.00986
Mg7 0.00002 -0.00446 0.00063
Mg8 -0.00048 -0.00023 -0.00517
Mg9 0.00428 -0.00272 -0.01276
Mg10 -0.00382 0.01474 0.00298
Sn1 -0.00060 -0.00736 0.00414
Sn2 -0.00357 -0.00332 0.01508
Sn3 0.00060 0.00054 0.00373
Sn4 -0.00038 0.00505 -0.00258
Sn5 0.00079 0.00162 -0.00146
Sn6 0.00167 0.00142 -0.00061
Sn7 -0.00287 0.00125 0.00177
Sn8 -0.00153 -0.00605 0.00046

Mg2 moved by 0.00137 0.00004 0.01494
O1 0.00138 0.00267 -0.01170
O2 -0.00134 -0.00290 -0.00831
O3 -0.00321 -0.00338 -0.00820
O4 0.00182 0.00359 -0.00441
F1 0.00013 -0.00098 0.00262
F2 0.00170 -0.00366 0.00387
F3 -0.00004 0.00103 0.00016
F4 -0.00154 -0.00544 -0.00043
F5 0.00099 -0.00497 0.00726
F6 0.01205 -0.00490 0.02841
F7 0.00036 -0.00061 -0.00096
F8 0.00071 -0.00296 -0.00233
F9 0.00075 0.00104 -0.00333
F10 0.00073 0.00018 -0.00235
F11 -0.00091 -0.00293 -0.00740
F12 0.00036 0.00375 -0.00461
F13 -0.00116 -0.00060 -0.00429
F14 -0.00473 0.00722 0.02596
F15 -0.00067 0.01331 0.05532
F16 -0.00176 -0.00608 0.00319
F17 -0.00025 -0.00058 0.01707
F18 0.00077 0.00098 0.00355
F19 0.01508 -0.00324 0.02261
F20 -0.00547 -0.01243 0.01929
F21 0.00178 0.00426 -0.00070
F22 0.00070 -0.00035 -0.00566
F23 -0.00029 0.00187 0.00088
F24 -0.00161 0.00166 -0.00288
F25 0.00343 -0.00045 -0.00297
F26 0.00063 0.00340 -0.00479
F27 0.00020 0.00134 -0.00141
F28 0.00070 -0.00116 -0.00254
Mg1 -0.00050 -0.00180 -0.01827
Mg2 -0.02693 -0.01232 -0.15959
Mg3 0.00313 0.01880 -0.00465
Mg4 -0.00033 0.00040 -0.00207
Mg5 0.00173 -0.00511 -0.00719
Mg6 0.00026 0.00921 -0.02381
Mg7 -0.00032 -0.00049 0.00319
Mg8 0.00006 0.00364 0.00616
Mg9 -0.00731 0.01934 0.01055
Mg10 0.01569 -0.00506 0.02148
Sn1 0.00171 -0.00036 0.00633
Sn2 -0.00371 -0.00861 0.00354
Sn3 0.00120 -0.00261 0.00731
Sn4 -0.00309 -0.00160 0.01695
Sn5 0.00104 0.00181 0.00782
Sn6 0.00042 -0.00006 0.00994
Sn7 -0.00212 0.00027 0.00656
Sn8 -0.00221 -0.00410 0.00483

Mg2 moved by -0.00137 -0.00004 -0.01494
O1 -0.00462 0.00045 0.00939
O2 -0.00381 -0.00152 0.00783
O3 -0.00455 -0.00447 -0.00039
O4 0.00116 0.00395 0.00106
F1 0.00010 0.00051 -0.00211
F2 -0.00166 0.00400 -0.00418
F3 -0.00039 -0.00035 -0.00040
F4 0.00100 0.00474 0.00152
F5 -0.00056 0.00362 -0.00807
F6 -0.01078 0.00542 -0.02941
F7 0.00086 0.00124 0.00140
F8 0.00043 0.00183 0.00244
F9 0.00075 -0.00179 0.00336
F10 0.00062 0.00298 0.00401
F11 0.00092 0.00231 0.00857
F12 0.00202 -0.00553 0.00276
F13 0.00106 0.00126 0.00260
F14 0.00329 -0.00467 -0.02461
F15 0.00128 -0.01669 -0.06181
F16 0.00117 0.00475 -0.00221
F17 0.00120 -0.00005 -0.01720
F18 -0.00038 -0.00123 -0.00358
F19 -0.01471 0.00306 -0.02284
F20 0.00522 0.01288 -0.01968
F21 0.00136 0.00032 -0.00096
F22 -0.00154 -0.00212 0.00839
F23 0.00037 -0.00287 -0.00183
F24 0.00152 -0.00211 0.00292
F25 0.00489 0.00555 0.00086
F26 -0.00198 -0.00824 0.00621
F27 -0.00119 -0.00130 0.00294
F28 0.00013 0.00002 0.00384
Mg1 -0.00002 0.00287 0.01795
Mg2 0.02868 0.01412 0.16426
Mg3 -0.00294 -0.01875 0.00486
Mg4 0.00008 -0.00081 0.00331
Mg5 -0.00113 0.00487 0.00737
Mg6 -0.00039 -0.00924 0.02337
Mg7 0.00017 -0.00117 -0.00421
Mg8 -0.00026 -0.00147 -0.00714
Mg9 0.00866 -0.01418 -0.00785
Mg10 -0.01804 0.00442 -0.02230
Sn1 -0.00025 -0.00061 0.00325
Sn2 0.00089 0.01155 -0.00215
Sn3 0.00107 0.00285 -0.00824
Sn4 0.00096 0.00102 -0.01559
Sn5 0.00102 0.00276 -0.00833
Sn6 0.00268 -0.00240 -0.00953
Sn7 -0.00245 0.00143 -0.00527
Sn8 -0.00191 -0.00319 -0.00459

Mg3 moved by 0.01500 0.00001 0.00002
O1 -0.00226 0.00164 0.00015
O2 -0.00228 -0.00212 -0.00011
O3 -0.00472 -0.00429 -0.00327
O4 0.00185 0.00357 -0.00157
F1 0.02059 0.01859 -0.00736
F2 0.04106 -0.01161 0.01556
F3 0.00152 0.00360 0.00073
F4 0.02862 -0.01383 0.01349
F5 0.00007 -0.00159 0.00030
F6 0.00023 -0.00270 -0.00449
F7 -0.00561 -0.00123 0.00083
F8 0.01379 -0.00320 -0.00208
F9 0.00069 -0.00051 0.00031
F10 0.00078 0.00125 0.00055
F11 0.00004 -0.00026 0.00064
F12 0.00064 -0.00072 -0.00083
F13 0.00183 0.00165 -0.00251
F14 0.01799 0.01094 -0.00123
F15 0.00109 -0.00020 -0.00002
F16 -0.00079 -0.00089 0.00048
F17 0.01676 -0.00322 -0.00617
F18 -0.00016 0.00262 -0.00121
F19 -0.00175 0.00318 0.00057
F20 0.00027 -0.00105 -0.00066
F21 0.00115 0.00327 -0.00297
F22 -0.00050 -0.00119 0.00145
F23 -0.00155 -0.00223 -0.00105
F24 -0.00036 -0.00020 0.00021
F25 0.00425 0.00242 -0.00094
F26 -0.00011 -0.00192 0.00066
F27 -0.00008 0.00026 0.00087
F28 -0.00221 -0.00052 0.00023
Mg1 0.00197 -0.00013 -0.00044
Mg2 -0.01075 -0.00082 0.00377
Mg3 -0.18698 -0.00401 -0.01245
Mg4 0.02401 -0.00602 -0.00164
Mg5 -0.00601 0.00304 0.00086
Mg6 0.04626 0.00352 -0.00423
Mg7 0.00004 -0.00262 -0.00421
Mg8 0.00329 0.00512 0.01663
Mg9 0.00080 0.00267 0.00096
Mg10 -0.00104 0.00009 0.00110
Sn1 0.00074 -0.00096 0.00589
Sn2 -0.00131 0.00209 -0.00285
Sn3 0.00108 0.00007 -0.00012
Sn4 -0.00142 0.00022 -0.00387
Sn5 0.00088 0.00240 -0.00054
Sn6 0.00189 -0.00171 0.00016
Sn7 -0.00220 0.00083 0.00051
Sn8 -0.00211 -0.00328 -0.00007

Mg3 moved by -0.01500 -0.00001 -0.00002
O1 -0.00098 0.00147 -0.00242
O2 -0.00287 -0.00231 -0.00036
O3 -0.00303 -0.00355 -0.00531
O4 0.00113 0.00397 -0.00175
F1 -0.02011 -0.01802 0.00748
F2 -0.04700 0.01353 -0.01793
F3 -0.00201 -0.00293 -0.00101
F4 -0.02587 0.01138 -0.01082
F5 0.00035 0.00027 -0.00104
F6 0.00186 0.00284 0.00386
F7 0.00682 0.00178 -0.00053
F8 -0.01257 0.00187 0.00166
F9 0.00080 -0.00023 -0.00028
F10 0.00059 0.00191 0.00111
F11 -0.00004 -0.00038 0.00052
F12 0.00176 -0.00103 -0.00100
F13 -0.00191 -0.00099 0.00082
F14 -0.01856 -0.01062 0.00057
F15 -0.00067 -0.00064 -0.00024
F16 0.00019 -0.00046 0.00057
F17 -0.01530 0.00262 0.00550
F18 0.00056 -0.00287 0.00122
F19 0.00143 -0.00316 -0.00077
F20 -0.00047 0.00160 0.00050
F21 0.00200 0.00129 0.00136
F22 -0.00034 -0.00129 0.00129
F23 0.00165 0.00125 0.00007
F24 0.00028 -0.00028 -0.00017
F25 0.00407 0.00267 -0.00116
F26 -0.00123 -0.00287 0.00073
F27 -0.00091 -0.00022 0.00066
F28 0.00301 -0.00057 0.00106
Mg1 -0.00252 0.00106 0.00005
Mg2 0.01073 0.00137 -0.00431
Mg3 0.18977 0.00480 0.01479
Mg4 -0.02433 0.00598 0.00285
Mg5 0.00667 -0.00342 -0.00064
Mg6 -0.04641 -0.00404 0.00370
Mg7 -0.00008 0.00094 0.00323
Mg8 -0.00364 -0.00298 -0.01742
Mg9 0.00051 0.00259 0.00176
Mg10 -0.00100 -0.00076 -0.00173
Sn1 0.00073 0.00000 0.00364
Sn2 -0.00156 0.00077 0.00419
Sn3 0.00117 0.00021 -0.00079
Sn4 -0.00065 -0.00082 0.00518
Sn5 0.00118 0.00219 0.00002
Sn6 0.00121 -0.00076 0.00024
Sn7 -0.00236 0.00085 0.00078
Sn8 -0.00202 -0.00402 0.00031

Mg3 moved by 0.00006 0.01500 -0.00001
O1 -0.00350 0.00041 0.00385
O2 -0.00210 -0.00328 0.00041
O3 -0.00347 -0.00318 -0.00488
O4 0.00134 0.00455 -0.00155
F1 0.01981 0.04880 -0.01641
F2 -0.01083 0.02605 -0.00323
F3 0.00342 -0.00836 -0.00413
F4 -0.01335 0.02358 -0.00315
F5 -0.00052 -0.00590 0.00274
F6 -0.00108 -0.00070 -0.00804
F7 0.00047 0.00358 -0.00532
F8 -0.00280 0.02050 0.01679
F9 0.00106 0.00054 -0.00318
F10 0.00036 0.00211 -0.00107
F11 -0.00014 -0.00095 -0.00002
F12 -0.00008 0.00125 -0.00193
F13 -0.00040 0.00149 0.00085
F14 0.01029 0.03610 -0.00052
F15 0.00062 -0.00327 -0.00259
F16 -0.00093 -0.00334 0.00007
F17 -0.00124 0.01965 0.00525
F18 0.00142 -0.00595 0.00367
F19 0.00119 -0.00787 -0.00209
F20 -0.00049 -0.00908 -0.00023
F21 0.00196 0.00261 0.00117
F22 -0.00035 -0.00196 0.00154
F23 -0.00143 -0.01005 -0.00193
F24 0.00199 -0.00413 -0.00078
F25 0.00425 0.00233 -0.00051
F26 0.00047 -0.00056 0.00051
F27 -0.00307 -0.00520 -0.00100
F28 0.00096 0.00072 0.00278
Mg1 0.00010 0.01308 -0.00094
Mg2 -0.00106 0.02514 0.01843
Mg3 -0.00575 -0.18740 -0.01117
Mg4 0.00477 0.00872 0.00269
Mg5 -0.00222 0.02604 -0.00608
Mg6 0.00067 -0.01042 0.00955
Mg7 -0.00284 0.00507 0.01318
Mg8 0.00309 -0.01484 -0.00263
Mg9 0.00051 0.00617 0.00045
Mg10 -0.00068 0.00072 0.00443
Sn1 0.00052 -0.00026 0.00217
Sn2 -0.00173 -0.00377 0.00309
Sn3 0.00061 0.00818 0.00033
Sn4 0.00164 0.00431 -0.01284
Sn5 0.00071 0.00508 -0.00051
Sn6 0.00225 -0.00147 -0.00063
Sn7 -0.00227 -0.00162 0.00183
Sn8 -0.00212 -0.00327 0.00154

Mg3 moved by -0.00006 -0.01500 0.00001
O1 0.00027 0.00269 -0.00616
O2 -0.00305 -0.00115 -0.00091
O3 -0.00429 -0.00465 -0.00370
O4 0.00164 0.00300 -0.00178
F1 -0.01701 -0.04503 0.01503
F2 0.01091 -0.02591 0.00292
F3 -0.00376 0.00895 0.00379
F4 0.01353 -0.02443 0.00450
F5 0.00093 0.00457 -0.00346
F6 0.00323 0.00076 0.00742
F7 0.00075 -0.00288 0.00571
F8 0.00391 -0.02164 -0.01610
F9 0.00043 -0.00128 0.00322
F10 0.00100 0.00106 0.00275
F11 0.00015 0.00031 0.00119
F12 0.00248 -0.00301 0.00009
F13 0.00029 -0.00085 -0.00253
F14 -0.01275 -0.03906 0.00000
F15 -0.00019 0.00241 0.00234
F16 0.00033 0.00199 0.00100
F17 0.00276 -0.02031 -0.00611
F18 -0.00098 0.00573 -0.00365
F19 -0.00155 0.00787 0.00190
F20 0.00030 0.00963 0.00009
F21 0.00118 0.00198 -0.00282
F22 -0.00048 -0.00052 0.00120
F23 0.00151 0.00906 0.00094
F24 -0.00206 0.00366 0.00081
F25 0.00407 0.00278 -0.00159
F26 -0.00181 -0.00422 0.00088
F27 0.00206 0.00524 0.00251
F28 -0.00012 -0.00188 -0.00146
Mg1 -0.00066 -0.01215 0.00052
Mg2 0.00103 -0.02496 -0.01937
Mg3 0.00461 0.18812 0.01344
Mg4 -0.00507 -0.00926 -0.00146
Mg5 0.00291 -0.02616 0.00618
Mg6 -0.00085 0.01077 -0.00977
Mg7 0.00270 -0.00685 -0.01406
Mg8 -0.00339 0.01700 0.00149
Mg9 0.00080 -0.00091 0.00224
Mg10 -0.00137 -0.00137 -0.00506
Sn1 0.00095 -0.00074 0.00737
Sn2 -0.00113 0.00663 -0.00172
Sn3 0.00165 -0.00790 -0.00121
Sn4 -0.00377 -0.00485 0.01424
Sn5 0.00135 -0.00049 0.00000
Sn6 0.00085 -0.00097 0.00104
Sn7 -0.00229 0.00330 -0.00055
Sn8 -0.00200 -0.00404 -0.00131

Mg3 moved by 0.00137 0.00004 0.01494
O1 -0.00083 0.00307 -0.00559
O2 -0.00190 -0.00191 -0.00352
O3 -0.00043 -0.00279 -0.01427
O4 0.00162 0.00324 -0.00704
F1 -0.00525 -0.01267 0.01972
F2 0.01878 -0.00390 0.02282
F3 0.00028 -0.00350 0.00751
F4 0.01062 -0.00495 0.02925
F5 0.00051 -0.00011 -0.00028
F6 -0.00023 -0.00489 -0.00131
F7 -0.00097 -0.00469 0.00348
F8 -0.00085 0.01601 0.06074
F9 0.00185 0.00072 -0.00751
F10 -0.00016 -0.00115 -0.00655
F11 0.00011 -0.00148 -0.00244
F12 0.00199 -0.00209 -0.00445
F13 0.00152 0.00693 -0.00607
F14 -0.00071 0.00016 0.01738
F15 0.00034 -0.00291 -0.00248
F16 -0.00058 -0.00190 -0.00062
F17 -0.00376 0.00620 0.02536
F18 -0.00038 0.00267 0.00124
F19 0.00154 -0.00377 0.00421
F20 -0.00007 -0.00051 0.00222
F21 0.00085 0.00657 -0.00552
F22 -0.00053 -0.00005 -0.00162
F23 0.00061 0.00100 0.00360
F24 0.00006 -0.00139 -0.00190
F25 0.00418 0.00284 -0.00299
F26 -0.00237 -0.00411 -0.00317
F27 -0.00189 -0.00412 -0.00123
F28 -0.00062 0.00452 -0.00272
Mg1 -0.00033 0.00121 -0.00270
Mg2 0.00301 0.01907 -0.00497
Mg3 -0.03121 -0.01392 -0.16493
Mg4 -0.00045 -0.00337 -0.01740
Mg5 0.00152 -0.00610 -0.00691
Mg6 0.00036 0.00968 -0.02327
Mg7 -0.00712 0.01554 0.00833
Mg8 0.01842 -0.00287 0.02327
Mg9 0.00036 0.00358 0.00472
Mg10 -0.00093 0.00230 0.00604
Sn1 0.00062 -0.00427 0.01085
Sn2 -0.00335 0.00012 0.01744
Sn3 0.00200 0.00156 0.00042
Sn4 -0.00379 -0.01158 0.00473
Sn5 0.00096 0.00122 0.00396
Sn6 0.00146 -0.00154 0.00610
Sn7 -0.00307 0.00161 0.01004
Sn8 -0.00181 -0.00326 0.00801

Mg3 moved by -0.00137 -0.00004 -0.01494
O1 -0.00242 0.00004 0.00334
O2 -0.00326 -0.00250 0.00308
O3 -0.00735 -0.00508 0.00574
O4 0.00137 0.00429 0.00372
F1 0.00554 0.01235 -0.01901
F2 -0.01946 0.00442 -0.02306
F3 -0.00072 0.00421 -0.00772
F4 -0.01030 0.00388 -0.02786
F5 -0.00009 -0.00121 -0.00049
F6 0.00239 0.00503 0.00060
F7 0.00217 0.00529 -0.00300
F8 0.00172 -0.01457 -0.05455
F9 -0.00035 -0.00147 0.00754
F10 0.00152 0.00430 0.00820
F11 -0.00011 0.00085 0.00361
F12 0.00039 0.00037 0.00261
F13 -0.00160 -0.00618 0.00435
F14 0.00071 0.00130 -0.01810
F15 0.00008 0.00208 0.00220
F16 -0.00003 0.00056 0.00164
F17 0.00622 -0.00792 -0.02754
F18 0.00079 -0.00288 -0.00129
F19 -0.00188 0.00376 -0.00446
F20 -0.00013 0.00106 -0.00239
F21 0.00230 -0.00203 0.00390
F22 -0.00031 -0.00243 0.00435
F23 -0.00052 -0.00194 -0.00458
F24 -0.00014 0.00091 0.00196
F25 0.00414 0.00224 0.00088
F26 0.00104 -0.00065 0.00457
F27 0.00089 0.00413 0.00277
F28 0.00145 -0.00560 0.00403
Mg1 -0.00022 -0.00028 0.00235
Mg2 -0.00302 -0.01869 0.00453
Mg3 0.02971 0.01260 0.16000
Mg4 0.00018 0.00281 0.01861
Mg5 -0.00087 0.00569 0.00718
Mg6 -0.00055 -0.00949 0.02329
Mg7 0.00695 -0.01711 -0.00932
Mg8 -0.01830 0.00500 -0.02399
Mg9 0.00095 0.00168 -0.00197
Mg10 -0.00112 -0.00300 -0.00665
Sn1 0.00085 0.00335 -0.00131
Sn2 0.00053 0.00272 -0.01619
Sn3 0.00026 -0.00129 -0.00139
Sn4 0.00164 0.01090 -0.00348
Sn5 0.00110 0.00338 -0.00448
Sn6 0.00165 -0.00095 -0.00570
Sn7 -0.00149 0.00005 -0.00876
Sn8 -0.00231 -0.00401 -0.00778

Mg4 moved by 0.01500 0.00001 0.00002
O1 -0.00133 0.00138 -0.00113
O2 -0.00327 -0.00236 0.00094
O3 -0.00326 -0.00331 -0.00483
O4 0.00114 0.00408 -0.00164
F1 0.03328 0.00954 0.01326
F2 0.02215 -0.02319 -0.00828
F3 0.02793 0.01334 0.01224
F4 0.00140 -0.00338 0.00134
F5 -0.00047 0.00213 -0.00440
F6 0.00096 0.00093 0.00048
F7 0.01417 0.00292 -0.00230
F8 -0.00553 0.00110 0.00038
F9 0.00090 0.00002 -0.00038
F10 0.00062 0.00169 0.00100
F11 -0.00007 -0.00044 0.00061
F12 0.00161 -0.00123 -0.00098
F13 -0.00036 0.00028 -0.00072
F14 -0.00164 0.00239 -0.00087
F15 -0.00029 -0.00024 -0.00009
F16 0.00058 -0.00094 0.00076
F17 0.00012 -0.00277 -0.00130
F18 0.01622 0.00129 -0.00608
F19 0.00023 0.00131 -0.00063
F20 -0.00178 -0.00309 0.00060
F21 0.00211 0.00233 0.00061
F22 -0.00035 -0.00132 0.00140
F23 0.01957 -0.01349 -0.00169
F24 0.00179 -0.00152 -0.00163
F25 0.00393 0.00251 -0.00123
F26 -0.00122 -0.00286 0.00048
F27 -0.00307 -0.00010 0.00024
F28 0.00083 -0.00084 0.00070
Mg1 -0.01133 0.00207 0.00356
Mg2 0.00224 0.00087 -0.00072
Mg3 0.02423 0.00462 -0.00242
Mg4 -0.18244 0.01401 -0.01046
Mg5 0.04720 -0.00356 -0.00393
Mg6 -0.00641 -0.00300 0.00041
Mg7 0.00274 -0.00471 0.01657
Mg8 0.00018 0.00283 -0.00395
Mg9 0.00051 0.00219 0.00259
Mg10 -0.00094 -0.00022 -0.00082
Sn1 0.00059 -0.00084 0.00275
Sn2 -0.00162 0.00179 0.00236
Sn3 0.00083 -0.00031 -0.00470
Sn4 -0.00109 -0.00022 0.00110
Sn5 0.00139 0.00280 -0.00014
Sn6 0.00140 -0.00123 0.00008
Sn7 -0.00229 0.00064 0.00073
Sn8 -0.00209 -0.00392 0.00015

Mg4 moved by -0.01500 -0.00001 -0.00002
O1 -0.00191 0.00173 -0.00115
O2 -0.00188 -0.00207 -0.00140
O3 -0.00451 -0.00454 -0.00373
O4 0.00184 0.00346 -0.00169
F1 -0.03842 -0.01146 -0.01459
F2 -0.02190 0.02240 0.00760
F3 -0.02516 -0.01089 -0.01091
F4 -0.00195 0.00276 -0.00030
F5 0.00086 -0.00351 0.00369
F6 0.00117 -0.00085 -0.00114
F7 -0.01287 -0.00213 0.00228
F8 0.00666 -0.00216 -0.00040
F9 0.00061 -0.00077 0.00040
F10 0.00072 0.00147 0.00067
F11 0.00007 -0.00020 0.00056
F12 0.00077 -0.00051 -0.00085
F13 0.00027 0.00040 -0.00097
F14 0.00149 -0.00124 0.00020
F15 0.00072 -0.00060 -0.00016
F16 -0.00119 -0.00041 0.00029
F17 0.00104 0.00253 0.00114
F18 -0.01549 -0.00117 0.00557
F19 -0.00056 -0.00129 0.00041
F20 0.00160 0.00364 -0.00075
F21 0.00104 0.00224 -0.00227
F22 -0.00049 -0.00116 0.00134
F23 -0.01989 0.01343 0.00072
F24 -0.00186 0.00106 0.00167
F25 0.00439 0.00258 -0.00087
F26 -0.00012 -0.00191 0.00091
F27 0.00205 0.00010 0.00128
F28 -0.00001 -0.00030 0.00061
Mg1 0.01080 -0.00126 -0.00388
Mg2 -0.00228 -0.00043 0.00012
Mg3 -0.02410 -0.00503 0.00274
Mg4 0.18421 -0.01531 0.01343
Mg5 -0.04658 0.00385 0.00384
Mg6 0.00630 0.00314 -0.00062
Mg7 -0.00304 0.00306 -0.01739
Mg8 -0.00028 -0.00066 0.00299
Mg9 0.00080 0.00307 0.00011
Mg10 -0.00110 -0.00045 0.00020
Sn1 0.00088 -0.00013 0.00681
Sn2 -0.00122 0.00108 -0.00106
Sn3 0.00146 0.00059 0.00376
Sn4 -0.00103 -0.00038 0.00023
Sn5 0.00067 0.00180 -0.00038
Sn6 0.00171 -0.00124 0.00032
Sn7 -0.00227 0.00103 0.00056
Sn8 -0.00203 -0.00337 0.00008

Mg4 moved by 0.00006 0.01500 -0.00001
O1 -0.00209 0.00066 -0.00165
O2 -0.00056 -0.00319 -0.00521
O3 -0.00278 -0.00203 -0.00604
O4 0.00095 0.00537 -0.00180
F1 0.00950 0.02586 0.00262
F2 -0.02145 0.05442 0.01672
F3 0.01319 0.02436 0.00355
F4 -0.00376 -0.00855 0.00455
F5 0.00214 -0.00171 0.00765
F6 0.00172 -0.00519 -0.00331
F7 0.00405 0.02029 -0.01260
F8 0.00071 0.00289 0.00548
F9 0.00106 0.00024 0.00179
F10 0.00047 0.00248 0.00371
F11 -0.00001 -0.00100 0.00041
F12 0.00137 -0.00194 -0.00159
F13 -0.00197 -0.00344 -0.00001
F14 0.00147 -0.00912 0.00115
F15 0.00088 -0.00328 0.00037
F16 -0.00070 -0.00331 0.00320
F17 -0.00045 -0.00529 -0.00427
F18 0.00154 0.01855 -0.00612
F19 0.00019 -0.00928 0.00003
F20 -0.00151 -0.00779 0.00186
F21 0.00159 0.00581 -0.00417
F22 -0.00030 -0.00182 0.00196
F23 -0.01511 0.04359 0.00022
F24 0.00034 0.00081 -0.00170
F25 0.00485 0.00388 0.00058
F26 -0.00104 -0.00349 -0.00001
F27 -0.00110 0.00129 -0.00145
F28 0.00289 -0.00567 0.00236
Mg1 0.00084 0.02668 -0.01957
Mg2 -0.00054 0.01296 0.00030
Mg3 -0.00582 0.00908 -0.00241
Mg4 0.01323 -0.20239 0.00903
Mg5 0.00008 -0.01088 -0.00954
Mg6 0.00297 0.02637 0.00572
Mg7 -0.00311 -0.01643 0.00225
Mg8 0.00251 0.00658 -0.01361
Mg9 0.00055 0.00415 -0.00339
Mg10 -0.00099 0.00349 0.00067
Sn1 0.00022 -0.00610 0.00357
Sn2 -0.00162 0.00138 0.00592
Sn3 -0.00161 0.00473 0.01269
Sn4 -0.00064 0.00759 -0.00026
Sn5 0.00028 0.00196 0.00069
Sn6 0.00186 0.00139 0.00075
Sn7 -0.00246 0.00144 -0.00025
Sn8 -0.00184 -0.00640 -0.00083

Mg4 moved by -0.00006 -0.01500 0.00001
O1 -0.00115 0.00246 -0.00065
O2 -0.00458 -0.00123 0.00470
O3 -0.00498 -0.00582 -0.00253
O4 0.00203 0.00217 -0.00153
F1 -0.00931 -0.02621 -0.00212
F2 0.02445 -0.05911 -0.01896
F3 -0.01293 -0.02345 -0.00351
F4 0.00334 0.00799 -0.00357
F5 -0.00169 0.00042 -0.00835
F6 0.00040 0.00528 0.00267
F7 -0.00284 -0.01965 0.01347
F8 0.00042 -0.00410 -0.00540
F9 0.00044 -0.00100 -0.00174
F10 0.00088 0.00067 -0.00204
F11 0.00002 0.00037 0.00076
F12 0.00103 0.00018 -0.00024
F13 0.00188 0.00410 -0.00170
F14 -0.00165 0.01028 -0.00181
F15 -0.00045 0.00244 -0.00062
F16 0.00010 0.00197 -0.00214
F17 0.00166 0.00502 0.00413
F18 -0.00080 -0.01837 0.00547
F19 -0.00052 0.00930 -0.00024
F20 0.00128 0.00836 -0.00199
F21 0.00156 -0.00125 0.00253
F22 -0.00054 -0.00065 0.00077
F23 0.01273 -0.04023 -0.00102
F24 -0.00044 -0.00124 0.00175
F25 0.00348 0.00122 -0.00268
F26 -0.00030 -0.00130 0.00140
F27 0.00011 -0.00123 0.00300
F28 -0.00207 0.00454 -0.00108
Mg1 -0.00139 -0.02546 0.01884
Mg2 0.00050 -0.01252 -0.00094
Mg3 0.00598 -0.00898 0.00274
Mg4 -0.01499 0.20183 -0.00574
Mg5 0.00052 0.01028 0.00976
Mg6 -0.00307 -0.02650 -0.00605
Mg7 0.00288 0.01475 -0.00340
Mg8 -0.00272 -0.00433 0.01273
Mg9 0.00077 0.00110 0.00609
Mg10 -0.00106 -0.00416 -0.00131
Sn1 0.00124 0.00513 0.00600
Sn2 -0.00123 0.00151 -0.00461
Sn3 0.00384 -0.00450 -0.01354
Sn4 -0.00147 -0.00819 0.00162
Sn5 0.00177 0.00261 -0.00120
Sn6 0.00125 -0.00385 -0.00033
Sn7 -0.00211 0.00025 0.00153
Sn8 -0.00228 -0.00090 0.00105

Mg4 moved by 0.00137 0.00004 0.01494
O1 -0.00162 0.00252 -0.00443
O2 -0.00095 -0.00254 -0.00462
O3 -0.00317 -0.00402 -0.01101
O4 0.00325 0.00247 -0.00730
F1 0.01543 0.00285 0.02293
F2 -0.00587 0.01417 0.01820
F3 0.01051 0.00499 0.02874
F4 0.00024 0.00354 0.00789
F5 -0.00077 0.00439 -0.00181
F6 0.00124 -0.00056 0.00005
F7 -0.00121 -0.01261 0.05438
F8 -0.00081 0.00440 0.00309
F9 -0.00007 0.00203 -0.00758
F10 0.00155 0.00024 -0.00608
F11 0.00004 -0.00142 -0.00233
F12 0.00197 -0.00203 -0.00301
F13 0.00022 0.00165 -0.00251
F14 0.00044 -0.00071 0.00367
F15 -0.00005 0.00053 -0.00128
F16 -0.00020 0.00130 -0.00196
F17 0.00015 -0.00242 0.00112
F18 -0.00304 -0.00276 0.02635
F19 -0.00016 0.00084 0.00220
F20 0.00168 0.00417 0.00437
F21 0.00126 0.00411 -0.00775
F22 -0.00046 -0.00011 -0.00161
F23 -0.00093 0.00041 0.01713
F24 0.00127 -0.00664 -0.00528
F25 0.00397 0.00208 -0.00437
F26 -0.00229 -0.00417 -0.00223
F27 -0.00149 -0.00500 -0.00277
F28 -0.00103 0.00371 -0.00115
Mg1 0.00284 -0.01878 -0.00484
Mg2 -0.00011 -0.00053 -0.00298
Mg3 0.00007 0.00259 -0.01790
Mg4 -0.02920 0.00846 -0.15295
Mg5 0.00041 -0.01013 -0.02342
Mg6 0.00103 0.00550 -0.00724
Mg7 0.01806 0.00368 0.02310
Mg8 -0.00703 -0.01499 0.00833
Mg9 0.00077 0.00062 0.00763
Mg10 -0.00125 -0.00062 0.00301
Sn1 0.00079 -0.00159 0.01625
Sn2 -0.00119 0.00360 0.00818
Sn3 -0.00144 0.01083 0.00344
Sn4 -0.00027 -0.00216 0.00157
Sn5 0.00081 0.00200 0.00478
Sn6 0.00158 -0.00092 0.00461
Sn7 -0.00234 0.00059 0.00828
Sn8 -0.00260 -0.00353 0.00911

Mg4 moved by -0.00137 -0.00004 -0.01494
O1 -0.00162 0.00057 0.00218
O2 -0.00422 -0.00189 0.00417
O3 -0.00458 -0.00383 0.00245
O4 -0.00027 0.00508 0.00399
F1 -0.01590 -0.00351 -0.02240
F2 0.00589 -0.01383 -0.01823
F3 -0.01010 -0.00386 -0.02866
F4 -0.00074 -0.00420 -0.00677
F5 0.00123 -0.00578 0.00103
F6 0.00088 0.00065 -0.00074
F7 0.00211 0.01098 -0.04823
F8 0.00193 -0.00550 -0.00293
F9 0.00156 -0.00276 0.00759
F10 -0.00020 0.00292 0.00774
F11 -0.00004 0.00078 0.00349
F12 0.00042 0.00030 0.00117
F13 -0.00031 -0.00097 0.00084
F14 -0.00060 0.00183 -0.00432
F15 0.00048 -0.00138 0.00100
F16 -0.00041 -0.00266 0.00298
F17 0.00103 0.00214 -0.00134
F18 0.00469 0.00391 -0.02833
F19 -0.00018 -0.00081 -0.00243
F20 -0.00187 -0.00359 -0.00455
F21 0.00187 0.00046 0.00618
F22 -0.00038 -0.00237 0.00435
F23 0.00122 -0.00174 -0.01818
F24 -0.00134 0.00610 0.00530
F25 0.00435 0.00300 0.00226
F26 0.00096 -0.00059 0.00363
F27 0.00050 0.00499 0.00431
F28 0.00185 -0.00481 0.00247
Mg1 -0.00336 0.01977 0.00461
Mg2 0.00007 0.00098 0.00241
Mg3 0.00010 -0.00247 0.01820
Mg4 0.02742 -0.00798 0.14916
Mg5 0.00018 0.00971 0.02387
Mg6 -0.00115 -0.00534 0.00708
Mg7 -0.01789 -0.00532 -0.02383
Mg8 0.00679 0.01705 -0.00929
Mg9 0.00053 0.00466 -0.00490
Mg10 -0.00079 -0.00006 -0.00359
Sn1 0.00069 0.00067 -0.00675
Sn2 -0.00167 -0.00077 -0.00687
Sn3 0.00367 -0.01047 -0.00443
Sn4 -0.00183 0.00157 -0.00029
Sn5 0.00126 0.00262 -0.00530
Sn6 0.00152 -0.00154 -0.00421
Sn7 -0.00222 0.00107 -0.00700
Sn8 -0.00152 -0.00376 -0.00887

Mg5 moved by 0.01500 0.00001 0.00002
O1 -0.00211 0.00161 -0.00115
O2 -0.00136 -0.00214 -0.00234
O3 -0.00433 -0.00445 -0.00425
O4 0.00186 0.00370 -0.00172
F1 0.01658 -0.00711 -0.00036
F2 -0.00150 -0.00403 0.00012
F3 0.02592 0.00870 -0.02731
F4 -0.00074 0.00017 -0.00004
F5 0.02790 0.01057 -0.03045
F6 0.00059 0.00059 -0.00104
F7 -0.00309 -0.00029 -0.00001
F8 0.00249 -0.00205 -0.00039
F9 0.00072 -0.00063 0.00048
F10 0.00069 0.00155 0.00091
F11 0.00009 -0.00028 0.00054
F12 0.00092 -0.00080 -0.00093
F13 0.00016 0.00010 -0.00087
F14 0.00030 0.00171 0.00044
F15 0.00215 -0.00184 -0.00075
F16 -0.00401 -0.00118 0.00017
F17 0.00099 0.00108 0.00049
F18 0.02909 0.00926 0.01635
F19 -0.00157 -0.00379 0.00004
F20 0.01446 -0.00207 -0.00103
F21 0.00097 0.00189 -0.00268
F22 -0.00054 -0.00135 0.00164
F23 0.02346 0.00635 0.01149
F24 -0.00162 0.00114 0.00116
F25 0.00547 0.00335 0.00019
F26 -0.00032 -0.00225 0.00078
F27 0.00140 0.00065 0.00118
F28 0.00025 -0.00065 0.00067
Mg1 0.04550 -0.00191 -0.00327
Mg2 -0.00610 -0.00271 0.00168
Mg3 -0.00623 -0.00252 0.00195
Mg4 0.04675 -0.00092 -0.00343
Mg5 -0.21501 -0.01887 0.03902
Mg6 0.00267 0.00079 -0.00023
Mg7 -0.00019 0.00220 -0.00780
Mg8 -0.00012 0.00135 -0.00009
Mg9 0.00065 0.00564 -0.00542
Mg10 -0.00107 -0.00026 0.00036
Sn1 0.00095 -0.00043 0.00879
Sn2 -0.00122 0.00139 -0.00012
Sn3 0.00103 0.00043 0.00652
Sn4 -0.00088 0.00009 0.00000
Sn5 0.00055 0.00163 -0.00029
Sn6 0.00175 -0.00083 0.00039
Sn7 -0.00236 0.00118 0.00063
Sn8 -0.00194 -0.00380 -0.00002

Mg5 moved by -0.01500 -0.00001 -0.00002
O1 -0.00113 0.00150 -0.00113
O2 -0.00378 -0.00229 0.00185
O3 -0.00342 -0.00339 -0.00432
O4 0.00111 0.00384 -0.00160
F1 -0.01605 0.00603 0.00095
F2 0.00152 0.00441 -0.00046
F3 -0.02711 -0.00862 0.02876
F4 0.00025 -0.00083 0.00109
F5 -0.02665 -0.01113 0.02790
F6 0.00152 -0.00049 0.00038
F7 0.00429 0.00092 0.00040
F8 -0.00136 0.00091 0.00049
F9 0.00077 -0.00012 -0.00046
F10 0.00067 0.00161 0.00075
F11 -0.00009 -0.00036 0.00063
F12 0.00148 -0.00095 -0.00091
F13 -0.00025 0.00056 -0.00082
F14 -0.00048 -0.00054 -0.00111
F15 -0.00173 0.00100 0.00048
F16 0.00342 -0.00018 0.00089
F17 0.00019 -0.00137 -0.00067
F18 -0.03331 -0.01047 -0.01847
F19 0.00125 0.00375 -0.00025
F20 -0.01494 0.00309 0.00082
F21 0.00217 0.00268 0.00106
F22 -0.00029 -0.00113 0.00109
F23 -0.01958 -0.00646 -0.01076
F24 0.00154 -0.00161 -0.00111
F25 0.00285 0.00174 -0.00230
F26 -0.00102 -0.00253 0.00061
F27 -0.00239 -0.00062 0.00035
F28 0.00056 -0.00046 0.00063
Mg1 -0.04606 0.00339 0.00257
Mg2 0.00604 0.00309 -0.00229
Mg3 0.00646 0.00256 -0.00160
Mg4 -0.04703 -0.00004 0.00504
Mg5 0.21640 0.01863 -0.03842
Mg6 -0.00283 -0.00071 0.00001
Mg7 0.00006 -0.00385 0.00679
Mg8 -0.00009 0.00079 -0.00089
Mg9 0.00064 -0.00040 0.00816
Mg10 -0.00097 -0.00041 -0.00097
Sn1 0.00052 -0.00054 0.00073
Sn2 -0.00163 0.00148 0.00144
Sn3 0.00121 -0.00015 -0.00739
Sn4 -0.00122 -0.00068 0.00133
Sn5 0.00150 0.00297 -0.00023
Sn6 0.00136 -0.00163 0.00002
Sn7 -0.00220 0.00049 0.00066
Sn8 -0.00219 -0.00349 0.00026

Mg5 moved by 0.00006 0.01500 -0.00001
O1 -0.00124 0.00179 -0.00316
O2 -0.00174 -0.00203 -0.00252
O3 -0.00276 -0.00295 -0.00641
O4 0.00114 0.00444 -0.00218
F1 -0.00504 0.02885 0.00206
F2 -0.00191 -0.00845 0.00000
F3 0.00862 0.01795 -0.01319
F4 0.00060 -0.00607 0.00158
F5 0.01115 0.01794 -0.01658
F6 0.00196 -0.00562 0.00059
F7 0.00139 -0.00001 0.00471
F8 0.00044 -0.00324 0.00545
F9 0.00071 -0.00060 0.00162
F10 0.00075 0.00173 0.00229
F11 0.00014 -0.00016 0.00204
F12 0.00273 -0.00413 -0.00089
F13 -0.00140 -0.00237 -0.00080
F14 -0.00004 -0.00786 -0.00214
F15 0.00013 -0.00351 0.00514
F16 0.00028 -0.00102 0.00508
F17 0.00055 -0.00854 -0.00197
F18 0.00639 0.02326 0.00182
F19 -0.00195 -0.00834 -0.00043
F20 -0.00381 0.02686 0.00237
F21 0.00083 0.00365 -0.00412
F22 -0.00051 -0.00139 0.00292
F23 0.00458 0.02144 0.00037
F24 -0.00185 0.00282 0.00060
F25 0.00522 0.00507 0.00035
F26 -0.00227 -0.00538 0.00034
F27 0.00126 0.00341 0.00179
F28 0.00170 -0.00352 0.00090
Mg1 -0.00477 -0.00913 -0.00914
Mg2 0.00332 0.02604 -0.00572
Mg3 0.00333 0.02596 -0.00604
Mg4 -0.00361 -0.01061 -0.00894
Mg5 -0.01952 -0.13716 0.04542
Mg6 -0.00088 0.01593 0.00189
Mg7 0.00071 -0.00367 -0.00880
Mg8 -0.00114 0.00559 -0.00515
Mg9 0.00199 0.00039 -0.00764
Mg10 -0.00209 0.00437 -0.00460
Sn1 0.00056 -0.00469 0.00789
Sn2 -0.00181 0.00525 0.00558
Sn3 0.00136 -0.00409 0.00495
Sn4 -0.00128 0.00369 0.00380
Sn5 0.00080 0.00027 -0.00081
Sn6 0.00137 0.00053 -0.00007
Sn7 -0.00261 0.00246 0.00030
Sn8 -0.00176 -0.00516 -0.00052

Mg5 moved by -0.00006 -0.01500 0.00001
O1 -0.00199 0.00133 0.00086
O2 -0.00341 -0.00238 0.00206
O3 -0.00502 -0.00493 -0.00213
O4 0.00185 0.00308 -0.00115
F1 0.00720 -0.03322 -0.00118
F2 0.00203 0.00880 -0.00036
F3 -0.00904 -0.01705 0.01290
F4 -0.00110 0.00542 -0.00055
F5 -0.01059 -0.01945 0.01563
F6 0.00016 0.00572 -0.00122
F7 -0.00020 0.00058 -0.00429
F8 0.00070 0.00209 -0.00541
F9 0.00079 -0.00015 -0.00159
F10 0.00060 0.00142 -0.00063
F11 -0.00013 -0.00047 -0.00086
F12 -0.00034 0.00239 -0.00093
F13 0.00130 0.00304 -0.00090
F14 -0.00013 0.00903 0.00145
F15 0.00029 0.00269 -0.00535
F16 -0.00085 -0.00028 -0.00404
F17 0.00061 0.00826 0.00181
F18 -0.00585 -0.02332 -0.00176
F19 0.00153 0.00833 0.00022
F20 0.00197 -0.02275 -0.00273
F21 0.00232 0.00089 0.00250
F22 -0.00034 -0.00108 -0.00018
F23 -0.00454 -0.02253 -0.00138
F24 0.00175 -0.00326 -0.00054
F25 0.00309 0.00002 -0.00248
F26 0.00093 0.00061 0.00107
F27 -0.00225 -0.00337 -0.00024
F28 -0.00088 0.00241 0.00039
Mg1 0.00420 0.00973 0.00871
Mg2 -0.00338 -0.02540 0.00503
Mg3 -0.00308 -0.02619 0.00651
Mg4 0.00337 0.01053 0.01026
Mg5 0.01962 0.13709 -0.04521
Mg6 0.00072 -0.01585 -0.00211
Mg7 -0.00086 0.00209 0.00775
Mg8 0.00095 -0.00343 0.00421
Mg9 -0.00066 0.00479 0.01040
Mg10 0.00004 -0.00506 0.00395
Sn1 0.00091 0.00379 0.00168
Sn2 -0.00103 -0.00236 -0.00432
Sn3 0.00091 0.00429 -0.00592
Sn4 -0.00083 -0.00431 -0.00244
Sn5 0.00126 0.00431 0.00029
Sn6 0.00173 -0.00300 0.00047
Sn7 -0.00195 -0.00078 0.00098
Sn8 -0.00236 -0.00211 0.00076

Mg5 moved by 0.00137 0.00004 0.01494
O1 -0.00138 0.00275 -0.00688
O2 0.00048 -0.00263 -0.00849
O3 -0.00406 -0.00500 -0.00906
O4 0.00309 0.00151 -0.00634
F1 0.00175 -0.00169 0.01574
F2 0.00058 0.00163 0.00439
F3 -0.02808 -0.01123 0.05957
F4 -0.00065 0.00114 0.00277
F5 -0.02445 -0.01309 0.05267
F6 0.00064 0.00145 0.00206
F7 0.00298 0.00538 -0.00296
F8 -0.00086 0.00428 -0.00142
F9 0.00099 0.00144 -0.00461
F10 0.00061 0.00007 -0.00311
F11 0.00005 -0.00127 -0.00322
F12 0.00197 -0.00146 -0.00259
F13 -0.00114 -0.00069 -0.00323
F14 -0.00002 0.00153 0.00249
F15 -0.00125 0.00458 -0.00128
F16 0.00213 0.00382 -0.00269
F17 0.00069 0.00085 0.00284
F18 0.01660 0.00278 0.03086
F19 0.00038 0.00121 0.00465
F20 0.00118 0.00025 0.01568
F21 0.00070 0.00220 -0.00279
F22 -0.00021 0.00058 -0.00302
F23 0.01270 0.00075 0.02646
F24 0.00070 -0.00144 -0.00496
F25 0.00230 0.00033 -0.00842
F26 -0.00185 -0.00321 -0.00172
F27 -0.00323 -0.00282 -0.00534
F28 0.00093 -0.00097 -0.00100
Mg1 0.00058 -0.00934 -0.02347
Mg2 0.00029 -0.00550 -0.00745
Mg3 0.00030 -0.00624 -0.00680
Mg4 0.00035 -0.00984 -0.02315
Mg5 0.01959 0.04255 -0.17286
Mg6 -0.00008 -0.00187 -0.00494
Mg7 -0.00249 -0.00725 0.01693
Mg8 0.00023 -0.00216 0.00299
Mg9 -0.00238 -0.00433 0.01790
Mg10 -0.00076 -0.00342 0.00254
Sn1 0.00384 0.00348 0.01387
Sn2 -0.00172 0.00360 0.00380
Sn3 0.00215 0.00741 0.01229
Sn4 -0.00118 0.00159 0.00497
Sn5 0.00014 0.00071 0.00640
Sn6 0.00171 -0.00024 0.00604
Sn7 -0.00223 0.00175 0.00623
Sn8 -0.00260 -0.00392 0.00766

Mg5 moved by -0.00137 -0.00004 -0.01494
O1 -0.00187 0.00035 0.00462
O2 -0.00563 -0.00180 0.00801
O3 -0.00369 -0.00283 0.00048
O4 -0.00011 0.00604 0.00301
F1 -0.00163 0.00143 -0.01524
F2 -0.00055 -0.00134 -0.00473
F3 0.02465 0.01050 -0.05618
F4 0.00015 -0.00180 -0.00169
F5 0.02774 0.01335 -0.05667
F6 0.00148 -0.00134 -0.00275
F7 -0.00178 -0.00476 0.00342
F8 0.00199 -0.00538 0.00154
F9 0.00051 -0.00218 0.00464
F10 0.00074 0.00310 0.00478
F11 -0.00005 0.00063 0.00437
F12 0.00041 -0.00027 0.00075
F13 0.00104 0.00134 0.00154
F14 -0.00016 -0.00036 -0.00313
F15 0.00168 -0.00545 0.00098
F16 -0.00272 -0.00516 0.00369
F17 0.00048 -0.00113 -0.00305
F18 -0.01749 -0.00324 -0.03120
F19 -0.00071 -0.00117 -0.00487
F20 -0.00128 0.00011 -0.01586
F21 0.00246 0.00238 0.00114
F22 -0.00063 -0.00306 0.00575
F23 -0.01145 -0.00148 -0.02707
F24 -0.00078 0.00098 0.00501
F25 0.00602 0.00477 0.00639
F26 0.00052 -0.00156 0.00310
F27 0.00220 0.00282 0.00682
F28 -0.00010 -0.00016 0.00232
Mg1 -0.00115 0.01019 0.02328
Mg2 -0.00033 0.00586 0.00691
Mg3 -0.00008 0.00631 0.00709
Mg4 -0.00056 0.00950 0.02421
Mg5 -0.01869 -0.04309 0.17263
Mg6 -0.00007 0.00196 0.00472
Mg7 0.00225 0.00552 -0.01791
Mg8 -0.00043 0.00431 -0.00400
Mg9 0.00379 0.00967 -0.01519
Mg10 -0.00129 0.00275 -0.00311
Sn1 -0.00244 -0.00447 -0.00434
Sn2 -0.00113 -0.00076 -0.00246
Sn3 0.00017 -0.00708 -0.01320
Sn4 -0.00093 -0.00216 -0.00367
Sn5 0.00191 0.00389 -0.00690
Sn6 0.00139 -0.00221 -0.00562
Sn7 -0.00233 -0.00009 -0.00494
Sn8 -0.00151 -0.00339 -0.00743

Mg6 moved by 0.01500 0.00001 0.00002
O1 -0.00052 0.00164 -0.00343
O2 -0.00305 -0.00208 -0.00041
O3 -0.00241 -0.00351 -0.00640
O4 0.00097 0.00395 -0.00213
F1 -0.00128 0.00395 0.00047
F2 0.01659 0.00763 -0.00065
F3 -0.00074 -0.00023 -0.00075
F4 0.02616 -0.00888 -0.02752
F5 -0.00027 -0.00123 -0.00098
F6 0.03086 -0.01194 -0.03435
F7 0.00254 0.00166 -0.00047
F8 -0.00314 0.00010 -0.00023
F9 0.00079 -0.00031 -0.00015
F10 0.00067 0.00174 0.00110
F11 -0.00005 -0.00013 0.00082
F12 0.00302 -0.00156 -0.00075
F13 -0.00163 -0.00106 0.00027
F14 0.02401 -0.00666 0.01127
F15 -0.00345 0.00021 -0.00031
F16 0.00156 0.00076 0.00004
F17 0.02857 -0.00769 0.01333
F18 0.00058 -0.00137 0.00063
F19 0.01374 0.00165 -0.00116
F20 -0.00139 0.00420 0.00018
F21 0.00186 0.00103 0.00075
F22 -0.00034 -0.00118 0.00125
F23 0.00041 -0.00165 0.00025
F24 0.00016 0.00005 -0.00010
F25 0.00411 0.00292 -0.00119
F26 -0.00216 -0.00387 0.00156
F27 -0.00066 0.00013 0.00070
F28 0.00231 -0.00118 0.00100
Mg1 -0.00636 0.00330 0.00159
Mg2 0.04530 0.00078 -0.00433
Mg3 0.04643 0.00084 -0.00348
Mg4 -0.00647 0.00283 0.00229
Mg5 0.00306 -0.00096 -0.00015
Mg6 -0.21631 0.02224 0.04326
Mg7 -0.00004 -0.00109 0.00016
Mg8 -0.00037 -0.00200 -0.00745
Mg9 0.00061 0.00244 0.00200
Mg10 -0.00147 -0.00307 -0.00741
Sn1 0.00071 -0.00050 0.00397
Sn2 -0.00097 0.00073 0.00804
Sn3 0.00135 -0.00032 -0.00102
Sn4 -0.00112 -0.00057 0.00814
Sn5 0.00122 0.00167 0.00010
Sn6 0.00114 -0.00067 0.00036
Sn7 -0.00259 0.00150 0.00079
Sn8 -0.00193 -0.00425 0.00052

Mg6 moved by -0.01500 -0.00001 -0.00002
O1 -0.00271 0.00147 0.00114
O2 -0.00210 -0.00234 -0.00006
O3 -0.00536 -0.00434 -0.00215
O4 0.00201 0.00359 -0.00120
F1 0.00148 -0.00448 0.00002
F2 -0.01622 -0.00666 0.00041
F3 0.00032 0.00093 0.00047
F4 -0.02743 0.00886 0.03031
F5 0.00068 -0.00011 0.00024
F6 -0.02795 0.01128 0.03179
F7 -0.00132 -0.00102 0.00090
F8 0.00425 -0.00123 0.00030
F9 0.00071 -0.00044 0.00017
F10 0.00068 0.00142 0.00056
F11 0.00005 -0.00050 0.00034
F12 -0.00065 -0.00018 -0.00109
F13 0.00153 0.00172 -0.00195
F14 -0.02036 0.00693 -0.01020
F15 0.00390 -0.00105 0.00007
F16 -0.00217 -0.00212 0.00100
F17 -0.03194 0.00836 -0.01550
F18 -0.00017 0.00116 -0.00064
F19 -0.01438 -0.00210 0.00088
F20 0.00121 -0.00359 -0.00033
F21 0.00128 0.00355 -0.00240
F22 -0.00050 -0.00130 0.00148
F23 -0.00034 0.00065 -0.00125
F24 -0.00024 -0.00052 0.00015
F25 0.00421 0.00218 -0.00091
F26 0.00083 -0.00091 -0.00017
F27 -0.00034 -0.00011 0.00083
F28 -0.00148 0.00006 0.00031
Mg1 0.00579 -0.00231 -0.00197
Mg2 -0.04531 -0.00087 0.00341
Mg3 -0.04624 -0.00031 0.00418
Mg4 0.00624 -0.00331 -0.00103
Mg5 -0.00244 0.00064 0.00037
Mg6 0.21682 -0.02225 -0.04311
Mg7 -0.00011 -0.00057 -0.00116
Mg8 0.00018 0.00414 0.00645
Mg9 0.00071 0.00282 0.00072
Mg10 -0.00059 0.00241 0.00684
Sn1 0.00075 -0.00047 0.00558
Sn2 -0.00186 0.00214 -0.00678
Sn3 0.00092 0.00059 0.00010
Sn4 -0.00101 -0.00003 -0.00676
Sn5 0.00084 0.00293 -0.00062
Sn6 0.00196 -0.00179 0.00005
Sn7 -0.00196 0.00017 0.00050
Sn8 -0.00219 -0.00304 -0.00029

Mg6 moved by 0.00006 0.01500 -0.00001
O1 -0.00224 0.00137 0.00116
O2 -0.00322 -0.00233 0.00202
O3 -0.00491 -0.00458 -0.00221
O4 0.00171 0.00327 -0.00065
F1 0.00230 -0.00882 0.00057
F2 0.00779 0.03443 -0.00141
F3 -0.00111 -0.00551 -0.00113
F4 -0.00901 0.01699 0.01364
F5 -0.00060 -0.00643 -0.00132
F6 -0.01041 0.01821 0.01676
F7 0.00080 -0.00250 -0.00528
F8 -0.00034 -0.00094 -0.00446
F9 0.00067 -0.00023 -0.00141
F10 0.00070 0.00137 -0.00075
F11 0.00000 -0.00067 -0.00107
F12 -0.00061 0.00277 -0.00194
F13 0.00171 0.00338 -0.00148
F14 -0.00469 0.02265 -0.00086
F15 -0.00040 -0.00100 -0.00450
F16 -0.00024 -0.00386 -0.00491
F17 -0.00482 0.02149 -0.00082
F18 0.00016 -0.00870 0.00188
F19 0.00065 0.02003 -0.00283
F20 0.00167 -0.00820 0.00018
F21 0.00186 -0.00124 0.00458
F22 -0.00046 -0.00124 0.00001
F23 -0.00002 -0.00896 0.00124
F24 0.00143 -0.00301 0.00012
F25 0.00358 0.00091 -0.00172
F26 0.00109 0.00090 0.00035
F27 -0.00184 -0.00304 0.00060
F28 -0.00134 0.00286 -0.00042
Mg1 -0.00361 0.02587 0.00541
Mg2 0.00345 -0.00897 0.00866
Mg3 0.00408 -0.01079 0.00951
Mg4 -0.00322 0.02636 0.00636
Mg5 0.00107 0.01572 -0.00192
Mg6 0.02097 -0.13309 -0.04792
Mg7 0.00099 0.00378 0.00410
Mg8 -0.00093 -0.00182 0.00781
Mg9 0.00130 0.00711 0.00596
Mg10 -0.00170 -0.00324 0.00837
Sn1 0.00106 0.00431 0.00191
Sn2 -0.00221 -0.00269 -0.00586
Sn3 0.00134 0.00425 -0.00382
Sn4 -0.00122 -0.00458 -0.00487
Sn5 0.00131 0.00446 0.00011
Sn6 0.00172 -0.00294 0.00068
Sn7 -0.00203 -0.00105 0.00106
Sn8 -0.00221 -0.00206 0.00050

Mg6 moved by -0.00006 -0.01500 0.00001
O1 -0.00100 0.00173 -0.00343
O2 -0.00193 -0.00210 -0.00251
O3 -0.00284 -0.00325 -0.00637
O4 0.00127 0.00428 -0.00268
F1 -0.00199 0.00831 -0.00009
F2 -0.00574 -0.03016 0.00152
F3 0.00069 0.00621 0.00083
F4 0.00854 -0.01785 -0.01263
F5 0.00102 0.00510 0.00061
F6 0.01259 -0.01786 -0.01751
F7 0.00042 0.00315 0.00564
F8 0.00144 -0.00014 0.00455
F9 0.00082 -0.00051 0.00143
F10 0.00065 0.00180 0.00241
F11 0.00000 0.00002 0.00223
F12 0.00298 -0.00450 0.00007
F13 -0.00183 -0.00273 -0.00019
F14 0.00447 -0.02138 0.00018
F15 0.00086 0.00010 0.00423
F16 -0.00038 0.00249 0.00601
F17 0.00614 -0.02191 0.00070
F18 0.00025 0.00848 -0.00188
F19 -0.00254 -0.02336 0.00236
F20 -0.00195 0.00878 -0.00032
F21 0.00128 0.00580 -0.00617
F22 -0.00038 -0.00125 0.00273
F23 0.00011 0.00796 -0.00226
F24 -0.00150 0.00253 -0.00008
F25 0.00475 0.00419 -0.00037
F26 -0.00242 -0.00566 0.00103
F27 0.00083 0.00306 0.00093
F28 0.00218 -0.00400 0.00174
Mg1 0.00303 -0.02514 -0.00589
Mg2 -0.00350 0.00975 -0.00931
Mg3 -0.00385 0.01043 -0.00910
Mg4 0.00302 -0.02656 -0.00498
Mg5 -0.00045 -0.01605 0.00214
Mg6 -0.02176 0.13257 0.04755
Mg7 -0.00112 -0.00546 -0.00506
Mg8 0.00072 0.00388 -0.00884
Mg9 0.00000 -0.00183 -0.00328
Mg10 -0.00034 0.00265 -0.00891
Sn1 0.00040 -0.00527 0.00760
Sn2 -0.00064 0.00548 0.00722
Sn3 0.00091 -0.00395 0.00294
Sn4 -0.00088 0.00406 0.00614
Sn5 0.00075 0.00015 -0.00062
Sn6 0.00139 0.00049 -0.00028
Sn7 -0.00253 0.00271 0.00023
Sn8 -0.00191 -0.00524 -0.00026

Mg6 moved by 0.00137 0.00004 0.01494
O1 0.00066 0.00312 -0.00940
O2 -0.00176 -0.00224 -0.00617
O3 -0.00158 -0.00281 -0.01159
O4 0.00163 0.00366 -0.00620
F1 0.00060 -0.00147 0.00511
F2 0.00176 0.00194 0.01456
F3 -0.00067 -0.00117 0.00209
F4 -0.02861 0.01152 0.06056
F5 -0.00012 -0.00226 0.00188
F6 -0.02806 0.01408 0.06069
F7 -0.00082 -0.00455 -0.00119
F8 0.00300 -0.00575 -0.00306
F9 0.00075 0.00089 -0.00428
F10 0.00086 -0.00054 -0.00376
F11 0.00026 -0.00216 -0.00386
F12 -0.00118 0.00114 -0.00730
F13 0.00086 0.00152 -0.00562
F14 0.01313 -0.00060 0.02672
F15 0.00271 -0.00572 -0.00315
F16 -0.00175 -0.00589 -0.00084
F17 0.01654 -0.00143 0.02804
F18 0.00026 -0.00119 0.00245
F19 0.00093 0.00019 0.01565
F20 0.00044 -0.00107 0.00467
F21 0.00148 0.00858 -0.00470
F22 -0.00048 -0.00018 -0.00253
F23 0.00015 -0.00150 0.00239
F24 -0.00134 0.00098 -0.00265
F25 0.00417 0.00258 -0.00238
F26 -0.00023 -0.00199 -0.00425
F27 0.00009 0.00059 -0.00111
F28 -0.00237 0.00234 -0.00523
Mg1 -0.00008 0.00673 -0.00704
Mg2 -0.00011 0.01003 -0.02376
Mg3 0.00045 0.00960 -0.02319
Mg4 -0.00018 0.00595 -0.00646
Mg5 0.00045 0.00179 -0.00474
Mg6 0.02355 -0.04591 -0.17976
Mg7 0.00023 0.00247 0.00305
Mg8 -0.00249 0.00799 0.01693
Mg9 0.00087 0.00639 0.00438
Mg10 -0.00358 0.00660 0.01712
Sn1 0.00068 -0.00459 0.00922
Sn2 0.00054 -0.00543 0.01307
Sn3 0.00112 -0.00218 0.00390
Sn4 0.00006 -0.00785 0.01373
Sn5 0.00104 0.00051 0.00554
Sn6 0.00081 0.00000 0.00798
Sn7 -0.00269 0.00175 0.00841
Sn8 -0.00199 -0.00446 0.00611

Mg6 moved by -0.00137 -0.00004 -0.01494
O1 -0.00390 0.00000 0.00712
O2 -0.00340 -0.00217 0.00571
O3 -0.00618 -0.00505 0.00302
O4 0.00135 0.00387 0.00288
F1 -0.00038 0.00103 -0.00461
F2 -0.00183 -0.00182 -0.01490
F3 0.00024 0.00188 -0.00233
F4 0.02508 -0.01073 -0.05583
F5 0.00054 0.00092 -0.00266
F6 0.03339 -0.01568 -0.06509
F7 0.00204 0.00515 0.00164
F8 -0.00189 0.00463 0.00320
F9 0.00075 -0.00165 0.00431
F10 0.00049 0.00370 0.00542
F11 -0.00026 0.00153 0.00502
F12 0.00359 -0.00291 0.00553
F13 -0.00096 -0.00086 0.00394
F14 -0.01214 0.00151 -0.02702
F15 -0.00226 0.00486 0.00284
F16 0.00115 0.00456 0.00184
F17 -0.01658 0.00138 -0.02850
F18 0.00015 0.00098 -0.00249
F19 -0.00119 -0.00002 -0.01589
F20 -0.00063 0.00159 -0.00483
F21 0.00166 -0.00407 0.00308
F22 -0.00036 -0.00229 0.00526
F23 -0.00007 0.00050 -0.00335
F24 0.00126 -0.00143 0.00270
F25 0.00415 0.00250 0.00027
F26 -0.00111 -0.00277 0.00564
F27 -0.00108 -0.00055 0.00265
F28 0.00316 -0.00343 0.00649
Mg1 -0.00048 -0.00572 0.00673
Mg2 0.00004 -0.00951 0.02335
Mg3 -0.00021 -0.00969 0.02335
Mg4 -0.00005 -0.00646 0.00766
Mg5 0.00017 -0.00212 0.00497
Mg6 -0.02379 0.04637 0.17955
Mg7 -0.00037 -0.00413 -0.00409
Mg8 0.00220 -0.00578 -0.01789
Mg9 0.00043 -0.00113 -0.00161
Mg10 0.00163 -0.00734 -0.01775
Sn1 0.00079 0.00366 0.00033
Sn2 -0.00347 0.00834 -0.01178
Sn3 0.00114 0.00243 -0.00485
Sn4 -0.00210 0.00720 -0.01239
Sn5 0.00102 0.00408 -0.00606
Sn6 0.00228 -0.00247 -0.00758
Sn7 -0.00187 -0.00007 -0.00713
Sn8 -0.00214 -0.00282 -0.00588

Mg7 moved by 0.01500 0.00001 0.00002
O1 -0.00161 0.00241 -0.00091
O2 -0.00321 -0.00412 -0.00204
O3 -0.00425 -0.00348 -0.00484
O4 0.00121 0.00323 -0.00088
F1 -0.00225 -0.00073 0.00085
F2 0.00224 -0.00142 -0.00164
F3 0.01201 0.00206 -0.00084
F4 -0.00375 -0.00130 0.00044
F5 0.00018 -0.00064 -0.00052
F6 0.00112 -0.00008 -0.00028
F7 0.02320 0.00767 0.00673
F8 0.01956 -0.01932 -0.00686
F9 0.00891 0.00202 -0.00615
F10 -0.00398 0.00199 -0.00021
F11 -0.00003 -0.00036 0.00049
F12 0.00113 -0.00094 -0.00094
F13 -0.00044 0.00130 -0.00180
F14 0.00046 0.00102 0.00029
F15 0.00022 -0.00042 -0.00016
F16 -0.00031 -0.00064 0.00046
F17 0.00038 -0.00009 0.00003
F18 0.00048 0.00026 -0.00004
F19 -0.00017 0.00007 -0.00004
F20 -0.00005 0.00045 0.00000
F21 0.00151 0.00238 -0.00093
F22 -0.00036 -0.00120 0.00115
F23 -0.00160 0.00055 -0.00089
F24 0.01489 -0.01604 -0.01001
F25 0.00414 0.00259 -0.00108
F26 -0.00052 -0.00248 0.00076
F27 0.03849 0.01587 0.01191
F28 0.00181 -0.00361 0.00110
Mg1 -0.00035 0.00008 -0.00001
Mg2 0.00004 0.00013 -0.00055
Mg3 0.00015 -0.00276 -0.00684
Mg4 0.00283 -0.00320 0.01838
Mg5 0.00014 0.00060 -0.00222
Mg6 -0.00004 0.00110 0.00019
Mg7 -0.15526 0.00367 0.00251
Mg8 0.02161 0.00505 -0.00291
Mg9 0.00064 0.00254 0.00153
Mg10 -0.00103 -0.00024 -0.00026
Sn1 0.00099 -0.00073 0.00472
Sn2 -0.00157 0.00150 0.00075
Sn3 0.02610 0.00499 -0.00030
Sn4 -0.00331 -0.00008 0.00149
Sn5 -0.00237 0.00231 -0.00008
Sn6 0.00240 -0.00079 0.00082
Sn7 -0.00322 0.00219 -0.00023
Sn8 0.00283 -0.00335 -0.00014

Mg7 moved by -0.01500 -0.00001 -0.00002
O1 -0.00163 0.00070 -0.00136
O2 -0.00195 -0.00031 0.00156
O3 -0.00353 -0.00434 -0.00373
O4 0.00181 0.00433 -0.00244
F1 0.00250 0.00025 -0.00034
F2 -0.00223 0.00175 0.00131
F3 -0.01247 -0.00157 0.00102
F4 0.00328 0.00065 0.00061
F5 0.00024 -0.00069 -0.00022
F6 0.00100 0.00017 -0.00038
F7 -0.02525 -0.00854 -0.00790
F8 -0.01792 0.01695 0.00632
F9 -0.00723 -0.00255 0.00566
F10 0.00532 0.00120 0.00173
F11 0.00003 -0.00028 0.00068
F12 0.00126 -0.00081 -0.00089
F13 0.00036 -0.00062 0.00012
F14 -0.00064 0.00014 -0.00097
F15 0.00021 -0.00043 -0.00011
F16 -0.00030 -0.00071 0.00058
F17 0.00080 -0.00018 -0.00021
F18 -0.00009 -0.00048 0.00000
F19 -0.00017 -0.00007 -0.00018
F20 -0.00015 0.00012 -0.00017
F21 0.00163 0.00220 -0.00071
F22 -0.00049 -0.00128 0.00159
F23 0.00167 -0.00157 -0.00008
F24 -0.01564 0.01709 0.01065
F25 0.00419 0.00251 -0.00103
F26 -0.00081 -0.00230 0.00063
F27 -0.03555 -0.01288 -0.00941
F28 -0.00103 0.00252 0.00020
Mg1 -0.00018 0.00085 -0.00038
Mg2 -0.00008 0.00032 -0.00006
Mg3 0.00002 0.00274 0.00724
Mg4 -0.00295 0.00280 -0.01729
Mg5 0.00041 -0.00093 0.00247
Mg6 -0.00011 -0.00103 -0.00041
Mg7 0.15439 -0.00712 -0.00258
Mg8 -0.02186 -0.00323 0.00188
Mg9 0.00067 0.00273 0.00119
Mg10 -0.00102 -0.00043 -0.00036
Sn1 0.00048 -0.00024 0.00483
Sn2 -0.00129 0.00136 0.00056
Sn3 -0.02375 -0.00451 -0.00057
Sn4 0.00120 -0.00052 -0.00017
Sn5 0.00441 0.00228 -0.00045
Sn6 0.00071 -0.00167 -0.00042
Sn7 -0.00139 -0.00045 0.00143
Sn8 -0.00691 -0.00393 0.00053

Mg7 moved by 0.00006 0.01500 -0.00001
O1 -0.00158 -0.00207 -0.00350
O2 -0.00087 -0.00651 -0.00733
O3 -0.00568 -0.00081 -0.00263
O4 0.00288 0.00673 0.00044
F1 -0.00049 0.00498 -0.00309
F2 -0.00078 0.00059 -0.00419
F3 0.00156 0.02105 -0.01350
F4 0.00252 -0.00618 -0.00318
F5 0.00024 -0.00049 0.00043
F6 0.00116 -0.00104 -0.00111
F7 0.01108 0.02031 0.00051
F8 -0.01658 0.03525 0.01111
F9 0.00352 0.01790 -0.02211
F10 0.00161 0.00429 0.00899
F11 -0.00059 -0.00328 -0.00167
F12 0.00107 -0.00150 -0.00079
F13 -0.00328 -0.00931 -0.00046
F14 -0.00054 -0.00406 -0.00020
F15 0.00026 -0.00117 -0.00034
F16 -0.00030 -0.00110 0.00060
F17 0.00054 -0.00144 -0.00194
F18 0.00095 0.00095 0.00235
F19 -0.00008 -0.00220 0.00024
F20 -0.00008 -0.00155 0.00140
F21 0.00127 0.00409 -0.00163
F22 0.00032 -0.00224 0.00088
F23 0.00012 0.00103 0.00155
F24 -0.01877 0.03565 0.01583
F25 0.00432 0.00331 -0.00101
F26 -0.00011 -0.00308 0.00115
F27 0.02453 0.02154 0.00696
F28 0.00386 -0.01469 0.00087
Mg1 -0.00080 0.00184 -0.00256
Mg2 0.00004 0.00385 0.00001
Mg3 -0.00168 0.00597 0.01666
Mg4 -0.00398 -0.01578 0.00569
Mg5 0.00334 -0.00307 -0.00658
Mg6 -0.00034 0.00467 0.00320
Mg7 0.00440 -0.17875 -0.00012
Mg8 -0.00427 0.01687 -0.00683
Mg9 0.00060 0.00273 0.00164
Mg10 -0.00117 0.00152 0.00047
Sn1 0.00130 -0.00454 0.00388
Sn2 -0.00162 0.00161 0.00093
Sn3 -0.00651 0.02458 -0.00092
Sn4 -0.00060 0.01821 0.00219
Sn5 0.00162 0.00728 0.01026
Sn6 0.00181 0.00545 0.00232
Sn7 -0.00347 0.00790 -0.01268
Sn8 -0.00076 -0.01529 -0.00221

Mg7 moved by -0.00006 -0.01500 0.00001
O1 -0.00165 0.00521 0.00118
O2 -0.00429 0.00211 0.00684
O3 -0.00208 -0.00706 -0.00591
O4 0.00010 0.00080 -0.00375
F1 0.00071 -0.00547 0.00357
F2 0.00082 -0.00030 0.00385
F3 -0.00195 -0.02031 0.01264
F4 -0.00299 0.00549 0.00424
F5 0.00018 -0.00083 -0.00118
F6 0.00096 0.00113 0.00045
F7 -0.01034 -0.01979 -0.00030
F8 0.01994 -0.03928 -0.01279
F9 -0.00214 -0.01871 0.02323
F10 -0.00027 -0.00117 -0.00736
F11 0.00059 0.00263 0.00283
F12 0.00132 -0.00025 -0.00105
F13 0.00317 0.01000 -0.00124
F14 0.00036 0.00522 -0.00045
F15 0.00017 0.00033 0.00008
F16 -0.00030 -0.00025 0.00044
F17 0.00063 0.00116 0.00177
F18 -0.00055 -0.00116 -0.00240
F19 -0.00025 0.00221 -0.00045
F20 -0.00012 0.00213 -0.00155
F21 0.00187 0.00048 -0.00001
F22 -0.00116 -0.00022 0.00185
F23 -0.00005 -0.00198 -0.00254
F24 0.01615 -0.03298 -0.01426
F25 0.00400 0.00179 -0.00109
F26 -0.00123 -0.00171 0.00024
F27 -0.02385 -0.02075 -0.00509
F28 -0.00301 0.01369 0.00042
Mg1 0.00026 -0.00093 0.00218
Mg2 -0.00007 -0.00341 -0.00063
Mg3 0.00193 -0.00595 -0.01635
Mg4 0.00379 0.01538 -0.00426
Mg5 -0.00274 0.00270 0.00683
Mg6 0.00018 -0.00458 -0.00344
Mg7 -0.00545 0.17603 -0.00132
Mg8 0.00404 -0.01466 0.00580
Mg9 0.00071 0.00252 0.00109
Mg10 -0.00087 -0.00218 -0.00108
Sn1 0.00017 0.00356 0.00566
Sn2 -0.00123 0.00127 0.00038
Sn3 0.00873 -0.02432 0.00005
Sn4 -0.00148 -0.01888 -0.00084
Sn5 0.00045 -0.00269 -0.01070
Sn6 0.00129 -0.00791 -0.00188
Sn7 -0.00111 -0.00612 0.01397
Sn8 -0.00334 0.00801 0.00238

Mg7 moved by 0.00137 0.00004 0.01494
O1 -0.00234 -0.00012 0.00499
O2 -0.00414 -0.00304 0.00566
O3 -0.00176 -0.00303 -0.01232
O4 0.00213 0.00370 -0.00822
F1 0.00248 -0.00240 -0.00511
F2 -0.00115 -0.00619 -0.00538
F3 0.00100 -0.01131 0.03784
F4 0.00045 -0.00507 0.00013
F5 0.00092 0.00062 -0.00568
F6 0.00118 -0.00030 -0.00342
F7 0.01021 0.00108 0.02284
F8 -0.00556 0.01000 0.02168
F9 -0.00629 -0.02479 0.06915
F10 -0.00049 0.00395 0.00357
F11 -0.00081 -0.00247 -0.00220
F12 0.00150 -0.00022 -0.00327
F13 -0.00006 -0.00113 0.00283
F14 -0.00003 -0.00247 0.00047
F15 0.00015 -0.00022 -0.00318
F16 -0.00035 -0.00035 -0.00296
F17 0.00045 -0.00090 -0.00409
F18 -0.00175 0.00206 -0.00952
F19 -0.00026 0.00072 -0.00083
F20 0.00004 0.00484 -0.00294
F21 0.00119 0.00430 -0.00497
F22 0.00013 -0.00192 -0.00035
F23 -0.00123 0.00530 -0.00115
F24 -0.00569 0.01033 0.01655
F25 0.00355 0.00124 -0.00438
F26 -0.00228 -0.00226 -0.00223
F27 0.01230 0.00648 0.01590
F28 0.00139 -0.00218 0.00490
Mg1 0.00133 -0.00450 0.00678
Mg2 -0.00045 -0.00088 0.00343
Mg3 -0.00359 0.01328 0.00875
Mg4 0.01683 0.00221 0.02406
Mg5 -0.00696 -0.00826 0.01794
Mg6 0.00057 0.00470 0.00344
Mg7 -0.01044 0.00076 -0.21162
Mg8 -0.00048 0.00760 -0.02023
Mg9 0.00061 0.00346 0.00786
Mg10 -0.00093 -0.00141 0.00547
Sn1 0.00080 0.00050 0.01330
Sn2 -0.00181 -0.00006 0.00902
Sn3 0.00111 0.00307 -0.01358
Sn4 -0.00013 0.00291 -0.00697
Sn5 0.00211 0.01170 0.00128
Sn6 0.00171 -0.00273 -0.00156
Sn7 0.00082 -0.01327 0.01754
Sn8 -0.00600 -0.00330 0.01081

Mg7 moved by -0.00137 -0.00004 -0.01494
O1 -0.00089 0.00321 -0.00719
O2 -0.00104 -0.00137 -0.00604
O3 -0.00601 -0.00481 0.00377
O4 0.00086 0.00387 0.00489
F1 -0.00229 0.00195 0.00560
F2 0.00121 0.00658 0.00506
F3 -0.00133 0.01417 -0.04303
F4 -0.00093 0.00440 0.00087
F5 -0.00051 -0.00196 0.00495
F6 0.00094 0.00040 0.00275
F7 -0.00972 -0.00074 -0.02274
F8 0.00691 -0.01149 -0.02160
F9 0.00685 0.02061 -0.06261
F10 0.00181 -0.00077 -0.00187
F11 0.00080 0.00181 0.00336
F12 0.00089 -0.00152 0.00144
F13 -0.00003 0.00180 -0.00449
F14 -0.00015 0.00364 -0.00118
F15 0.00028 -0.00063 0.00292
F16 -0.00026 -0.00100 0.00401
F17 0.00072 0.00064 0.00390
F18 0.00215 -0.00230 0.00951
F19 -0.00008 -0.00072 0.00060
F20 -0.00024 -0.00430 0.00278
F21 0.00196 0.00027 0.00334
F22 -0.00096 -0.00058 0.00309
F23 0.00132 -0.00632 0.00014
F24 0.00552 -0.01070 -0.01672
F25 0.00477 0.00386 0.00228
F26 0.00095 -0.00251 0.00363
F27 -0.01329 -0.00638 -0.01461
F28 -0.00058 0.00105 -0.00357
Mg1 -0.00188 0.00546 -0.00717
Mg2 0.00043 0.00133 -0.00402
Mg3 0.00386 -0.01341 -0.00831
Mg4 -0.01742 -0.00266 -0.02304
Mg5 0.00763 0.00801 -0.01782
Mg6 -0.00073 -0.00465 -0.00362
Mg7 0.01199 -0.00052 0.20997
Mg8 0.00026 -0.00536 0.01920
Mg9 0.00071 0.00181 -0.00515
Mg10 -0.00111 0.00075 -0.00609
Sn1 0.00066 -0.00146 -0.00375
Sn2 -0.00105 0.00290 -0.00771
Sn3 0.00117 -0.00299 0.01266
Sn4 -0.00198 -0.00350 0.00827
Sn5 -0.00003 -0.00699 -0.00186
Sn6 0.00139 0.00027 0.00191
Sn7 -0.00541 0.01486 -0.01621
Sn8 0.00187 -0.00400 -0.01053

Mg8 moved by 0.01500 0.00001 0.00002
O1 -0.00231 0.00360 -0.00286
O2 -0.00264 -0.00307 -0.00010
O3 -0.00396 -0.00332 -0.00367
O4 0.00121 0.00340 -0.00216
F1 0.00220 0.00126 -0.00122
F2 -0.00247 0.00066 0.00047
F3 -0.00373 0.00145 -0.00033
F4 0.01201 -0.00199 0.00015
F5 0.00028 -0.00056 -0.00032
F6 0.00103 0.00003 -0.00046
F7 0.01884 0.01756 -0.00619
F8 0.02482 -0.00887 0.00742
F9 -0.00445 -0.00090 -0.00116
F10 0.00826 -0.00040 -0.00483
F11 0.00006 -0.00033 0.00037
F12 0.00124 -0.00095 -0.00094
F13 0.01498 0.01541 -0.01110
F14 -0.00168 -0.00036 -0.00064
F15 0.00021 -0.00046 -0.00020
F16 -0.00029 -0.00069 0.00050
F17 0.00084 -0.00049 -0.00018
F18 -0.00002 -0.00016 0.00008
F19 -0.00012 -0.00020 -0.00005
F20 -0.00010 0.00022 -0.00002
F21 0.00156 0.00240 -0.00086
F22 -0.00043 -0.00123 0.00129
F23 0.00060 -0.00099 0.00017
F24 -0.00052 -0.00110 -0.00093
F25 0.00410 0.00259 -0.00097
F26 -0.00077 -0.00249 0.00044
F27 0.00095 0.00305 0.00120
F28 0.04388 -0.01949 0.01337
Mg1 -0.00020 0.00059 -0.00043
Mg2 -0.00005 0.00061 -0.00013
Mg3 0.00363 0.00321 0.01823
Mg4 0.00009 0.00238 -0.00631
Mg5 0.00030 -0.00121 0.00045
Mg6 -0.00040 -0.00077 -0.00239
Mg7 0.02164 -0.00491 -0.00291
Mg8 -0.15967 0.00266 -0.00162
Mg9 0.00063 0.00258 0.00142
Mg10 -0.00107 -0.00025 -0.00012
Sn1 0.00058 -0.00070 0.00488
Sn2 -0.00127 0.00158 0.00076
Sn3 -0.00097 -0.00008 0.00037
Sn4 0.02439 -0.00546 0.00099
Sn5 0.00189 0.00181 0.00031
Sn6 -0.00174 -0.00120 0.00036
Sn7 0.00171 0.00053 0.00034
Sn8 -0.00303 -0.00496 -0.00044

Mg8 moved by -0.01500 -0.00001 -0.00002
O1 -0.00093 -0.00049 0.00058
O2 -0.00252 -0.00135 -0.00036
O3 -0.00377 -0.00455 -0.00490
O4 0.00174 0.00413 -0.00116
F1 -0.00200 -0.00173 0.00173
F2 0.00253 -0.00034 -0.00080
F3 0.00333 -0.00076 0.00006
F4 -0.01254 0.00156 0.00137
F5 0.00014 -0.00078 -0.00042
F6 0.00109 0.00006 -0.00020
F7 -0.01713 -0.01576 0.00599
F8 -0.02702 0.00929 -0.00897
F9 0.00594 0.00011 0.00103
F10 -0.00673 0.00335 0.00596
F11 -0.00006 -0.00030 0.00079
F12 0.00116 -0.00079 -0.00090
F13 -0.01583 -0.01631 0.01004
F14 0.00151 0.00156 0.00000
F15 0.00022 -0.00038 -0.00007
F16 -0.00031 -0.00066 0.00055
F17 0.00032 0.00022 -0.00002
F18 0.00043 -0.00006 -0.00009
F19 -0.00022 0.00019 -0.00018
F20 -0.00010 0.00034 -0.00014
F21 0.00158 0.00217 -0.00078
F22 -0.00041 -0.00125 0.00145
F23 -0.00052 0.00000 -0.00117
F24 0.00046 0.00062 0.00098
F25 0.00421 0.00250 -0.00113
F26 -0.00058 -0.00228 0.00094
F27 -0.00199 -0.00306 0.00033
F28 -0.03889 0.01518 -0.01100
Mg1 -0.00035 0.00035 0.00004
Mg2 0.00004 -0.00017 -0.00048
Mg3 -0.00330 -0.00325 -0.01806
Mg4 -0.00037 -0.00280 0.00762
Mg5 0.00033 0.00089 -0.00023
Mg6 0.00017 0.00085 0.00220
Mg7 -0.02184 0.00358 0.00186
Mg8 0.15872 0.00157 0.00153
Mg9 0.00068 0.00268 0.00129
Mg10 -0.00097 -0.00043 -0.00049
Sn1 0.00089 -0.00026 0.00467
Sn2 -0.00157 0.00129 0.00056
Sn3 0.00323 0.00037 -0.00130
Sn4 -0.02642 0.00465 0.00039
Sn5 0.00018 0.00279 -0.00082
Sn6 0.00483 -0.00125 0.00002
Sn7 -0.00623 0.00114 0.00109
Sn8 -0.00113 -0.00241 0.00059

Mg8 moved by 0.00006 0.01500 -0.00001
O1 -0.00281 -0.00335 0.00587
O2 -0.00272 -0.00660 0.00212
O3 -0.00552 -0.00160 -0.00629
O4 0.00377 0.00559 -0.00350
F1 0.00086 0.00041 0.00414
F2 0.00063 0.00568 0.00307
F3 -0.00297 -0.00529 0.00363
F4 -0.00185 0.02091 0.01378
F5 0.00006 -0.00179 0.00039
F6 0.00107 0.00031 -0.00122
F7 0.01855 0.03750 -0.01199
F8 -0.01098 0.01980 -0.00082
F9 -0.00026 0.00230 -0.00842
F10 -0.00200 0.01805 0.02263
F11 -0.00074 -0.00147 0.00108
F12 0.00096 0.00032 -0.00025
F13 0.01575 0.03126 -0.01496
F14 -0.00016 0.00193 -0.00257
F15 0.00023 -0.00085 -0.00014
F16 -0.00034 -0.00142 0.00074
F17 -0.00026 0.00107 -0.00310
F18 0.00025 -0.00149 0.00175
F19 -0.00021 -0.00185 -0.00163
F20 -0.00019 -0.00196 -0.00043
F21 0.00179 0.00225 -0.00059
F22 0.00032 -0.00458 0.00359
F23 0.00049 -0.00518 -0.00049
F24 0.00325 -0.00986 -0.00022
F25 0.00435 0.00189 -0.00178
F26 -0.00054 -0.00110 0.00181
F27 -0.00393 -0.01430 0.00056
F28 -0.02571 0.02151 -0.00645
Mg1 -0.00032 0.00410 -0.00054
Mg2 0.00046 0.00153 0.00221
Mg3 0.00420 -0.01594 -0.00396
Mg4 0.00167 0.00523 -0.01569
Mg5 0.00059 0.00434 -0.00319
Mg6 -0.00317 -0.00278 0.00710
Mg7 0.00413 0.01487 0.00557
Mg8 -0.00070 -0.17338 -0.00093
Mg9 0.00083 0.00442 0.00039
Mg10 -0.00093 -0.00049 -0.00068
Sn1 0.00046 0.00075 0.00518
Sn2 -0.00180 -0.00111 0.00124
Sn3 0.00059 0.01881 -0.00199
Sn4 0.00599 0.02443 0.00110
Sn5 0.00074 0.00956 -0.00234
Sn6 0.00099 0.00373 -0.01041
Sn7 -0.00331 -0.01034 0.00320
Sn8 -0.00158 0.00420 0.01348

Mg8 moved by -0.00006 -0.01500 0.00001
O1 -0.00044 0.00645 -0.00816
O2 -0.00242 0.00216 -0.00264
O3 -0.00224 -0.00622 -0.00226
O4 -0.00080 0.00198 0.00020
F1 -0.00062 -0.00085 -0.00364
F2 -0.00060 -0.00533 -0.00342
F3 0.00256 0.00602 -0.00390
F4 0.00139 -0.02164 -0.01340
F5 0.00036 0.00045 -0.00113
F6 0.00105 -0.00023 0.00055
F7 -0.01518 -0.03403 0.01064
F8 0.01164 -0.02084 0.00071
F9 0.00175 -0.00300 0.00842
F10 0.00327 -0.01488 -0.02003
F11 0.00075 0.00083 0.00008
F12 0.00143 -0.00207 -0.00158
F13 -0.01835 -0.03355 0.01474
F14 -0.00002 -0.00080 0.00190
F15 0.00020 0.00000 -0.00013
F16 -0.00026 0.00006 0.00031
F17 0.00143 -0.00135 0.00289
F18 0.00015 0.00128 -0.00176
F19 -0.00012 0.00183 0.00142
F20 -0.00001 0.00252 0.00027
F21 0.00135 0.00233 -0.00105
F22 -0.00116 0.00212 -0.00086
F23 -0.00042 0.00420 -0.00048
F24 -0.00334 0.00937 0.00025
F25 0.00397 0.00321 -0.00032
F26 -0.00079 -0.00369 -0.00043
F27 0.00295 0.01420 0.00095
F28 0.02828 -0.02338 0.00812
Mg1 -0.00022 -0.00316 0.00014
Mg2 -0.00049 -0.00105 -0.00281
Mg3 -0.00393 0.01591 0.00448
Mg4 -0.00188 -0.00568 0.01691
Mg5 0.00002 -0.00467 0.00339
Mg6 0.00299 0.00290 -0.00728
Mg7 -0.00430 -0.01660 -0.00661
Mg8 -0.00046 0.17655 -0.00025
Mg9 0.00048 0.00084 0.00233
Mg10 -0.00112 -0.00017 0.00007
Sn1 0.00100 -0.00173 0.00436
Sn2 -0.00106 0.00397 0.00008
Sn3 0.00169 -0.01847 0.00109
Sn4 -0.00813 -0.02502 0.00029
Sn5 0.00131 -0.00497 0.00185
Sn6 0.00213 -0.00618 0.01088
Sn7 -0.00123 0.01200 -0.00197
Sn8 -0.00257 -0.01160 -0.01322

Mg8 moved by 0.00137 0.00004 0.01494
O1 -0.00376 0.00278 0.00469
O2 -0.00292 0.00004 0.00638
O3 -0.00266 -0.00521 -0.01309
O4 0.00355 0.00117 -0.00802
F1 -0.00095 0.00565 -0.00529
F2 0.00246 0.00204 -0.00521
F3 0.00052 0.00509 -0.00056
F4 0.00124 0.01197 0.03881
F5 0.00050 -0.00029 -0.00374
F6 0.00152 -0.00123 -0.00524
F7 -0.00490 -0.00942 0.02185
F8 0.01107 -0.00168 0.02289
F9 -0.00070 -0.00301 0.00281
F10 -0.00619 0.02344 0.07006
F11 0.00055 0.00001 -0.00117
F12 0.00116 -0.00039 -0.00399
F13 -0.00561 -0.00956 0.01586
F14 -0.00122 -0.00519 -0.00077
F15 0.00022 -0.00128 -0.00349
F16 -0.00040 -0.00128 -0.00267
F17 -0.00129 -0.00121 -0.01056
F18 0.00000 0.00151 -0.00323
F19 -0.00011 -0.00433 -0.00291
F20 -0.00013 -0.00028 -0.00080
F21 0.00135 0.00432 -0.00470
F22 -0.00139 0.00077 -0.00140
F23 0.00001 0.00265 0.00021
F24 -0.00004 0.00131 0.00367
F25 0.00395 0.00139 -0.00423
F26 -0.00161 -0.00264 -0.00256
F27 0.00048 0.00173 0.00507
F28 0.01478 -0.00819 0.01586
Mg1 -0.00057 0.00129 0.00374
Mg2 0.00136 0.00492 0.00623
Mg3 0.01718 -0.00185 0.02378
Mg4 -0.00353 -0.01299 0.00915
Mg5 0.00070 -0.00489 0.00362
Mg6 -0.00704 0.00825 0.01767
Mg7 -0.00043 -0.00751 -0.02021
Mg8 -0.01497 -0.00077 -0.21224
Mg9 0.00060 0.00402 0.00725
Mg10 -0.00084 -0.00070 0.00632
Sn1 0.00064 0.00041 0.01166
Sn2 -0.00208 -0.00037 0.01122
Sn3 0.00217 -0.00317 -0.00827
Sn4 -0.00101 -0.00328 -0.01263
Sn5 0.00119 0.00357 -0.00226
Sn6 0.00265 -0.01081 0.00225
Sn7 -0.00625 0.00098 0.01148
Sn8 0.00074 0.01226 0.01670

Mg8 moved by -0.00137 -0.00004 -0.01494
O1 0.00049 0.00031 -0.00688
O2 -0.00223 -0.00444 -0.00678
O3 -0.00510 -0.00267 0.00452
O4 -0.00059 0.00636 0.00471
F1 0.00119 -0.00619 0.00580
F2 -0.00246 -0.00174 0.00487
F3 -0.00093 -0.00438 0.00024
F4 -0.00168 -0.01488 -0.04263
F5 -0.00009 -0.00104 0.00299
F6 0.00060 0.00133 0.00458
F7 0.00635 0.01043 -0.02148
F8 -0.01069 0.00086 -0.02312
F9 0.00217 0.00224 -0.00274
F10 0.00668 -0.01698 -0.06179
F11 -0.00054 -0.00062 0.00235
F12 0.00123 -0.00136 0.00215
F13 0.00542 0.01014 -0.01776
F14 0.00106 0.00638 0.00008
F15 0.00021 0.00044 0.00323
F16 -0.00020 -0.00007 0.00371
F17 0.00246 0.00095 0.01039
F18 0.00041 -0.00174 0.00321
F19 -0.00023 0.00435 0.00269
F20 -0.00007 0.00085 0.00063
F21 0.00180 0.00024 0.00308
F22 0.00054 -0.00322 0.00414
F23 0.00006 -0.00364 -0.00124
F24 -0.00002 -0.00178 -0.00360
F25 0.00437 0.00370 0.00213
F26 0.00027 -0.00213 0.00395
F27 -0.00149 -0.00170 -0.00351
F28 -0.01396 0.00700 -0.01483
Mg1 0.00003 -0.00037 -0.00410
Mg2 -0.00140 -0.00450 -0.00684
Mg3 -0.01732 0.00186 -0.02367
Mg4 0.00335 0.01269 -0.00782
Mg5 -0.00009 0.00460 -0.00337
Mg6 0.00693 -0.00825 -0.01799
Mg7 0.00027 0.00576 0.01916
Mg8 0.01651 0.00120 0.21050
Mg9 0.00072 0.00123 -0.00453
Mg10 -0.00120 0.00002 -0.00694
Sn1 0.00082 -0.00135 -0.00212
Sn2 -0.00077 0.00324 -0.00991
Sn3 0.00009 0.00345 0.00731
Sn4 -0.00107 0.00288 0.01396
Sn5 0.00086 0.00104 0.00170
Sn6 0.00047 0.00824 -0.00191
Sn7 0.00168 0.00071 -0.01014
Sn8 -0.00488 -0.01946 -0.01639

Mg9 moved by 0.01500 0.00001 0.00002
O1 -0.00173 0.00123 -0.00122
O2 -0.00299 -0.00267 0.00040
O3 -0.00206 -0.00247 -0.00333
O4 -0.00338 0.00521 0.00041
F1 0.00019 -0.00024 0.00039
F2 -0.00002 0.00025 -0.00025
F3 -0.00029 0.00027 -0.00015
F4 -0.00018 -0.00042 0.00068
F5 0.01200 0.00092 0.00066
F6 -0.00274 -0.00038 -0.00041
F7 0.00062 0.00031 0.00022
F8 0.00056 -0.00058 0.00010
F9 0.00093 -0.00053 0.00004
F10 0.00041 0.00061 0.00063
F11 -0.00650 0.00074 -0.00287
F12 0.00297 -0.00425 -0.00079
F13 0.00003 0.00026 -0.00065
F14 -0.00032 0.00073 -0.00004
F15 0.02776 -0.02972 -0.01338
F16 0.03605 0.01428 0.01412
F17 0.00109 0.00053 0.00064
F18 -0.00149 0.00052 -0.00061
F19 0.00199 -0.00128 -0.00140
F20 -0.00251 -0.00031 0.00102
F21 0.00106 0.00594 -0.00296
F22 0.00852 0.00378 -0.01210
F23 0.00038 -0.00024 -0.00020
F24 0.00006 -0.00006 0.00001
F25 0.03174 0.03799 0.01082
F26 -0.00094 -0.00028 -0.00040
F27 -0.00055 0.00021 0.00069
F28 0.00042 -0.00064 0.00075
Mg1 0.00323 -0.00293 0.01708
Mg2 0.00004 -0.00339 -0.00832
Mg3 0.00025 -0.00016 -0.00012
Mg4 -0.00028 -0.00032 0.00078
Mg5 0.00035 0.00115 -0.00299
Mg6 -0.00013 0.00070 0.00012
Mg7 -0.00009 -0.00089 -0.00054
Mg8 -0.00013 0.00125 -0.00053
Mg9 -0.14021 -0.03317 -0.00378
Mg10 0.02033 0.00302 -0.00227
Sn1 0.01987 -0.00092 0.00454
Sn2 -0.00394 0.00185 0.00186
Sn3 0.00120 -0.00020 -0.00065
Sn4 -0.00108 -0.00027 0.00037
Sn5 0.00552 0.00389 0.00015
Sn6 -0.00068 -0.00011 0.00005
Sn7 -0.00221 0.00060 0.00033
Sn8 -0.00312 0.00017 0.00314

Mg9 moved by -0.01500 -0.00001 -0.00002
O1 -0.00149 0.00186 -0.00105
O2 -0.00220 -0.00177 -0.00086
O3 -0.00567 -0.00531 -0.00520
O4 0.00630 0.00233 -0.00373
F1 0.00003 -0.00026 0.00012
F2 0.00005 0.00008 -0.00009
F3 -0.00014 0.00042 -0.00012
F4 -0.00032 -0.00023 0.00037
F5 -0.01157 -0.00200 -0.00189
F6 0.00483 0.00049 -0.00024
F7 0.00060 0.00032 0.00020
F8 0.00057 -0.00055 0.00000
F9 0.00057 -0.00022 -0.00002
F10 0.00094 0.00254 0.00103
F11 0.00653 -0.00143 0.00422
F12 -0.00055 0.00250 -0.00105
F13 -0.00013 0.00041 -0.00104
F14 0.00014 0.00044 -0.00063
F15 -0.02803 0.03077 0.01413
F16 -0.03264 -0.01381 -0.01114
F17 0.00008 -0.00079 -0.00082
F18 0.00191 -0.00072 0.00057
F19 -0.00230 0.00129 0.00118
F20 0.00228 0.00087 -0.00118
F21 0.00206 -0.00132 0.00129
F22 -0.00967 -0.00636 0.01520
F23 -0.00028 -0.00075 -0.00076
F24 -0.00013 -0.00041 0.00005
F25 -0.02475 -0.03573 -0.01390
F26 -0.00042 -0.00450 0.00178
F27 -0.00046 -0.00019 0.00085
F28 0.00040 -0.00048 0.00056
Mg1 -0.00390 0.00385 -0.01729
Mg2 -0.00003 0.00381 0.00766
Mg3 -0.00004 0.00014 0.00048
Mg4 0.00001 -0.00009 0.00049
Mg5 0.00035 -0.00146 0.00317
Mg6 -0.00003 -0.00063 -0.00034
Mg7 -0.00006 -0.00078 -0.00046
Mg8 -0.00008 0.00090 -0.00044
Mg9 0.13965 0.03736 0.00434
Mg10 -0.02232 -0.00340 0.00173
Sn1 -0.01824 -0.00023 0.00496
Sn2 0.00107 0.00100 -0.00052
Sn3 0.00106 0.00047 -0.00028
Sn4 -0.00102 -0.00033 0.00095
Sn5 -0.00353 0.00068 -0.00079
Sn6 0.00386 -0.00243 0.00045
Sn7 -0.00234 0.00106 0.00095
Sn8 -0.00101 -0.00741 -0.00289

Mg9 moved by 0.00006 0.01500 -0.00001
O1 -0.00402 0.00481 -0.00039
O2 -0.00042 0.00111 0.00119
O3 -0.00591 -0.01085 -0.00552
O4 0.00403 -0.00576 -0.00908
F1 0.00013 -0.00218 0.00146
F2 0.00009 -0.00198 -0.00023
F3 -0.00020 0.00058 0.00051
F4 -0.00015 -0.00142 -0.00056
F5 0.00246 0.02179 -0.01821
F6 0.00353 -0.00531 -0.00435
F7 0.00060 -0.00012 -0.00003
F8 0.00062 -0.00131 -0.00041
F9 0.00132 -0.00166 -0.00037
F10 0.00028 -0.00190 -0.00158
F11 0.00150 0.00362 0.01039
F12 0.00397 -0.01426 0.00044
F13 0.00034 -0.00019 -0.00049
F14 -0.00009 -0.00053 -0.00253
F15 -0.03217 0.05416 0.02255
F16 0.01322 0.01942 0.00184
F17 0.00031 -0.00458 -0.00049
F18 0.00011 0.00129 0.00252
F19 -0.00092 0.00085 -0.00425
F20 -0.00074 0.00563 -0.00332
F21 0.00107 -0.00425 0.00202
F22 0.00464 0.01614 -0.02218
F23 0.00082 0.00062 0.00226
F24 -0.00056 0.00097 -0.00131
F25 0.04638 0.06406 0.01612
F26 -0.00330 -0.01102 0.00221
F27 -0.00020 0.00119 -0.00013
F28 0.00035 -0.00102 0.00047
Mg1 -0.00459 -0.01522 0.00429
Mg2 -0.00205 0.00560 0.01668
Mg3 0.00013 0.00353 0.00113
Mg4 -0.00057 0.00134 -0.00136
Mg5 0.00336 -0.00233 -0.00723
Mg6 -0.00027 0.00450 0.00368
Mg7 -0.00017 -0.00072 0.00033
Mg8 -0.00015 0.00286 0.00091
Mg9 -0.03177 -0.18338 -0.00437
Mg10 -0.00361 0.01504 -0.00696
Sn1 0.00654 0.01950 0.01113
Sn2 -0.00197 0.01922 -0.00055
Sn3 0.00158 -0.00244 -0.00028
Sn4 -0.00132 -0.00018 0.00147
Sn5 0.00258 -0.00941 -0.00549
Sn6 0.00063 0.00466 -0.01363
Sn7 -0.00156 0.00854 0.00184
Sn8 -0.00390 0.00098 0.00989

Mg9 moved by -0.00006 -0.01500 0.00001
O1 0.00079 -0.00170 -0.00190
O2 -0.00474 -0.00553 -0.00166
O3 -0.00186 0.00296 -0.00303
O4 -0.00107 0.01331 0.00579
F1 0.00009 0.00168 -0.00097
F2 -0.00006 0.00231 -0.00011
F3 -0.00023 0.00010 -0.00077
F4 -0.00034 0.00077 0.00161
F5 -0.00211 -0.02322 0.01831
F6 -0.00144 0.00545 0.00369
F7 0.00061 0.00075 0.00045
F8 0.00051 0.00018 0.00051
F9 0.00018 0.00090 0.00040
F10 0.00107 0.00507 0.00325
F11 -0.00149 -0.00421 -0.00922
F12 -0.00162 0.01239 -0.00225
F13 -0.00044 0.00086 -0.00119
F14 -0.00009 0.00170 0.00186
F15 0.02962 -0.05161 -0.02051
F16 -0.01338 -0.02075 -0.00062
F17 0.00086 0.00432 0.00029
F18 0.00030 -0.00154 -0.00253
F19 0.00057 -0.00080 0.00404
F20 0.00054 -0.00505 0.00319
F21 0.00209 0.00881 -0.00366
F22 -0.00537 -0.01875 0.02411
F23 -0.00073 -0.00162 -0.00322
F24 0.00048 -0.00144 0.00136
F25 -0.04220 -0.06308 -0.02006
F26 0.00197 0.00623 -0.00080
F27 -0.00080 -0.00118 0.00167
F28 0.00047 -0.00009 0.00084
Mg1 0.00397 0.01615 -0.00484
Mg2 0.00197 -0.00521 -0.01725
Mg3 0.00007 -0.00355 -0.00075
Mg4 0.00031 -0.00172 0.00263
Mg5 -0.00271 0.00207 0.00742
Mg6 0.00013 -0.00444 -0.00388
Mg7 0.00002 -0.00093 -0.00134
Mg8 -0.00005 -0.00072 -0.00189
Mg9 0.03968 0.18983 0.00645
Mg10 0.00162 -0.01580 0.00642
Sn1 -0.00493 -0.02054 -0.00167
Sn2 -0.00091 -0.01629 0.00185
Sn3 0.00068 0.00273 -0.00066
Sn4 -0.00078 -0.00043 -0.00014
Sn5 -0.00056 0.01403 0.00506
Sn6 0.00250 -0.00724 0.01403
Sn7 -0.00300 -0.00688 -0.00059
Sn8 -0.00021 -0.00826 -0.00970

Mg9 moved by 0.00137 0.00004 0.01494
O1 0.00101 0.00274 -0.00956
O2 -0.00174 -0.00251 -0.00934
O3 -0.00470 -0.00511 0.00096
O4 -0.00005 0.00248 0.00093
F1 0.00017 0.00394 -0.00224
F2 -0.00005 0.00086 -0.00084
F3 0.00022 0.00163 -0.00487
F4 -0.00009 -0.00076 -0.00238
F5 0.00109 -0.01798 0.04945
F6 0.00170 -0.00451 -0.00059
F7 0.00062 0.00113 -0.00306
F8 0.00047 -0.00037 -0.00287
F9 0.00116 -0.00064 -0.00191
F10 0.00010 -0.00060 -0.00213
F11 -0.00244 0.00255 0.00206
F12 0.00185 -0.00169 0.00360
F13 -0.00119 0.00041 -0.00373
F14 -0.00011 -0.00029 -0.00417
F15 -0.01209 0.01808 0.02486
F16 0.01463 0.00318 0.02537
F17 0.00075 -0.00334 0.00080
F18 -0.00043 0.00465 -0.00117
F19 -0.00146 -0.00604 -0.00574
F20 0.00236 -0.00173 -0.00540
F21 0.00211 -0.00220 0.00349
F22 -0.01289 -0.02305 0.07311
F23 -0.00149 0.00056 -0.01064
F24 -0.00035 -0.00032 -0.00268
F25 0.02225 0.02636 0.01785
F26 -0.00037 -0.00326 0.00459
F27 -0.00096 -0.00071 -0.00195
F28 0.00043 0.00009 -0.00143
Mg1 0.01728 0.00157 0.02264
Mg2 -0.00419 0.01399 0.00852
Mg3 -0.00029 -0.00091 0.00354
Mg4 0.00109 -0.00495 0.00681
Mg5 -0.00648 -0.00903 0.01704
Mg6 0.00056 0.00473 0.00283
Mg7 0.00008 -0.00056 0.00599
Mg8 -0.00005 0.00013 0.00540
Mg9 -0.01693 -0.00704 -0.22504
Mg10 -0.00180 0.00567 -0.01976
Sn1 0.00509 0.00506 -0.00212
Sn2 -0.00080 0.00465 -0.00687
Sn3 0.00017 0.00197 0.00969
Sn4 -0.00147 -0.00141 0.00892
Sn5 -0.00457 0.00394 0.01293
Sn6 0.00587 -0.01546 0.01763
Sn7 -0.00185 -0.00024 -0.00058
Sn8 -0.00221 0.00436 0.00204

Mg9 moved by -0.00137 -0.00004 -0.01494
O1 -0.00423 0.00038 0.00726
O2 -0.00341 -0.00192 0.00887
O3 -0.00308 -0.00275 -0.00958
O4 0.00306 0.00503 -0.00434
F1 0.00006 -0.00440 0.00274
F2 0.00008 -0.00052 0.00051
F3 -0.00064 -0.00093 0.00459
F4 -0.00040 0.00011 0.00343
F5 -0.00070 0.01412 -0.04503
F6 0.00039 0.00463 -0.00002
F7 0.00060 -0.00049 0.00347
F8 0.00066 -0.00076 0.00296
F9 0.00033 -0.00009 0.00192
F10 0.00126 0.00378 0.00379
F11 0.00249 -0.00322 -0.00093
F12 0.00054 -0.00003 -0.00546
F13 0.00109 0.00025 0.00203
F14 -0.00006 0.00145 0.00350
F15 0.01222 -0.01847 -0.02521
F16 -0.01446 -0.00425 -0.02409
F17 0.00043 0.00306 -0.00095
F18 0.00083 -0.00485 0.00117
F19 0.00110 0.00598 0.00550
F20 -0.00252 0.00227 0.00524
F21 0.00104 0.00677 -0.00511
F22 0.01367 0.02393 -0.07760
F23 0.00157 -0.00153 0.00963
F24 0.00026 -0.00015 0.00272
F25 -0.01421 -0.02167 -0.01961
F26 -0.00097 -0.00151 -0.00323
F27 -0.00004 0.00073 0.00349
F28 0.00039 -0.00122 0.00273
Mg1 -0.01747 -0.00063 -0.02277
Mg2 0.00408 -0.01342 -0.00919
Mg3 0.00049 0.00087 -0.00319
Mg4 -0.00134 0.00451 -0.00554
Mg5 0.00707 0.00863 -0.01673
Mg6 -0.00070 -0.00462 -0.00308
Mg7 -0.00023 -0.00111 -0.00697
Mg8 -0.00016 0.00201 -0.00637
Mg9 0.01607 0.01109 0.22911
Mg10 -0.00023 -0.00643 0.01921
Sn1 -0.00361 -0.00587 0.01176
Sn2 -0.00205 -0.00180 0.00819
Sn3 0.00209 -0.00169 -0.01061
Sn4 -0.00064 0.00082 -0.00759
Sn5 0.00662 0.00066 -0.01351
Sn6 -0.00274 0.01309 -0.01729
Sn7 -0.00271 0.00191 0.00191
Sn8 -0.00193 -0.01174 -0.00174

Mg10 moved by 0.01500 0.00001 0.00002
O1 -0.00208 0.00221 -0.00056
O2 -0.00292 -0.00246 -0.00066
O3 -0.00469 -0.00222 -0.00552
O4 0.00194 0.00244 -0.00173
F1 0.00013 -0.00026 0.00030
F2 0.00007 -0.00001 -0.00007
F3 -0.00016 0.00049 -0.00010
F4 -0.00027 -0.00034 0.00042
F5 -0.00326 0.00040 -0.00057
F6 0.01311 -0.00121 0.00001
F7 0.00062 0.00033 0.00017
F8 0.00056 -0.00060 -0.00002
F9 0.00060 -0.00011 -0.00017
F10 0.00086 0.00160 0.00062
F11 0.00943 -0.00415 -0.00539
F12 0.04476 -0.01990 0.01109
F13 -0.00009 0.00019 -0.00107
F14 0.00012 0.00021 -0.00042
F15 0.01521 -0.00501 0.00345
F16 0.01413 0.00974 -0.00304
F17 -0.00105 -0.00101 -0.00027
F18 0.00061 -0.00045 0.00062
F19 -0.00226 0.00039 0.00053
F20 0.00180 0.00171 -0.00153
F21 0.00077 0.00280 -0.00082
F22 -0.00505 -0.00234 -0.00092
F23 -0.00017 -0.00051 -0.00042
F24 0.00009 -0.00013 0.00011
F25 0.00440 0.00478 -0.00046
F26 0.02505 0.02358 -0.01689
F27 -0.00054 0.00009 0.00072
F28 0.00043 -0.00069 0.00060
Mg1 -0.00032 0.00295 -0.00657
Mg2 0.00338 0.00306 0.01644
Mg3 0.00007 0.00034 0.00030
Mg4 -0.00004 -0.00017 0.00040
Mg5 0.00026 -0.00123 0.00039
Mg6 -0.00049 -0.00063 -0.00267
Mg7 -0.00008 -0.00098 -0.00039
Mg8 -0.00015 0.00117 -0.00029
Mg9 0.02201 -0.00024 -0.00139
Mg10 -0.16036 -0.00631 0.00927
Sn1 -0.00046 -0.00087 0.00554
Sn2 0.02479 -0.00139 0.00116
Sn3 0.00103 0.00005 -0.00034
Sn4 -0.00093 -0.00002 0.00075
Sn5 -0.00080 0.00066 -0.00162
Sn6 0.00770 -0.00221 -0.00060
Sn7 -0.00636 0.00046 0.00110
Sn8 -0.00140 -0.00418 0.00053

Mg10 moved by -0.01500 -0.00001 -0.00002
O1 -0.00119 0.00092 -0.00172
O2 -0.00220 -0.00194 0.00019
O3 -0.00307 -0.00563 -0.00304
O4 0.00104 0.00511 -0.00160
F1 0.00009 -0.00022 0.00020
F2 -0.00004 0.00035 -0.00025
F3 -0.00027 0.00020 -0.00018
F4 -0.00023 -0.00030 0.00063
F5 0.00365 -0.00172 -0.00017
F6 -0.01099 0.00110 -0.00116
F7 0.00060 0.00030 0.00024
F8 0.00057 -0.00053 0.00012
F9 0.00090 -0.00063 0.00019
F10 0.00050 0.00155 0.00104
F11 -0.00963 0.00366 0.00680
F12 -0.04688 0.02157 -0.01415
F13 0.00001 0.00049 -0.00061
F14 -0.00027 0.00095 -0.00022
F15 -0.01231 0.00300 -0.00256
F16 -0.01512 -0.01200 0.00454
F17 0.00223 0.00070 0.00007
F18 -0.00020 0.00023 -0.00063
F19 0.00189 -0.00038 -0.00077
F20 -0.00198 -0.00115 0.00136
F21 0.00238 0.00179 -0.00083
F22 0.00422 -0.00008 0.00380
F23 0.00024 -0.00048 -0.00058
F24 -0.00017 -0.00034 -0.00007
F25 0.00394 0.00033 -0.00163
F26 -0.02521 -0.02623 0.01717
F27 -0.00046 -0.00006 0.00081
F28 0.00039 -0.00043 0.00071
Mg1 -0.00019 -0.00201 0.00615
Mg2 -0.00354 -0.00259 -0.01685
Mg3 0.00011 -0.00037 0.00007
Mg4 -0.00020 -0.00025 0.00087
Mg5 0.00036 0.00090 -0.00016
Mg6 0.00041 0.00071 0.00242
Mg7 -0.00007 -0.00068 -0.00059
Mg8 -0.00005 0.00098 -0.00068
Mg9 -0.02065 0.00517 0.00415
Mg10 0.15977 0.00223 -0.00913
Sn1 0.00192 -0.00009 0.00401
Sn2 -0.02771 0.00443 0.00009
Sn3 0.00123 0.00022 -0.00058
Sn4 -0.00118 -0.00058 0.00057
Sn5 0.00292 0.00399 0.00118
Sn6 -0.00465 -0.00025 0.00086
Sn7 0.00181 0.00120 0.00021
Sn8 -0.00273 -0.00312 -0.00029

Mg10 moved by 0.00006 0.01500 -0.00001
O1 -0.00334 0.00399 -0.00316
O2 -0.00051 -0.00017 -0.00172
O3 -0.00622 -0.01126 0.00100
O4 0.00267 -0.00275 0.00003
F1 0.00002 -0.00248 -0.00027
F2 -0.00005 -0.00149 -0.00172
F3 -0.00027 -0.00081 0.00072
F4 -0.00026 0.00003 -0.00036
F5 -0.00249 -0.00647 0.00326
F6 -0.00036 0.01954 0.01309
F7 0.00056 -0.00040 0.00043
F8 0.00055 -0.00094 0.00004
F9 0.00127 -0.00413 0.00265
F10 0.00006 0.00055 0.00112
F11 -0.00498 0.02002 0.01785
F12 -0.02896 0.02525 -0.00855
F13 0.00028 0.00159 0.00007
F14 -0.00079 0.00189 -0.00307
F15 -0.00587 0.01760 0.00135
F16 0.01119 0.02694 -0.00816
F17 0.00070 0.00160 -0.00229
F18 0.00051 -0.00408 0.00133
F19 0.00043 0.00507 0.00306
F20 0.00054 0.00088 0.00364
F21 0.00178 -0.00903 0.00209
F22 -0.00186 0.00095 -0.00713
F23 -0.00002 -0.00176 0.00128
F24 -0.00031 -0.00091 -0.00030
F25 0.00268 -0.00491 -0.00297
F26 0.02800 0.03766 -0.01977
F27 -0.00055 -0.00064 0.00087
F28 0.00012 0.00075 0.00131
Mg1 0.00124 0.00598 -0.01572
Mg2 0.00352 -0.01486 -0.00536
Mg3 0.00052 0.00102 0.00280
Mg4 -0.00001 0.00361 0.00034
Mg5 0.00039 0.00456 -0.00300
Mg6 -0.00281 -0.00293 0.00711
Mg7 0.00003 0.00102 -0.00160
Mg8 -0.00001 0.00091 -0.00086
Mg9 0.00394 0.01805 0.00713
Mg10 -0.00588 -0.17606 0.00587
Sn1 0.00267 0.01643 0.00341
Sn2 0.00529 0.02496 0.00053
Sn3 0.00128 0.00063 -0.00064
Sn4 -0.00149 -0.00298 0.00111
Sn5 0.00306 0.01118 0.01423
Sn6 0.00009 -0.01401 0.00227
Sn7 -0.00371 0.00808 -0.01146
Sn8 -0.00263 0.00235 -0.00185

Mg10 moved by -0.00006 -0.01500 0.00001
O1 0.00010 -0.00090 0.00089
O2 -0.00465 -0.00428 0.00123
O3 -0.00153 0.00344 -0.00953
O4 0.00029 0.01031 -0.00332
F1 0.00020 0.00201 0.00076
F2 0.00009 0.00184 0.00138
F3 -0.00016 0.00150 -0.00100
F4 -0.00024 -0.00067 0.00141
F5 0.00289 0.00511 -0.00400
F6 0.00246 -0.01951 -0.01329
F7 0.00066 0.00103 -0.00001
F8 0.00058 -0.00019 0.00006
F9 0.00022 0.00337 -0.00262
F10 0.00129 0.00263 0.00055
F11 0.00528 -0.02119 -0.01824
F12 0.02953 -0.02626 0.00629
F13 -0.00038 -0.00091 -0.00175
F14 0.00063 -0.00072 0.00244
F15 0.00673 -0.01864 -0.00144
F16 -0.01362 -0.03102 0.01077
F17 0.00048 -0.00184 0.00211
F18 -0.00010 0.00386 -0.00136
F19 -0.00076 -0.00509 -0.00327
F20 -0.00074 -0.00035 -0.00380
F21 0.00138 0.01348 -0.00371
F22 0.00104 -0.00346 0.00990
F23 0.00010 0.00077 -0.00228
F24 0.00024 0.00043 0.00035
F25 0.00563 0.01004 0.00088
F26 -0.02654 -0.03981 0.01936
F27 -0.00046 0.00065 0.00066
F28 0.00070 -0.00186 0.00000
Mg1 -0.00182 -0.00503 0.01540
Mg2 -0.00362 0.01533 0.00462
Mg3 -0.00032 -0.00107 -0.00243
Mg4 -0.00025 -0.00403 0.00094
Mg5 0.00024 -0.00487 0.00323
Mg6 0.00269 0.00295 -0.00737
Mg7 -0.00017 -0.00268 0.00060
Mg8 -0.00019 0.00123 -0.00012
Mg9 -0.00262 -0.01275 -0.00436
Mg10 0.00401 0.17562 -0.00483
Sn1 -0.00122 -0.01737 0.00608
Sn2 -0.00809 -0.02215 0.00070
Sn3 0.00098 -0.00035 -0.00028
Sn4 -0.00062 0.00238 0.00020
Sn5 -0.00096 -0.00650 -0.01476
Sn6 0.00299 0.01157 -0.00180
Sn7 -0.00085 -0.00643 0.01267
Sn8 -0.00149 -0.00963 0.00206

Mg10 moved by 0.00137 0.00004 0.01494
O1 0.00036 0.00037 -0.01010
O2 -0.00107 -0.00480 -0.00848
O3 -0.00576 -0.00166 0.00165
O4 0.00123 0.00693 0.00260
F1 0.00005 -0.00093 -0.00019
F2 0.00003 -0.00409 -0.00286
F3 -0.00009 0.00074 -0.00299
F4 0.00022 -0.00159 -0.00427
F5 0.00056 0.00414 -0.00040
F6 0.00274 0.01565 0.04877
F7 0.00054 0.00014 -0.00275
F8 0.00054 -0.00136 -0.00321
F9 0.00008 0.00241 -0.00331
F10 0.00109 0.00205 -0.00103
F11 -0.00741 0.01789 0.04255
F12 0.01712 -0.00922 0.01674
F13 -0.00056 0.00038 -0.00388
F14 -0.00182 -0.00038 -0.01087
F15 0.00507 0.00087 0.01977
F16 -0.00381 -0.00692 0.02078
F17 -0.00033 -0.00601 -0.00058
F18 0.00048 0.00219 0.00032
F19 0.00231 0.00233 -0.00536
F20 -0.00117 0.00612 -0.00514
F21 0.00235 -0.00102 0.00357
F22 -0.00206 -0.00405 0.00377
F23 0.00006 0.00030 -0.00411
F24 -0.00098 -0.00029 -0.00253
F25 0.00518 0.00398 0.00255
F26 -0.01154 -0.01675 0.02147
F27 -0.00055 -0.00063 -0.00125
F28 0.00006 0.00012 -0.00214
Mg1 -0.00361 -0.01235 0.00719
Mg2 0.01649 -0.00284 0.02174
Mg3 0.00150 0.00476 0.00640
Mg4 -0.00064 0.00080 0.00395
Mg5 0.00097 -0.00452 0.00289
Mg6 -0.00727 0.00865 0.01780
Mg7 -0.00003 -0.00006 0.00529
Mg8 0.00006 0.00071 0.00615
Mg9 0.00067 -0.00419 -0.01814
Mg10 -0.00714 0.00442 -0.19661
Sn1 0.00049 -0.00087 -0.00223
Sn2 -0.00169 -0.00264 -0.01370
Sn3 0.00063 0.00130 0.00750
Sn4 -0.00192 -0.00195 0.01097
Sn5 0.00512 0.01530 0.01669
Sn6 -0.00345 -0.00012 0.01218
Sn7 -0.00076 -0.01047 0.00385
Sn8 -0.00236 -0.00285 -0.00099

Mg10 moved by -0.00137 -0.00004 -0.01494
O1 -0.00361 0.00277 0.00783
O2 -0.00407 0.00039 0.00798
O3 -0.00197 -0.00618 -0.01029
O4 0.00174 0.00060 -0.00599
F1 0.00017 0.00044 0.00070
F2 0.00001 0.00439 0.00252
F3 -0.00034 -0.00004 0.00272
F4 -0.00072 0.00093 0.00531
F5 -0.00017 -0.00549 -0.00030
F6 -0.00057 -0.01336 -0.04387
F7 0.00068 0.00049 0.00316
F8 0.00059 0.00023 0.00330
F9 0.00142 -0.00319 0.00334
F10 0.00025 0.00109 0.00267
F11 0.00845 -0.02154 -0.04570
F12 -0.01483 0.00762 -0.01827
F13 0.00046 0.00029 0.00219
F14 0.00165 0.00152 0.01019
F15 -0.00409 -0.00196 -0.01970
F16 0.00303 0.00523 -0.01967
F17 0.00149 0.00571 0.00042
F18 -0.00006 -0.00241 -0.00031
F19 -0.00262 -0.00229 0.00514
F20 0.00096 -0.00550 0.00497
F21 0.00080 0.00562 -0.00520
F22 0.00125 0.00161 -0.00108
F23 0.00002 -0.00128 0.00313
F24 0.00090 -0.00018 0.00256
F25 0.00314 0.00110 -0.00467
F26 0.01050 0.01230 -0.01987
F27 -0.00045 0.00065 0.00277
F28 0.00076 -0.00123 0.00344
Mg1 0.00301 0.01318 -0.00763
Mg2 -0.01622 0.00323 -0.02213
Mg3 -0.00129 -0.00475 -0.00604
Mg4 0.00038 -0.00120 -0.00269
Mg5 -0.00034 0.00417 -0.00270
Mg6 0.00708 -0.00850 -0.01790
Mg7 -0.00011 -0.00160 -0.00628
Mg8 -0.00027 0.00144 -0.00712
Mg9 0.00066 0.00955 0.02091
Mg10 0.00312 -0.00402 0.19366
Sn1 0.00097 -0.00010 0.01182
Sn2 -0.00118 0.00529 0.01498
Sn3 0.00163 -0.00104 -0.00841
Sn4 -0.00018 0.00135 -0.00965
Sn5 -0.00303 -0.01081 -0.01724
Sn6 0.00656 -0.00235 -0.01180
Sn7 -0.00381 0.01227 -0.00248
Sn8 -0.00176 -0.00444 0.00128

Sn1 moved by 0.01500 0.00001 0.00002
O1 -0.00212 0.00366 -0.00145
O2 -0.00022 0.00032 -0.00093
O3 -0.01311 -0.01462 -0.01677
O4 0.05206 -0.03051 -0.03479
F1 -0.00020 0.00020 0.00017
F2 0.00006 0.00033 -0.00002
F3 -0.00020 0.00042 -0.00047
F4 -0.00022 -0.00029 0.00051
F5 -0.00311 -0.00123 -0.00435
F6 0.00136 -0.00057 -0.00030
F7 0.00063 0.00030 0.00021
F8 0.00054 -0.00053 0.00002
F9 0.00169 0.00019 0.00099
F10 -0.00050 0.00341 0.00169
F11 0.00096 -0.00047 0.00213
F12 0.00111 -0.00129 0.00041
F13 0.00009 0.00049 -0.00098
F14 -0.00010 0.00050 -0.00052
F15 0.00038 -0.00321 -0.00150
F16 -0.00103 0.00065 0.00115
F17 0.00078 -0.00062 0.00032
F18 0.00277 0.00002 0.00061
F19 -0.00033 -0.00042 -0.00037
F20 0.00014 0.00003 -0.00060
F21 0.01283 -0.01579 0.01100
F22 -0.00222 -0.00490 0.00455
F23 -0.00003 -0.00048 -0.00139
F24 -0.00068 -0.00076 -0.00045
F25 0.04668 0.00666 0.00477
F26 -0.00291 -0.00387 -0.00106
F27 -0.00042 -0.00026 0.00015
F28 0.00032 -0.00003 0.00093
Mg1 -0.00009 0.00025 -0.00061
Mg2 -0.00008 0.00155 0.00070
Mg3 0.00010 -0.00022 0.00008
Mg4 -0.00026 -0.00072 0.00069
Mg5 0.00049 -0.00034 0.00327
Mg6 -0.00008 0.00038 -0.00016
Mg7 0.00018 -0.00027 -0.00044
Mg8 -0.00025 0.00081 -0.00056
Mg9 0.01976 0.00851 0.00401
Mg10 -0.00222 0.00161 -0.00045
Sn1 -0.15080 0.05919 0.04611
Sn2 0.02756 0.00855 -0.00809
Sn3 0.00086 0.00043 0.00050
Sn4 -0.00095 -0.00096 0.00115
Sn5 -0.00141 -0.00028 -0.00452
Sn6 0.00114 -0.00066 -0.00205
Sn7 -0.02282 -0.00235 0.00237
Sn8 0.03388 -0.01277 -0.00569

Sn1 moved by -0.01500 -0.00001 -0.00002
O1 -0.00116 -0.00049 -0.00084
O2 -0.00489 -0.00474 0.00047
O3 0.00482 0.00650 0.00799
O4 -0.04741 0.03586 0.02888
F1 0.00042 -0.00068 0.00032
F2 -0.00002 -0.00002 -0.00028
F3 -0.00022 0.00027 0.00022
F4 -0.00028 -0.00036 0.00053
F5 0.00348 -0.00012 0.00353
F6 0.00077 0.00064 -0.00036
F7 0.00059 0.00033 0.00021
F8 0.00059 -0.00060 0.00008
F9 -0.00021 -0.00093 -0.00096
F10 0.00189 -0.00018 -0.00005
F11 -0.00094 -0.00013 -0.00095
F12 0.00117 -0.00036 -0.00221
F13 -0.00018 0.00019 -0.00070
F14 -0.00007 0.00066 -0.00015
F15 0.00007 0.00234 0.00122
F16 0.00038 -0.00197 -0.00011
F17 0.00039 0.00038 -0.00057
F18 -0.00236 -0.00021 -0.00051
F19 -0.00001 0.00043 0.00014
F20 -0.00032 0.00055 0.00045
F21 -0.01002 0.02088 -0.01314
F22 0.00135 0.00239 -0.00177
F23 0.00009 -0.00050 0.00039
F24 0.00058 0.00028 0.00050
F25 -0.03416 0.00002 -0.00656
F26 0.00168 -0.00086 0.00251
F27 -0.00057 0.00027 0.00139
F28 0.00049 -0.00108 0.00037
Mg1 -0.00039 0.00062 0.00020
Mg2 0.00003 -0.00111 -0.00128
Mg3 0.00008 0.00022 0.00029
Mg4 0.00004 0.00031 0.00052
Mg5 0.00006 0.00000 -0.00303
Mg6 -0.00004 -0.00027 -0.00006
Mg7 -0.00033 -0.00139 -0.00056
Mg8 0.00005 0.00134 -0.00043
Mg9 -0.01833 -0.00284 -0.00118
Mg10 0.00016 -0.00230 -0.00015
Sn1 0.14722 -0.05983 -0.03347
Sn2 -0.03039 -0.00607 0.00941
Sn3 0.00141 -0.00015 -0.00143
Sn4 -0.00117 0.00035 0.00018
Sn5 0.00342 0.00473 0.00410
Sn6 0.00197 -0.00180 0.00241
Sn7 0.01835 0.00417 -0.00096
Sn8 -0.03808 0.00523 0.00540

Sn1 moved by 0.00006 0.01500 -0.00001
O1 0.00220 -0.00926 0.00324
O2 -0.01002 -0.00916 0.00230
O3 -0.00932 0.01826 -0.01201
O4 -0.03435 0.06924 0.03047
F1 0.00012 0.00258 0.00141
F2 0.00036 0.00077 0.00312
F3 -0.00031 0.00174 -0.00076
F4 -0.00021 -0.00091 0.00185
F5 0.00007 -0.00089 -0.00622
F6 0.00171 -0.00476 0.00093
F7 0.00068 0.00138 0.00013
F8 0.00060 -0.00024 0.00012
F9 -0.00010 0.00361 -0.00536
F10 0.00253 0.00458 -0.00233
F11 -0.00050 -0.00628 0.00087
F12 0.00300 -0.01043 -0.00270
F13 -0.00065 -0.00196 -0.00180
F14 -0.00021 -0.00128 0.00137
F15 0.00068 -0.00684 -0.00200
F16 0.00049 -0.00350 0.00064
F17 0.00033 -0.00318 0.00348
F18 0.00009 0.00510 -0.00442
F19 -0.00006 -0.00308 -0.00069
F20 -0.00004 -0.00119 -0.00123
F21 -0.01662 0.12142 -0.07678
F22 -0.00004 -0.00698 0.00532
F23 0.00007 0.00072 -0.00170
F24 0.00171 0.00119 0.00235
F25 -0.00075 0.01061 0.00484
F26 -0.00240 -0.01133 -0.00263
F27 -0.00060 0.00163 0.00155
F28 0.00124 -0.00337 0.00012
Mg1 -0.00045 0.00368 0.00738
Mg2 -0.00032 0.00712 -0.00016
Mg3 -0.00037 0.00024 -0.00362
Mg4 -0.00048 -0.00582 -0.00050
Mg5 0.00035 -0.00443 0.00408
Mg6 -0.00009 0.00485 -0.00427
Mg7 -0.00032 -0.00489 0.00051
Mg8 -0.00033 0.00233 0.00042
Mg9 0.00027 0.02266 0.00688
Mg10 -0.00142 0.01662 -0.00068
Sn1 0.05832 -0.24599 0.02344
Sn2 0.00990 0.02329 -0.00170
Sn3 0.00084 -0.00100 -0.00247
Sn4 0.00013 0.00431 -0.00180
Sn5 0.00314 0.01739 -0.01282
Sn6 -0.00003 0.01035 0.00261
Sn7 -0.00440 0.02585 0.03046
Sn8 -0.00443 -0.03472 0.00876

Sn1 moved by -0.00006 -0.01500 0.00001
O1 -0.00541 0.01226 -0.00544
O2 0.00477 0.00467 -0.00271
O3 0.00119 -0.02704 0.00293
O4 0.03958 -0.06327 -0.03628
F1 0.00010 -0.00307 -0.00089
F2 -0.00033 -0.00045 -0.00344
F3 -0.00011 -0.00104 0.00052
F4 -0.00028 0.00026 -0.00079
F5 0.00036 -0.00038 0.00550
F6 0.00041 0.00483 -0.00160
F7 0.00054 -0.00075 0.00029
F8 0.00053 -0.00090 -0.00003
F9 0.00159 -0.00435 0.00537
F10 -0.00117 -0.00148 0.00390
F11 0.00050 0.00563 0.00032
F12 -0.00055 0.00862 0.00084
F13 0.00055 0.00261 0.00011
F14 0.00004 0.00243 -0.00204
F15 -0.00026 0.00599 0.00171
F16 -0.00105 0.00223 0.00041
F17 0.00085 0.00289 -0.00364
F18 0.00032 -0.00526 0.00447
F19 -0.00027 0.00308 0.00047
F20 -0.00016 0.00177 0.00107
F21 0.02059 -0.12380 0.08166
F22 -0.00079 0.00454 -0.00260
F23 0.00000 -0.00169 0.00074
F24 -0.00176 -0.00164 -0.00227
F25 0.00949 -0.00512 -0.00695
F26 0.00098 0.00649 0.00398
F27 -0.00040 -0.00158 -0.00001
F28 -0.00041 0.00223 0.00119
Mg1 -0.00011 -0.00284 -0.00770
Mg2 0.00030 -0.00666 -0.00044
Mg3 0.00058 -0.00024 0.00396
Mg4 0.00023 0.00541 0.00170
Mg5 0.00025 0.00406 -0.00392
Mg6 -0.00006 -0.00473 0.00404
Mg7 0.00017 0.00320 -0.00152
Mg8 0.00012 -0.00015 -0.00138
Mg9 0.00084 -0.01743 -0.00408
Mg10 -0.00061 -0.01721 0.00010
Sn1 -0.05966 0.25409 -0.01756
Sn2 -0.01294 -0.02033 0.00317
Sn3 0.00142 0.00124 0.00150
Sn4 -0.00222 -0.00486 0.00307
Sn5 -0.00104 -0.01269 0.01221
Sn6 0.00313 -0.01272 -0.00218
Sn7 -0.00009 -0.02429 -0.02954
Sn8 0.00026 0.02745 -0.00819

Sn1 moved by 0.00137 0.00004 0.01494
O1 -0.00166 0.00344 -0.00686
O2 -0.00194 -0.00204 -0.00525
O3 -0.00968 -0.00557 0.01806
O4 -0.03288 0.03715 0.05175
F1 0.00010 0.00103 -0.00285
F2 -0.00041 0.00237 -0.00417
F3 -0.00061 0.00049 -0.00598
F4 0.00002 0.00007 -0.00256
F5 -0.00158 -0.00279 0.00052
F6 0.00064 0.00168 -0.00072
F7 0.00065 0.00094 -0.00410
F8 0.00038 -0.00065 -0.00384
F9 0.00064 -0.00126 -0.00474
F10 0.00103 -0.00076 -0.00419
F11 0.00113 0.00386 0.00700
F12 0.00029 0.00221 0.00474
F13 -0.00010 -0.00028 -0.00265
F14 -0.00027 0.00161 -0.00345
F15 0.00026 -0.00162 0.00183
F16 -0.00001 -0.00019 0.00403
F17 0.00087 0.00015 -0.00022
F18 0.00152 -0.00447 -0.00704
F19 -0.00008 -0.00076 -0.00152
F20 -0.00090 -0.00258 -0.00202
F21 0.01930 -0.07653 0.07228
F22 -0.00180 -0.00286 0.00794
F23 0.00123 -0.00214 -0.00539
F24 0.00008 0.00072 -0.00244
F25 0.00692 0.00297 0.01205
F26 0.00229 0.00049 0.00948
F27 -0.00091 0.00044 -0.00163
F28 0.00019 -0.00077 -0.00141
Mg1 -0.00275 0.00832 0.00397
Mg2 0.00050 0.00099 0.00126
Mg3 0.00122 -0.00264 0.00615
Mg4 -0.00220 -0.00148 0.01240
Mg5 0.00437 0.00291 0.00918
Mg6 -0.00088 -0.00275 0.00439
Mg7 -0.00012 -0.00166 0.00806
Mg8 -0.00002 0.00146 0.00640
Mg9 0.00215 0.00953 -0.00538
Mg10 -0.00036 -0.00143 -0.00742
Sn1 0.02593 0.02811 -0.16396
Sn2 -0.00539 -0.00340 -0.03611
Sn3 0.00096 0.00017 0.00610
Sn4 -0.00172 -0.00039 0.00669
Sn5 -0.00087 -0.01074 0.00720
Sn6 0.00153 0.00103 -0.00210
Sn7 -0.00037 0.02818 0.01288
Sn8 -0.00666 -0.01057 0.01367

Sn1 moved by -0.00137 -0.00004 -0.01494
O1 -0.00160 -0.00029 0.00457
O2 -0.00314 -0.00234 0.00474
O3 0.00171 -0.00264 -0.02690
O4 0.03816 -0.03181 -0.05680
F1 0.00012 -0.00148 0.00333
F2 0.00044 -0.00199 0.00382
F3 0.00017 0.00020 0.00565
F4 -0.00052 -0.00070 0.00360
F5 0.00198 0.00145 -0.00118
F6 0.00148 -0.00160 0.00009
F7 0.00057 -0.00031 0.00449
F8 0.00075 -0.00048 0.00392
F9 0.00086 0.00056 0.00477
F10 0.00034 0.00391 0.00579
F11 -0.00115 -0.00455 -0.00585
F12 0.00211 -0.00400 -0.00658
F13 0.00000 0.00096 0.00095
F14 0.00010 -0.00044 0.00277
F15 0.00017 0.00078 -0.00206
F16 -0.00060 -0.00117 -0.00297
F17 0.00030 -0.00042 0.00007
F18 -0.00107 0.00417 0.00703
F19 -0.00025 0.00075 0.00130
F20 0.00069 0.00309 0.00186
F21 -0.01588 0.07632 -0.07151
F22 0.00102 0.00036 -0.00521
F23 -0.00112 0.00113 0.00435
F24 -0.00017 -0.00120 0.00245
F25 0.00144 0.00218 -0.01419
F26 -0.00366 -0.00532 -0.00810
F27 -0.00009 -0.00044 0.00313
F28 0.00062 -0.00034 0.00270
Mg1 0.00215 -0.00726 -0.00434
Mg2 -0.00053 -0.00052 -0.00190
Mg3 -0.00101 0.00258 -0.00577
Mg4 0.00191 0.00102 -0.01100
Mg5 -0.00366 -0.00319 -0.00888
Mg6 0.00073 0.00282 -0.00463
Mg7 -0.00002 0.00002 -0.00902
Mg8 -0.00018 0.00067 -0.00734
Mg9 -0.00094 -0.00434 0.00799
Mg10 -0.00169 0.00080 0.00679
Sn1 -0.02691 -0.02173 0.17357
Sn2 0.00257 0.00644 0.03733
Sn3 0.00130 0.00012 -0.00697
Sn4 -0.00039 -0.00021 -0.00533
Sn5 0.00300 0.01555 -0.00800
Sn6 0.00157 -0.00347 0.00251
Sn7 -0.00409 -0.02685 -0.01161
Sn8 0.00241 0.00323 -0.01339

Sn2 moved by 0.01500 0.00001 0.00002
O1 -0.00038 -0.00019 -0.00139
O2 -0.00267 -0.00318 0.00003
O3 0.01616 -0.00580 -0.02024
O4 -0.00747 0.01420 -0.01345
F1 0.00055 0.00019 0.00078
F2 -0.00079 0.00047 -0.00024
F3 -0.00027 0.00040 -0.00004
F4 -0.00012 -0.00025 0.00111
F5 0.00078 -0.00062 -0.00046
F6 -0.00422 -0.00045 0.00055
F7 0.00061 0.00041 0.00043
F8 0.00056 -0.00041 0.00037
F9 -0.00043 0.00012 -0.00015
F10 0.00140 0.00202 0.00178
F11 -0.00233 -0.00331 -0.00131
F12 0.02169 -0.02319 -0.00814
F13 -0.00015 0.00046 -0.00070
F14 -0.00025 0.00049 0.00008
F15 0.00226 -0.00346 0.00117
F16 -0.00103 0.00056 -0.00083
F17 0.00275 -0.00198 0.00290
F18 -0.00017 -0.00022 -0.00057
F19 0.00005 -0.00048 -0.00019
F20 -0.00029 -0.00008 0.00003
F21 -0.00718 -0.00424 -0.00008
F22 0.00039 -0.00084 0.00227
F23 0.00014 -0.00042 -0.00043
F24 -0.00007 -0.00036 0.00030
F25 0.00192 0.00331 -0.00120
F26 0.02668 0.02589 0.01676
F27 -0.00037 -0.00031 0.00141
F28 0.00042 -0.00065 0.00047
Mg1 -0.00036 0.00066 0.00065
Mg2 -0.00063 0.00239 -0.00257
Mg3 0.00026 -0.00033 -0.00177
Mg4 -0.00034 -0.00039 0.00093
Mg5 0.00053 -0.00055 -0.00020
Mg6 0.00033 -0.00077 0.00189
Mg7 -0.00021 -0.00103 -0.00085
Mg8 0.00005 0.00070 -0.00114
Mg9 -0.00186 0.00214 0.00221
Mg10 0.02519 0.00615 -0.00306
Sn1 0.02966 0.01128 -0.00225
Sn2 -0.10508 -0.02082 0.02459
Sn3 0.00126 0.00074 -0.00106
Sn4 -0.00120 -0.00013 0.00050
Sn5 0.00133 0.00422 0.00002
Sn6 -0.00227 0.00139 0.00136
Sn7 0.02166 -0.00158 -0.00075
Sn8 -0.01648 -0.00216 0.00050

Sn2 moved by -0.01500 -0.00001 -0.00002
O1 -0.00283 0.00326 -0.00088
O2 -0.00252 -0.00129 -0.00050
O3 -0.02330 -0.00151 0.01039
O4 0.01036 -0.00675 0.01038
F1 -0.00033 -0.00064 -0.00026
F2 0.00082 -0.00013 -0.00014
F3 -0.00017 0.00029 -0.00025
F4 -0.00036 -0.00039 -0.00003
F5 -0.00036 -0.00071 -0.00028
F6 0.00633 0.00061 -0.00127
F7 0.00061 0.00023 -0.00002
F8 0.00056 -0.00071 -0.00028
F9 0.00195 -0.00086 0.00015
F10 -0.00006 0.00116 -0.00012
F11 0.00234 0.00263 0.00245
F12 -0.01799 0.01934 0.00574
F13 0.00004 0.00021 -0.00099
F14 0.00004 0.00067 -0.00075
F15 -0.00185 0.00260 -0.00143
F16 0.00043 -0.00195 0.00188
F17 -0.00163 0.00166 -0.00294
F18 0.00058 -0.00004 0.00052
F19 -0.00036 0.00046 -0.00002
F20 0.00009 0.00063 -0.00019
F21 0.01072 0.00821 -0.00144
F22 -0.00122 -0.00167 0.00047
F23 -0.00005 -0.00056 -0.00057
F24 0.00000 -0.00011 -0.00024
F25 0.00636 0.00179 -0.00091
F26 -0.03042 -0.03347 -0.01682
F27 -0.00063 0.00033 0.00012
F28 0.00040 -0.00047 0.00083
Mg1 -0.00020 0.00031 -0.00103
Mg2 0.00069 -0.00188 0.00194
Mg3 0.00001 0.00027 0.00209
Mg4 0.00005 -0.00003 0.00038
Mg5 0.00012 0.00022 0.00042
Mg6 -0.00059 0.00083 -0.00209
Mg7 0.00007 -0.00064 -0.00014
Mg8 -0.00026 0.00144 0.00016
Mg9 0.00315 0.00317 0.00052
Mg10 -0.02731 -0.00703 0.00236
Sn1 -0.02827 -0.01132 0.01124
Sn2 0.10264 0.02816 -0.01962
Sn3 0.00099 -0.00046 0.00013
Sn4 -0.00090 -0.00046 0.00082
Sn5 0.00074 0.00043 -0.00052
Sn6 0.00537 -0.00379 -0.00089
Sn7 -0.02639 0.00320 0.00178
Sn8 0.01253 -0.00522 -0.00019

Sn2 moved by 0.00006 0.01500 -0.00001
O1 0.00222 -0.00351 -0.00101
O2 -0.00561 -0.00896 -0.00138
O3 -0.00264 0.01304 -0.00903
O4 0.00769 0.00849 0.01151
F1 0.00012 0.00065 -0.00133
F2 -0.00009 0.00287 -0.00061
F3 -0.00024 -0.00004 -0.00045
F4 -0.00018 0.00082 0.00215
F5 -0.00026 -0.00506 -0.00150
F6 0.00167 -0.00001 0.00780
F7 0.00062 0.00069 0.00063
F8 0.00049 0.00036 0.00067
F9 -0.00078 0.00383 0.00150
F10 0.00132 0.00517 0.00464
F11 -0.00010 -0.00892 -0.00700
F12 -0.02625 0.05547 0.01177
F13 -0.00085 0.00091 -0.00173
F14 -0.00009 0.00136 0.00248
F15 -0.00002 -0.00946 0.00206
F16 -0.00082 -0.00933 0.00174
F17 -0.00019 0.00936 -0.00513
F18 0.00032 -0.00230 -0.00202
F19 -0.00018 -0.00179 0.00190
F20 -0.00019 -0.00283 0.00121
F21 -0.00142 0.00206 0.00023
F22 -0.00017 -0.00606 -0.00121
F23 0.00010 -0.00185 -0.00091
F24 0.00046 -0.00162 0.00151
F25 0.00227 -0.00353 -0.00119
F26 0.03955 0.05311 0.02378
F27 -0.00087 -0.00155 0.00185
F28 0.00051 -0.00012 0.00038
Mg1 0.00010 0.00732 -0.00130
Mg2 0.00056 0.00500 -0.01046
Mg3 0.00078 -0.00522 -0.00122
Mg4 0.00022 -0.00030 0.00280
Mg5 0.00026 0.00363 0.00231
Mg6 -0.00079 -0.00401 -0.00696
Mg7 -0.00001 -0.00068 -0.00199
Mg8 0.00005 -0.00147 -0.00232
Mg9 0.00109 0.02039 0.00452
Mg10 -0.00384 0.02324 -0.00410
Sn1 0.00818 0.02126 -0.00094
Sn2 -0.02650 -0.16278 -0.02221
Sn3 0.00058 0.00303 -0.00111
Sn4 -0.00072 0.00001 -0.00010
Sn5 0.00230 0.01260 0.00160
Sn6 0.00028 0.00835 0.01425
Sn7 0.00409 -0.02801 0.00430
Sn8 -0.00303 0.00639 -0.02039

Sn2 moved by -0.00006 -0.01500 0.00001
O1 -0.00548 0.00661 -0.00124
O2 0.00045 0.00455 0.00093
O3 -0.00492 -0.02075 0.00002
O4 -0.00467 -0.00075 -0.01478
F1 0.00010 -0.00109 0.00183
F2 0.00012 -0.00253 0.00029
F3 -0.00018 0.00074 0.00017
F4 -0.00031 -0.00147 -0.00107
F5 0.00067 0.00374 0.00073
F6 0.00044 0.00003 -0.00850
F7 0.00060 -0.00006 -0.00022
F8 0.00064 -0.00149 -0.00058
F9 0.00228 -0.00455 -0.00152
F10 0.00003 -0.00200 -0.00299
F11 0.00011 0.00827 0.00819
F12 0.03186 -0.06127 -0.01484
F13 0.00075 -0.00025 0.00005
F14 -0.00010 -0.00022 -0.00314
F15 0.00048 0.00864 -0.00237
F16 0.00021 0.00798 -0.00071
F17 0.00137 -0.00969 0.00525
F18 0.00009 0.00210 0.00199
F19 -0.00016 0.00176 -0.00214
F20 -0.00001 0.00339 -0.00138
F21 0.00456 0.00271 -0.00190
F22 -0.00068 0.00357 0.00399
F23 -0.00002 0.00087 -0.00011
F24 -0.00054 0.00116 -0.00146
F25 0.00606 0.00864 -0.00089
F26 -0.04385 -0.06003 -0.02410
F27 -0.00013 0.00159 -0.00032
F28 0.00031 -0.00101 0.00092
Mg1 -0.00063 -0.00638 0.00096
Mg2 -0.00060 -0.00447 0.00994
Mg3 -0.00056 0.00518 0.00153
Mg4 -0.00047 -0.00016 -0.00152
Mg5 0.00036 -0.00398 -0.00205
Mg6 0.00061 0.00416 0.00671
Mg7 -0.00014 -0.00101 0.00101
Mg8 -0.00025 0.00362 0.00134
Mg9 0.00028 -0.01512 -0.00181
Mg10 0.00177 -0.02394 0.00346
Sn1 -0.00669 -0.02239 0.01040
Sn2 0.02308 0.17151 0.02672
Sn3 0.00168 -0.00277 0.00018
Sn4 -0.00138 -0.00059 0.00141
Sn5 -0.00024 -0.00803 -0.00212
Sn6 0.00283 -0.01079 -0.01390
Sn7 -0.00871 0.02971 -0.00284
Sn8 -0.00102 -0.01378 0.02047

Sn2 moved by 0.00137 0.00004 0.01494
O1 0.00152 -0.00048 -0.00736
O2 -0.00395 -0.00539 -0.00630
O3 -0.02598 -0.00436 0.06612
O4 -0.00406 0.01647 0.00570
F1 -0.00019 -0.00448 -0.00404
F2 -0.00026 -0.00158 -0.00471
F3 0.00014 -0.00063 -0.00362
F4 -0.00100 -0.00033 -0.00780
F5 -0.00071 -0.00217 0.00191
F6 0.00094 0.00518 0.00240
F7 0.00029 0.00006 -0.00464
F8 0.00068 -0.00153 -0.00540
F9 0.00082 0.00202 -0.00596
F10 0.00079 0.00083 -0.00446
F11 -0.00057 -0.00086 0.00294
F12 -0.01017 0.01479 0.02212
F13 -0.00039 -0.00025 -0.00459
F14 0.00197 0.00351 -0.00665
F15 0.00093 0.00242 0.00573
F16 -0.00028 0.00099 0.00447
F17 0.00179 0.00030 -0.00501
F18 0.00075 -0.00284 0.00079
F19 -0.00146 0.00517 -0.00173
F20 -0.00006 0.00139 -0.00093
F21 0.00041 -0.01408 0.01568
F22 -0.00008 -0.00267 0.00506
F23 -0.00015 -0.00227 -0.00348
F24 0.00002 0.00043 -0.00239
F25 0.00714 0.00200 0.00436
F26 0.02921 0.03050 0.03751
F27 -0.00095 0.00013 -0.00204
F28 -0.00001 -0.00044 -0.00263
Mg1 0.00008 -0.00076 -0.00165
Mg2 -0.00434 -0.01407 0.00269
Mg3 -0.00347 0.00240 0.01726
Mg4 0.00156 0.00506 0.00805
Mg5 -0.00046 0.00478 0.00327
Mg6 0.00742 -0.00665 0.01187
Mg7 -0.00001 -0.00056 0.00787
Mg8 0.00000 0.00161 0.01005
Mg9 0.00162 0.00143 -0.00622
Mg10 0.00191 0.00034 -0.01504
Sn1 -0.00528 -0.00190 -0.03170
Sn2 0.01066 -0.02608 -0.15608
Sn3 0.00056 0.00018 0.00669
Sn4 -0.00138 -0.00091 0.00917
Sn5 0.00108 0.00101 0.00097
Sn6 -0.00027 0.00849 0.00498
Sn7 -0.00830 0.00743 0.01797
Sn8 0.00152 -0.02363 0.01880

Sn2 moved by -0.00137 -0.00004 -0.01494
O1 -0.00476 0.00361 0.00502
O2 -0.00117 0.00100 0.00578
O3 0.02081 -0.00177 -0.07906
O4 0.00696 -0.00896 -0.00943
F1 0.00041 0.00392 0.00451
F2 0.00029 0.00188 0.00434
F3 -0.00056 0.00130 0.00333
F4 0.00048 -0.00031 0.00874
F5 0.00112 0.00082 -0.00259
F6 0.00118 -0.00504 -0.00292
F7 0.00092 0.00056 0.00501
F8 0.00045 0.00038 0.00544
F9 0.00069 -0.00274 0.00589
F10 0.00057 0.00230 0.00609
F11 0.00058 0.00015 -0.00185
F12 0.01255 -0.01645 -0.02369
F13 0.00030 0.00093 0.00287
F14 -0.00210 -0.00229 0.00592
F15 -0.00050 -0.00327 -0.00590
F16 -0.00032 -0.00238 -0.00336
F17 -0.00059 -0.00062 0.00490
F18 -0.00034 0.00259 -0.00077
F19 0.00110 -0.00507 0.00152
F20 -0.00013 -0.00082 0.00079
F21 0.00266 0.01868 -0.01713
F22 -0.00077 0.00020 -0.00237
F23 0.00022 0.00126 0.00247
F24 -0.00010 -0.00089 0.00240
F25 0.00117 0.00317 -0.00646
F26 -0.03166 -0.03645 -0.03621
F27 -0.00005 -0.00011 0.00354
F28 0.00082 -0.00067 0.00390
Mg1 -0.00062 0.00168 0.00119
Mg2 0.00421 0.01427 -0.00338
Mg3 0.00357 -0.00237 -0.01664
Mg4 -0.00178 -0.00539 -0.00672
Mg5 0.00107 -0.00503 -0.00307
Mg6 -0.00738 0.00660 -0.01198
Mg7 -0.00014 -0.00108 -0.00878
Mg8 -0.00020 0.00053 -0.01093
Mg9 -0.00032 0.00384 0.00888
Mg10 -0.00399 -0.00080 0.01425
Sn1 0.00668 0.00075 0.04139
Sn2 -0.01484 0.02824 0.16170
Sn3 0.00170 0.00009 -0.00755
Sn4 -0.00074 0.00029 -0.00777
Sn5 0.00099 0.00356 -0.00140
Sn6 0.00338 -0.01096 -0.00447
Sn7 0.00376 -0.00580 -0.01669
Sn8 -0.00560 0.01664 -0.01874

Sn3 moved by 0.01500 0.00001 0.00002
O1 -0.00728 -0.00505 -0.00664
O2 0.01903 -0.00421 -0.03167
O3 -0.00366 -0.00359 -0.00373
O4 0.00225 0.00514 -0.00200
F1 0.00037 0.00047 0.00022
F2 -0.00020 0.00070 -0.00005
F3 -0.00563 0.00110 0.00095
F4 0.00034 -0.00013 0.00021
F5 0.00033 -0.00081 0.00048
F6 0.00100 -0.00004 -0.00025
F7 0.00287 0.00396 0.00136
F8 -0.00029 -0.00181 -0.00131
F9 -0.00163 0.00223 -0.00188
F10 0.00129 0.00168 0.00157
F11 -0.00119 -0.00089 0.00079
F12 0.00131 -0.00061 -0.00034
F13 0.00058 0.00172 -0.00085
F14 -0.00069 0.00092 -0.00127
F15 0.00024 -0.00054 0.00018
F16 -0.00031 -0.00087 0.00098
F17 0.00069 -0.00020 -0.00006
F18 -0.00003 -0.00002 0.00052
F19 0.00008 -0.00060 0.00026
F20 -0.00067 -0.00019 0.00003
F21 0.00162 0.00245 -0.00077
F22 0.00057 -0.00166 0.00264
F23 0.00166 0.00104 0.00245
F24 0.05309 -0.04946 0.02454
F25 0.00423 0.00256 -0.00103
F26 -0.00078 -0.00221 0.00102
F27 0.03094 0.04502 -0.01024
F28 -0.00006 -0.00118 0.00083
Mg1 0.00008 0.00117 -0.00230
Mg2 -0.00026 0.00074 -0.00022
Mg3 0.00007 -0.00051 0.00106
Mg4 -0.00048 -0.00289 -0.00188
Mg5 0.00027 0.00008 0.00113
Mg6 0.00013 0.00026 -0.00014
Mg7 0.02493 -0.00865 -0.00278
Mg8 -0.00221 0.00056 0.00074
Mg9 0.00073 0.00308 0.00039
Mg10 -0.00112 -0.00019 -0.00079
Sn1 0.00046 -0.00078 0.00463
Sn2 -0.00129 0.00088 0.00007
Sn3 -0.15950 0.01432 0.02809
Sn4 0.03233 0.00265 -0.00391
Sn5 0.02317 0.00437 -0.00169
Sn6 -0.01009 -0.00393 -0.00010
Sn7 -0.00213 -0.00083 0.00077
Sn8 -0.00512 -0.00527 -0.00003

Sn3 moved by -0.01500 -0.00001 -0.00002
O1 0.00404 0.00807 0.00420
O2 -0.02413 0.00013 0.03227
O3 -0.00408 -0.00428 -0.00482
O4 0.00071 0.00239 -0.00132
F1 -0.00016 -0.00096 0.00028
F2 0.00023 -0.00039 -0.00028
F3 0.00517 -0.00035 -0.00117
F4 -0.00083 -0.00053 0.00084
F5 0.00008 -0.00052 -0.00124
F6 0.00113 0.00013 -0.00039
F7 -0.00162 -0.00333 -0.00094
F8 0.00141 0.00065 0.00138
F9 0.00311 -0.00300 0.00191
F10 0.00007 0.00146 0.00008
F11 0.00117 0.00025 0.00040
F12 0.00108 -0.00114 -0.00148
F13 -0.00075 -0.00110 -0.00091
F14 0.00052 0.00019 0.00065
F15 0.00019 -0.00030 -0.00044
F16 -0.00029 -0.00048 0.00007
F17 0.00047 -0.00008 -0.00011
F18 0.00046 -0.00021 -0.00053
F19 -0.00041 0.00062 -0.00048
F20 0.00047 0.00076 -0.00015
F21 0.00152 0.00212 -0.00087
F22 -0.00139 -0.00081 0.00011
F23 -0.00151 -0.00202 -0.00348
F24 -0.04900 0.04502 -0.02275
F25 0.00409 0.00254 -0.00107
F26 -0.00056 -0.00257 0.00037
F27 -0.03323 -0.04795 0.01236
F28 0.00091 0.00003 0.00045
Mg1 -0.00066 -0.00027 0.00193
Mg2 0.00025 -0.00030 -0.00042
Mg3 0.00015 0.00052 -0.00070
Mg4 0.00016 0.00251 0.00316
Mg5 0.00042 -0.00039 -0.00091
Mg6 -0.00030 -0.00017 -0.00010
Mg7 -0.02493 0.00679 0.00185
Mg8 0.00199 0.00163 -0.00170
Mg9 0.00058 0.00218 0.00231
Mg10 -0.00093 -0.00049 0.00016
Sn1 0.00101 -0.00020 0.00490
Sn2 -0.00156 0.00199 0.00122
Sn3 0.15864 -0.00787 -0.03258
Sn4 -0.03436 -0.00242 0.00536
Sn5 -0.02090 0.00021 0.00141
Sn6 0.01301 0.00135 0.00043
Sn7 -0.00243 0.00252 0.00053
Sn8 0.00100 -0.00197 0.00021

Sn3 moved by 0.00006 0.01500 -0.00001
O1 -0.00506 0.00626 -0.01395
O2 -0.00253 0.01900 0.01133
O3 -0.00149 -0.00958 -0.00237
O4 -0.00177 -0.00006 -0.00088
F1 0.00018 -0.00207 -0.00192
F2 0.00019 -0.00355 -0.00154
F3 -0.00114 0.00011 -0.00915
F4 0.00023 -0.00510 0.00161
F5 0.00025 0.00061 -0.00199
F6 0.00117 -0.00032 0.00041
F7 0.00119 -0.00932 -0.00213
F8 0.00114 -0.00916 -0.00187
F9 0.00018 -0.00834 0.00813
F10 0.00086 -0.00232 0.00351
F11 0.00209 0.00284 -0.00091
F12 0.00150 -0.00245 -0.00178
F13 -0.00101 -0.00456 -0.00126
F14 -0.00046 -0.00316 0.00451
F15 0.00018 -0.00002 -0.00045
F16 -0.00023 0.00027 -0.00009
F17 0.00033 -0.00169 0.00058
F18 0.00008 0.00101 -0.00276
F19 -0.00015 0.00093 0.00177
F20 0.00006 0.00349 0.00059
F21 0.00134 0.00232 -0.00107
F22 -0.00143 0.00196 -0.00249
F23 -0.00005 0.00964 0.00353
F24 -0.05089 0.05747 -0.02069
F25 0.00375 0.00339 0.00032
F26 -0.00074 -0.00395 -0.00065
F27 0.04741 0.09377 -0.01697
F28 0.00459 -0.01076 -0.00107
Mg1 -0.00086 -0.00500 0.00113
Mg2 -0.00009 -0.00018 -0.00305
Mg3 0.00002 0.00803 0.00158
Mg4 -0.00059 0.00444 0.01131
Mg5 0.00060 -0.00432 0.00738
Mg6 -0.00053 0.00413 -0.00242
Mg7 0.00476 0.02358 0.00207
Mg8 -0.00034 0.01972 -0.00382
Mg9 0.00032 0.00005 0.00322
Mg10 -0.00111 0.00015 0.00086
Sn1 0.00102 -0.00159 0.00477
Sn2 -0.00083 0.00432 0.00063
Sn3 0.01246 -0.19727 0.01872
Sn4 -0.00613 0.01376 0.00269
Sn5 -0.00648 -0.02225 -0.00277
Sn6 0.00256 0.01036 0.02090
Sn7 -0.00330 0.01051 -0.00038
Sn8 -0.00127 0.00489 -0.01310

Sn3 moved by -0.00006 -0.01500 0.00001
O1 0.00182 -0.00301 0.01158
O2 -0.00272 -0.02350 -0.01159
O3 -0.00628 0.00175 -0.00622
O4 0.00478 0.00761 -0.00246
F1 0.00004 0.00155 0.00243
F2 -0.00016 0.00387 0.00122
F3 0.00072 0.00052 0.00890
F4 -0.00073 0.00445 -0.00053
F5 0.00016 -0.00194 0.00122
F6 0.00095 0.00042 -0.00105
F7 -0.00002 0.00999 0.00259
F8 0.00001 0.00802 0.00198
F9 0.00131 0.00757 -0.00812
F10 0.00050 0.00546 -0.00190
F11 -0.00210 -0.00344 0.00214
F12 0.00089 0.00071 -0.00005
F13 0.00102 0.00535 -0.00040
F14 0.00028 0.00433 -0.00517
F15 0.00025 -0.00081 0.00020
F16 -0.00037 -0.00163 0.00114
F17 0.00084 0.00143 -0.00074
F18 0.00035 -0.00125 0.00273
F19 -0.00019 -0.00089 -0.00198
F20 -0.00026 -0.00291 -0.00076
F21 0.00181 0.00224 -0.00056
F22 0.00059 -0.00442 0.00524
F23 0.00014 -0.01068 -0.00480
F24 0.05398 -0.05954 0.02196
F25 0.00458 0.00170 -0.00243
F26 -0.00060 -0.00082 0.00204
F27 -0.05338 -0.10024 0.01997
F28 -0.00380 0.00969 0.00237
Mg1 0.00031 0.00590 -0.00148
Mg2 0.00006 0.00059 0.00243
Mg3 0.00018 -0.00804 -0.00126
Mg4 0.00035 -0.00477 -0.01012
Mg5 0.00005 0.00406 -0.00713
Mg6 0.00038 -0.00407 0.00216
Mg7 -0.00491 -0.02522 -0.00302
Mg8 0.00013 -0.01755 0.00287
Mg9 0.00099 0.00521 -0.00051
Mg10 -0.00094 -0.00084 -0.00149
Sn1 0.00044 0.00066 0.00478
Sn2 -0.00202 -0.00147 0.00068
Sn3 -0.00835 0.20562 -0.02234
Sn4 0.00396 -0.01455 -0.00130
Sn5 0.00863 0.02685 0.00205
Sn6 0.00047 -0.01293 -0.02032
Sn7 -0.00127 -0.00886 0.00169
Sn8 -0.00286 -0.01216 0.01338

Sn3 moved by 0.00137 0.00004 0.01494
O1 -0.00748 -0.01023 0.01838
O2 -0.03697 0.01361 0.11839
O3 -0.00474 -0.00099 -0.00973
O4 0.00394 0.00530 -0.00544
F1 -0.00110 -0.00484 -0.00189
F2 0.00005 -0.00087 -0.00149
F3 -0.00072 -0.00401 0.00194
F4 -0.00060 0.00127 0.00075
F5 -0.00013 -0.00042 -0.00912
F6 0.00131 0.00078 -0.00429
F7 0.00139 -0.00213 0.00534
F8 0.00060 -0.00069 0.00318
F9 0.00002 -0.00058 0.00417
F10 0.00105 0.00468 0.00648
F11 0.00053 -0.00277 -0.00510
F12 0.00086 -0.00097 -0.00370
F13 0.00513 0.00521 0.00940
F14 -0.00013 0.00199 -0.00164
F15 -0.00008 -0.00029 -0.00484
F16 -0.00021 -0.00036 -0.00489
F17 0.00036 0.00141 -0.00383
F18 0.00194 -0.00178 -0.00577
F19 -0.00037 0.00362 -0.00431
F20 -0.00050 0.00212 -0.00437
F21 0.00098 0.00510 -0.00442
F22 -0.00068 -0.00143 -0.00312
F23 0.00080 -0.00117 -0.00754
F24 0.03523 -0.03193 0.03249
F25 0.00352 0.00190 -0.00435
F26 -0.00077 -0.00298 -0.00186
F27 -0.01057 -0.01408 0.02069
F28 -0.00207 0.00385 0.00625
Mg1 -0.00371 -0.00237 0.01616
Mg2 0.00129 -0.00387 0.00735
Mg3 0.00043 0.00072 0.00118
Mg4 -0.00433 0.01252 0.00476
Mg5 0.00712 0.00518 0.01228
Mg6 -0.00061 -0.00326 0.00434
Mg7 0.00240 -0.00184 -0.01375
Mg8 0.00055 -0.00047 -0.00823
Mg9 0.00046 0.00286 0.01141
Mg10 -0.00093 -0.00049 0.00757
Sn1 0.00166 -0.00249 0.01119
Sn2 -0.00201 0.00075 0.00776
Sn3 0.01859 0.01961 -0.19176
Sn4 -0.00313 -0.00131 -0.04103
Sn5 -0.01236 -0.00233 0.01670
Sn6 0.00942 0.02063 0.01662
Sn7 -0.00241 0.00226 -0.00138
Sn8 -0.00303 -0.01440 0.00309

Sn3 moved by -0.00137 -0.00004 -0.01494
O1 0.00429 0.01328 -0.02034
O2 0.02797 -0.01537 -0.11075
O3 -0.00304 -0.00682 0.00119
O4 -0.00094 0.00227 0.00214
F1 0.00135 0.00445 0.00237
F2 -0.00002 0.00121 0.00113
F3 0.00029 0.00475 -0.00236
F4 0.00010 -0.00193 0.00025
F5 0.00056 -0.00092 0.00848
F6 0.00080 -0.00070 0.00364
F7 -0.00018 0.00273 -0.00502
F8 0.00052 -0.00048 -0.00315
F9 0.00146 -0.00025 -0.00404
F10 0.00031 -0.00148 -0.00474
F11 -0.00054 0.00216 0.00636
F12 0.00153 -0.00079 0.00188
F13 -0.00521 -0.00445 -0.01102
F14 -0.00004 -0.00083 0.00091
F15 0.00052 -0.00056 0.00461
F16 -0.00040 -0.00100 0.00598
F17 0.00082 -0.00170 0.00365
F18 -0.00158 0.00160 0.00578
F19 0.00004 -0.00369 0.00410
F20 0.00032 -0.00159 0.00423
F21 0.00216 -0.00054 0.00281
F22 -0.00016 -0.00106 0.00587
F23 -0.00073 0.00015 0.00650
F24 -0.03443 0.03072 -0.03264
F25 0.00481 0.00321 0.00227
F26 -0.00056 -0.00180 0.00327
F27 0.00979 0.01454 -0.01945
F28 0.00287 -0.00489 -0.00492
Mg1 0.00325 0.00336 -0.01676
Mg2 -0.00135 0.00439 -0.00797
Mg3 -0.00023 -0.00076 -0.00073
Mg4 0.00418 -0.01317 -0.00340
Mg5 -0.00668 -0.00562 -0.01215
Mg6 0.00048 0.00340 -0.00452
Mg7 -0.00250 0.00043 0.01292
Mg8 -0.00075 0.00262 0.00729
Mg9 0.00085 0.00240 -0.00876
Mg10 -0.00112 -0.00017 -0.00824
Sn1 -0.00020 0.00153 -0.00169
Sn2 -0.00084 0.00211 -0.00648
Sn3 -0.01351 -0.02166 0.18288
Sn4 0.00098 0.00033 0.04227
Sn5 0.01436 0.00689 -0.01718
Sn6 -0.00635 -0.02279 -0.01605
Sn7 -0.00216 -0.00058 0.00257
Sn8 -0.00109 0.00706 -0.00297

Sn4 moved by 0.01500 0.00001 0.00002
O1 0.02076 0.00314 -0.03344
O2 -0.00804 0.00488 -0.00599
O3 -0.00343 -0.00523 -0.00456
O4 0.00173 0.00339 -0.00135
F1 -0.00009 -0.00072 0.00041
F2 0.00029 -0.00050 -0.00021
F3 0.00039 0.00015 -0.00037
F4 -0.00587 -0.00103 0.00162
F5 0.00011 -0.00055 -0.00023
F6 0.00119 0.00014 0.00048
F7 -0.00025 0.00164 -0.00113
F8 0.00274 -0.00418 0.00136
F9 0.00146 -0.00026 0.00076
F10 -0.00183 -0.00092 -0.00096
F11 0.00108 -0.00002 0.00186
F12 0.00114 -0.00094 -0.00112
F13 0.05400 0.05102 0.02416
F14 0.00143 -0.00083 0.00252
F15 0.00022 -0.00022 0.00029
F16 -0.00029 -0.00051 0.00082
F17 0.00036 -0.00030 0.00051
F18 0.00032 -0.00005 0.00010
F19 -0.00072 0.00043 0.00003
F20 0.00015 0.00085 0.00028
F21 0.00168 0.00166 -0.00048
F22 -0.00174 -0.00066 0.00157
F23 -0.00060 -0.00076 -0.00124
F24 0.00084 -0.00172 0.00017
F25 0.00425 0.00241 -0.00089
F26 -0.00063 -0.00231 0.00091
F27 -0.00076 0.00117 0.00081
F28 0.03351 -0.04910 -0.01120
Mg1 -0.00048 -0.00005 -0.00021
Mg2 0.00030 -0.00043 -0.00233
Mg3 -0.00032 0.00265 -0.00251
Mg4 -0.00015 0.00020 0.00142
Mg5 0.00047 -0.00038 -0.00004
Mg6 -0.00008 -0.00014 0.00100
Mg7 -0.00234 -0.00039 0.00063
Mg8 0.02538 0.00814 -0.00280
Mg9 0.00063 0.00236 0.00095
Mg10 -0.00089 -0.00077 -0.00118
Sn1 0.00085 0.00069 0.00409
Sn2 -0.00157 0.00176 0.00036
Sn3 0.03456 -0.00545 -0.00561
Sn4 -0.16405 -0.01049 0.02984
Sn5 -0.01191 0.00516 0.00037
Sn6 0.02304 -0.00312 -0.00086
Sn7 -0.00471 0.00245 0.00090
Sn8 -0.00210 -0.00226 0.00049

Sn4 moved by -0.01500 -0.00001 -0.00002
O1 -0.02394 -0.00037 0.03228
O2 0.00290 -0.00920 0.00537
O3 -0.00434 -0.00261 -0.00400
O4 0.00126 0.00418 -0.00197
F1 0.00032 0.00026 0.00009
F2 -0.00027 0.00084 -0.00013
F3 -0.00082 0.00055 0.00010
F4 0.00534 0.00033 -0.00052
F5 0.00031 -0.00078 -0.00049
F6 0.00092 -0.00005 -0.00116
F7 0.00146 -0.00099 0.00153
F8 -0.00158 0.00305 -0.00126
F9 0.00005 -0.00047 -0.00074
F10 0.00316 0.00410 0.00262
F11 -0.00106 -0.00062 -0.00068
F12 0.00124 -0.00081 -0.00072
F13 -0.04993 -0.04631 -0.02411
F14 -0.00153 0.00198 -0.00323
F15 0.00022 -0.00062 -0.00055
F16 -0.00032 -0.00084 0.00024
F17 0.00083 0.00003 -0.00068
F18 0.00009 -0.00016 -0.00011
F19 0.00038 -0.00044 -0.00022
F20 -0.00034 -0.00030 -0.00043
F21 0.00147 0.00291 -0.00116
F22 0.00087 -0.00182 0.00119
F23 0.00068 -0.00019 0.00029
F24 -0.00098 0.00128 -0.00018
F25 0.00407 0.00268 -0.00121
F26 -0.00070 -0.00247 0.00049
F27 -0.00022 -0.00113 0.00070
F28 -0.03399 0.05106 0.01308
Mg1 -0.00005 0.00099 -0.00021
Mg2 -0.00037 0.00091 0.00174
Mg3 0.00046 -0.00271 0.00288
Mg4 -0.00009 -0.00064 -0.00015
Mg5 0.00013 0.00005 0.00023
Mg6 0.00000 0.00021 -0.00122
Mg7 0.00217 -0.00131 -0.00161
Mg8 -0.02543 -0.00579 0.00189
Mg9 0.00068 0.00290 0.00175
Mg10 -0.00115 0.00010 0.00056
Sn1 0.00062 -0.00165 0.00543
Sn2 -0.00128 0.00111 0.00095
Sn3 -0.03214 0.00490 0.00476
Sn4 0.15874 0.00353 -0.03207
Sn5 0.01377 -0.00044 -0.00096
Sn6 -0.01974 0.00066 0.00149
Sn7 0.00014 -0.00082 0.00035
Sn8 -0.00202 -0.00505 -0.00024

Sn4 moved by 0.00006 0.01500 -0.00001
O1 -0.00113 0.02177 -0.01195
O2 0.00151 0.00134 0.01257
O3 -0.00127 -0.00875 -0.00499
O4 -0.00013 -0.00192 -0.00298
F1 -0.00007 -0.00380 0.00181
F2 -0.00004 -0.00161 0.00216
F3 -0.00067 -0.00438 -0.00090
F4 0.00072 -0.00028 0.00990
F5 0.00004 -0.00093 -0.00093
F6 0.00110 0.00121 0.00130
F7 0.00003 -0.00828 0.00226
F8 -0.00006 -0.01022 0.00254
F9 0.00064 -0.00440 -0.00333
F10 0.00109 -0.00663 -0.00767
F11 0.00095 0.00230 0.00449
F12 0.00145 -0.00018 -0.00151
F13 0.05518 0.06216 0.02198
F14 0.00007 0.01092 -0.00507
F15 0.00016 0.00056 0.00050
F16 -0.00029 -0.00027 0.00083
F17 0.00075 0.00084 0.00294
F18 0.00050 -0.00153 -0.00009
F19 -0.00031 0.00310 -0.00075
F20 -0.00013 0.00115 -0.00181
F21 0.00192 0.00012 0.00023
F22 -0.00259 0.00164 0.00305
F23 0.00037 -0.00423 -0.00489
F24 0.00119 -0.00502 0.00052
F25 0.00401 0.00150 -0.00109
F26 -0.00175 -0.00151 -0.00004
F27 -0.00459 -0.00995 0.00257
F28 -0.05545 0.10522 0.02118
Mg1 -0.00018 0.00000 0.00218
Mg2 0.00057 -0.00512 -0.00165
Mg3 0.00064 0.00453 -0.01122
Mg4 -0.00005 0.00768 -0.00128
Mg5 0.00070 0.00384 0.00192
Mg6 -0.00032 -0.00431 -0.00762
Mg7 0.00012 0.01771 0.00267
Mg8 -0.00506 0.02583 -0.00316
Mg9 0.00069 0.00276 0.00022
Mg10 -0.00074 -0.00303 -0.00199
Sn1 0.00007 0.00412 0.00472
Sn2 -0.00126 0.00173 0.00003
Sn3 0.00378 0.01435 -0.00152
Sn4 -0.00763 -0.21526 -0.02055
Sn5 0.00003 0.01591 -0.02199
Sn6 0.00892 -0.02498 0.00166
Sn7 -0.00193 0.00834 0.01325
Sn8 -0.00155 0.00594 0.00151

Sn4 moved by -0.00006 -0.01500 0.00001
O1 -0.00219 -0.01859 0.00985
O2 -0.00665 -0.00591 -0.01313
O3 -0.00647 0.00089 -0.00359
O4 0.00311 0.00944 -0.00037
F1 0.00029 0.00333 -0.00130
F2 0.00008 0.00198 -0.00248
F3 0.00024 0.00508 0.00066
F4 -0.00121 -0.00030 -0.00883
F5 0.00037 -0.00041 0.00020
F6 0.00102 -0.00112 -0.00199
F7 0.00120 0.00891 -0.00183
F8 0.00114 0.00905 -0.00240
F9 0.00086 0.00366 0.00330
F10 0.00025 0.00981 0.00931
F11 -0.00094 -0.00296 -0.00331
F12 0.00094 -0.00156 -0.00033
F13 -0.05194 -0.05972 -0.02237
F14 -0.00023 -0.00972 0.00412
F15 0.00027 -0.00141 -0.00076
F16 -0.00032 -0.00109 0.00022
F17 0.00044 -0.00109 -0.00313
F18 -0.00009 0.00131 0.00010
F19 -0.00003 -0.00312 0.00052
F20 -0.00007 -0.00063 0.00166
F21 0.00123 0.00445 -0.00186
F22 0.00174 -0.00416 -0.00025
F23 -0.00030 0.00323 0.00391
F24 -0.00116 0.00443 -0.00044
F25 0.00431 0.00359 -0.00101
F26 0.00041 -0.00326 0.00142
F27 0.00357 0.00992 -0.00104
F28 0.05109 -0.09960 -0.01840
Mg1 -0.00036 0.00097 -0.00258
Mg2 -0.00061 0.00559 0.00109
Mg3 -0.00043 -0.00464 0.01150
Mg4 -0.00021 -0.00811 0.00251
Mg5 -0.00007 -0.00415 -0.00174
Mg6 0.00020 0.00433 0.00744
Mg7 -0.00027 -0.01938 -0.00365
Mg8 0.00485 -0.02371 0.00223
Mg9 0.00063 0.00252 0.00248
Mg10 -0.00130 0.00235 0.00138
Sn1 0.00139 -0.00506 0.00482
Sn2 -0.00159 0.00112 0.00129
Sn3 -0.00155 -0.01389 0.00065
Sn4 0.00737 0.20622 0.01909
Sn5 0.00196 -0.01121 0.02170
Sn6 -0.00572 0.02250 -0.00146
Sn7 -0.00263 -0.00669 -0.01192
Sn8 -0.00258 -0.01321 -0.00125

Sn4 moved by 0.00137 0.00004 0.01494
O1 -0.03801 -0.01221 0.11740
O2 -0.00858 0.01118 0.02066
O3 -0.00070 -0.00620 -0.00995
O4 -0.00006 0.00066 -0.00520
F1 0.00015 0.00076 -0.00127
F2 -0.00124 0.00489 -0.00214
F3 -0.00052 -0.00112 0.00010
F4 -0.00081 0.00412 0.00265
F5 0.00078 -0.00140 -0.00465
F6 0.00030 -0.00017 -0.00882
F7 0.00065 0.00046 0.00336
F8 0.00138 0.00185 0.00518
F9 0.00096 -0.00327 0.00565
F10 0.00013 0.00192 0.00487
F11 -0.00027 -0.00013 -0.00403
F12 0.00103 -0.00088 -0.00442
F13 0.03523 0.03266 0.03237
F14 0.00061 0.00075 -0.00723
F15 0.00034 -0.00138 -0.00549
F16 -0.00064 -0.00135 -0.00436
F17 0.00254 0.00249 -0.00664
F18 -0.00014 -0.00090 -0.00325
F19 -0.00056 -0.00191 -0.00439
F20 -0.00030 -0.00343 -0.00424
F21 0.00099 0.00515 -0.00427
F22 0.00005 0.00149 -0.00449
F23 -0.00002 -0.00189 -0.00190
F24 0.00506 -0.00532 0.01032
F25 0.00336 0.00228 -0.00313
F26 -0.00125 -0.00334 -0.00353
F27 -0.00285 -0.00441 0.00659
F28 -0.01014 0.01415 0.02052
Mg1 0.00108 0.00449 0.00770
Mg2 -0.00362 0.00334 0.01599
Mg3 -0.00439 -0.01310 0.00451
Mg4 0.00030 -0.00108 0.00164
Mg5 -0.00034 0.00291 0.00450
Mg6 0.00723 -0.00543 0.01232
Mg7 0.00056 0.00075 -0.00807
Mg8 0.00255 0.00204 -0.01395
Mg9 0.00035 0.00340 0.00957
Mg10 -0.00094 0.00007 0.00987
Sn1 0.00122 -0.00278 0.01066
Sn2 -0.00161 0.00073 0.00908
Sn3 -0.00040 0.00188 -0.04220
Sn4 0.01680 -0.02023 -0.19339
Sn5 0.00953 -0.02227 0.01623
Sn6 -0.01117 0.00337 0.01803
Sn7 -0.00323 0.01152 0.00346
Sn8 -0.00139 -0.00512 -0.00223

Sn4 moved by -0.00137 -0.00004 -0.01494
O1 0.03088 0.01272 -0.11159
O2 0.00350 -0.01554 -0.02078
O3 -0.00705 -0.00167 0.00142
O4 0.00302 0.00685 0.00190
F1 0.00006 -0.00125 0.00175
F2 0.00131 -0.00466 0.00179
F3 0.00009 0.00183 -0.00043
F4 0.00031 -0.00481 -0.00176
F5 -0.00037 0.00009 0.00392
F6 0.00184 0.00027 0.00826
F7 0.00057 0.00020 -0.00301
F8 -0.00026 -0.00296 -0.00519
F9 0.00054 0.00250 -0.00555
F10 0.00121 0.00134 -0.00311
F11 0.00027 -0.00049 0.00522
F12 0.00137 -0.00087 0.00261
F13 -0.03445 -0.03125 -0.03427
F14 -0.00079 0.00046 0.00650
F15 0.00008 0.00055 0.00527
F16 0.00004 0.00002 0.00543
F17 -0.00142 -0.00280 0.00650
F18 0.00056 0.00070 0.00324
F19 0.00023 0.00195 0.00419
F20 0.00010 0.00407 0.00410
F21 0.00215 -0.00060 0.00266
F22 -0.00090 -0.00399 0.00732
F23 0.00010 0.00091 0.00085
F24 -0.00513 0.00476 -0.01021
F25 0.00496 0.00282 0.00105
F26 -0.00009 -0.00144 0.00494
F27 0.00184 0.00436 -0.00504
F28 0.01120 -0.01575 -0.01953
Mg1 -0.00166 -0.00364 -0.00810
Mg2 0.00368 -0.00296 -0.01682
Mg3 0.00470 0.01332 -0.00405
Mg4 -0.00056 0.00068 -0.00028
Mg5 0.00098 -0.00329 -0.00424
Mg6 -0.00757 0.00563 -0.01263
Mg7 -0.00070 -0.00243 0.00711
Mg8 -0.00271 -0.00015 0.01315
Mg9 0.00097 0.00184 -0.00691
Mg10 -0.00111 -0.00075 -0.01056
Sn1 0.00025 0.00183 -0.00116
Sn2 -0.00124 0.00215 -0.00783
Sn3 0.00258 -0.00121 0.04121
Sn4 -0.01607 0.02195 0.18674
Sn5 -0.00751 0.02652 -0.01655
Sn6 0.01423 -0.00580 -0.01760
Sn7 -0.00133 -0.00980 -0.00228
Sn8 -0.00273 -0.00218 0.00237

Sn5 moved by 0.01500 0.00001 0.00002
O1 0.02634 -0.02929 0.01070
O2 0.05216 0.02660 -0.02590
O3 -0.00506 -0.00473 -0.00456
O4 0.00277 0.00097 -0.00152
F1 0.00018 0.00006 0.00041
F2 0.00001 0.00029 -0.00010
F3 0.00026 0.00051 -0.00020
F4 -0.00033 -0.00039 0.00047
F5 0.00010 -0.00068 0.00037
F6 0.00103 -0.00004 -0.00056
F7 0.00022 0.00031 -0.00025
F8 0.00076 -0.00021 0.00016
F9 0.00129 -0.00113 -0.00005
F10 0.00041 0.00172 0.00081
F11 0.01211 0.01190 0.01042
F12 0.00170 -0.00120 -0.00153
F13 0.00147 -0.00148 0.00028
F14 -0.00019 0.00088 -0.00104
F15 -0.00102 -0.00009 -0.00011
F16 0.00103 0.00004 0.00094
F17 0.00064 -0.00023 -0.00002
F18 0.00013 0.00000 0.00053
F19 -0.00014 -0.00028 0.00030
F20 -0.00008 0.00014 0.00005
F21 0.00165 0.00086 -0.00009
F22 -0.01053 0.00219 0.00269
F23 -0.00003 0.00052 0.00150
F24 -0.00506 0.00056 -0.00341
F25 0.00456 0.00297 -0.00084
F26 -0.00142 -0.00405 0.00043
F27 0.00041 0.00241 0.00270
F28 0.00001 0.00065 -0.00160
Mg1 -0.00002 0.00047 -0.00139
Mg2 -0.00018 0.00047 -0.00027
Mg3 -0.00005 -0.00033 0.00014
Mg4 0.00024 -0.00095 0.00039
Mg5 -0.00016 -0.00039 -0.00073
Mg6 0.00012 0.00032 -0.00010
Mg7 -0.00346 -0.00021 0.00090
Mg8 0.00076 0.00078 -0.00041
Mg9 0.00518 0.00414 -0.00455
Mg10 -0.00287 0.00168 0.00392
Sn1 -0.00171 0.00166 0.00303
Sn2 -0.00113 0.00270 0.00068
Sn3 0.02323 -0.00748 -0.01602
Sn4 -0.01395 -0.00127 0.01048
Sn5 -0.14113 -0.00968 0.00200
Sn6 0.04855 0.00125 0.00889
Sn7 -0.00214 0.00237 0.00063
Sn8 0.00335 -0.00528 0.00146

Sn5 moved by -0.01500 -0.00001 -0.00002
O1 -0.03032 0.03431 -0.01420
O2 -0.05231 -0.02823 0.02211
O3 -0.00274 -0.00310 -0.00405
O4 0.00028 0.00661 -0.00185
F1 0.00004 -0.00054 0.00009
F2 0.00003 0.00004 -0.00023
F3 -0.00069 0.00018 -0.00007
F4 -0.00017 -0.00025 0.00057
F5 0.00031 -0.00065 -0.00111
F6 0.00109 0.00014 -0.00009
F7 0.00100 0.00033 0.00067
F8 0.00037 -0.00092 -0.00006
F9 0.00020 0.00040 0.00008
F10 0.00096 0.00150 0.00087
F11 -0.01218 -0.01224 -0.00897
F12 0.00067 -0.00055 -0.00031
F13 -0.00154 0.00215 -0.00194
F14 0.00001 0.00028 0.00037
F15 0.00148 -0.00076 -0.00015
F16 -0.00167 -0.00140 0.00010
F17 0.00053 -0.00004 -0.00016
F18 0.00028 -0.00022 -0.00054
F19 -0.00020 0.00029 -0.00052
F20 -0.00011 0.00042 -0.00020
F21 0.00150 0.00368 -0.00154
F22 0.00953 -0.00475 0.00002
F23 0.00011 -0.00151 -0.00250
F24 0.00493 -0.00103 0.00346
F25 0.00382 0.00214 -0.00127
F26 0.00011 -0.00068 0.00097
F27 -0.00137 -0.00239 -0.00114
F28 0.00080 -0.00172 0.00288
Mg1 -0.00052 0.00046 0.00100
Mg2 0.00015 -0.00002 -0.00034
Mg3 0.00025 0.00031 0.00023
Mg4 -0.00049 0.00054 0.00088
Mg5 0.00079 0.00007 0.00094
Mg6 -0.00027 -0.00024 -0.00012
Mg7 0.00333 -0.00145 -0.00188
Mg8 -0.00095 0.00135 -0.00058
Mg9 -0.00388 0.00107 0.00748
Mg10 0.00087 -0.00242 -0.00466
Sn1 0.00314 -0.00251 0.00647
Sn2 -0.00173 0.00015 0.00065
Sn3 -0.02090 0.00786 0.01477
Sn4 0.01175 0.00060 -0.00902
Sn5 0.13908 0.00859 0.00210
Sn6 -0.04544 -0.00290 -0.00870
Sn7 -0.00243 -0.00074 0.00066
Sn8 -0.00749 -0.00224 -0.00117

Sn5 moved by 0.00006 0.01500 -0.00001
O1 -0.03829 0.08806 -0.03662
O2 0.03839 0.04320 -0.01673
O3 -0.00087 -0.01712 -0.00155
O4 -0.00330 -0.00589 -0.00151
F1 0.00023 -0.00036 0.00074
F2 0.00017 -0.00114 0.00040
F3 -0.00007 0.00087 -0.00113
F4 -0.00007 -0.00174 0.00147
F5 0.00012 0.00129 0.00144
F6 0.00134 -0.00105 -0.00045
F7 0.00031 -0.00114 -0.00117
F8 0.00083 -0.00276 -0.00100
F9 0.00217 -0.00901 0.00125
F10 -0.00096 -0.00829 -0.00401
F11 0.01561 0.05616 0.03691
F12 0.00411 -0.00731 -0.00312
F13 -0.00189 -0.00341 -0.00042
F14 -0.00022 -0.00126 0.00245
F15 -0.00118 -0.00009 -0.00327
F16 0.00098 0.00310 -0.00204
F17 0.00044 -0.00165 0.00155
F18 0.00025 0.00083 0.00197
F19 -0.00008 0.00003 0.00050
F20 -0.00003 0.00173 0.00059
F21 0.00246 -0.00489 0.00295
F22 -0.00658 0.01270 0.00180
F23 -0.00006 0.00163 0.00187
F24 -0.01096 0.00900 -0.00991
F25 0.00628 0.00554 0.00208
F26 -0.00320 -0.00964 -0.00220
F27 0.00561 0.00763 -0.00608
F28 0.00202 -0.00599 0.00134
Mg1 -0.00032 -0.00272 -0.00168
Mg2 0.00031 0.00090 -0.00081
Mg3 0.00021 0.00276 -0.00092
Mg4 0.00038 -0.00053 0.00029
Mg5 -0.00035 -0.00216 -0.00141
Mg6 -0.00070 0.00218 -0.00184
Mg7 -0.00009 0.00418 0.00881
Mg8 -0.00059 0.00831 0.00079
Mg9 0.00227 -0.00903 0.00279
Mg10 -0.00270 0.00848 0.01294
Sn1 -0.00174 0.01458 -0.00816
Sn2 0.00047 0.01170 -0.00080
Sn3 0.00329 -0.02436 -0.00521
Sn4 0.00170 0.01320 -0.02419
Sn5 -0.00798 -0.23567 0.04848
Sn6 -0.00147 0.02005 0.00372
Sn7 -0.00365 0.02123 0.00390
Sn8 -0.00259 0.01791 -0.00481

Sn5 moved by -0.00006 -0.01500 0.00001
O1 0.03156 -0.08017 0.03086
O2 -0.04224 -0.04740 0.01547
O3 -0.00688 0.00935 -0.00707
O4 0.00632 0.01340 -0.00184
F1 -0.00001 -0.00012 -0.00026
F2 -0.00013 0.00147 -0.00074
F3 -0.00035 -0.00020 0.00084
F4 -0.00043 0.00111 -0.00043
F5 0.00030 -0.00263 -0.00221
F6 0.00077 0.00116 -0.00021
F7 0.00091 0.00176 0.00160
F8 0.00030 0.00164 0.00111
F9 -0.00067 0.00831 -0.00122
F10 0.00231 0.01152 0.00571
F11 -0.01445 -0.05437 -0.03275
F12 -0.00173 0.00562 0.00129
F13 0.00182 0.00416 -0.00124
F14 0.00005 0.00245 -0.00314
F15 0.00162 -0.00074 0.00305
F16 -0.00158 -0.00449 0.00311
F17 0.00073 0.00140 -0.00175
F18 0.00016 -0.00106 -0.00201
F19 -0.00025 -0.00001 -0.00073
F20 -0.00017 -0.00117 -0.00076
F21 0.00068 0.00951 -0.00462
F22 0.00548 -0.01502 0.00111
F23 0.00014 -0.00265 -0.00292
F24 0.01094 -0.00962 0.01003
F25 0.00202 -0.00054 -0.00418
F26 0.00187 0.00493 0.00360
F27 -0.00667 -0.00774 0.00767
F28 -0.00123 0.00499 -0.00005
Mg1 -0.00022 0.00368 0.00132
Mg2 -0.00034 -0.00048 0.00022
Mg3 0.00000 -0.00280 0.00130
Mg4 -0.00063 0.00014 0.00101
Mg5 0.00098 0.00187 0.00166
Mg6 0.00055 -0.00213 0.00165
Mg7 -0.00006 -0.00580 -0.00994
Mg8 0.00039 -0.00623 -0.00181
Mg9 -0.00098 0.01441 -0.00020
Mg10 0.00068 -0.00923 -0.01356
Sn1 0.00326 -0.01554 0.01788
Sn2 -0.00333 -0.00892 0.00216
Sn3 -0.00109 0.02482 0.00446
Sn4 -0.00387 -0.01389 0.02534
Sn5 0.01128 0.23290 -0.04789
Sn6 0.00460 -0.02268 -0.00339
Sn7 -0.00090 -0.01973 -0.00260
Sn8 -0.00151 -0.02524 0.00507

Sn5 moved by 0.00137 0.00004 0.01494
O1 0.01638 -0.03692 0.04768
O2 -0.03244 -0.01437 0.04150
O3 -0.00341 0.00010 -0.00169
O4 0.00090 0.00761 0.00121
F1 0.00002 -0.00042 -0.00177
F2 -0.00013 0.00000 -0.00202
F3 -0.00020 -0.00039 -0.00401
F4 -0.00034 -0.00004 -0.00185
F5 0.00036 0.00085 -0.00467
F6 0.00131 -0.00143 -0.00448
F7 0.00029 -0.00129 -0.00081
F8 0.00068 -0.00110 -0.00057
F9 0.00054 -0.00201 0.00626
F10 0.00114 0.00593 0.00627
F11 0.01025 0.03168 0.04493
F12 0.00397 -0.00533 -0.00063
F13 0.00373 0.00494 0.00238
F14 0.00009 0.00168 -0.00529
F15 -0.00115 -0.00225 -0.00688
F16 0.00111 0.00098 -0.00689
F17 0.00071 -0.00045 -0.00305
F18 0.00033 0.00057 -0.00292
F19 -0.00028 -0.00030 -0.00357
F20 -0.00025 0.00071 -0.00358
F21 0.00189 0.00118 -0.00127
F22 0.00515 -0.00975 0.01244
F23 0.00016 -0.00096 -0.00489
F24 -0.00301 -0.00322 0.00248
F25 0.00485 0.00809 -0.00119
F26 -0.00386 -0.00743 0.00266
F27 0.00060 -0.00433 0.00160
F28 -0.00280 0.00563 0.00283
Mg1 -0.00030 -0.00118 0.00836
Mg2 -0.00013 0.00146 0.00780
Mg3 -0.00020 -0.00028 0.00443
Mg4 0.00002 0.00066 0.00564
Mg5 0.00023 -0.00073 0.00669
Mg6 0.00029 0.00044 0.00566
Mg7 -0.00020 0.00962 0.00119
Mg8 0.00054 -0.00103 -0.00249
Mg9 0.00152 -0.00251 0.01405
Mg10 -0.00261 0.01441 0.01721
Sn1 -0.00385 -0.01285 0.01272
Sn2 -0.00113 0.00343 0.00180
Sn3 0.00158 -0.00289 0.01522
Sn4 -0.00160 -0.02195 0.01786
Sn5 -0.01214 0.04562 -0.16565
Sn6 0.01429 -0.00117 -0.04477
Sn7 -0.00278 -0.00118 -0.00713
Sn8 -0.00011 -0.00781 -0.00878

Sn5 moved by -0.00137 -0.00004 -0.01494
O1 -0.02098 0.04246 -0.05077
O2 0.02858 0.01060 -0.04230
O3 -0.00431 -0.00794 -0.00681
O4 0.00203 0.00002 -0.00448
F1 0.00020 -0.00005 0.00226
F2 0.00017 0.00033 0.00168
F3 -0.00023 0.00109 0.00375
F4 -0.00015 -0.00060 0.00289
F5 0.00005 -0.00217 0.00390
F6 0.00081 0.00151 0.00382
F7 0.00093 0.00194 0.00122
F8 0.00045 -0.00002 0.00065
F9 0.00094 0.00122 -0.00626
F10 0.00021 -0.00277 -0.00462
F11 -0.00909 -0.02918 -0.04100
F12 -0.00156 0.00356 -0.00118
F13 -0.00384 -0.00425 -0.00410
F14 -0.00026 -0.00052 0.00461
F15 0.00157 0.00138 0.00659
F16 -0.00169 -0.00233 0.00787
F17 0.00046 0.00017 0.00287
F18 0.00009 -0.00079 0.00291
F19 -0.00006 0.00030 0.00333
F20 0.00005 -0.00015 0.00341
F21 0.00127 0.00335 -0.00034
F22 -0.00593 0.00718 -0.00952
F23 -0.00008 -0.00004 0.00387
F24 0.00286 0.00266 -0.00273
F25 0.00347 -0.00293 -0.00087
F26 0.00251 0.00266 -0.00123
F27 -0.00161 0.00431 -0.00015
F28 0.00363 -0.00674 -0.00158
Mg1 -0.00025 0.00210 -0.00870
Mg2 0.00010 -0.00100 -0.00837
Mg3 0.00041 0.00026 -0.00405
Mg4 -0.00028 -0.00108 -0.00436
Mg5 0.00040 0.00041 -0.00645
Mg6 -0.00044 -0.00035 -0.00586
Mg7 0.00007 -0.01139 -0.00217
Mg8 -0.00075 0.00316 0.00154
Mg9 -0.00022 0.00776 -0.01124
Mg10 0.00059 -0.01491 -0.01775
Sn1 0.00521 0.01156 -0.00296
Sn2 -0.00172 -0.00056 -0.00051
Sn3 0.00067 0.00340 -0.01611
Sn4 -0.00057 0.02164 -0.01656
Sn5 0.01324 -0.04721 0.16363
Sn6 -0.01119 -0.00146 0.04495
Sn7 -0.00179 0.00279 0.00837
Sn8 -0.00400 0.00065 0.00892

Sn6 moved by 0.01500 0.00001 0.00002
O1 0.04461 -0.02303 -0.02264
O2 0.01768 0.01889 0.00672
O3 -0.00304 -0.00259 -0.00390
O4 0.00067 0.00453 -0.00143
F1 0.00009 -0.00035 0.00028
F2 0.00009 -0.00011 -0.00005
F3 -0.00030 0.00039 -0.00023
F4 0.00021 -0.00046 0.00040
F5 0.00020 -0.00065 -0.00066
F6 0.00085 0.00007 0.00043
F7 0.00080 -0.00002 0.00029
F8 0.00020 -0.00053 -0.00042
F9 0.00038 -0.00041 0.00002
F10 0.00118 0.00260 0.00085
F11 -0.01141 -0.00519 0.00103
F12 0.00205 -0.00290 -0.00090
F13 -0.00509 -0.00066 -0.00434
F14 -0.00012 -0.00031 0.00156
F15 0.00146 -0.00109 0.00061
F16 -0.00163 -0.00102 0.00059
F17 0.00048 -0.00028 0.00026
F18 0.00025 -0.00007 -0.00011
F19 -0.00015 0.00016 -0.00005
F20 -0.00008 0.00050 0.00027
F21 0.00161 0.00321 -0.00102
F22 0.00994 -0.01106 0.00731
F23 -0.00002 -0.00083 -0.00124
F24 0.00127 0.00153 0.00113
F25 0.00500 0.00341 -0.00132
F26 0.00070 0.00073 0.00053
F27 -0.00089 -0.00136 -0.00121
F28 0.00121 -0.00257 0.00278
Mg1 -0.00042 0.00033 -0.00005
Mg2 0.00016 0.00010 -0.00144
Mg3 0.00044 0.00068 0.00007
Mg4 -0.00028 0.00010 0.00069
Mg5 0.00051 -0.00034 0.00026
Mg6 -0.00049 0.00021 -0.00080
Mg7 0.00078 -0.00056 -0.00043
Mg8 -0.00338 0.00050 0.00092
Mg9 -0.00160 0.00171 0.00585
Mg10 0.00515 -0.00178 -0.00577
Sn1 0.00031 -0.00204 0.00481
Sn2 -0.00524 0.00018 -0.00083
Sn3 -0.01049 0.00131 0.00861
Sn4 0.02039 0.00687 -0.01420
Sn5 0.04804 -0.00131 0.00803
Sn6 -0.12477 0.01754 0.00736
Sn7 0.00451 0.00097 0.00197
Sn8 -0.00183 -0.00501 -0.00055

Sn6 moved by -0.01500 -0.00001 -0.00002
O1 -0.04341 0.02366 0.01743
O2 -0.02352 -0.02483 -0.00823
O3 -0.00465 -0.00531 -0.00470
O4 0.00229 0.00297 -0.00191
F1 0.00013 -0.00013 0.00022
F2 -0.00006 0.00044 -0.00028
F3 -0.00013 0.00030 -0.00004
F4 -0.00071 -0.00019 0.00065
F5 0.00021 -0.00068 -0.00007
F6 0.00127 0.00002 -0.00110
F7 0.00042 0.00064 0.00013
F8 0.00093 -0.00060 0.00052
F9 0.00112 -0.00039 0.00004
F10 0.00017 0.00056 0.00081
F11 0.01131 0.00469 0.00010
F12 0.00041 0.00116 -0.00089
F13 0.00494 0.00133 0.00265
F14 -0.00005 0.00148 -0.00224
F15 -0.00107 0.00025 -0.00087
F16 0.00106 -0.00032 0.00045
F17 0.00069 0.00001 -0.00044
F18 0.00016 -0.00015 0.00010
F19 -0.00018 -0.00015 -0.00017
F20 -0.00011 0.00006 -0.00042
F21 0.00153 0.00136 -0.00062
F22 -0.01077 0.00824 -0.00431
F23 0.00010 -0.00015 0.00024
F24 -0.00133 -0.00200 -0.00106
F25 0.00331 0.00166 -0.00077
F26 -0.00212 -0.00552 0.00088
F27 -0.00012 0.00134 0.00272
F28 -0.00035 0.00145 -0.00146
Mg1 -0.00012 0.00059 -0.00033
Mg2 -0.00019 0.00034 0.00083
Mg3 -0.00024 -0.00071 0.00030
Mg4 0.00003 -0.00051 0.00059
Mg5 0.00012 0.00002 -0.00004
Mg6 0.00033 -0.00013 0.00058
Mg7 -0.00091 -0.00109 -0.00058
Mg8 0.00319 0.00164 -0.00187
Mg9 0.00295 0.00360 -0.00327
Mg10 -0.00722 0.00118 0.00536
Sn1 0.00115 0.00109 0.00476
Sn2 0.00239 0.00264 0.00211
Sn3 0.01266 -0.00097 -0.00941
Sn4 -0.02242 -0.00755 0.01521
Sn5 -0.04596 0.00510 -0.00880
Sn6 0.12414 -0.01511 -0.00294
Sn7 -0.00907 0.00092 -0.00064
Sn8 -0.00229 -0.00225 0.00077

Sn6 moved by 0.00006 0.01500 -0.00001
O1 -0.03661 0.04279 0.01254
O2 0.02064 0.06371 0.02518
O3 0.00018 -0.01705 -0.00726
O4 -0.00167 -0.01051 -0.00557
F1 -0.00001 -0.00151 -0.00011
F2 -0.00010 -0.00004 -0.00039
F3 -0.00035 -0.00099 -0.00061
F4 -0.00038 0.00019 0.00180
F5 0.00001 -0.00137 -0.00011
F6 0.00070 0.00153 -0.00216
F7 0.00036 -0.00177 0.00145
F8 0.00087 -0.00195 0.00158
F9 0.00242 -0.00979 0.00488
F10 -0.00078 -0.00756 -0.00077
F11 0.00432 0.01189 0.00051
F12 -0.00065 0.00005 -0.00731
F13 0.01059 0.00916 0.00908
F14 -0.00002 0.00252 -0.00250
F15 -0.00088 0.00290 0.00190
F16 0.00107 -0.00015 0.00311
F17 0.00083 0.00087 -0.00140
F18 0.00040 -0.00098 -0.00031
F19 -0.00020 0.00132 -0.00068
F20 -0.00015 0.00047 -0.00054
F21 0.00186 -0.00252 -0.00014
F22 -0.01276 0.04662 -0.02269
F23 0.00011 -0.00210 -0.00263
F24 0.00180 -0.00360 -0.00014
F25 0.00159 -0.00312 -0.00071
F26 -0.00054 -0.00518 -0.00616
F27 -0.00200 -0.00496 0.00027
F28 -0.00571 0.00685 0.00756
Mg1 -0.00051 0.00059 0.00012
Mg2 0.00007 -0.00245 0.00087
Mg3 -0.00037 -0.00026 -0.00007
Mg4 -0.00012 0.00242 0.00094
Mg5 0.00071 0.00161 0.00106
Mg6 0.00049 -0.00169 0.00109
Mg7 0.00038 0.00588 -0.00208
Mg8 -0.00008 0.00601 -0.01014
Mg9 0.00183 0.00860 -0.01308
Mg10 -0.00197 -0.01319 0.00086
Sn1 0.00129 0.01111 0.00698
Sn2 0.00114 0.01098 0.01023
Sn3 -0.00162 0.01184 0.02150
Sn4 -0.00288 -0.02409 0.00551
Sn5 0.00329 0.02371 -0.00033
Sn6 0.01782 -0.19801 -0.03459
Sn7 -0.00331 0.02572 0.00560
Sn8 -0.00108 0.01551 -0.00215

Sn6 moved by -0.00006 -0.01500 0.00001
O1 0.03442 -0.03985 -0.01549
O2 -0.02845 -0.07195 -0.02856
O3 -0.00793 0.00912 -0.00139
O4 0.00466 0.01793 0.00217
F1 0.00023 0.00103 0.00061
F2 0.00013 0.00037 0.00005
F3 -0.00008 0.00166 0.00033
F4 -0.00012 -0.00082 -0.00075
F5 0.00040 0.00002 -0.00064
F6 0.00142 -0.00142 0.00149
F7 0.00085 0.00239 -0.00102
F8 0.00026 0.00083 -0.00147
F9 -0.00092 0.00897 -0.00481
F10 0.00214 0.01066 0.00244
F11 -0.00457 -0.01273 0.00082
F12 0.00300 -0.00170 0.00544
F13 -0.01060 -0.00835 -0.01068
F14 -0.00015 -0.00133 0.00178
F15 0.00131 -0.00373 -0.00214
F16 -0.00168 -0.00121 -0.00204
F17 0.00035 -0.00112 0.00120
F18 0.00001 0.00075 0.00029
F19 -0.00014 -0.00130 0.00045
F20 -0.00004 0.00008 0.00037
F21 0.00129 0.00706 -0.00151
F22 0.01311 -0.05176 0.02805
F23 -0.00003 0.00110 0.00161
F24 -0.00186 0.00306 0.00021
F25 0.00672 0.00817 -0.00141
F26 -0.00076 0.00044 0.00745
F27 0.00098 0.00488 0.00126
F28 0.00647 -0.00784 -0.00619
Mg1 -0.00003 0.00036 -0.00050
Mg2 -0.00010 0.00287 -0.00146
Mg3 0.00057 0.00022 0.00044
Mg4 -0.00013 -0.00282 0.00034
Mg5 -0.00009 -0.00191 -0.00083
Mg6 -0.00063 0.00174 -0.00128
Mg7 -0.00051 -0.00748 0.00104
Mg8 -0.00013 -0.00390 0.00901
Mg9 -0.00051 -0.00329 0.01582
Mg10 -0.00007 0.01239 -0.00156
Sn1 0.00017 -0.01194 0.00262
Sn2 -0.00396 -0.00812 -0.00876
Sn3 0.00384 -0.01148 -0.02259
Sn4 0.00072 0.02331 -0.00403
Sn5 -0.00121 -0.01897 -0.00025
Sn6 -0.01403 0.20221 0.03592
Sn7 -0.00126 -0.02396 -0.00427
Sn8 -0.00303 -0.02264 0.00240

Sn6 moved by 0.00137 0.00004 0.01494
O1 -0.02610 0.00999 0.03662
O2 0.00803 0.02404 0.04051
O3 -0.00372 -0.00724 -0.00044
O4 0.00035 0.00188 0.00176
F1 -0.00007 -0.00035 -0.00199
F2 -0.00008 0.00014 -0.00232
F3 -0.00026 0.00002 -0.00260
F4 -0.00029 0.00042 -0.00384
F5 0.00024 0.00107 -0.00432
F6 0.00124 -0.00098 -0.00568
F7 0.00074 0.00085 -0.00058
F8 0.00024 0.00103 -0.00120
F9 0.00115 -0.00431 0.00583
F10 0.00053 0.00350 0.00709
F11 0.00501 0.00947 0.01360
F12 0.00255 -0.00967 -0.00290
F13 -0.00268 0.00324 0.00150
F14 0.00009 0.00121 -0.00552
F15 0.00136 -0.00060 -0.00754
F16 -0.00148 0.00198 -0.00558
F17 0.00070 -0.00061 -0.00396
F18 0.00042 0.00035 -0.00243
F19 -0.00037 -0.00009 -0.00389
F20 -0.00016 0.00084 -0.00368
F21 0.00166 -0.00100 -0.00065
F22 0.00498 -0.02359 0.03481
F23 0.00014 -0.00168 -0.00548
F24 0.00379 -0.00503 0.00340
F25 0.00637 0.00687 -0.00071
F26 -0.00385 -0.00807 0.00406
F27 -0.00366 -0.00654 0.00297
F28 0.00121 0.00385 0.00084
Mg1 -0.00035 -0.00132 0.00774
Mg2 -0.00006 0.00103 0.00937
Mg3 0.00008 -0.00077 0.00608
Mg4 -0.00026 0.00037 0.00507
Mg5 0.00050 -0.00044 0.00595
Mg6 0.00003 0.00053 0.00761
Mg7 0.00062 0.00131 -0.00227
Mg8 -0.00022 -0.00951 0.00172
Mg9 0.00025 -0.01130 0.01928
Mg10 -0.00122 0.00151 0.01127
Sn1 -0.00153 0.00183 0.00264
Sn2 -0.00066 0.01549 0.00514
Sn3 -0.00027 0.02068 0.01672
Sn4 -0.00031 0.00175 0.01727
Sn5 0.01415 0.00563 -0.04525
Sn6 -0.00479 -0.03278 -0.13704
Sn7 -0.00212 0.00644 -0.01059
Sn8 -0.00193 -0.00138 -0.00839

Sn6 moved by -0.00137 -0.00004 -0.01494
O1 0.02407 -0.00751 -0.03929
O2 -0.01438 -0.03065 -0.04196
O3 -0.00408 -0.00063 -0.00803
O4 0.00265 0.00570 -0.00502
F1 0.00029 -0.00013 0.00248
F2 0.00012 0.00019 0.00198
F3 -0.00017 0.00067 0.00231
F4 -0.00021 -0.00107 0.00488
F5 0.00017 -0.00238 0.00357
F6 0.00088 0.00107 0.00498
F7 0.00048 -0.00023 0.00098
F8 0.00090 -0.00218 0.00128
F9 0.00035 0.00357 -0.00582
F10 0.00082 -0.00030 -0.00546
F11 -0.00498 -0.01003 -0.01224
F12 -0.00013 0.00780 0.00113
F13 0.00252 -0.00249 -0.00347
F14 -0.00027 -0.00003 0.00481
F15 -0.00092 -0.00022 0.00721
F16 0.00087 -0.00329 0.00661
F17 0.00047 0.00033 0.00378
F18 -0.00001 -0.00056 0.00242
F19 0.00004 0.00010 0.00365
F20 -0.00004 -0.00026 0.00350
F21 0.00149 0.00550 -0.00096
F22 -0.00498 0.01874 -0.03030
F23 -0.00007 0.00070 0.00447
F24 -0.00388 0.00454 -0.00338
F25 0.00197 -0.00175 -0.00136
F26 0.00243 0.00325 -0.00256
F27 0.00268 0.00655 -0.00149
F28 -0.00041 -0.00493 0.00039
Mg1 -0.00019 0.00222 -0.00810
Mg2 0.00003 -0.00058 -0.00990
Mg3 0.00012 0.00076 -0.00570
Mg4 0.00001 -0.00078 -0.00378
Mg5 0.00011 0.00011 -0.00571
Mg6 -0.00018 -0.00045 -0.00779
Mg7 -0.00077 -0.00295 0.00132
Mg8 0.00004 0.01176 -0.00267
Mg9 0.00110 0.01635 -0.01650
Mg10 -0.00085 -0.00223 -0.01182
Sn1 0.00298 -0.00273 0.00684
Sn2 -0.00218 -0.01236 -0.00381
Sn3 0.00246 -0.02066 -0.01765
Sn4 -0.00181 -0.00258 -0.01590
Sn5 -0.01212 -0.00085 0.04457
Sn6 0.00724 0.03564 0.13722
Sn7 -0.00244 -0.00488 0.01175
Sn8 -0.00220 -0.00586 0.00858

Sn7 moved by 0.01500 0.00001 0.00002
O1 -0.00158 0.00328 -0.00014
O2 -0.00305 -0.00112 0.00079
O3 0.02921 -0.02089 -0.02025
O4 0.03632 0.03595 0.01864
F1 0.00018 -0.00003 0.00048
F2 -0.00002 0.00018 -0.00005
F3 -0.00022 0.00042 -0.00026
F4 -0.00039 -0.00034 0.00099
F5 0.00027 -0.00067 -0.00076
F6 0.00148 -0.00013 -0.00066
F7 -0.00022 0.00011 0.00033
F8 0.00147 -0.00109 0.00038
F9 0.00924 -0.00643 0.00435
F10 -0.00988 -0.00181 0.00242
F11 0.00079 0.00058 0.00061
F12 0.00152 -0.00265 0.00081
F13 0.00139 0.00196 -0.00124
F14 -0.00016 0.00040 -0.00011
F15 -0.00017 -0.00012 -0.00080
F16 -0.00030 -0.00088 0.00048
F17 0.00074 -0.00086 0.00127
F18 0.00010 -0.00002 0.00002
F19 -0.00012 -0.00023 -0.00006
F20 -0.00006 0.00029 -0.00010
F21 0.00271 0.00318 -0.00201
F22 -0.00079 -0.00168 0.00152
F23 0.00002 -0.00036 -0.00045
F24 -0.00065 0.00079 -0.00001
F25 0.00619 0.00087 -0.00294
F26 -0.00414 -0.00253 -0.00257
F27 0.00011 0.00079 0.00010
F28 0.00080 -0.00202 0.00067
Mg1 -0.00019 0.00051 -0.00010
Mg2 0.00026 0.00081 -0.00015
Mg3 0.00019 0.00000 -0.00060
Mg4 -0.00013 -0.00038 0.00059
Mg5 0.00023 -0.00049 0.00019
Mg6 -0.00039 0.00029 -0.00048
Mg7 -0.00101 -0.00205 0.00282
Mg8 0.00388 -0.00002 -0.00491
Mg9 0.00071 0.00335 0.00178
Mg10 -0.00512 -0.00176 0.00160
Sn1 -0.01980 -0.00254 0.00852
Sn2 0.02260 0.00778 -0.00746
Sn3 0.00129 -0.00089 -0.00061
Sn4 -0.00348 0.00010 -0.00005
Sn5 0.00117 0.00092 -0.00078
Sn6 0.00836 -0.00236 -0.00029
Sn7 -0.11983 -0.00494 -0.00721
Sn8 0.04044 -0.00329 0.00570

Sn7 moved by -0.01500 -0.00001 -0.00002
O1 -0.00172 -0.00015 -0.00211
O2 -0.00209 -0.00326 -0.00124
O3 -0.03993 0.01539 0.01400
O4 -0.03223 -0.02619 -0.02056
F1 0.00004 -0.00045 0.00001
F2 0.00006 0.00015 -0.00028
F3 -0.00021 0.00028 -0.00002
F4 -0.00011 -0.00031 0.00006
F5 0.00015 -0.00066 0.00002
F6 0.00064 0.00022 -0.00001
F7 0.00141 0.00051 0.00008
F8 -0.00031 -0.00005 -0.00030
F9 -0.00767 0.00575 -0.00437
F10 0.01131 0.00482 -0.00068
F11 -0.00077 -0.00119 0.00056
F12 0.00083 0.00089 -0.00264
F13 -0.00143 -0.00128 -0.00046
F14 -0.00001 0.00076 -0.00057
F15 0.00059 -0.00072 0.00053
F16 -0.00030 -0.00047 0.00056
F17 0.00043 0.00058 -0.00144
F18 0.00031 -0.00020 -0.00004
F19 -0.00022 0.00024 -0.00016
F20 -0.00014 0.00027 -0.00006
F21 0.00042 0.00139 0.00038
F22 -0.00006 -0.00076 0.00121
F23 0.00006 -0.00063 -0.00055
F24 0.00054 -0.00120 0.00004
F25 0.00214 0.00429 0.00087
F26 0.00286 -0.00225 0.00397
F27 -0.00109 -0.00075 0.00143
F28 -0.00004 0.00089 0.00061
Mg1 -0.00036 0.00042 -0.00028
Mg2 -0.00029 -0.00036 -0.00045
Mg3 0.00002 -0.00002 0.00097
Mg4 -0.00012 -0.00003 0.00069
Mg5 0.00039 0.00016 0.00004
Mg6 0.00024 -0.00021 0.00026
Mg7 0.00083 0.00033 -0.00366
Mg8 -0.00408 0.00210 0.00374
Mg9 0.00059 0.00190 0.00094
Mg10 0.00305 0.00109 -0.00223
Sn1 0.02138 0.00147 0.00092
Sn2 -0.02547 -0.00479 0.00904
Sn3 0.00099 0.00114 -0.00032
Sn4 0.00137 -0.00066 0.00140
Sn5 0.00088 0.00365 0.00026
Sn6 -0.00523 -0.00030 0.00066
Sn7 0.11690 0.00145 0.00440
Sn8 -0.04455 -0.00322 -0.00523

Sn7 moved by 0.00006 0.01500 -0.00001
O1 0.00440 -0.01040 -0.00343
O2 -0.00742 -0.01601 -0.00497
O3 -0.03608 0.04505 0.01077
O4 0.04011 0.07961 0.03337
F1 0.00005 -0.00031 -0.00006
F2 -0.00002 0.00126 -0.00044
F3 -0.00040 -0.00053 0.00048
F4 -0.00067 0.00120 -0.00102
F5 0.00019 -0.00199 -0.00140
F6 0.00106 0.00056 0.00130
F7 0.00188 0.00105 0.00299
F8 -0.00061 0.00248 0.00249
F9 -0.00853 0.05533 -0.03052
F10 0.00391 0.01336 0.00272
F11 -0.00202 -0.00976 -0.00092
F12 -0.00620 0.00594 0.00856
F13 0.00018 -0.00127 -0.00653
F14 0.00022 0.00159 -0.00153
F15 0.00058 -0.00219 0.00154
F16 -0.00056 -0.00373 0.00139
F17 0.00049 0.00210 -0.00256
F18 0.00023 -0.00084 -0.00104
F19 -0.00032 -0.00007 -0.00036
F20 -0.00015 -0.00080 -0.00036
F21 0.00293 0.00478 -0.00471
F22 0.00239 -0.01144 0.00596
F23 0.00012 -0.00178 -0.00165
F24 0.00270 -0.00713 0.00257
F25 0.00229 -0.00254 -0.00367
F26 0.01133 0.00588 0.01294
F27 -0.00364 -0.00665 0.00293
F28 -0.00125 0.00046 -0.00457
Mg1 -0.00020 0.00276 0.00055
Mg2 -0.00053 -0.00019 -0.00084
Mg3 0.00009 -0.00246 0.00096
Mg4 -0.00032 0.00038 0.00041
Mg5 0.00065 0.00145 0.00099
Mg6 0.00059 -0.00183 0.00074
Mg7 0.00126 0.00614 -0.01476
Mg8 -0.00039 -0.01005 -0.00026
Mg9 0.00042 0.01032 0.00030
Mg10 -0.00139 0.00693 -0.01162
Sn1 -0.00267 0.02466 0.03283
Sn2 -0.00370 -0.02733 0.00747
Sn3 -0.00055 0.00978 0.00107
Sn4 0.00055 0.00723 0.01111
Sn5 0.00258 0.02266 -0.00245
Sn6 0.00156 0.02358 0.00581
Sn7 -0.00631 -0.23530 -0.04720
Sn8 0.00118 0.01805 -0.00536

Sn7 moved by -0.00006 -0.01500 0.00001
O1 -0.00768 0.01357 0.00123
O2 0.00227 0.01168 0.00458
O3 0.02668 -0.05197 -0.01811
O4 -0.03382 -0.06806 -0.03370
F1 0.00017 -0.00016 0.00056
F2 0.00005 -0.00094 0.00011
F3 -0.00002 0.00123 -0.00076
F4 0.00018 -0.00186 0.00208
F5 0.00023 0.00067 0.00067
F6 0.00105 -0.00048 -0.00197
F7 -0.00066 -0.00041 -0.00260
F8 0.00174 -0.00361 -0.00243
F9 0.00922 -0.05331 0.02762
F10 -0.00238 -0.01004 -0.00117
F11 0.00202 0.00918 0.00208
F12 0.00866 -0.00781 -0.01048
F13 -0.00030 0.00188 0.00489
F14 -0.00040 -0.00045 0.00088
F15 -0.00015 0.00134 -0.00182
F16 -0.00005 0.00239 -0.00036
F17 0.00069 -0.00239 0.00241
F18 0.00018 0.00063 0.00103
F19 -0.00001 0.00007 0.00015
F20 -0.00005 0.00137 0.00021
F21 0.00021 -0.00016 0.00309
F22 -0.00324 0.00903 -0.00326
F23 -0.00004 0.00081 0.00066
F24 -0.00279 0.00671 -0.00252
F25 0.00606 0.00772 0.00160
F26 -0.01275 -0.01081 -0.01164
F27 0.00265 0.00672 -0.00141
F28 0.00210 -0.00168 0.00589
Mg1 -0.00034 -0.00184 -0.00094
Mg2 0.00050 0.00066 0.00023
Mg3 0.00011 0.00245 -0.00060
Mg4 0.00007 -0.00081 0.00087
Mg5 -0.00003 -0.00179 -0.00078
Mg6 -0.00075 0.00193 -0.00096
Mg7 -0.00141 -0.00785 0.01376
Mg8 0.00018 0.01230 -0.00059
Mg9 0.00089 -0.00511 0.00245
Mg10 -0.00064 -0.00758 0.01117
Sn1 0.00414 -0.02549 -0.02293
Sn2 0.00088 0.03032 -0.00630
Sn3 0.00282 -0.00958 -0.00205
Sn4 -0.00266 -0.00779 -0.00996
Sn5 -0.00052 -0.01826 0.00192
Sn6 0.00149 -0.02610 -0.00544
Sn7 0.00074 0.22913 0.04702
Sn8 -0.00529 -0.02545 0.00564

Sn7 moved by 0.00137 0.00004 0.01494
O1 -0.00155 -0.00257 0.00324
O2 -0.00471 -0.00548 0.00349
O3 -0.02589 0.00976 0.03428
O4 0.02422 0.03751 0.04565
F1 0.00003 -0.00006 -0.00329
F2 -0.00020 -0.00033 -0.00371
F3 0.00007 0.00171 -0.00392
F4 -0.00009 -0.00141 -0.00445
F5 0.00033 -0.00067 -0.00300
F6 0.00094 0.00082 -0.00477
F7 -0.00062 0.00208 -0.00561
F8 0.00183 -0.00120 -0.00711
F9 0.00468 -0.02395 0.03405
F10 0.00440 0.01213 0.01225
F11 -0.00048 0.00140 0.00656
F12 0.00243 0.00350 0.00040
F13 -0.00209 -0.00482 0.00073
F14 0.00004 0.00009 -0.00411
F15 -0.00006 0.00152 -0.00152
F16 -0.00020 -0.00023 -0.00073
F17 0.00068 0.00054 -0.00519
F18 0.00017 -0.00034 -0.00313
F19 -0.00027 0.00022 -0.00241
F20 -0.00020 0.00060 -0.00225
F21 0.00183 -0.00417 -0.00371
F22 0.00056 -0.00506 0.00699
F23 0.00006 -0.00017 -0.00338
F24 -0.00223 0.00362 0.00216
F25 0.00156 -0.00098 0.00032
F26 -0.00287 0.00103 0.00507
F27 0.00226 0.00384 0.00151
F28 0.00204 -0.00861 -0.00086
Mg1 -0.00032 0.00016 0.00450
Mg2 0.00002 -0.00085 0.00562
Mg3 -0.00004 0.00117 0.00949
Mg4 -0.00006 -0.00109 0.00826
Mg5 0.00028 -0.00052 0.00569
Mg6 0.00002 0.00047 0.00760
Mg7 -0.00101 -0.01409 0.01672
Mg8 -0.00013 0.00354 0.00993
Mg9 0.00035 0.00390 0.00016
Mg10 -0.00097 -0.01253 0.00299
Sn1 0.00046 0.02944 0.01715
Sn2 -0.00050 0.00562 0.01735
Sn3 0.00126 -0.00097 -0.00242
Sn4 -0.00101 0.01218 0.00343
Sn5 0.00105 0.00543 -0.00804
Sn6 0.00349 0.00369 -0.01108
Sn7 -0.01852 -0.04993 -0.13860
Sn8 0.00890 -0.00594 -0.04230

Sn7 moved by -0.00137 -0.00004 -0.01494
O1 -0.00166 0.00571 -0.00560
O2 -0.00045 0.00103 -0.00404
O3 0.01694 -0.01670 -0.04230
O4 -0.01991 -0.02785 -0.04829
F1 0.00019 -0.00043 0.00381
F2 0.00023 0.00066 0.00339
F3 -0.00050 -0.00103 0.00366
F4 -0.00041 0.00077 0.00552
F5 0.00008 -0.00065 0.00228
F6 0.00117 -0.00072 0.00411
F7 0.00184 -0.00148 0.00604
F8 -0.00072 0.00006 0.00726
F9 -0.00382 0.02592 -0.03620
F10 -0.00307 -0.00905 -0.01078
F11 0.00049 -0.00206 -0.00536
F12 -0.00006 -0.00527 -0.00209
F13 0.00205 0.00553 -0.00250
F14 -0.00022 0.00109 0.00344
F15 0.00049 -0.00234 0.00127
F16 -0.00040 -0.00110 0.00179
F17 0.00050 -0.00081 0.00505
F18 0.00024 0.00011 0.00314
F19 -0.00006 -0.00021 0.00220
F20 0.00000 -0.00004 0.00210
F21 0.00132 0.00860 0.00207
F22 -0.00141 0.00259 -0.00424
F23 0.00002 -0.00082 0.00239
F24 0.00215 -0.00407 -0.00216
F25 0.00679 0.00613 -0.00237
F26 0.00168 -0.00588 -0.00336
F27 -0.00328 -0.00383 -0.00001
F28 -0.00127 0.00761 0.00210
Mg1 -0.00023 0.00076 -0.00491
Mg2 -0.00005 0.00128 -0.00624
Mg3 0.00024 -0.00120 -0.00918
Mg4 -0.00020 0.00070 -0.00701
Mg5 0.00034 0.00020 -0.00550
Mg6 -0.00018 -0.00040 -0.00784
Mg7 0.00084 0.01260 -0.01777
Mg8 -0.00007 -0.00136 -0.01095
Mg9 0.00096 0.00132 0.00252
Mg10 -0.00110 0.01172 -0.00361
Sn1 0.00100 -0.03006 -0.00773
Sn2 -0.00231 -0.00252 -0.01606
Sn3 0.00100 0.00123 0.00157
Sn4 -0.00109 -0.01300 -0.00211
Sn5 0.00102 -0.00089 0.00758
Sn6 -0.00038 -0.00605 0.01159
Sn7 0.01426 0.04573 0.14063
Sn8 -0.01302 -0.00150 0.04272

Sn8 moved by 0.01500 0.00001 0.00002
O1 -0.00228 0.00167 -0.00173
O2 -0.00118 -0.00467 -0.00036
O3 0.02089 -0.03440 0.01139
O4 0.05187 0.03829 -0.03531
F1 0.00006 -0.00045 0.00023
F2 0.00006 0.00016 -0.00009
F3 -0.00044 0.00024 0.00023
F4 -0.00027 -0.00025 0.00027
F5 0.00031 -0.00051 0.00052
F6 0.00104 0.00024 -0.00027
F7 0.00150 0.00083 0.00075
F8 -0.00026 -0.00030 0.00021
F9 -0.01150 0.00309 0.00002
F10 0.01111 0.01483 0.00821
F11 -0.00030 0.00046 0.00110
F12 0.00104 0.00041 -0.00242
F13 -0.00057 -0.00028 -0.00102
F14 -0.00005 0.00068 -0.00040
F15 0.00026 0.00002 0.00020
F16 -0.00019 -0.00037 0.00063
F17 0.00034 0.00032 -0.00076
F18 0.00026 -0.00020 0.00016
F19 -0.00018 0.00022 -0.00003
F20 -0.00014 0.00034 0.00006
F21 0.00009 0.00199 0.00140
F22 -0.00005 -0.00115 0.00104
F23 0.00010 -0.00058 -0.00029
F24 0.00104 -0.00264 -0.00049
F25 0.00271 0.00488 0.00068
F26 0.00038 -0.00374 0.00236
F27 0.00046 0.00122 0.00143
F28 0.00096 -0.00086 -0.00005
Mg1 -0.00042 0.00030 -0.00064
Mg2 -0.00009 -0.00031 -0.00044
Mg3 0.00006 -0.00007 0.00045
Mg4 -0.00016 0.00001 0.00011
Mg5 0.00044 0.00014 -0.00044
Mg6 0.00006 -0.00010 -0.00003
Mg7 0.00481 0.00046 -0.00499
Mg8 -0.00107 0.00163 0.00253
Mg9 -0.00042 0.00080 0.00131
Mg10 -0.00036 -0.00091 -0.00066
Sn1 0.03671 -0.00302 -0.00284
Sn2 -0.01591 0.00049 0.00553
Sn3 -0.00194 0.00091 -0.00114
Sn4 -0.00108 0.00023 0.00133
Sn5 0.00647 0.00183 0.00118
Sn6 0.00177 -0.00024 0.00030
Sn7 0.04022 0.00354 0.00784
Sn8 -0.14613 -0.02513 0.00292

Sn8 moved by -0.01500 -0.00001 -0.00002
O1 -0.00095 0.00143 -0.00055
O2 -0.00402 0.00024 -0.00009
O3 -0.02751 0.02470 -0.01842
O4 -0.05321 -0.03375 0.03542
F1 0.00016 -0.00003 0.00027
F2 -0.00003 0.00017 -0.00025
F3 0.00001 0.00045 -0.00050
F4 -0.00022 -0.00039 0.00076
F5 0.00011 -0.00082 -0.00126
F6 0.00108 -0.00014 -0.00039
F7 -0.00024 -0.00019 -0.00035
F8 0.00135 -0.00081 -0.00011
F9 0.01304 -0.00365 0.00009
F10 -0.00956 -0.01166 -0.00655
F11 0.00030 -0.00113 0.00004
F12 0.00136 -0.00218 0.00059
F13 0.00045 0.00090 -0.00069
F14 -0.00013 0.00049 -0.00028
F15 0.00017 -0.00086 -0.00045
F16 -0.00042 -0.00099 0.00041
F17 0.00083 -0.00058 0.00057
F18 0.00014 -0.00001 -0.00018
F19 -0.00015 -0.00021 -0.00019
F20 -0.00006 0.00022 -0.00021
F21 0.00305 0.00264 -0.00299
F22 -0.00078 -0.00134 0.00170
F23 -0.00002 -0.00041 -0.00072
F24 -0.00106 0.00213 0.00054
F25 0.00553 0.00022 -0.00271
F26 -0.00174 -0.00104 -0.00098
F27 -0.00152 -0.00118 0.00005
F28 -0.00011 -0.00026 0.00134
Mg1 -0.00012 0.00064 0.00026
Mg2 0.00006 0.00075 -0.00017
Mg3 0.00015 0.00005 -0.00008
Mg4 -0.00010 -0.00043 0.00117
Mg5 0.00019 -0.00046 0.00066
Mg6 -0.00021 0.00018 -0.00018
Mg7 -0.00494 -0.00206 0.00378
Mg8 0.00084 0.00058 -0.00335
Mg9 0.00169 0.00445 0.00138
Mg10 -0.00169 0.00025 0.00006
Sn1 -0.03525 0.00198 0.01283
Sn2 0.01311 0.00243 -0.00433
Sn3 0.00418 -0.00067 0.00025
Sn4 -0.00100 -0.00081 -0.00001
Sn5 -0.00436 0.00295 -0.00170
Sn6 0.00132 -0.00220 0.00010
Sn7 -0.04476 -0.00258 -0.00621
Sn8 0.14503 0.02306 -0.00838

Sn8 moved by 0.00006 0.01500 -0.00001
O1 0.00186 -0.00963 0.00272
O2 -0.00598 -0.01159 0.00092
O3 -0.03029 0.06055 -0.02832
O4 0.04315 0.05936 -0.02415
F1 0.00015 0.00111 0.00044
F2 0.00005 0.00036 -0.00009
F3 0.00018 0.00198 0.00097
F4 -0.00001 -0.00125 -0.00015
F5 -0.00044 -0.00062 -0.00157
F6 0.00122 -0.00102 0.00025
F7 0.00187 0.00358 -0.00267
F8 -0.00082 0.00019 -0.00305
F9 -0.00334 0.01072 -0.00089
F10 0.01271 0.06916 0.03478
F11 -0.00190 -0.00871 -0.00367
F12 0.00202 -0.00466 -0.00035
F13 -0.00307 -0.00692 -0.00291
F14 -0.00027 -0.00071 0.00079
F15 0.00042 -0.00257 -0.00126
F16 -0.00054 -0.00083 0.00005
F17 0.00056 -0.00160 0.00178
F18 0.00026 0.00067 0.00000
F19 -0.00011 -0.00116 0.00023
F20 0.00000 -0.00008 0.00015
F21 0.00131 0.00854 0.00015
F22 0.00115 -0.00914 0.00206
F23 -0.00010 0.00040 0.00040
F24 -0.00051 -0.00213 0.00513
F25 0.01184 0.00600 -0.01038
F26 -0.00109 -0.00539 0.00136
F27 0.00166 0.00074 0.00637
F28 0.00395 -0.00753 -0.00143
Mg1 -0.00001 0.00082 -0.00034
Mg2 0.00010 0.00264 -0.00078
Mg3 0.00047 0.00038 0.00052
Mg4 -0.00040 -0.00297 0.00078
Mg5 0.00016 -0.00170 -0.00015
Mg6 -0.00068 0.00164 -0.00089
Mg7 0.00023 -0.01253 -0.00010
Mg8 -0.00142 0.00901 0.01553
Mg9 0.00443 0.00721 0.00914
Mg10 -0.00156 0.00569 0.00054
Sn1 -0.00811 -0.03168 -0.00143
Sn2 0.00010 0.01156 -0.01968
Sn3 -0.00053 0.00866 -0.01121
Sn4 0.00035 0.00931 -0.00100
Sn5 -0.00050 0.02390 -0.00442
Sn6 0.00016 0.01795 0.00254
Sn7 -0.00218 0.02269 -0.00153
Sn8 -0.02655 -0.22040 0.03480

Sn8 moved by -0.00006 -0.01500 0.00001
O1 -0.00510 0.01265 -0.00492
O2 0.00083 0.00714 -0.00133
O3 0.02481 -0.07081 0.02223
O4 -0.04177 -0.05222 0.02193
F1 0.00007 -0.00158 0.00006
F2 -0.00001 -0.00004 -0.00024
F3 -0.00061 -0.00127 -0.00124
F4 -0.00049 0.00059 0.00121
F5 0.00086 -0.00070 0.00083
F6 0.00090 0.00110 -0.00090
F7 -0.00065 -0.00295 0.00305
F8 0.00195 -0.00133 0.00311
F9 0.00504 -0.01163 0.00077
F10 -0.01247 -0.07001 -0.03685
F11 0.00190 0.00802 0.00479
F12 0.00039 0.00283 -0.00149
F13 0.00296 0.00753 0.00122
F14 0.00009 0.00186 -0.00144
F15 0.00001 0.00171 0.00098
F16 -0.00006 -0.00052 0.00099
F17 0.00061 0.00131 -0.00193
F18 0.00014 -0.00088 -0.00001
F19 -0.00022 0.00115 -0.00044
F20 -0.00020 0.00065 -0.00030
F21 0.00181 -0.00394 -0.00172
F22 -0.00201 0.00664 0.00066
F23 0.00018 -0.00137 -0.00138
F24 0.00040 0.00171 -0.00503
F25 -0.00347 -0.00076 0.00822
F26 -0.00026 0.00054 0.00000
F27 -0.00262 -0.00060 -0.00482
F28 -0.00312 0.00636 0.00273
Mg1 -0.00054 0.00010 -0.00005
Mg2 -0.00013 -0.00218 0.00017
Mg3 -0.00027 -0.00039 -0.00016
Mg4 0.00014 0.00253 0.00050
Mg5 0.00046 0.00135 0.00036
Mg6 0.00052 -0.00154 0.00066
Mg7 -0.00039 0.01076 -0.00076
Mg8 0.00120 -0.00681 -0.01653
Mg9 -0.00311 -0.00198 -0.00631
Mg10 -0.00050 -0.00630 -0.00112
Sn1 0.00954 0.03046 0.01069
Sn2 -0.00289 -0.00859 0.02107
Sn3 0.00278 -0.00841 0.01010
Sn4 -0.00244 -0.00983 0.00226
Sn5 0.00250 -0.01926 0.00389
Sn6 0.00295 -0.02023 -0.00213
Sn7 -0.00244 -0.02084 0.00292
Sn8 0.02272 0.21994 -0.03426

Sn8 moved by 0.00137 0.00004 0.01494
O1 -0.00229 0.00236 0.00335
O2 -0.00372 0.00008 0.00395
O3 0.01839 -0.03920 0.04186
O4 -0.03233 -0.01435 0.04347
F1 -0.00010 -0.00008 -0.00337
F2 -0.00004 -0.00043 -0.00344
F3 -0.00003 0.00136 -0.00495
F4 -0.00006 -0.00176 -0.00346
F5 -0.00026 -0.00133 -0.00502
F6 0.00108 0.00027 -0.00288
F7 0.00189 0.00075 -0.00694
F8 -0.00058 -0.00245 -0.00559
F9 0.00482 -0.00976 0.01266
F10 0.00687 0.03679 0.04061
F11 0.00047 0.00302 0.00608
F12 -0.00167 0.00455 0.00130
F13 -0.00241 -0.00345 0.00080
F14 0.00009 0.00028 -0.00337
F15 0.00037 -0.00123 -0.00112
F16 -0.00048 -0.00237 -0.00074
F17 0.00052 0.00106 -0.00520
F18 0.00030 0.00006 -0.00414
F19 -0.00036 -0.00001 -0.00232
F20 -0.00013 0.00031 -0.00234
F21 0.00130 0.00200 -0.00312
F22 -0.00076 -0.00274 0.00765
F23 0.00008 0.00008 -0.00418
F24 -0.00235 0.00444 0.00305
F25 0.00452 -0.00391 0.00122
F26 0.00254 0.00194 0.00417
F27 0.00152 0.00847 0.00006
F28 0.00310 -0.00448 0.00110
Mg1 -0.00011 0.00101 0.00553
Mg2 -0.00028 -0.00016 0.00441
Mg3 -0.00010 0.00140 0.00810
Mg4 -0.00011 -0.00112 0.00955
Mg5 0.00017 -0.00076 0.00760
Mg6 0.00033 0.00040 0.00584
Mg7 0.00002 -0.00305 0.00978
Mg8 -0.00075 0.01436 0.01637
Mg9 0.00360 0.01226 0.00295
Mg10 -0.00056 -0.00232 -0.00152
Sn1 -0.00158 0.00764 0.01799
Sn2 -0.00239 -0.01909 0.01987
Sn3 0.00073 -0.01282 0.00252
Sn4 -0.00069 0.00116 -0.00158
Sn5 0.00284 -0.00270 -0.00902
Sn6 0.00093 -0.00334 -0.00817
Sn7 0.00713 -0.00427 -0.04166
Sn8 -0.00949 0.03112 -0.15772

Sn8 moved by -0.00137 -0.00004 -0.01494
O1 -0.00096 0.00077 -0.00570
O2 -0.00139 -0.00454 -0.00452
O3 -0.02434 0.02881 -0.04891
O4 0.03387 0.02114 -0.04640
F1 0.00033 -0.00040 0.00388
F2 0.00008 0.00077 0.00312
F3 -0.00039 -0.00068 0.00471
F4 -0.00043 0.00113 0.00452
F5 0.00066 0.00000 0.00428
F6 0.00104 -0.00018 0.00224
F7 -0.00069 -0.00010 0.00741
F8 0.00171 0.00136 0.00569
F9 -0.00334 0.00908 -0.01282
F10 -0.00617 -0.03668 -0.04092
F11 -0.00046 -0.00364 -0.00491
F12 0.00403 -0.00631 -0.00309
F13 0.00231 0.00409 -0.00253
F14 -0.00027 0.00089 0.00270
F15 0.00006 0.00038 0.00087
F16 -0.00013 0.00102 0.00181
F17 0.00065 -0.00133 0.00504
F18 0.00011 -0.00028 0.00415
F19 0.00002 0.00001 0.00211
F20 -0.00006 0.00024 0.00219
F21 0.00183 0.00255 0.00155
F22 -0.00008 0.00030 -0.00489
F23 0.00000 -0.00109 0.00319
F24 0.00235 -0.00494 -0.00309
F25 0.00376 0.00901 -0.00297
F26 -0.00386 -0.00673 -0.00274
F27 -0.00260 -0.00858 0.00138
F28 -0.00229 0.00337 0.00018
Mg1 -0.00043 -0.00007 -0.00595
Mg2 0.00025 0.00061 -0.00504
Mg3 0.00031 -0.00144 -0.00777
Mg4 -0.00014 0.00071 -0.00834
Mg5 0.00045 0.00045 -0.00741
Mg6 -0.00048 -0.00033 -0.00608
Mg7 -0.00017 0.00134 -0.01082
Mg8 0.00053 -0.01238 -0.01737
Mg9 -0.00221 -0.00692 -0.00027
Mg10 -0.00150 0.00166 0.00087
Sn1 0.00297 -0.00869 -0.00857
Sn2 -0.00038 0.02170 -0.01851
Sn3 0.00154 0.01336 -0.00345
Sn4 -0.00142 -0.00174 0.00298
Sn5 -0.00079 0.00716 0.00866
Sn6 0.00218 0.00092 0.00863
Sn7 -0.01167 0.00612 0.04306
Sn8 0.00561 -0.03191 0.15786
```

### The stretched cell

Its vectors, as rows in Å, are:

```
 5.4461  -0.0059   0.0140
 0.0253   9.8152  -0.0028
 1.2056   0.0357  13.0332
```

It returned this stress in GPa, positive in tension:

```
 0.5538  -0.0025  -0.0025
-0.0025   0.5503  -0.0019
-0.0025  -0.0019   0.5537
```

So its pressure is -0.5537 GPa from the relaxed cell's 0.0011, at a volume +1.20% from it. The largest force left on an atom is 5.2 meV/Å. Its displaced cells returned these forces in eV/Å, with the shifts in Å:

```
at rest
O1 -0.00174 0.00146 -0.00100
O2 -0.00267 -0.00205 -0.00008
O3 -0.00250 -0.00266 -0.00322
O4 0.00187 0.00328 -0.00113
F1 0.00011 -0.00023 0.00022
F2 0.00001 0.00019 -0.00018
F3 -0.00021 0.00035 -0.00020
F4 -0.00023 -0.00033 0.00043
F5 0.00024 -0.00069 -0.00034
F6 0.00104 0.00008 -0.00018
F7 0.00059 0.00033 0.00019
F8 0.00054 -0.00057 0.00003
F9 0.00074 -0.00029 -0.00007
F10 0.00069 0.00147 0.00077
F11 0.00005 -0.00024 0.00062
F12 0.00131 -0.00097 -0.00080
F13 -0.00024 0.00027 -0.00074
F14 -0.00010 0.00054 -0.00023
F15 0.00025 -0.00043 -0.00010
F16 -0.00031 -0.00067 0.00056
F17 0.00058 -0.00009 -0.00012
F18 0.00019 -0.00008 -0.00002
F19 -0.00018 -0.00003 -0.00010
F20 -0.00011 0.00027 -0.00007
F21 0.00130 0.00219 -0.00096
F22 -0.00036 -0.00120 0.00133
F23 0.00004 -0.00050 -0.00037
F24 -0.00017 -0.00024 0.00012
F25 0.00432 0.00271 -0.00092
F26 -0.00064 -0.00222 0.00053
F27 -0.00034 -0.00004 0.00063
F28 0.00053 -0.00038 0.00054
Mg1 -0.00032 0.00048 -0.00022
Mg2 -0.00006 0.00019 -0.00034
Mg3 0.00015 -0.00002 0.00023
Mg4 -0.00006 -0.00020 0.00066
Mg5 0.00031 -0.00012 0.00009
Mg6 -0.00004 0.00000 -0.00012
Mg7 -0.00008 -0.00077 -0.00039
Mg8 -0.00012 0.00099 -0.00039
Mg9 0.00055 0.00246 0.00126
Mg10 -0.00104 -0.00027 -0.00045
Sn1 -0.00061 -0.00175 0.00373
Sn2 -0.00164 0.00165 0.00050
Sn3 0.00115 0.00085 -0.00070
Sn4 -0.00085 -0.00102 0.00038
Sn5 0.00108 0.00198 -0.00030
Sn6 0.00153 -0.00105 0.00014
Sn7 -0.00234 0.00071 0.00068
Sn8 -0.00217 -0.00333 0.00007

O1 moved by 0.01500 -0.00002 0.00004
O1 -0.15352 0.06028 0.04674
O2 0.05219 0.00050 0.00050
O3 -0.00220 -0.00678 -0.00444
O4 0.00209 0.00137 -0.00114
F1 0.00016 0.00001 -0.00002
F2 -0.00020 0.00085 -0.00047
F3 -0.00025 0.00023 -0.00011
F4 -0.00020 0.00029 0.00024
F5 0.00026 -0.00050 -0.00064
F6 0.00096 0.00000 -0.00196
F7 0.00063 0.00050 0.00056
F8 0.00051 0.00009 0.00050
F9 0.00091 -0.00230 0.00104
F10 0.00068 -0.00013 0.00146
F11 0.00779 0.00534 0.00517
F12 0.00066 -0.00196 -0.00272
F13 0.00397 0.00192 -0.00009
F14 0.00031 0.00275 -0.00484
F15 0.00053 -0.00019 -0.00134
F16 -0.00063 -0.00013 -0.00046
F17 0.00094 0.00015 -0.00125
F18 0.00012 -0.00011 -0.00003
F19 -0.00027 -0.00037 -0.00071
F20 -0.00010 -0.00024 -0.00102
F21 0.00168 -0.00012 -0.00040
F22 -0.00023 0.00426 -0.00618
F23 -0.00002 -0.00010 0.00037
F24 -0.00087 -0.00005 0.00112
F25 0.00483 0.00302 -0.00095
F26 0.00094 -0.00541 -0.00451
F27 0.00021 0.00044 0.00025
F28 -0.00256 -0.00121 0.00771
Mg1 0.00010 0.00072 0.00063
Mg2 -0.00063 0.00055 0.00256
Mg3 -0.00044 -0.00174 0.00107
Mg4 0.00019 -0.00061 0.00064
Mg5 -0.00011 0.00020 0.00040
Mg6 0.00095 -0.00058 0.00201
Mg7 0.00004 -0.00076 -0.00112
Mg8 -0.00087 -0.00020 -0.00232
Mg9 0.00040 0.00007 0.00394
Mg10 -0.00151 -0.00195 0.00153
Sn1 -0.00127 0.00188 0.00362
Sn2 -0.00044 0.00550 0.00346
Sn3 -0.00360 -0.00215 -0.00535
Sn4 0.01962 -0.00101 -0.03297
Sn5 0.02920 -0.03370 0.01597
Sn6 0.04406 -0.03486 -0.02667
Sn7 -0.00208 0.00628 0.00071
Sn8 -0.00290 -0.00005 -0.00052

O1 moved by -0.01500 0.00002 -0.00004
O1 0.15372 -0.05762 -0.05254
O2 -0.05751 -0.00515 -0.00061
O3 -0.00280 0.00149 -0.00199
O4 0.00163 0.00520 -0.00112
F1 0.00006 -0.00048 0.00045
F2 0.00022 -0.00048 0.00012
F3 -0.00017 0.00047 -0.00028
F4 -0.00026 -0.00097 0.00062
F5 0.00022 -0.00088 -0.00004
F6 0.00111 0.00016 0.00162
F7 0.00055 0.00017 -0.00018
F8 0.00057 -0.00123 -0.00044
F9 0.00057 0.00175 -0.00119
F10 0.00070 0.00307 0.00008
F11 -0.00769 -0.00587 -0.00383
F12 0.00195 0.00004 0.00114
F13 -0.00448 -0.00135 -0.00154
F14 -0.00050 -0.00171 0.00446
F15 -0.00005 -0.00068 0.00115
F16 0.00002 -0.00122 0.00159
F17 0.00023 -0.00034 0.00102
F18 0.00026 -0.00004 -0.00001
F19 -0.00008 0.00031 0.00052
F20 -0.00012 0.00078 0.00091
F21 0.00091 0.00451 -0.00153
F22 -0.00048 -0.00673 0.00903
F23 0.00011 -0.00091 -0.00113
F24 0.00055 -0.00037 -0.00087
F25 0.00381 0.00239 -0.00088
F26 -0.00222 0.00100 0.00562
F27 -0.00092 -0.00056 0.00102
F28 0.00369 0.00047 -0.00664
Mg1 -0.00074 0.00022 -0.00108
Mg2 0.00051 -0.00018 -0.00327
Mg3 0.00075 0.00172 -0.00062
Mg4 -0.00031 0.00022 0.00067
Mg5 0.00073 -0.00046 -0.00022
Mg6 -0.00104 0.00059 -0.00227
Mg7 -0.00018 -0.00077 0.00034
Mg8 0.00063 0.00218 0.00156
Mg9 0.00072 0.00489 -0.00145
Mg10 -0.00056 0.00141 -0.00247
Sn1 0.00005 -0.00540 0.00383
Sn2 -0.00285 -0.00225 -0.00249
Sn3 0.00592 0.00395 0.00416
Sn4 -0.02156 -0.00077 0.03327
Sn5 -0.02636 0.03594 -0.01555
Sn6 -0.04527 0.03500 0.02976
Sn7 -0.00259 -0.00492 0.00064
Sn8 -0.00145 -0.00663 0.00067

O1 moved by 0.00004 0.01500 0.00000
O1 0.05517 -0.12834 0.05319
O2 -0.00545 -0.01481 0.00240
O3 -0.00633 0.00671 -0.00131
O4 0.00337 0.01374 0.00133
F1 0.00011 0.00031 -0.00029
F2 -0.00004 0.00083 -0.00079
F3 -0.00028 0.00052 -0.00024
F4 -0.00052 0.00007 -0.00117
F5 0.00052 -0.00119 -0.00159
F6 0.00097 -0.00004 -0.00052
F7 0.00076 0.00210 0.00001
F8 0.00047 0.00071 -0.00029
F9 -0.00041 0.00551 -0.00093
F10 0.00184 0.00645 0.00309
F11 -0.00512 -0.01357 -0.00034
F12 0.00121 0.00002 0.00096
F13 0.00066 0.00079 -0.00413
F14 -0.00019 0.00098 -0.00135
F15 0.00034 -0.00141 -0.00038
F16 -0.00044 -0.00190 0.00014
F17 0.00061 0.00011 -0.00096
F18 0.00002 -0.00015 -0.00132
F19 -0.00022 -0.00056 -0.00063
F20 -0.00013 -0.00042 -0.00085
F21 0.00004 0.00805 -0.00332
F22 0.00476 -0.00720 -0.00093
F23 -0.00006 -0.00059 -0.00084
F24 0.00278 0.00411 0.00689
F25 0.00369 0.00342 -0.00160
F26 -0.00077 0.00059 0.00570
F27 -0.00128 -0.00096 0.00205
F28 -0.00060 0.00819 -0.01168
Mg1 -0.00013 0.00172 0.00143
Mg2 -0.00027 0.00079 0.00095
Mg3 0.00023 -0.00120 0.00179
Mg4 -0.00021 -0.00108 0.00170
Mg5 0.00034 0.00011 0.00136
Mg6 0.00006 -0.00020 0.00155
Mg7 0.00059 -0.00414 -0.00205
Mg8 0.00178 -0.00391 0.00062
Mg9 0.00032 0.00564 0.00252
Mg10 -0.00045 0.00213 -0.00142
Sn1 0.00196 -0.01223 0.00545
Sn2 -0.00322 -0.00316 -0.00139
Sn3 -0.00444 0.00504 -0.01129
Sn4 0.00032 0.01853 -0.01229
Sn5 -0.02886 0.08499 -0.03633
Sn6 -0.02104 0.03941 0.01016
Sn7 -0.00041 -0.01080 -0.00358
Sn8 -0.00206 -0.01372 0.00049

O1 moved by -0.00004 -0.01500 0.00000
O1 -0.06132 0.13523 -0.05813
O2 0.00028 0.01090 -0.00271
O3 0.00130 -0.01209 -0.00510
O4 0.00039 -0.00717 -0.00355
F1 0.00012 -0.00077 0.00073
F2 0.00006 -0.00046 0.00044
F3 -0.00013 0.00018 -0.00016
F4 0.00004 -0.00076 0.00201
F5 -0.00003 -0.00018 0.00093
F6 0.00110 0.00020 0.00018
F7 0.00041 -0.00143 0.00035
F8 0.00062 -0.00185 0.00034
F9 0.00189 -0.00609 0.00077
F10 -0.00046 -0.00354 -0.00156
F11 0.00520 0.01320 0.00161
F12 0.00140 -0.00197 -0.00256
F13 -0.00115 -0.00027 0.00254
F14 -0.00002 0.00005 0.00099
F15 0.00015 0.00054 0.00019
F16 -0.00018 0.00058 0.00099
F17 0.00055 -0.00030 0.00074
F18 0.00035 0.00001 0.00129
F19 -0.00014 0.00049 0.00045
F20 -0.00008 0.00097 0.00074
F21 0.00257 -0.00371 0.00142
F22 -0.00548 0.00481 0.00367
F23 0.00014 -0.00039 0.00013
F24 -0.00322 -0.00482 -0.00687
F25 0.00496 0.00198 -0.00019
F26 -0.00048 -0.00505 -0.00464
F27 0.00063 0.00092 -0.00081
F28 0.00157 -0.00858 0.01236
Mg1 -0.00051 -0.00079 -0.00190
Mg2 0.00015 -0.00042 -0.00168
Mg3 0.00009 0.00120 -0.00134
Mg4 0.00010 0.00067 -0.00039
Mg5 0.00027 -0.00038 -0.00120
Mg6 -0.00016 0.00023 -0.00182
Mg7 -0.00079 0.00262 0.00130
Mg8 -0.00197 0.00591 -0.00137
Mg9 0.00078 -0.00073 -0.00004
Mg10 -0.00163 -0.00269 0.00049
Sn1 -0.00316 0.00884 0.00189
Sn2 -0.00007 0.00649 0.00238
Sn3 0.00679 -0.00347 0.01001
Sn4 -0.00200 -0.02070 0.01299
Sn5 0.03421 -0.08517 0.03897
Sn6 0.02339 -0.04163 -0.00947
Sn7 -0.00420 0.01224 0.00494
Sn8 -0.00234 0.00714 -0.00033

O1 moved by 0.00138 0.00004 0.01494
O1 0.03240 0.06121 -0.18645
O2 0.00295 -0.00512 -0.03104
O3 -0.00361 -0.00287 0.00028
O4 0.00303 0.00230 0.00022
F1 0.00021 -0.00049 0.00209
F2 0.00052 -0.00167 0.00179
F3 -0.00010 0.00140 0.00107
F4 0.00002 -0.00243 0.00262
F5 -0.00016 -0.00059 0.00388
F6 0.00119 0.00039 0.00520
F7 0.00061 -0.00034 -0.00065
F8 0.00050 -0.00269 -0.00128
F9 0.00054 0.00187 -0.00717
F10 0.00057 -0.00167 -0.00611
F11 0.00476 -0.00387 0.01030
F12 0.00115 -0.00056 0.00035
F13 -0.01116 -0.00814 -0.01465
F14 -0.00013 -0.00496 0.01191
F15 0.00034 0.00042 0.00462
F16 -0.00019 -0.00048 0.00490
F17 -0.00016 -0.00127 0.00451
F18 0.00029 0.00031 0.00324
F19 0.00002 0.00059 0.00346
F20 0.00008 0.00180 0.00417
F21 0.00206 -0.00072 0.00188
F22 -0.00783 -0.00306 0.01259
F23 -0.00003 0.00097 0.00307
F24 -0.00392 0.00931 -0.00484
F25 0.00475 0.00184 0.00071
F26 -0.00064 -0.00073 0.00309
F27 0.00359 0.00620 -0.00613
F28 0.00690 -0.01295 -0.00099
Mg1 -0.00090 -0.00114 -0.00788
Mg2 0.00108 -0.00052 -0.01057
Mg3 0.00137 0.00485 -0.00430
Mg4 -0.00006 -0.00045 -0.00252
Mg5 0.00036 -0.00192 -0.00536
Mg6 -0.00220 0.00212 -0.00802
Mg7 0.00015 -0.00274 0.00543
Mg8 -0.00179 0.00826 0.00504
Mg9 0.00045 0.00295 -0.00680
Mg10 -0.00048 -0.00254 -0.00931
Sn1 -0.00104 0.00302 -0.00182
Sn2 -0.00176 0.00191 -0.00497
Sn3 -0.00456 -0.01116 0.01802
Sn4 -0.02633 -0.00998 0.11119
Sn5 0.01630 -0.03610 0.04910
Sn6 -0.01488 0.00958 0.03637
Sn7 -0.00130 -0.00080 0.00511
Sn8 -0.00294 0.00062 0.00464

O1 moved by -0.00138 -0.00004 -0.01494
O1 -0.03961 -0.05937 0.19062
O2 -0.00820 0.00116 0.03104
O3 -0.00138 -0.00247 -0.00673
O4 0.00069 0.00425 -0.00248
F1 0.00002 0.00003 -0.00167
F2 -0.00051 0.00207 -0.00216
F3 -0.00032 -0.00072 -0.00147
F4 -0.00048 0.00178 -0.00179
F5 0.00065 -0.00080 -0.00460
F6 0.00088 -0.00022 -0.00561
F7 0.00057 0.00102 0.00104
F8 0.00059 0.00158 0.00136
F9 0.00094 -0.00246 0.00710
F10 0.00081 0.00465 0.00774
F11 -0.00436 0.00333 -0.00879
F12 0.00144 -0.00136 -0.00198
F13 0.01077 0.00878 0.01333
F14 -0.00008 0.00607 -0.01246
F15 0.00015 -0.00129 -0.00484
F16 -0.00042 -0.00087 -0.00381
F17 0.00134 0.00110 -0.00479
F18 0.00008 -0.00047 -0.00332
F19 -0.00037 -0.00065 -0.00369
F20 -0.00030 -0.00128 -0.00434
F21 0.00052 0.00515 -0.00384
F22 0.00677 0.00048 -0.00939
F23 0.00013 -0.00199 -0.00385
F24 0.00362 -0.00986 0.00518
F25 0.00387 0.00355 -0.00254
F26 -0.00061 -0.00373 -0.00208
F27 -0.00432 -0.00639 0.00747
F28 -0.00593 0.01248 0.00200
Mg1 0.00026 0.00211 0.00750
Mg2 -0.00121 0.00089 0.00997
Mg3 -0.00108 -0.00493 0.00482
Mg4 -0.00006 0.00005 0.00387
Mg5 0.00026 0.00169 0.00560
Mg6 0.00213 -0.00214 0.00785
Mg7 -0.00029 0.00121 -0.00627
Mg8 0.00157 -0.00635 -0.00586
Mg9 0.00065 0.00202 0.00931
Mg10 -0.00161 0.00195 0.00843
Sn1 -0.00013 -0.00657 0.00929
Sn2 -0.00152 0.00137 0.00603
Sn3 0.00678 0.01293 -0.01985
Sn4 0.02804 0.01058 -0.11818
Sn5 -0.01296 0.03799 -0.04896
Sn6 0.01702 -0.01133 -0.03583
Sn7 -0.00337 0.00223 -0.00384
Sn8 -0.00142 -0.00730 -0.00456

O2 moved by 0.01500 -0.00002 0.00004
O1 0.05304 -0.00125 -0.00049
O2 -0.15423 -0.05327 0.05528
O3 -0.00192 -0.00092 -0.00083
O4 0.00171 0.00800 -0.00006
F1 -0.00010 -0.00094 -0.00040
F2 0.00004 -0.00006 -0.00069
F3 -0.00022 -0.00036 -0.00086
F4 -0.00028 -0.00017 0.00015
F5 0.00039 -0.00088 -0.00243
F6 0.00115 0.00017 -0.00063
F7 0.00054 -0.00041 0.00043
F8 0.00057 -0.00080 0.00015
F9 0.00070 0.00088 0.00072
F10 0.00084 0.00366 0.00193
F11 0.00010 -0.00495 -0.00570
F12 0.00179 -0.00020 0.00085
F13 -0.00131 0.00029 -0.00002
F14 -0.00014 0.00022 0.00030
F15 -0.00005 -0.00082 -0.00090
F16 0.00003 -0.00129 -0.00042
F17 0.00045 0.00017 -0.00076
F18 0.00040 -0.00035 -0.00190
F19 -0.00019 0.00059 -0.00133
F20 -0.00023 0.00053 -0.00092
F21 0.00019 0.00680 -0.00302
F22 0.00771 -0.00729 0.00602
F23 0.00050 -0.00297 -0.00548
F24 0.00383 -0.00212 0.00050
F25 0.00333 0.00250 -0.00097
F26 -0.00125 -0.00125 0.00265
F27 -0.00348 0.00011 0.00744
F28 0.00124 -0.00093 -0.00012
Mg1 -0.00096 0.00054 0.00332
Mg2 0.00037 -0.00041 0.00089
Mg3 0.00039 0.00037 0.00089
Mg4 -0.00070 0.00166 0.00231
Mg5 0.00141 0.00068 0.00298
Mg6 -0.00043 -0.00059 0.00077
Mg7 -0.00072 0.00093 -0.00184
Mg8 -0.00004 0.00085 -0.00079
Mg9 0.00024 0.00457 0.00215
Mg10 -0.00137 0.00181 0.00115
Sn1 0.00208 -0.00878 0.00421
Sn2 -0.00168 -0.00134 -0.00099
Sn3 0.02103 0.00112 -0.03246
Sn4 -0.00560 0.00239 -0.00438
Sn5 0.05232 0.03999 -0.03376
Sn6 0.02225 0.02399 0.00954
Sn7 -0.00293 -0.00393 -0.00134
Sn8 -0.00078 -0.00653 -0.00116

O2 moved by -0.01500 0.00002 -0.00004
O1 -0.05665 0.00473 -0.00141
O2 0.15343 0.05019 -0.05951
O3 -0.00310 -0.00440 -0.00561
O4 0.00203 -0.00148 -0.00221
F1 0.00033 0.00049 0.00084
F2 -0.00003 0.00045 0.00034
F3 -0.00020 0.00106 0.00047
F4 -0.00018 -0.00050 0.00070
F5 0.00009 -0.00050 0.00177
F6 0.00092 0.00000 0.00027
F7 0.00063 0.00109 -0.00005
F8 0.00052 -0.00033 -0.00007
F9 0.00078 -0.00145 -0.00087
F10 0.00054 -0.00075 -0.00039
F11 0.00000 0.00453 0.00712
F12 0.00082 -0.00174 -0.00247
F13 0.00082 0.00019 -0.00146
F14 -0.00005 0.00087 -0.00078
F15 0.00054 -0.00005 0.00071
F16 -0.00065 -0.00004 0.00155
F17 0.00072 -0.00036 0.00053
F18 -0.00003 0.00021 0.00187
F19 -0.00016 -0.00066 0.00115
F20 0.00002 0.00000 0.00079
F21 0.00241 -0.00246 0.00112
F22 -0.00843 0.00493 -0.00325
F23 -0.00041 0.00201 0.00481
F24 -0.00416 0.00161 -0.00040
F25 0.00533 0.00290 -0.00085
F26 -0.00001 -0.00319 -0.00159
F27 0.00287 -0.00020 -0.00616
F28 -0.00022 0.00021 0.00120
Mg1 0.00033 0.00042 -0.00381
Mg2 -0.00050 0.00080 -0.00158
Mg3 -0.00010 -0.00042 -0.00043
Mg4 0.00059 -0.00209 -0.00101
Mg5 -0.00081 -0.00093 -0.00283
Mg6 0.00036 0.00060 -0.00101
Mg7 0.00056 -0.00247 0.00107
Mg8 -0.00018 0.00113 0.00001
Mg9 0.00088 0.00035 0.00034
Mg10 -0.00070 -0.00238 -0.00209
Sn1 -0.00332 0.00537 0.00320
Sn2 -0.00161 0.00465 0.00200
Sn3 -0.01895 0.00032 0.03064
Sn4 0.00390 -0.00455 0.00536
Sn5 -0.05505 -0.03864 0.03642
Sn6 -0.01857 -0.02482 -0.00847
Sn7 -0.00175 0.00538 0.00271
Sn8 -0.00356 -0.00009 0.00133

O2 moved by 0.00004 0.01500 0.00000
O1 0.00129 -0.01151 -0.00444
O2 -0.05573 -0.12355 -0.04792
O3 -0.00465 0.00702 -0.00387
O4 0.00571 0.01255 -0.00002
F1 0.00014 0.00035 0.00036
F2 0.00000 0.00079 -0.00014
F3 0.00003 0.00069 0.00073
F4 -0.00018 -0.00010 -0.00023
F5 0.00040 -0.00123 -0.00035
F6 0.00105 0.00001 0.00066
F7 0.00065 0.00160 0.00017
F8 0.00035 0.00127 -0.00017
F9 -0.00067 0.00454 -0.00199
F10 0.00195 0.00814 0.00200
F11 -0.00479 -0.00615 0.00322
F12 0.00205 0.00173 0.00375
F13 -0.00370 0.00606 -0.00853
F14 0.00009 0.00070 -0.00053
F15 0.00033 -0.00124 0.00068
F16 -0.00039 -0.00199 0.00123
F17 0.00059 0.00007 0.00001
F18 0.00006 -0.00015 -0.00025
F19 -0.00019 -0.00058 0.00038
F20 -0.00010 -0.00038 0.00013
F21 0.00043 0.00650 -0.00245
F22 0.00526 -0.01507 0.00230
F23 0.00018 -0.00026 0.00011
F24 -0.00090 -0.00026 0.00295
F25 0.00397 0.00231 -0.00131
F26 -0.00148 0.00052 0.00538
F27 0.00052 0.00737 0.01170
F28 0.00140 -0.00065 -0.00102
Mg1 -0.00015 0.00158 -0.00084
Mg2 -0.00032 0.00088 -0.00118
Mg3 0.00024 -0.00104 0.00040
Mg4 -0.00017 -0.00125 0.00023
Mg5 0.00033 -0.00001 -0.00053
Mg6 0.00010 -0.00007 -0.00032
Mg7 -0.00183 -0.00507 -0.00099
Mg8 -0.00083 -0.00309 0.00188
Mg9 0.00021 0.00570 0.00073
Mg10 -0.00131 0.00176 -0.00307
Sn1 0.00209 -0.00814 0.00368
Sn2 -0.00253 -0.00506 -0.00271
Sn3 -0.00045 0.02170 0.01404
Sn4 0.00522 0.00237 0.01249
Sn5 0.02746 0.04629 -0.01444
Sn6 0.02447 0.06939 0.02754
Sn7 -0.00142 -0.01251 -0.00210
Sn8 -0.00471 -0.01255 0.00264

O2 moved by -0.00004 -0.01500 0.00000
O1 -0.00463 0.01423 0.00230
O2 0.04856 0.11627 0.04540
O3 -0.00032 -0.01238 -0.00249
O4 -0.00199 -0.00592 -0.00223
F1 0.00009 -0.00079 0.00007
F2 0.00002 -0.00041 -0.00021
F3 -0.00045 0.00002 -0.00114
F4 -0.00028 -0.00058 0.00108
F5 0.00009 -0.00015 -0.00031
F6 0.00102 0.00015 -0.00101
F7 0.00054 -0.00092 0.00020
F8 0.00073 -0.00240 0.00022
F9 0.00215 -0.00509 0.00183
F10 -0.00057 -0.00521 -0.00047
F11 0.00490 0.00565 -0.00192
F12 0.00057 -0.00366 -0.00530
F13 0.00310 -0.00525 0.00681
F14 -0.00029 0.00037 0.00009
F15 0.00016 0.00036 -0.00086
F16 -0.00022 0.00064 -0.00010
F17 0.00058 -0.00026 -0.00023
F18 0.00030 0.00000 0.00022
F19 -0.00016 0.00050 -0.00056
F20 -0.00011 0.00091 -0.00025
F21 0.00217 -0.00211 0.00054
F22 -0.00601 0.01257 0.00038
F23 -0.00009 -0.00069 -0.00076
F24 0.00056 -0.00019 -0.00281
F25 0.00467 0.00311 -0.00051
F26 0.00020 -0.00496 -0.00431
F27 -0.00128 -0.00782 -0.01083
F28 -0.00032 -0.00016 0.00206
Mg1 -0.00047 -0.00062 0.00035
Mg2 0.00020 -0.00048 0.00048
Mg3 0.00007 0.00100 0.00006
Mg4 0.00007 0.00081 0.00108
Mg5 0.00027 -0.00027 0.00069
Mg6 -0.00017 0.00009 0.00007
Mg7 0.00172 0.00353 0.00023
Mg8 0.00056 0.00506 -0.00262
Mg9 0.00089 -0.00076 0.00176
Mg10 -0.00078 -0.00229 0.00213
Sn1 -0.00331 0.00462 0.00374
Sn2 -0.00073 0.00833 0.00365
Sn3 0.00280 -0.01987 -0.01557
Sn4 -0.00687 -0.00428 -0.01160
Sn5 -0.02612 -0.04221 0.01431
Sn6 -0.01891 -0.06824 -0.02463
Sn7 -0.00332 0.01385 0.00344
Sn8 0.00044 0.00588 -0.00250

O2 moved by 0.00138 0.00004 0.01494
O1 0.00400 0.00362 -0.03200
O2 0.03885 -0.05312 -0.18221
O3 -0.00233 -0.00140 -0.00052
O4 0.00151 0.00427 0.00158
F1 0.00060 0.00165 0.00228
F2 0.00013 0.00048 0.00154
F3 0.00006 0.00246 0.00188
F4 -0.00007 -0.00149 0.00164
F5 0.00017 -0.00107 0.00522
F6 0.00092 -0.00002 0.00390
F7 0.00054 0.00245 -0.00125
F8 0.00056 0.00010 -0.00089
F9 0.00079 0.00292 -0.00718
F10 0.00035 -0.00065 -0.00630
F11 -0.00724 0.00072 0.01097
F12 0.00162 0.00054 0.00249
F13 -0.00408 -0.00929 -0.00601
F14 -0.00025 -0.00104 0.00335
F15 0.00037 -0.00023 0.00422
F16 -0.00026 -0.00120 0.00543
F17 0.00053 -0.00100 0.00348
F18 -0.00042 0.00052 0.00409
F19 0.00004 -0.00155 0.00425
F20 0.00007 -0.00031 0.00351
F21 0.00180 0.00036 0.00158
F22 0.00415 0.00119 0.01129
F23 -0.00001 0.00506 0.01138
F24 -0.01092 0.00802 -0.01381
F25 0.00477 0.00252 0.00025
F26 -0.00075 -0.00112 0.00306
F27 0.00595 0.01303 -0.00154
F28 0.00490 -0.00717 -0.00640
Mg1 0.00074 0.00115 -0.01066
Mg2 -0.00058 0.00181 -0.00790
Mg3 0.00025 0.00032 -0.00288
Mg4 0.00105 -0.00504 -0.00368
Mg5 -0.00167 -0.00220 -0.00770
Mg6 -0.00012 0.00198 -0.00567
Mg7 -0.00188 -0.00804 0.00517
Mg8 0.00005 0.00299 0.00587
Mg9 0.00116 0.00419 -0.00791
Mg10 -0.00149 -0.00150 -0.00836
Sn1 -0.00121 0.00002 -0.00096
Sn2 -0.00127 -0.00004 -0.00539
Sn3 -0.02359 0.01096 0.11027
Sn4 -0.00671 0.01120 0.02027
Sn5 -0.01875 -0.00981 0.03976
Sn6 0.01145 0.02986 0.04183
Sn7 -0.00162 -0.00447 0.00429
Sn8 -0.00213 -0.00264 0.00436

O2 moved by -0.00138 -0.00004 -0.01494
O1 -0.00739 -0.00083 0.03013
O2 -0.04770 0.05044 0.18816
O3 -0.00267 -0.00393 -0.00592
O4 0.00223 0.00231 -0.00385
F1 -0.00038 -0.00212 -0.00186
F2 -0.00012 -0.00009 -0.00191
F3 -0.00047 -0.00178 -0.00230
F4 -0.00039 0.00083 -0.00079
F5 0.00032 -0.00031 -0.00595
F6 0.00115 0.00019 -0.00431
F7 0.00064 -0.00180 0.00164
F8 0.00053 -0.00125 0.00096
F9 0.00069 -0.00354 0.00712
F10 0.00103 0.00360 0.00792
F11 0.00701 -0.00107 -0.00920
F12 0.00096 -0.00247 -0.00413
F13 0.00362 0.00990 0.00462
F14 0.00006 0.00214 -0.00386
F15 0.00012 -0.00064 -0.00444
F16 -0.00036 -0.00015 -0.00433
F17 0.00064 0.00083 -0.00375
F18 0.00079 -0.00068 -0.00417
F19 -0.00040 0.00150 -0.00449
F20 -0.00029 0.00085 -0.00368
F21 0.00078 0.00407 -0.00353
F22 -0.00457 -0.00356 -0.00837
F23 0.00009 -0.00608 -0.01221
F24 0.01069 -0.00859 0.01421
F25 0.00385 0.00287 -0.00210
F26 -0.00048 -0.00332 -0.00205
F27 -0.00670 -0.01340 0.00275
F28 -0.00390 0.00652 0.00756
Mg1 -0.00138 -0.00018 0.01030
Mg2 0.00045 -0.00145 0.00728
Mg3 0.00005 -0.00037 0.00338
Mg4 -0.00117 0.00467 0.00504
Mg5 0.00229 0.00197 0.00796
Mg6 0.00005 -0.00200 0.00548
Mg7 0.00174 0.00658 -0.00599
Mg8 -0.00027 -0.00101 -0.00670
Mg9 -0.00006 0.00078 0.01045
Mg10 -0.00059 0.00089 0.00746
Sn1 0.00003 -0.00355 0.00844
Sn2 -0.00201 0.00334 0.00645
Sn3 0.02929 -0.01199 -0.11944
Sn4 0.00490 -0.01332 -0.01995
Sn5 0.01992 0.01339 -0.04010
Sn6 -0.00729 -0.03008 -0.04068
Sn7 -0.00309 0.00591 -0.00300
Sn8 -0.00220 -0.00401 -0.00429

O3 moved by 0.01500 -0.00002 0.00004
O1 -0.00145 -0.00238 -0.00212
O2 -0.00207 -0.00424 0.00004
O3 -0.15514 0.05218 0.03198
O4 0.06735 0.00712 -0.00460
F1 0.00004 -0.00126 -0.00104
F2 -0.00003 -0.00024 -0.00088
F3 -0.00004 0.00026 -0.00040
F4 -0.00041 -0.00031 -0.00153
F5 -0.00020 -0.00080 0.00058
F6 0.00119 0.00109 -0.00027
F7 0.00023 0.00056 -0.00060
F8 0.00089 -0.00045 -0.00117
F9 0.00101 0.00433 -0.00714
F10 0.00676 0.00690 0.00539
F11 0.00000 -0.00109 0.00073
F12 -0.00307 -0.00037 0.00511
F13 0.00088 -0.00154 -0.00377
F14 0.00038 0.00102 -0.00154
F15 0.00020 0.00088 0.00057
F16 -0.00030 0.00120 0.00162
F17 0.00064 0.00313 -0.00621
F18 0.00034 -0.00053 0.00101
F19 -0.00051 0.00117 -0.00033
F20 -0.00003 0.00070 -0.00013
F21 0.00303 0.00061 0.00570
F22 -0.00022 -0.00233 0.00151
F23 -0.00008 -0.00081 -0.00054
F24 -0.00102 -0.00077 0.00105
F25 0.00991 0.00299 -0.00167
F26 0.00399 -0.00014 0.00412
F27 0.00043 -0.00079 0.00202
F28 -0.00020 -0.00102 -0.00116
Mg1 -0.00011 -0.00032 -0.00129
Mg2 -0.00086 -0.00267 0.00051
Mg3 -0.00065 0.00042 0.00371
Mg4 0.00050 0.00082 0.00147
Mg5 -0.00009 0.00089 0.00005
Mg6 0.00138 -0.00104 0.00222
Mg7 -0.00038 -0.00266 0.00189
Mg8 -0.00032 -0.00066 0.00101
Mg9 0.00208 0.00054 0.00020
Mg10 -0.00184 -0.00260 -0.00227
Sn1 -0.01105 -0.00882 -0.00236
Sn2 0.01777 0.00217 -0.02459
Sn3 0.00126 0.00318 -0.00165
Sn4 -0.00024 0.00175 0.00359
Sn5 -0.00017 0.00488 0.00003
Sn6 0.00237 0.00289 0.00006
Sn7 0.03693 -0.03353 -0.02634
Sn8 0.02097 -0.03030 0.01741

O3 moved by -0.01500 0.00002 -0.00004
O1 -0.00204 0.00526 0.00014
O2 -0.00325 0.00012 -0.00022
O3 0.14770 -0.05707 -0.03516
O4 -0.06323 -0.00007 0.00210
F1 0.00019 0.00079 0.00146
F2 0.00005 0.00062 0.00052
F3 -0.00037 0.00044 0.00000
F4 -0.00006 -0.00036 0.00237
F5 0.00068 -0.00058 -0.00126
F6 0.00089 -0.00093 -0.00010
F7 0.00094 0.00011 0.00097
F8 0.00020 -0.00069 0.00122
F9 0.00048 -0.00488 0.00685
F10 -0.00542 -0.00396 -0.00396
F11 0.00009 0.00061 0.00051
F12 0.00564 -0.00158 -0.00675
F13 -0.00137 0.00207 0.00227
F14 -0.00058 0.00006 0.00107
F15 0.00029 -0.00175 -0.00077
F16 -0.00031 -0.00253 -0.00050
F17 0.00051 -0.00330 0.00594
F18 0.00004 0.00038 -0.00105
F19 0.00015 -0.00123 0.00013
F20 -0.00018 -0.00016 -0.00001
F21 -0.00028 0.00378 -0.00747
F22 -0.00050 -0.00008 0.00115
F23 0.00016 -0.00019 -0.00020
F24 0.00068 0.00030 -0.00080
F25 -0.00135 0.00245 -0.00014
F26 -0.00527 -0.00431 -0.00294
F27 -0.00110 0.00071 -0.00075
F28 0.00125 0.00024 0.00221
Mg1 -0.00053 0.00127 0.00086
Mg2 0.00073 0.00303 -0.00117
Mg3 0.00095 -0.00046 -0.00322
Mg4 -0.00061 -0.00122 -0.00014
Mg5 0.00070 -0.00113 0.00014
Mg6 -0.00144 0.00104 -0.00244
Mg7 0.00020 0.00111 -0.00264
Mg8 0.00009 0.00265 -0.00176
Mg9 -0.00097 0.00438 0.00231
Mg10 -0.00023 0.00205 0.00135
Sn1 0.01004 0.00525 0.00971
Sn2 -0.02127 0.00080 0.02627
Sn3 0.00105 -0.00147 0.00025
Sn4 -0.00146 -0.00377 -0.00281
Sn5 0.00233 -0.00090 -0.00063
Sn6 0.00067 -0.00494 0.00021
Sn7 -0.03853 0.03278 0.02537
Sn8 -0.02630 0.02520 -0.01849

O3 moved by 0.00004 0.01500 0.00000
O1 -0.00586 0.01088 -0.00085
O2 -0.00094 0.00763 0.00099
O3 0.05198 -0.11466 0.03574
O4 0.00050 -0.01700 -0.00180
F1 0.00001 -0.00140 -0.00047
F2 0.00005 -0.00055 -0.00059
F3 -0.00018 -0.00013 -0.00046
F4 -0.00033 -0.00053 0.00025
F5 -0.00024 -0.00033 0.00154
F6 0.00084 0.00112 -0.00132
F7 0.00051 -0.00066 -0.00008
F8 0.00065 -0.00157 -0.00002
F9 0.00478 -0.00842 -0.00095
F10 -0.00279 -0.01321 0.00149
F11 0.00125 0.00483 0.00158
F12 0.00028 0.00839 -0.01061
F13 -0.00063 0.00287 0.00311
F14 0.00003 0.00090 -0.00074
F15 0.00009 0.00196 -0.00005
F16 -0.00039 0.00383 0.00143
F17 0.00040 0.00118 -0.00200
F18 0.00044 -0.00077 0.00212
F19 -0.00030 0.00120 -0.00009
F20 -0.00004 0.00121 0.00013
F21 0.00034 -0.00709 -0.00019
F22 -0.00204 0.00586 -0.00098
F23 -0.00006 -0.00058 -0.00007
F24 0.00051 0.00160 -0.00331
F25 0.01607 0.00450 -0.00060
F26 -0.00053 -0.00140 -0.00266
F27 -0.00130 0.00219 -0.00341
F28 0.00063 0.00082 0.00209
Mg1 -0.00017 -0.00145 -0.00218
Mg2 -0.00016 -0.00227 0.00035
Mg3 -0.00023 0.00073 0.00154
Mg4 0.00050 0.00154 0.00078
Mg5 -0.00014 0.00076 -0.00068
Mg6 0.00038 -0.00061 0.00111
Mg7 0.00024 0.00224 0.00069
Mg8 0.00050 0.00333 -0.00141
Mg9 0.00164 -0.00407 -0.00022
Mg10 0.00053 -0.00734 0.00147
Sn1 -0.01253 0.01525 0.00026
Sn2 -0.00361 0.01865 -0.00197
Sn3 0.00160 -0.00486 0.00242
Sn4 -0.00218 -0.00556 -0.00161
Sn5 0.00038 -0.01076 0.00313
Sn6 0.00301 -0.01356 -0.00333
Sn7 -0.02103 0.04889 0.01442
Sn8 -0.03245 0.06639 -0.03398

O3 moved by -0.00004 -0.01500 0.00000
O1 0.00239 -0.00792 -0.00116
O2 -0.00443 -0.01175 -0.00118
O3 -0.05600 0.10789 -0.03998
O4 0.00315 0.02330 -0.00035
F1 0.00021 0.00091 0.00089
F2 -0.00004 0.00093 0.00022
F3 -0.00023 0.00082 0.00006
F4 -0.00014 -0.00014 0.00058
F5 0.00072 -0.00105 -0.00221
F6 0.00124 -0.00094 0.00097
F7 0.00067 0.00132 0.00045
F8 0.00044 0.00044 0.00008
F9 -0.00334 0.00783 0.00083
F10 0.00422 0.01605 0.00007
F11 -0.00115 -0.00529 -0.00035
F12 0.00238 -0.01069 0.00935
F13 0.00013 -0.00232 -0.00460
F14 -0.00022 0.00019 0.00027
F15 0.00039 -0.00281 -0.00014
F16 -0.00022 -0.00515 -0.00030
F17 0.00077 -0.00130 0.00166
F18 -0.00006 0.00060 -0.00213
F19 -0.00006 -0.00124 -0.00011
F20 -0.00018 -0.00067 -0.00027
F21 0.00225 0.01137 -0.00173
F22 0.00132 -0.00827 0.00366
F23 0.00015 -0.00043 -0.00067
F24 -0.00083 -0.00208 0.00355
F25 -0.00732 0.00098 -0.00124
F26 -0.00075 -0.00302 0.00384
F27 0.00061 -0.00225 0.00463
F28 0.00042 -0.00158 -0.00102
Mg1 -0.00046 0.00239 0.00171
Mg2 0.00002 0.00259 -0.00102
Mg3 0.00052 -0.00077 -0.00102
Mg4 -0.00061 -0.00191 0.00055
Mg5 0.00075 -0.00099 0.00086
Mg6 -0.00044 0.00058 -0.00132
Mg7 -0.00040 -0.00375 -0.00146
Mg8 -0.00074 -0.00135 0.00065
Mg9 -0.00054 0.00898 0.00273
Mg10 -0.00266 0.00676 -0.00240
Sn1 0.01146 -0.01819 0.00739
Sn2 0.00015 -0.01550 0.00325
Sn3 0.00069 0.00653 -0.00379
Sn4 0.00049 0.00350 0.00238
Sn5 0.00182 0.01465 -0.00368
Sn6 -0.00002 0.01147 0.00362
Sn7 0.01768 -0.04794 -0.01391
Sn8 0.02584 -0.07080 0.03178

O3 moved by 0.00138 0.00004 0.01494
O1 -0.00296 0.00304 0.00253
O2 -0.00023 -0.00292 0.00242
O3 0.01897 0.03972 -0.15888
O4 0.00766 0.00071 -0.02539
F1 0.00047 0.00139 0.00417
F2 0.00003 0.00087 0.00304
F3 -0.00035 0.00043 0.00333
F4 -0.00008 0.00002 0.00548
F5 0.00034 -0.00014 0.00048
F6 0.00098 -0.00190 0.00155
F7 0.00067 0.00014 0.00432
F8 0.00059 0.00027 0.00458
F9 -0.00500 -0.00074 0.01047
F10 0.00365 0.00014 0.01017
F11 -0.00013 -0.00282 -0.00548
F12 0.00654 -0.01198 -0.00465
F13 -0.00026 0.00183 0.00161
F14 -0.00086 -0.00052 0.00400
F15 0.00017 -0.00239 -0.00154
F16 -0.00052 -0.00051 0.00020
F17 0.00120 -0.00546 0.01135
F18 -0.00008 0.00090 0.00200
F19 0.00030 -0.00190 0.00179
F20 0.00000 -0.00015 0.00156
F21 -0.00016 0.01260 -0.00186
F22 -0.00080 0.00038 -0.00524
F23 0.00002 0.00022 0.00265
F24 -0.00076 -0.00156 0.00191
F25 0.01327 0.00513 -0.00676
F26 -0.01004 -0.00978 -0.01618
F27 0.00017 -0.00198 0.00381
F28 0.00044 0.00029 0.00193
Mg1 -0.00022 0.00072 -0.00308
Mg2 0.00110 0.00506 -0.00441
Mg3 0.00121 -0.00079 -0.00959
Mg4 -0.00061 -0.00189 -0.00590
Mg5 0.00040 -0.00204 -0.00456
Mg6 -0.00213 0.00195 -0.00728
Mg7 -0.00057 0.00065 -0.00824
Mg8 0.00048 -0.00129 -0.00933
Mg9 0.00137 0.00150 0.00641
Mg10 -0.00239 0.00535 0.00516
Sn1 -0.01484 -0.01131 0.02420
Sn2 -0.01629 -0.00468 0.07900
Sn3 0.00165 0.00319 -0.00625
Sn4 -0.00116 -0.00162 -0.00471
Sn5 0.00049 0.00503 0.00239
Sn6 0.00215 -0.00332 0.00411
Sn7 -0.01730 0.01197 0.03775
Sn8 0.01343 -0.03182 0.04493

O3 moved by -0.00138 -0.00004 -0.01494
O1 -0.00054 -0.00009 -0.00450
O2 -0.00509 -0.00118 -0.00257
O3 -0.02118 -0.04486 0.15010
O4 -0.00408 0.00574 0.02316
F1 -0.00024 -0.00184 -0.00372
F2 -0.00001 -0.00048 -0.00338
F3 -0.00006 0.00028 -0.00371
F4 -0.00038 -0.00069 -0.00460
F5 0.00015 -0.00124 -0.00118
F6 0.00108 0.00204 -0.00191
F7 0.00051 0.00054 -0.00393
F8 0.00050 -0.00140 -0.00451
F9 0.00680 0.00025 -0.01112
F10 -0.00255 0.00282 -0.00890
F11 0.00023 0.00230 0.00668
F12 -0.00391 0.00987 0.00304
F13 -0.00026 -0.00128 -0.00306
F14 0.00065 0.00159 -0.00443
F15 0.00032 0.00149 0.00132
F16 -0.00009 -0.00087 0.00091
F17 -0.00002 0.00525 -0.01151
F18 0.00044 -0.00104 -0.00206
F19 -0.00065 0.00181 -0.00198
F20 -0.00022 0.00067 -0.00169
F21 0.00293 -0.00805 0.00017
F22 0.00007 -0.00277 0.00788
F23 0.00006 -0.00122 -0.00339
F24 0.00041 0.00108 -0.00163
F25 -0.00465 0.00031 0.00496
F26 0.00870 0.00525 0.01709
F27 -0.00083 0.00190 -0.00253
F28 0.00063 -0.00107 -0.00083
Mg1 -0.00042 0.00025 0.00265
Mg2 -0.00122 -0.00463 0.00371
Mg3 -0.00091 0.00074 0.01000
Mg4 0.00049 0.00147 0.00719
Mg5 0.00022 0.00178 0.00474
Mg6 0.00204 -0.00193 0.00700
Mg7 0.00041 -0.00223 0.00747
Mg8 -0.00072 0.00330 0.00855
Mg9 -0.00029 0.00347 -0.00387
Mg10 0.00032 -0.00583 -0.00605
Sn1 0.01374 0.00785 -0.01645
Sn2 0.01074 0.00621 -0.07373
Sn3 0.00064 -0.00148 0.00480
Sn4 -0.00055 -0.00044 0.00542
Sn5 0.00169 -0.00109 -0.00295
Sn6 0.00088 0.00122 -0.00379
Sn7 0.01357 -0.01107 -0.03678
Sn8 -0.01938 0.02729 -0.04611

O4 moved by 0.01500 -0.00002 0.00004
O1 -0.00150 0.00294 0.00017
O2 -0.00283 0.00181 -0.00042
O3 0.06265 -0.00434 -0.00341
O4 -0.20669 -0.04580 0.06780
F1 0.00013 0.00021 -0.00010
F2 -0.00003 0.00042 -0.00073
F3 -0.00023 0.00045 -0.00149
F4 -0.00011 -0.00051 0.00028
F5 0.00142 -0.00102 -0.00147
F6 0.00093 -0.00022 -0.00043
F7 0.00095 0.00021 -0.00081
F8 0.00021 -0.00088 -0.00058
F9 0.00849 -0.00532 0.00614
F10 0.00222 -0.00374 -0.00826
F11 0.00002 0.00130 0.00204
F12 0.00294 -0.00321 -0.00210
F13 -0.00097 0.00040 0.00036
F14 -0.00024 0.00044 -0.00048
F15 0.00031 -0.00091 0.00001
F16 -0.00030 -0.00358 -0.00040
F17 0.00049 -0.00086 0.00096
F18 -0.00024 0.00004 -0.00231
F19 -0.00005 -0.00055 -0.00056
F20 -0.00024 -0.00013 -0.00060
F21 0.00362 0.00527 -0.00837
F22 0.00035 -0.00063 0.00262
F23 0.00019 -0.00047 -0.00137
F24 0.00123 0.00216 -0.00299
F25 0.00639 0.01262 0.00798
F26 -0.00203 -0.00344 0.00136
F27 -0.00109 0.00091 -0.00074
F28 0.00122 -0.00027 0.00163
Mg1 -0.00056 0.00162 0.00224
Mg2 0.00017 0.00115 0.00007
Mg3 0.00046 -0.00016 0.00063
Mg4 -0.00039 -0.00073 0.00267
Mg5 0.00068 -0.00042 0.00185
Mg6 -0.00047 0.00021 0.00024
Mg7 -0.00049 0.00060 0.00062
Mg8 -0.00033 0.00337 0.00196
Mg9 -0.00414 0.00504 0.00006
Mg10 -0.00056 0.00091 -0.00094
Sn1 0.04810 -0.03682 -0.03664
Sn2 -0.00930 0.00731 -0.00402
Sn3 0.00210 -0.00254 0.00180
Sn4 -0.00070 -0.00257 -0.00113
Sn5 0.00229 -0.00274 -0.00102
Sn6 0.00066 -0.00410 -0.00105
Sn7 0.03025 0.03660 0.01790
Sn8 0.05504 0.03990 -0.03902

O4 moved by -0.01500 0.00002 -0.00004
O1 -0.00197 -0.00002 -0.00214
O2 -0.00252 -0.00587 0.00028
O3 -0.06791 -0.00139 -0.00300
O4 0.20807 0.05008 -0.06739
F1 0.00009 -0.00067 0.00054
F2 0.00004 -0.00004 0.00038
F3 -0.00018 0.00025 0.00109
F4 -0.00035 -0.00016 0.00058
F5 -0.00093 -0.00035 0.00078
F6 0.00114 0.00038 0.00006
F7 0.00024 0.00046 0.00118
F8 0.00087 -0.00026 0.00065
F9 -0.00701 0.00471 -0.00638
F10 -0.00083 0.00660 0.00958
F11 0.00008 -0.00178 -0.00081
F12 -0.00030 0.00123 0.00047
F13 0.00047 0.00014 -0.00184
F14 0.00003 0.00063 0.00003
F15 0.00018 0.00004 -0.00022
F16 -0.00032 0.00223 0.00150
F17 0.00067 0.00066 -0.00117
F18 0.00061 -0.00018 0.00227
F19 -0.00031 0.00048 0.00036
F20 0.00003 0.00066 0.00046
F21 -0.00094 -0.00088 0.00647
F22 -0.00107 -0.00178 0.00004
F23 -0.00010 -0.00053 0.00063
F24 -0.00156 -0.00263 0.00322
F25 0.00227 -0.00712 -0.00975
F26 0.00071 -0.00099 -0.00032
F27 0.00040 -0.00097 0.00199
F28 -0.00015 -0.00050 -0.00054
Mg1 -0.00007 -0.00067 -0.00268
Mg2 -0.00029 -0.00076 -0.00075
Mg3 -0.00016 0.00011 -0.00018
Mg4 0.00027 0.00032 -0.00135
Mg5 -0.00007 0.00016 -0.00166
Mg6 0.00039 -0.00020 -0.00048
Mg7 0.00033 -0.00213 -0.00141
Mg8 0.00009 -0.00137 -0.00273
Mg9 0.00522 -0.00009 0.00248
Mg10 -0.00153 -0.00145 0.00005
Sn1 -0.05045 0.03510 0.04633
Sn2 0.00606 -0.00390 0.00490
Sn3 0.00021 0.00420 -0.00320
Sn4 -0.00099 0.00052 0.00187
Sn5 -0.00013 0.00666 0.00041
Sn6 0.00239 0.00197 0.00132
Sn7 -0.03586 -0.03713 -0.01772
Sn8 -0.05483 -0.04381 0.03578

O4 moved by 0.00004 0.01500 0.00000
O1 -0.00365 0.01193 -0.00185
O2 0.00208 0.00715 0.00044
O3 0.00120 -0.02270 -0.00598
O4 -0.04475 -0.17009 -0.06427
F1 0.00009 -0.00125 0.00058
F2 0.00002 -0.00046 0.00006
F3 -0.00015 -0.00014 0.00047
F4 -0.00021 -0.00045 0.00129
F5 -0.00022 0.00022 0.00267
F6 0.00107 0.00090 -0.00070
F7 0.00047 -0.00079 0.00085
F8 0.00065 -0.00132 0.00084
F9 0.00533 -0.01385 0.00145
F10 -0.00511 -0.00459 0.00623
F11 0.00184 0.00674 0.00142
F12 0.00219 -0.00034 -0.00299
F13 -0.00065 0.00235 0.00245
F14 -0.00007 0.00081 0.00012
F15 -0.00021 0.00217 -0.00021
F16 0.00013 0.00301 0.00134
F17 0.00069 0.00042 -0.00063
F18 0.00053 -0.00058 0.00227
F19 -0.00020 0.00103 0.00040
F20 -0.00010 0.00117 0.00057
F21 0.00360 -0.00757 -0.00502
F22 -0.00263 0.00592 -0.00231
F23 0.00000 -0.00051 0.00080
F24 0.00009 0.00175 -0.00346
F25 0.00708 0.01688 0.00851
F26 -0.00363 0.00553 -0.00696
F27 -0.00058 0.00053 -0.00052
F28 0.00095 0.00216 0.00418
Mg1 -0.00056 -0.00151 -0.00302
Mg2 0.00003 -0.00175 -0.00064
Mg3 -0.00004 0.00076 -0.00050
Mg4 0.00024 0.00135 -0.00086
Mg5 0.00023 0.00048 -0.00227
Mg6 0.00012 -0.00046 -0.00040
Mg7 -0.00062 0.00219 -0.00065
Mg8 -0.00040 0.00278 -0.00307
Mg9 0.00189 -0.00670 0.00009
Mg10 -0.00213 -0.00640 0.00275
Sn1 -0.03384 0.06390 0.04419
Sn2 0.00720 0.00536 0.01187
Sn3 0.00254 -0.00278 0.00058
Sn4 -0.00136 -0.00678 -0.00282
Sn5 -0.00202 -0.00739 0.00383
Sn6 0.00212 -0.01479 -0.00135
Sn7 0.02716 0.07558 0.02995
Sn8 0.03362 0.05008 -0.01970

O4 moved by -0.00004 -0.01500 0.00000
O1 0.00015 -0.00900 -0.00019
O2 -0.00742 -0.01132 -0.00060
O3 -0.00630 0.01763 -0.00039
O4 0.05226 0.17881 0.06271
F1 0.00013 0.00078 -0.00015
F2 -0.00001 0.00084 -0.00042
F3 -0.00026 0.00083 -0.00087
F4 -0.00025 -0.00022 -0.00044
F5 0.00071 -0.00160 -0.00334
F6 0.00099 -0.00074 0.00034
F7 0.00071 0.00146 -0.00047
F8 0.00043 0.00019 -0.00078
F9 -0.00380 0.01337 -0.00156
F10 0.00648 0.00755 -0.00477
F11 -0.00174 -0.00724 -0.00017
F12 0.00040 -0.00156 0.00142
F13 0.00016 -0.00180 -0.00394
F14 -0.00013 0.00028 -0.00058
F15 0.00071 -0.00304 0.00002
F16 -0.00075 -0.00435 -0.00023
F17 0.00049 -0.00059 0.00037
F18 -0.00016 0.00042 -0.00232
F19 -0.00015 -0.00109 -0.00060
F20 -0.00012 -0.00064 -0.00070
F21 -0.00091 0.01192 0.00306
F22 0.00191 -0.00834 0.00499
F23 0.00008 -0.00049 -0.00154
F24 -0.00044 -0.00225 0.00372
F25 0.00180 -0.01104 -0.00990
F26 0.00243 -0.01029 0.00825
F27 -0.00010 -0.00062 0.00180
F28 0.00010 -0.00294 -0.00314
Mg1 -0.00008 0.00247 0.00258
Mg2 -0.00016 0.00212 -0.00003
Mg3 0.00034 -0.00080 0.00097
Mg4 -0.00036 -0.00174 0.00218
Mg5 0.00039 -0.00072 0.00245
Mg6 -0.00020 0.00046 0.00018
Mg7 0.00046 -0.00372 -0.00014
Mg8 0.00018 -0.00081 0.00231
Mg9 -0.00083 0.01162 0.00244
Mg10 0.00009 0.00587 -0.00367
Sn1 0.03071 -0.06625 -0.03437
Sn2 -0.01051 -0.00224 -0.01089
Sn3 -0.00023 0.00450 -0.00200
Sn4 -0.00036 0.00476 0.00362
Sn5 0.00409 0.01144 -0.00448
Sn6 0.00099 0.01280 0.00164
Sn7 -0.03510 -0.07787 -0.03144
Sn8 -0.03681 -0.05682 0.01907

O4 moved by 0.00138 0.00004 0.01494
O1 -0.00173 0.00406 0.00046
O2 -0.00161 -0.00058 0.00251
O3 0.00026 -0.00356 -0.02728
O4 0.05155 -0.06558 -0.16059
F1 0.00013 -0.00031 0.00240
F2 0.00023 0.00005 0.00217
F3 -0.00033 0.00008 0.00256
F4 -0.00026 -0.00012 0.00318
F5 -0.00010 0.00024 0.00254
F6 0.00119 -0.00049 0.00101
F7 0.00073 -0.00020 0.00341
F8 0.00051 -0.00023 0.00297
F9 0.00601 0.00281 0.01027
F10 -0.00636 0.00228 0.01119
F11 -0.00006 -0.00166 -0.00463
F12 0.00532 -0.00650 -0.00732
F13 -0.00012 0.00121 0.00048
F14 -0.00026 0.00020 0.00219
F15 0.00012 -0.00001 -0.00040
F16 -0.00002 0.00190 0.00096
F17 0.00024 -0.00128 0.00318
F18 0.00038 0.00042 0.00282
F19 -0.00008 -0.00002 0.00133
F20 -0.00002 0.00068 0.00138
F21 -0.00785 0.00265 0.01485
F22 -0.00089 0.00179 -0.00457
F23 -0.00003 -0.00018 0.00230
F24 -0.00041 -0.00166 0.00139
F25 0.00741 0.01752 0.00298
F26 -0.00254 -0.00970 -0.00282
F27 -0.00054 -0.00066 0.00092
F28 0.00041 0.00117 0.00247
Mg1 -0.00041 -0.00086 -0.00402
Mg2 0.00014 0.00069 -0.00296
Mg3 0.00016 0.00014 -0.00477
Mg4 0.00004 -0.00016 -0.00471
Mg5 0.00021 -0.00052 -0.00446
Mg6 -0.00035 0.00085 -0.00431
Mg7 0.00062 0.00152 -0.00689
Mg8 -0.00060 -0.00058 -0.00632
Mg9 0.00208 -0.00491 0.00341
Mg10 -0.00108 0.00107 0.00363
Sn1 -0.02937 0.03117 0.06070
Sn2 -0.01301 0.01446 0.00821
Sn3 0.00088 0.00136 -0.00385
Sn4 -0.00055 -0.00269 -0.00313
Sn5 0.00130 0.00144 0.00245
Sn6 0.00155 -0.00530 0.00335
Sn7 0.01899 0.03803 0.04656
Sn8 -0.03191 -0.02001 0.04274

O4 moved by -0.00138 -0.00004 -0.01494
O1 -0.00175 -0.00113 -0.00244
O2 -0.00373 -0.00353 -0.00265
O3 -0.00524 -0.00174 0.02071
O4 -0.04521 0.07106 0.15702
F1 0.00009 -0.00014 -0.00196
F2 -0.00021 0.00034 -0.00251
F3 -0.00009 0.00063 -0.00294
F4 -0.00020 -0.00056 -0.00231
F5 0.00060 -0.00162 -0.00322
F6 0.00088 0.00064 -0.00138
F7 0.00045 0.00088 -0.00304
F8 0.00058 -0.00091 -0.00290
F9 -0.00487 -0.00340 -0.01075
F10 0.00808 0.00050 -0.01014
F11 0.00015 0.00116 0.00584
F12 -0.00266 0.00447 0.00567
F13 -0.00039 -0.00067 -0.00194
F14 0.00005 0.00088 -0.00263
F15 0.00037 -0.00086 0.00019
F16 -0.00059 -0.00325 0.00015
F17 0.00092 0.00107 -0.00339
F18 -0.00002 -0.00056 -0.00287
F19 -0.00028 -0.00005 -0.00152
F20 -0.00019 -0.00014 -0.00151
F21 0.01011 0.00165 -0.01617
F22 0.00017 -0.00417 0.00720
F23 0.00012 -0.00081 -0.00303
F24 0.00005 0.00117 -0.00111
F25 0.00137 -0.01171 -0.00466
F26 0.00127 0.00521 0.00383
F27 -0.00012 0.00059 0.00036
F28 0.00066 -0.00196 -0.00139
Mg1 -0.00023 0.00182 0.00359
Mg2 -0.00026 -0.00029 0.00227
Mg3 0.00014 -0.00018 0.00520
Mg4 -0.00016 -0.00026 0.00601
Mg5 0.00041 0.00026 0.00463
Mg6 0.00027 -0.00083 0.00404
Mg7 -0.00078 -0.00309 0.00612
Mg8 0.00036 0.00260 0.00556
Mg9 -0.00101 0.00982 -0.00089
Mg10 -0.00102 -0.00158 -0.00452
Sn1 0.02581 -0.03238 -0.05130
Sn2 0.00962 -0.01105 -0.00697
Sn3 0.00142 0.00034 0.00240
Sn4 -0.00115 0.00065 0.00385
Sn5 0.00084 0.00250 -0.00302
Sn6 0.00152 0.00321 -0.00304
Sn7 -0.02487 -0.03844 -0.04569
Sn8 0.02874 0.01386 -0.04279

F1 moved by 0.01500 -0.00002 0.00004
O1 -0.00169 0.00145 -0.00090
O2 -0.00289 -0.00202 0.00043
O3 -0.00259 -0.00277 -0.00283
O4 0.00189 0.00326 -0.00111
F1 -0.10972 -0.03063 -0.00448
F2 0.02164 -0.00038 0.00024
F3 0.01162 -0.00617 -0.00863
F4 -0.00114 -0.00290 0.00164
F5 -0.00151 -0.00071 -0.00082
F6 0.00118 0.00012 -0.00016
F7 0.00456 -0.00007 0.00599
F8 0.00007 0.00144 -0.00601
F9 0.00100 -0.00033 -0.00005
F10 0.00047 0.00146 0.00093
F11 0.00003 -0.00021 0.00070
F12 0.00119 -0.00076 -0.00069
F13 -0.00036 0.00056 -0.00073
F14 0.00043 0.00116 -0.00021
F15 0.00020 -0.00038 -0.00009
F16 -0.00029 -0.00067 0.00052
F17 -0.00208 0.00042 -0.00013
F18 0.00956 -0.00024 -0.00016
F19 -0.00025 0.00057 -0.00045
F20 0.00021 -0.00037 0.00016
F21 0.00164 0.00214 -0.00099
F22 -0.00036 -0.00122 0.00139
F23 0.00079 0.01544 0.00356
F24 0.00029 -0.00029 -0.00014
F25 0.00435 0.00266 -0.00079
F26 -0.00062 -0.00224 0.00057
F27 -0.00096 -0.00036 0.00040
F28 0.00081 -0.00059 0.00068
Mg1 -0.00191 -0.00086 0.00154
Mg2 0.00028 -0.00016 -0.00035
Mg3 0.01984 0.01606 -0.00604
Mg4 0.03474 0.00859 0.01252
Mg5 0.01559 -0.00356 0.00023
Mg6 -0.00139 0.00212 0.00050
Mg7 -0.00251 -0.00136 0.00219
Mg8 0.00202 0.00172 -0.00164
Mg9 0.00064 0.00250 0.00128
Mg10 -0.00102 -0.00036 -0.00053
Sn1 -0.00094 -0.00168 0.00365
Sn2 -0.00127 0.00163 0.00015
Sn3 0.00143 0.00093 -0.00187
Sn4 -0.00105 -0.00119 0.00044
Sn5 0.00115 0.00209 -0.00039
Sn6 0.00150 -0.00115 -0.00002
Sn7 -0.00228 0.00066 0.00060
Sn8 -0.00221 -0.00330 -0.00013

F1 moved by -0.01500 0.00002 -0.00004
O1 -0.00179 0.00147 -0.00109
O2 -0.00245 -0.00207 -0.00060
O3 -0.00243 -0.00257 -0.00359
O4 0.00185 0.00329 -0.00116
F1 0.10572 0.02890 0.00256
F2 -0.02162 0.00047 -0.00056
F3 -0.01212 0.00708 0.00847
F4 0.00063 0.00226 -0.00078
F5 0.00198 -0.00072 0.00018
F6 0.00090 0.00003 -0.00022
F7 -0.00339 0.00072 -0.00553
F8 0.00109 -0.00257 0.00605
F9 0.00048 -0.00024 -0.00010
F10 0.00091 0.00148 0.00062
F11 0.00007 -0.00027 0.00054
F12 0.00142 -0.00118 -0.00091
F13 -0.00013 -0.00001 -0.00076
F14 -0.00062 -0.00010 -0.00024
F15 0.00030 -0.00049 -0.00012
F16 -0.00033 -0.00066 0.00059
F17 0.00324 -0.00051 -0.00007
F18 -0.00919 0.00023 0.00006
F19 -0.00011 -0.00063 0.00026
F20 -0.00041 0.00092 -0.00030
F21 0.00095 0.00224 -0.00096
F22 -0.00036 -0.00118 0.00127
F23 -0.00089 -0.01646 -0.00428
F24 -0.00063 -0.00018 0.00039
F25 0.00431 0.00276 -0.00104
F26 -0.00064 -0.00220 0.00051
F27 0.00029 0.00028 0.00086
F28 0.00024 -0.00018 0.00039
Mg1 0.00133 0.00178 -0.00200
Mg2 -0.00042 0.00053 -0.00032
Mg3 -0.01983 -0.01720 0.00687
Mg4 -0.02986 -0.00758 -0.00948
Mg5 -0.01529 0.00411 -0.00013
Mg6 0.00138 -0.00203 -0.00073
Mg7 0.00231 -0.00015 -0.00300
Mg8 -0.00223 0.00026 0.00088
Mg9 0.00047 0.00243 0.00122
Mg10 -0.00106 -0.00019 -0.00037
Sn1 -0.00028 -0.00181 0.00383
Sn2 -0.00201 0.00167 0.00084
Sn3 0.00088 0.00076 0.00048
Sn4 -0.00065 -0.00086 0.00032
Sn5 0.00100 0.00187 -0.00021
Sn6 0.00155 -0.00095 0.00030
Sn7 -0.00240 0.00077 0.00075
Sn8 -0.00214 -0.00335 0.00027

F1 moved by 0.00004 0.01500 0.00000
O1 -0.00150 0.00200 -0.00128
O2 -0.00340 -0.00148 0.00188
O3 -0.00353 -0.00382 -0.00150
O4 0.00231 0.00226 -0.00125
F1 -0.02825 -0.14922 0.00657
F2 0.00022 -0.00110 -0.00069
F3 -0.00809 -0.00042 0.00751
F4 -0.00325 0.00749 -0.00580
F5 0.00175 0.00735 -0.00805
F6 0.00099 0.00226 0.00125
F7 -0.00087 -0.00397 -0.00026
F8 0.00325 -0.00271 -0.00801
F9 0.00087 -0.00073 -0.00047
F10 0.00053 0.00090 -0.00016
F11 0.00007 0.00014 0.00062
F12 0.00116 -0.00047 -0.00035
F13 0.00068 0.00201 -0.00144
F14 0.00130 0.00484 -0.00098
F15 -0.00021 0.00195 -0.00009
F16 0.00053 0.00123 -0.00084
F17 0.00047 0.01606 0.00730
F18 -0.00020 -0.00044 -0.00200
F19 -0.00079 0.00596 -0.00016
F20 -0.00068 0.00491 -0.00059
F21 0.00134 0.00066 -0.00033
F22 -0.00040 -0.00075 0.00082
F23 0.01610 0.03260 0.01126
F24 -0.00038 -0.00029 0.00071
F25 0.00366 0.00185 -0.00222
F26 -0.00034 -0.00161 0.00090
F27 -0.00010 -0.00025 0.00148
F28 -0.00052 0.00126 -0.00033
Mg1 -0.00336 -0.00748 0.00392
Mg2 -0.00144 -0.00903 -0.00097
Mg3 0.01573 0.04238 -0.01188
Mg4 0.00957 0.02568 0.00249
Mg5 -0.00501 0.02825 -0.00087
Mg6 0.00407 -0.00849 -0.00179
Mg7 -0.00058 0.00449 -0.00249
Mg8 0.00137 0.00159 0.00544
Mg9 0.00057 0.00052 0.00543
Mg10 -0.00107 -0.00251 -0.00111
Sn1 -0.00018 0.00092 0.00488
Sn2 -0.00117 0.00230 -0.00349
Sn3 0.00184 -0.00079 -0.00522
Sn4 -0.00132 -0.00448 0.00141
Sn5 0.00141 0.00184 -0.00047
Sn6 0.00137 -0.00228 0.00006
Sn7 -0.00210 0.00068 0.00090
Sn8 -0.00241 -0.00204 0.00027

F1 moved by -0.00004 -0.01500 0.00000
O1 -0.00199 0.00091 -0.00070
O2 -0.00195 -0.00262 -0.00203
O3 -0.00148 -0.00151 -0.00493
O4 0.00142 0.00429 -0.00101
F1 0.03217 0.14879 -0.00783
F2 -0.00023 0.00160 0.00034
F3 0.00762 0.00104 -0.00788
F4 0.00285 -0.00828 0.00679
F5 -0.00125 -0.00861 0.00725
F6 0.00108 -0.00209 -0.00162
F7 0.00200 0.00466 0.00056
F8 -0.00216 0.00166 0.00805
F9 0.00061 0.00016 0.00031
F10 0.00085 0.00203 0.00169
F11 0.00003 -0.00063 0.00061
F12 0.00144 -0.00145 -0.00126
F13 -0.00117 -0.00145 -0.00004
F14 -0.00153 -0.00376 0.00053
F15 0.00070 -0.00282 -0.00013
F16 -0.00114 -0.00256 0.00194
F17 0.00070 -0.01669 -0.00773
F18 0.00056 0.00022 0.00197
F19 0.00045 -0.00603 -0.00004
F20 0.00045 -0.00437 0.00045
F21 0.00126 0.00371 -0.00157
F22 -0.00033 -0.00165 0.00184
F23 -0.01546 -0.03263 -0.01157
F24 0.00006 -0.00021 -0.00046
F25 0.00498 0.00356 0.00039
F26 -0.00092 -0.00282 0.00017
F27 -0.00059 0.00015 -0.00022
F28 0.00157 -0.00201 0.00140
Mg1 0.00268 0.00846 -0.00433
Mg2 0.00134 0.00943 0.00031
Mg3 -0.01790 -0.04644 0.01409
Mg4 -0.00948 -0.02615 -0.00112
Mg5 0.00383 -0.02500 0.00073
Mg6 -0.00422 0.00847 0.00155
Mg7 0.00043 -0.00599 0.00176
Mg8 -0.00161 0.00032 -0.00622
Mg9 0.00054 0.00441 -0.00288
Mg10 -0.00100 0.00196 0.00022
Sn1 -0.00104 -0.00440 0.00256
Sn2 -0.00212 0.00096 0.00450
Sn3 0.00047 0.00251 0.00378
Sn4 -0.00038 0.00242 -0.00066
Sn5 0.00074 0.00213 -0.00013
Sn6 0.00168 0.00017 0.00021
Sn7 -0.00258 0.00074 0.00046
Sn8 -0.00194 -0.00461 -0.00012

F1 moved by 0.00138 0.00004 0.01494
O1 -0.00198 0.00095 0.00090
O2 -0.00331 -0.00190 0.00209
O3 -0.00376 -0.00334 0.00088
O4 0.00154 0.00364 0.00108
F1 -0.01346 0.00385 -0.05989
F2 0.00231 0.00029 -0.00475
F3 -0.00548 0.00518 -0.00088
F4 0.00143 -0.00583 -0.00022
F5 -0.00126 -0.00736 0.00134
F6 0.00112 0.00019 -0.00119
F7 0.00574 -0.00022 0.00640
F8 -0.00424 -0.00529 0.01060
F9 0.00062 -0.00102 0.00300
F10 0.00074 0.00227 0.00352
F11 0.00002 0.00026 0.00175
F12 0.00020 0.00059 0.00019
F13 -0.00048 -0.00078 0.00051
F14 -0.00019 -0.00041 -0.00183
F15 0.00052 -0.00081 0.00000
F16 -0.00079 -0.00124 0.00088
F17 0.00022 0.00508 -0.00156
F18 0.00209 -0.00235 -0.00256
F19 -0.00053 0.00005 -0.00153
F20 0.00013 -0.00038 -0.00146
F21 0.00159 0.00119 0.00047
F22 -0.00036 -0.00169 0.00250
F23 0.00396 0.01136 -0.00550
F24 -0.00038 0.00074 0.00146
F25 0.00450 0.00263 0.00033
F26 0.00093 -0.00053 0.00208
F27 0.00020 0.00167 0.00208
F28 0.00099 -0.00173 0.00156
Mg1 0.00009 0.00232 0.00392
Mg2 -0.00054 0.00007 0.00198
Mg3 -0.00473 -0.01286 0.01933
Mg4 0.01572 0.00262 0.02284
Mg5 0.00088 0.00169 0.01582
Mg6 0.00006 0.00041 0.00470
Mg7 0.00031 -0.00410 -0.00541
Mg8 -0.00136 0.00492 -0.00580
Mg9 0.00071 0.00368 -0.00124
Mg10 -0.00099 -0.00075 -0.00096
Sn1 -0.00078 -0.00070 0.00061
Sn2 -0.00106 0.00004 -0.00380
Sn3 0.00117 -0.00126 -0.00286
Sn4 -0.00069 0.00048 -0.00108
Sn5 0.00128 0.00247 -0.00222
Sn6 0.00157 -0.00139 -0.00198
Sn7 -0.00204 0.00043 -0.00273
Sn8 -0.00219 -0.00315 -0.00340

F1 moved by -0.00138 -0.00004 -0.01494
O1 -0.00151 0.00196 -0.00291
O2 -0.00202 -0.00220 -0.00227
O3 -0.00123 -0.00197 -0.00733
O4 0.00219 0.00292 -0.00334
F1 0.01318 -0.00409 0.06044
F2 -0.00229 0.00014 0.00439
F3 0.00503 -0.00446 0.00043
F4 -0.00188 0.00513 0.00105
F5 0.00176 0.00608 -0.00202
F6 0.00095 -0.00002 0.00083
F7 -0.00443 0.00088 -0.00590
F8 0.00517 0.00403 -0.01029
F9 0.00086 0.00045 -0.00314
F10 0.00064 0.00067 -0.00197
F11 0.00008 -0.00074 -0.00052
F12 0.00243 -0.00255 -0.00179
F13 -0.00001 0.00132 -0.00199
F14 -0.00002 0.00151 0.00137
F15 -0.00003 -0.00005 -0.00020
F16 0.00018 -0.00009 0.00024
F17 0.00096 -0.00525 0.00137
F18 -0.00174 0.00220 0.00255
F19 0.00017 -0.00012 0.00133
F20 -0.00035 0.00090 0.00133
F21 0.00100 0.00319 -0.00239
F22 -0.00036 -0.00071 0.00016
F23 -0.00391 -0.01243 0.00464
F24 0.00005 -0.00122 -0.00122
F25 0.00415 0.00279 -0.00216
F26 -0.00222 -0.00394 -0.00102
F27 -0.00088 -0.00174 -0.00082
F28 0.00007 0.00095 -0.00050
Mg1 -0.00073 -0.00135 -0.00440
Mg2 0.00041 0.00030 -0.00267
Mg3 0.00493 0.01261 -0.01907
Mg4 -0.01518 -0.00284 -0.02160
Mg5 -0.00022 -0.00204 -0.01569
Mg6 -0.00013 -0.00045 -0.00494
Mg7 -0.00047 0.00253 0.00465
Mg8 0.00112 -0.00291 0.00503
Mg9 0.00040 0.00123 0.00375
Mg10 -0.00109 0.00021 0.00003
Sn1 -0.00044 -0.00280 0.00686
Sn2 -0.00223 0.00328 0.00480
Sn3 0.00113 0.00295 0.00149
Sn4 -0.00101 -0.00251 0.00187
Sn5 0.00087 0.00148 0.00163
Sn6 0.00148 -0.00070 0.00226
Sn7 -0.00264 0.00100 0.00408
Sn8 -0.00215 -0.00351 0.00355

F2 moved by 0.01500 -0.00002 0.00004
O1 -0.00195 0.00141 -0.00046
O2 -0.00263 -0.00206 0.00004
O3 -0.00254 -0.00262 -0.00319
O4 0.00183 0.00330 -0.00090
F1 0.02174 0.00008 0.00052
F2 -0.11706 0.03544 -0.00661
F3 -0.00110 0.00325 0.00111
F4 0.01217 0.00633 -0.00819
F5 0.00038 -0.00074 -0.00031
F6 -0.00082 0.00022 -0.00063
F7 0.00015 -0.00201 -0.00647
F8 0.00484 -0.00008 0.00616
F9 0.00048 -0.00026 0.00009
F10 0.00094 0.00152 0.00079
F11 0.00005 -0.00022 0.00068
F12 0.00135 -0.00102 -0.00076
F13 0.00022 0.00029 -0.00100
F14 0.00055 -0.01583 0.00362
F15 0.00025 -0.00041 -0.00015
F16 -0.00036 -0.00071 0.00056
F17 0.00959 -0.00011 -0.00029
F18 -0.00236 -0.00048 -0.00009
F19 0.00016 0.00059 0.00014
F20 -0.00018 -0.00031 -0.00044
F21 0.00060 0.00188 -0.00037
F22 -0.00037 -0.00123 0.00141
F23 0.00059 -0.00120 -0.00034
F24 -0.00030 -0.00053 0.00016
F25 0.00431 0.00268 -0.00090
F26 -0.00052 -0.00202 0.00064
F27 -0.00003 0.00018 0.00079
F28 -0.00012 -0.00006 0.00030
Mg1 0.00006 0.00081 -0.00022
Mg2 -0.00159 0.00156 0.00150
Mg3 0.04173 -0.01039 0.01438
Mg4 0.02090 -0.01979 -0.00594
Mg5 -0.00113 -0.00213 0.00080
Mg6 0.01550 0.00414 0.00012
Mg7 0.00219 -0.00157 -0.00177
Mg8 -0.00266 0.00162 0.00226
Mg9 0.00052 0.00253 0.00119
Mg10 -0.00099 -0.00035 -0.00044
Sn1 -0.00056 -0.00148 0.00338
Sn2 -0.00234 0.00152 0.00025
Sn3 0.00094 0.00102 -0.00066
Sn4 -0.00057 -0.00110 -0.00085
Sn5 0.00106 0.00212 -0.00045
Sn6 0.00161 -0.00116 0.00003
Sn7 -0.00236 0.00068 0.00046
Sn8 -0.00214 -0.00329 0.00000

F2 moved by -0.01500 0.00002 -0.00004
O1 -0.00153 0.00151 -0.00154
O2 -0.00271 -0.00204 -0.00021
O3 -0.00245 -0.00271 -0.00325
O4 0.00190 0.00326 -0.00136
F1 -0.02152 -0.00026 -0.00007
F2 0.11233 -0.03371 0.00375
F3 0.00063 -0.00257 -0.00150
F4 -0.01274 -0.00722 0.00928
F5 0.00011 -0.00063 -0.00038
F6 0.00288 0.00000 0.00031
F7 0.00110 0.00268 0.00682
F8 -0.00377 -0.00104 -0.00601
F9 0.00100 -0.00031 -0.00024
F10 0.00044 0.00142 0.00076
F11 0.00005 -0.00026 0.00056
F12 0.00127 -0.00093 -0.00084
F13 -0.00071 0.00025 -0.00048
F14 -0.00094 0.01694 -0.00406
F15 0.00023 -0.00046 -0.00006
F16 -0.00025 -0.00062 0.00055
F17 -0.00842 -0.00021 0.00000
F18 0.00273 0.00024 0.00009
F19 -0.00050 -0.00067 -0.00034
F20 -0.00004 0.00085 0.00030
F21 0.00200 0.00248 -0.00151
F22 -0.00035 -0.00117 0.00126
F23 -0.00048 0.00022 -0.00040
F24 -0.00003 0.00004 0.00009
F25 0.00434 0.00274 -0.00093
F26 -0.00076 -0.00244 0.00042
F27 -0.00065 -0.00026 0.00047
F28 0.00118 -0.00071 0.00077
Mg1 -0.00072 0.00016 -0.00021
Mg2 0.00152 -0.00115 -0.00219
Mg3 -0.03594 0.00880 -0.01204
Mg4 -0.02126 0.02055 0.00759
Mg5 0.00181 0.00180 -0.00062
Mg6 -0.01589 -0.00496 -0.00045
Mg7 -0.00232 0.00004 0.00100
Mg8 0.00239 0.00034 -0.00306
Mg9 0.00059 0.00239 0.00132
Mg10 -0.00109 -0.00020 -0.00048
Sn1 -0.00066 -0.00201 0.00407
Sn2 -0.00095 0.00177 0.00078
Sn3 0.00136 0.00068 -0.00074
Sn4 -0.00112 -0.00095 0.00163
Sn5 0.00109 0.00184 -0.00015
Sn6 0.00145 -0.00093 0.00025
Sn7 -0.00232 0.00075 0.00089
Sn8 -0.00221 -0.00337 0.00015

F2 moved by 0.00004 0.01500 0.00000
O1 -0.00107 0.00210 -0.00293
O2 -0.00292 -0.00144 0.00023
O3 -0.00294 -0.00341 -0.00249
O4 0.00209 0.00263 -0.00129
F1 -0.00027 -0.00163 0.00034
F2 0.03616 -0.15824 -0.00936
F3 0.00316 0.00891 0.00636
F4 0.00793 -0.00103 -0.00721
F5 0.00034 0.00157 -0.00196
F6 -0.00021 0.00782 0.00751
F7 -0.00250 -0.00164 0.00912
F8 0.00207 -0.00498 0.00068
F9 0.00089 -0.00090 0.00108
F10 0.00055 0.00109 0.00137
F11 0.00011 0.00026 0.00114
F12 0.00213 -0.00191 0.00005
F13 -0.00003 0.00021 -0.00127
F14 -0.01595 0.03379 -0.01129
F15 -0.00059 0.00161 0.00113
F16 0.00013 0.00159 0.00047
F17 0.00075 -0.00092 0.00241
F18 0.00043 0.01560 -0.00669
F19 0.00041 0.00452 0.00046
F20 0.00052 0.00632 0.00001
F21 0.00110 0.00093 -0.00247
F22 -0.00040 -0.00082 0.00134
F23 -0.00146 0.00398 0.00036
F24 -0.00113 0.00156 0.00088
F25 0.00425 0.00274 -0.00137
F26 -0.00123 -0.00305 0.00107
F27 0.00074 0.00165 0.00157
F28 0.00029 -0.00058 -0.00028
Mg1 0.00104 -0.00878 0.00056
Mg2 0.00303 -0.00765 -0.00446
Mg3 -0.01078 0.02604 -0.00231
Mg4 -0.02142 0.05387 0.01548
Mg5 -0.00394 -0.00868 0.00199
Mg6 0.00420 0.02658 0.00058
Mg7 -0.00164 -0.00023 -0.00666
Mg8 0.00040 0.00646 0.00149
Mg9 0.00063 0.00032 0.00197
Mg10 -0.00118 -0.00196 -0.00461
Sn1 -0.00045 -0.00119 0.00581
Sn2 -0.00136 0.00418 -0.00125
Sn3 0.00166 -0.00271 -0.00179
Sn4 -0.00148 -0.00268 0.00494
Sn5 0.00124 0.00073 -0.00047
Sn6 0.00122 -0.00129 0.00011
Sn7 -0.00229 0.00177 0.00018
Sn8 -0.00221 -0.00311 -0.00054

F2 moved by -0.00004 -0.01500 0.00000
O1 -0.00242 0.00082 0.00095
O2 -0.00242 -0.00265 -0.00039
O3 -0.00207 -0.00193 -0.00393
O4 0.00164 0.00392 -0.00097
F1 0.00047 0.00106 0.00010
F2 -0.03207 0.15816 0.00733
F3 -0.00351 -0.00807 -0.00661
F4 -0.00846 0.00044 0.00810
F5 0.00014 -0.00295 0.00127
F6 0.00229 -0.00778 -0.00801
F7 0.00368 0.00223 -0.00877
F8 -0.00104 0.00382 -0.00070
F9 0.00060 0.00033 -0.00123
F10 0.00083 0.00184 0.00016
F11 -0.00001 -0.00074 0.00009
F12 0.00048 -0.00001 -0.00165
F13 -0.00045 0.00036 -0.00021
F14 0.01632 -0.03373 0.01126
F15 0.00108 -0.00248 -0.00135
F16 -0.00075 -0.00292 0.00062
F17 0.00041 0.00080 -0.00263
F18 -0.00006 -0.01537 0.00647
F19 -0.00078 -0.00459 -0.00067
F20 -0.00073 -0.00578 -0.00014
F21 0.00150 0.00341 0.00059
F22 -0.00032 -0.00158 0.00132
F23 0.00152 -0.00498 -0.00108
F24 0.00080 -0.00206 -0.00063
F25 0.00439 0.00267 -0.00046
F26 -0.00003 -0.00138 0.00000
F27 -0.00142 -0.00174 -0.00030
F28 0.00076 -0.00017 0.00134
Mg1 -0.00165 0.00971 -0.00099
Mg2 -0.00319 0.00801 0.00382
Mg3 0.01124 -0.02598 0.00280
Mg4 0.01853 -0.04965 -0.01240
Mg5 0.00448 0.00846 -0.00181
Mg6 -0.00615 -0.03015 -0.00121
Mg7 0.00148 -0.00123 0.00588
Mg8 -0.00063 -0.00451 -0.00222
Mg9 0.00048 0.00461 0.00057
Mg10 -0.00090 0.00140 0.00373
Sn1 -0.00077 -0.00227 0.00165
Sn2 -0.00192 -0.00090 0.00222
Sn3 0.00064 0.00441 0.00037
Sn4 -0.00021 0.00061 -0.00421
Sn5 0.00091 0.00324 -0.00013
Sn6 0.00184 -0.00081 0.00016
Sn7 -0.00239 -0.00035 0.00118
Sn8 -0.00215 -0.00354 0.00069

F2 moved by 0.00138 0.00004 0.01494
O1 -0.00205 0.00085 0.00104
O2 -0.00318 -0.00201 0.00170
O3 -0.00321 -0.00306 0.00006
O4 0.00130 0.00352 0.00127
F1 0.00251 -0.00075 -0.00436
F2 -0.01572 -0.00542 -0.06291
F3 0.00148 0.00581 -0.00106
F4 -0.00540 -0.00503 -0.00048
F5 0.00030 -0.00076 -0.00106
F6 -0.00035 0.00690 0.00172
F7 -0.00458 0.00568 0.01117
F8 0.00591 0.00011 0.00619
F9 0.00075 -0.00096 0.00273
F10 0.00064 0.00224 0.00357
F11 0.00001 0.00026 0.00176
F12 0.00128 -0.00041 0.00039
F13 -0.00052 -0.00074 0.00043
F14 0.00356 -0.01102 -0.00561
F15 -0.00026 0.00037 0.00028
F16 -0.00003 -0.00016 0.00074
F17 0.00228 0.00187 -0.00227
F18 -0.00021 -0.00545 -0.00115
F19 0.00010 0.00067 -0.00142
F20 -0.00046 0.00019 -0.00145
F21 0.00184 -0.00177 0.00623
F22 -0.00032 -0.00163 0.00241
F23 -0.00003 0.00029 -0.00198
F24 -0.00032 0.00078 0.00139
F25 0.00415 0.00248 -0.00035
F26 -0.00021 -0.00144 0.00198
F27 0.00007 0.00128 0.00167
F28 0.00107 -0.00213 0.00185
Mg1 -0.00080 0.00055 0.00183
Mg2 0.00043 -0.00180 0.00370
Mg3 0.01863 -0.00352 0.02254
Mg4 -0.00518 0.01403 0.01875
Mg5 0.00043 -0.00014 0.00468
Mg6 0.00073 -0.00136 0.01494
Mg7 -0.00132 -0.00481 -0.00559
Mg8 0.00030 0.00428 -0.00515
Mg9 0.00050 0.00240 0.00057
Mg10 -0.00093 -0.00182 -0.00312
Sn1 -0.00058 0.00134 -0.00021
Sn2 -0.00161 0.00116 -0.00393
Sn3 0.00128 -0.00052 -0.00200
Sn4 -0.00085 0.00120 -0.00162
Sn5 0.00117 0.00254 -0.00208
Sn6 0.00167 -0.00129 -0.00193
Sn7 -0.00218 0.00046 -0.00276
Sn8 -0.00208 -0.00326 -0.00312

F2 moved by -0.00138 -0.00004 -0.01494
O1 -0.00143 0.00207 -0.00305
O2 -0.00215 -0.00208 -0.00187
O3 -0.00180 -0.00227 -0.00650
O4 0.00243 0.00304 -0.00354
F1 -0.00229 0.00025 0.00480
F2 0.01516 0.00567 0.06287
F3 -0.00189 -0.00507 0.00064
F4 0.00490 0.00434 0.00128
F5 0.00018 -0.00062 0.00039
F6 0.00243 -0.00685 -0.00210
F7 0.00559 -0.00486 -0.01052
F8 -0.00468 -0.00123 -0.00600
F9 0.00074 0.00039 -0.00287
F10 0.00074 0.00069 -0.00201
F11 0.00009 -0.00074 -0.00052
F12 0.00133 -0.00154 -0.00199
F13 0.00003 0.00128 -0.00192
F14 -0.00380 0.01217 0.00503
F15 0.00075 -0.00124 -0.00048
F16 -0.00058 -0.00118 0.00038
F17 -0.00114 -0.00206 0.00206
F18 0.00059 0.00529 0.00114
F19 -0.00045 -0.00073 0.00123
F20 0.00024 0.00034 0.00132
F21 0.00075 0.00621 -0.00832
F22 -0.00041 -0.00077 0.00026
F23 0.00012 -0.00131 0.00123
F24 -0.00001 -0.00126 -0.00115
F25 0.00450 0.00294 -0.00147
F26 -0.00106 -0.00301 -0.00092
F27 -0.00075 -0.00135 -0.00041
F28 -0.00002 0.00136 -0.00078
Mg1 0.00016 0.00041 -0.00229
Mg2 -0.00055 0.00217 -0.00441
Mg3 -0.01769 0.00330 -0.02219
Mg4 0.00503 -0.01438 -0.01769
Mg5 0.00019 -0.00008 -0.00450
Mg6 -0.00075 0.00147 -0.01520
Mg7 0.00115 0.00324 0.00481
Mg8 -0.00054 -0.00226 0.00439
Mg9 0.00061 0.00252 0.00193
Mg10 -0.00115 0.00128 0.00221
Sn1 -0.00065 -0.00487 0.00767
Sn2 -0.00167 0.00214 0.00494
Sn3 0.00102 0.00221 0.00062
Sn4 -0.00085 -0.00324 0.00242
Sn5 0.00098 0.00142 0.00149
Sn6 0.00138 -0.00080 0.00221
Sn7 -0.00250 0.00097 0.00412
Sn8 -0.00227 -0.00341 0.00326

F3 moved by 0.01500 -0.00002 0.00004
O1 -0.00178 0.00138 -0.00088
O2 -0.00268 -0.00180 0.00020
O3 -0.00234 -0.00264 -0.00337
O4 0.00184 0.00334 -0.00124
F1 0.01203 -0.00821 -0.00625
F2 -0.00083 0.00356 0.00159
F3 -0.10812 -0.02710 0.01759
F4 0.00073 0.00008 0.00096
F5 0.00139 -0.00005 -0.00125
F6 0.00095 0.00036 -0.00015
F7 0.01737 0.01924 -0.01276
F8 0.00171 -0.00783 0.00346
F9 0.00022 -0.00017 -0.00062
F10 0.00113 0.00141 0.00008
F11 0.00004 -0.00028 0.00056
F12 0.00136 -0.00099 -0.00085
F13 0.00006 0.00042 -0.00052
F14 -0.00040 0.00095 -0.00028
F15 0.00022 -0.00036 -0.00029
F16 -0.00018 -0.00075 0.00050
F17 0.00065 -0.00051 -0.00021
F18 -0.00158 -0.00231 0.01352
F19 -0.00004 0.00001 -0.00004
F20 -0.00206 0.00166 -0.00144
F21 0.00133 0.00226 -0.00077
F22 -0.00036 -0.00120 0.00129
F23 0.02031 -0.00300 0.00190
F24 0.00168 -0.00344 -0.00472
F25 0.00425 0.00265 -0.00099
F26 -0.00072 -0.00224 0.00045
F27 0.00523 0.00291 0.00957
F28 0.00000 0.00056 0.00035
Mg1 -0.00115 0.00278 -0.00138
Mg2 -0.00018 -0.00047 -0.00014
Mg3 0.00195 0.00355 0.00057
Mg4 0.02302 0.01065 0.00669
Mg5 0.02572 0.00826 -0.02649
Mg6 -0.00058 -0.00092 -0.00051
Mg7 0.01250 0.00105 -0.00046
Mg8 -0.00366 -0.00174 0.00066
Mg9 0.00048 0.00247 0.00169
Mg10 -0.00098 -0.00033 -0.00034
Sn1 -0.00059 -0.00181 0.00335
Sn2 -0.00170 0.00161 0.00083
Sn3 -0.00414 0.00004 -0.00087
Sn4 -0.00028 -0.00149 0.00004
Sn5 0.00151 0.00209 -0.00038
Sn6 0.00144 -0.00119 0.00009
Sn7 -0.00235 0.00052 0.00095
Sn8 -0.00239 -0.00297 0.00031

F3 moved by -0.01500 0.00002 -0.00004
O1 -0.00170 0.00153 -0.00112
O2 -0.00266 -0.00229 -0.00034
O3 -0.00267 -0.00269 -0.00306
O4 0.00189 0.00322 -0.00102
F1 -0.01169 0.00753 0.00648
F2 0.00090 -0.00313 -0.00192
F3 0.11013 0.02927 -0.01441
F4 -0.00120 -0.00075 -0.00011
F5 -0.00091 -0.00132 0.00053
F6 0.00113 -0.00020 -0.00022
F7 -0.01644 -0.01904 0.01346
F8 -0.00072 0.00671 -0.00339
F9 0.00126 -0.00039 0.00045
F10 0.00025 0.00152 0.00148
F11 0.00005 -0.00021 0.00068
F12 0.00125 -0.00096 -0.00075
F13 -0.00056 0.00013 -0.00097
F14 0.00020 0.00013 -0.00018
F15 0.00027 -0.00051 0.00009
F16 -0.00043 -0.00059 0.00061
F17 0.00051 0.00032 -0.00003
F18 0.00214 0.00212 -0.01347
F19 -0.00031 -0.00006 -0.00017
F20 0.00182 -0.00117 0.00133
F21 0.00126 0.00212 -0.00115
F22 -0.00036 -0.00120 0.00137
F23 -0.02037 0.00222 -0.00284
F24 -0.00196 0.00294 0.00498
F25 0.00440 0.00277 -0.00084
F26 -0.00055 -0.00221 0.00061
F27 -0.00591 -0.00298 -0.00816
F28 0.00105 -0.00134 0.00072
Mg1 0.00044 -0.00183 0.00099
Mg2 0.00007 0.00085 -0.00053
Mg3 -0.00159 -0.00362 -0.00014
Mg4 -0.02617 -0.01273 -0.00704
Mg5 -0.02437 -0.00787 0.02484
Mg6 0.00049 0.00091 0.00028
Mg7 -0.01267 -0.00248 -0.00053
Mg8 0.00346 0.00373 -0.00144
Mg9 0.00062 0.00245 0.00083
Mg10 -0.00110 -0.00022 -0.00057
Sn1 -0.00063 -0.00168 0.00410
Sn2 -0.00159 0.00168 0.00017
Sn3 0.00643 0.00165 -0.00059
Sn4 -0.00142 -0.00056 0.00073
Sn5 0.00064 0.00188 -0.00022
Sn6 0.00161 -0.00091 0.00018
Sn7 -0.00233 0.00090 0.00041
Sn8 -0.00196 -0.00368 -0.00016

F3 moved by 0.00004 0.01500 0.00000
O1 -0.00187 0.00162 0.00009
O2 -0.00338 -0.00172 0.00212
O3 -0.00259 -0.00313 -0.00313
O4 0.00196 0.00280 -0.00141
F1 -0.00646 -0.00094 0.00564
F2 0.00287 0.00860 0.00494
F3 -0.02844 -0.07206 0.03751
F4 -0.00064 0.00250 0.00116
F5 0.00092 -0.00123 -0.00211
F6 0.00074 0.00178 0.00017
F7 0.01736 0.01041 -0.01122
F8 -0.00718 0.01291 -0.00786
F9 0.00080 -0.00006 -0.00256
F10 0.00069 0.00099 -0.00154
F11 0.00004 -0.00006 0.00062
F12 0.00117 -0.00047 -0.00079
F13 0.00110 0.00327 -0.00101
F14 -0.00026 0.00397 -0.00013
F15 0.00030 0.00025 -0.00094
F16 -0.00043 -0.00036 -0.00036
F17 0.00070 0.00165 0.00095
F18 -0.00118 -0.00849 -0.00360
F19 -0.00024 0.00219 -0.00022
F20 -0.00007 0.00910 -0.00783
F21 0.00140 0.00150 -0.00033
F22 -0.00042 -0.00107 0.00115
F23 -0.00114 -0.00299 -0.00218
F24 -0.00168 -0.00193 0.00366
F25 0.00412 0.00225 -0.00131
F26 -0.00052 -0.00174 0.00055
F27 0.00080 -0.00352 0.00296
F28 -0.00089 0.00300 0.00017
Mg1 0.00263 -0.00027 0.00472
Mg2 -0.00107 -0.00518 0.00043
Mg3 0.00340 -0.00850 -0.00389
Mg4 0.01046 0.02301 0.00311
Mg5 0.00840 0.01740 -0.01066
Mg6 -0.00062 -0.00580 -0.00160
Mg7 0.00186 0.01946 -0.01148
Mg8 0.00092 -0.00461 0.00426
Mg9 0.00049 0.00268 0.00257
Mg10 -0.00090 -0.00142 -0.00007
Sn1 -0.00057 -0.00041 0.00389
Sn2 -0.00158 0.00123 -0.00038
Sn3 0.00181 0.00075 -0.00507
Sn4 -0.00104 -0.00563 -0.00099
Sn5 0.00129 0.00247 -0.00099
Sn6 0.00153 -0.00231 -0.00017
Sn7 -0.00227 -0.00011 0.00205
Sn8 -0.00227 -0.00177 0.00113

F3 moved by -0.00004 -0.01500 0.00000
O1 -0.00162 0.00128 -0.00206
O2 -0.00196 -0.00239 -0.00227
O3 -0.00241 -0.00219 -0.00330
O4 0.00177 0.00377 -0.00084
F1 0.00675 0.00053 -0.00525
F2 -0.00294 -0.00838 -0.00542
F3 0.02880 0.07365 -0.03846
F4 0.00018 -0.00317 -0.00031
F5 -0.00044 -0.00017 0.00144
F6 0.00133 -0.00162 -0.00055
F7 -0.01653 -0.00981 0.01181
F8 0.00850 -0.01441 0.00819
F9 0.00068 -0.00050 0.00241
F10 0.00069 0.00195 0.00310
F11 0.00006 -0.00043 0.00062
F12 0.00144 -0.00146 -0.00081
F13 -0.00158 -0.00272 -0.00046
F14 0.00006 -0.00289 -0.00033
F15 0.00020 -0.00112 0.00073
F16 -0.00019 -0.00098 0.00147
F17 0.00047 -0.00183 -0.00119
F18 0.00164 0.00824 0.00383
F19 -0.00011 -0.00226 0.00001
F20 -0.00013 -0.00838 0.00749
F21 0.00120 0.00288 -0.00159
F22 -0.00030 -0.00134 0.00152
F23 0.00124 0.00191 0.00144
F24 0.00137 0.00138 -0.00343
F25 0.00453 0.00316 -0.00051
F26 -0.00075 -0.00270 0.00052
F27 -0.00154 0.00338 -0.00177
F28 0.00194 -0.00376 0.00091
Mg1 -0.00324 0.00130 -0.00512
Mg2 0.00093 0.00554 -0.00108
Mg3 -0.00315 0.00846 0.00439
Mg4 -0.01132 -0.02358 -0.00215
Mg5 -0.00769 -0.01780 0.01074
Mg6 0.00056 0.00581 0.00137
Mg7 -0.00204 -0.02101 0.01140
Mg8 -0.00118 0.00658 -0.00505
Mg9 0.00062 0.00225 -0.00005
Mg10 -0.00117 0.00088 -0.00083
Sn1 -0.00066 -0.00309 0.00355
Sn2 -0.00171 0.00205 0.00138
Sn3 0.00048 0.00101 0.00364
Sn4 -0.00065 0.00359 0.00173
Sn5 0.00086 0.00150 0.00039
Sn6 0.00153 0.00022 0.00044
Sn7 -0.00241 0.00153 -0.00071
Sn8 -0.00208 -0.00489 -0.00098

F3 moved by 0.00138 0.00004 0.01494
O1 -0.00167 0.00142 0.00027
O2 -0.00334 -0.00108 0.00209
O3 -0.00269 -0.00293 0.00032
O4 0.00057 0.00395 0.00173
F1 -0.00730 0.00673 -0.00020
F2 0.00124 0.00698 -0.00097
F3 0.00553 0.03590 -0.18465
F4 0.00045 -0.00106 -0.00272
F5 -0.00077 -0.00250 0.00271
F6 0.00106 -0.00031 0.00022
F7 -0.01165 -0.01038 -0.00053
F8 0.00482 -0.01123 -0.00134
F9 0.00045 -0.00280 0.00457
F10 0.00075 0.00181 0.00290
F11 0.00014 0.00070 0.00271
F12 0.00117 -0.00092 0.00039
F13 0.00004 0.00013 -0.00005
F14 -0.00036 0.00061 -0.00266
F15 0.00031 -0.00119 0.00143
F16 -0.00020 -0.00191 0.00292
F17 0.00063 0.00020 -0.00014
F18 0.01577 -0.00642 0.04038
F19 -0.00013 -0.00157 -0.00104
F20 -0.00089 -0.00796 0.00168
F21 0.00174 0.00151 0.00150
F22 -0.00043 -0.00172 0.00328
F23 0.00355 -0.00279 -0.00530
F24 -0.00778 0.00668 0.01031
F25 0.00469 0.00329 0.00121
F26 -0.00012 -0.00184 0.00196
F27 0.01122 0.00608 0.01203
F28 0.00031 -0.00061 0.00086
Mg1 -0.00473 0.00884 -0.00116
Mg2 0.00066 0.00327 -0.00013
Mg3 0.00119 -0.00371 0.00780
Mg4 0.01215 0.00348 0.02848
Mg5 -0.02114 -0.01058 0.05253
Mg6 -0.00072 -0.00109 0.00208
Mg7 -0.00008 -0.01287 0.03894
Mg8 -0.00065 0.00443 -0.00060
Mg9 0.00055 0.00312 -0.00346
Mg10 -0.00098 0.00058 -0.00332
Sn1 -0.00095 -0.00232 -0.00196
Sn2 -0.00144 0.00135 -0.00290
Sn3 0.00164 -0.00814 0.00108
Sn4 -0.00099 -0.00180 0.00054
Sn5 0.00120 0.00110 -0.00395
Sn6 0.00141 -0.00155 -0.00228
Sn7 -0.00246 0.00129 -0.00299
Sn8 -0.00176 -0.00218 -0.00458

F3 moved by -0.00138 -0.00004 -0.01494
O1 -0.00182 0.00151 -0.00228
O2 -0.00200 -0.00299 -0.00227
O3 -0.00231 -0.00241 -0.00674
O4 0.00316 0.00260 -0.00398
F1 0.00756 -0.00719 0.00071
F2 -0.00123 -0.00658 0.00065
F3 -0.00717 -0.03403 0.18431
F4 -0.00091 0.00040 0.00357
F5 0.00125 0.00113 -0.00338
F6 0.00101 0.00048 -0.00058
F7 0.01283 0.01107 0.00072
F8 -0.00373 0.01004 0.00132
F9 0.00102 0.00220 -0.00467
F10 0.00063 0.00112 -0.00137
F11 -0.00004 -0.00118 -0.00146
F12 0.00145 -0.00103 -0.00198
F13 -0.00053 0.00042 -0.00144
F14 0.00016 0.00048 0.00220
F15 0.00018 0.00032 -0.00162
F16 -0.00042 0.00059 -0.00180
F17 0.00054 -0.00038 -0.00008
F18 -0.01600 0.00645 -0.04195
F19 -0.00023 0.00150 0.00084
F20 0.00069 0.00852 -0.00178
F21 0.00085 0.00286 -0.00342
F22 -0.00029 -0.00067 -0.00062
F23 -0.00347 0.00173 0.00464
F24 0.00727 -0.00703 -0.00983
F25 0.00396 0.00212 -0.00303
F26 -0.00116 -0.00261 -0.00089
F27 -0.01159 -0.00606 -0.01046
F28 0.00073 -0.00015 0.00020
Mg1 0.00412 -0.00792 0.00062
Mg2 -0.00078 -0.00288 -0.00057
Mg3 -0.00087 0.00358 -0.00735
Mg4 -0.01332 -0.00446 -0.02746
Mg5 0.02458 0.01167 -0.05575
Mg6 0.00064 0.00107 -0.00233
Mg7 -0.00023 0.00925 -0.03508
Mg8 0.00040 -0.00248 -0.00013
Mg9 0.00056 0.00179 0.00597
Mg10 -0.00110 -0.00113 0.00240
Sn1 -0.00028 -0.00116 0.00943
Sn2 -0.00185 0.00195 0.00388
Sn3 0.00066 0.00976 -0.00238
Sn4 -0.00071 -0.00026 0.00026
Sn5 0.00095 0.00283 0.00334
Sn6 0.00165 -0.00055 0.00256
Sn7 -0.00223 0.00015 0.00434
Sn8 -0.00258 -0.00446 0.00471

F4 moved by 0.01500 -0.00002 0.00004
O1 -0.00172 0.00117 -0.00073
O2 -0.00272 -0.00200 0.00009
O3 -0.00269 -0.00276 -0.00303
O4 0.00198 0.00330 -0.00117
F1 -0.00075 -0.00333 0.00199
F2 0.01252 0.00845 -0.00663
F3 0.00075 -0.00007 0.00039
F4 -0.10885 0.02735 0.01726
F5 0.00015 -0.00097 -0.00035
F6 0.00220 -0.00057 -0.00117
F7 0.00169 0.00729 0.00337
F8 0.01697 -0.01983 -0.01267
F9 0.00122 -0.00023 -0.00075
F10 0.00018 0.00138 0.00032
F11 0.00004 -0.00026 0.00058
F12 0.00117 -0.00087 -0.00083
F13 0.00172 0.00347 -0.00575
F14 0.01992 0.00311 0.00213
F15 0.00037 -0.00037 -0.00018
F16 -0.00034 -0.00077 0.00035
F17 -0.00103 0.00200 0.01417
F18 0.00027 0.00036 -0.00011
F19 -0.00206 -0.00140 -0.00146
F20 0.00003 0.00023 -0.00001
F21 0.00128 0.00233 -0.00133
F22 -0.00037 -0.00119 0.00129
F23 -0.00025 -0.00088 -0.00043
F24 0.00017 -0.00043 0.00036
F25 0.00432 0.00263 -0.00096
F26 -0.00052 -0.00209 0.00050
F27 -0.00088 -0.00101 0.00046
F28 0.00641 -0.00345 0.00987
Mg1 -0.00044 0.00113 0.00001
Mg2 -0.00090 -0.00201 -0.00148
Mg3 0.02344 -0.01125 0.00614
Mg4 0.00167 -0.00375 0.00100
Mg5 -0.00021 0.00074 -0.00027
Mg6 0.02533 -0.00835 -0.02647
Mg7 -0.00362 0.00198 0.00060
Mg8 0.01249 -0.00080 -0.00021
Mg9 0.00062 0.00256 0.00140
Mg10 -0.00108 -0.00028 0.00002
Sn1 -0.00058 -0.00171 0.00398
Sn2 -0.00152 0.00167 -0.00021
Sn3 0.00171 0.00133 -0.00108
Sn4 -0.00635 -0.00014 0.00023
Sn5 0.00100 0.00216 -0.00038
Sn6 0.00194 -0.00113 0.00001
Sn7 -0.00247 0.00033 0.00088
Sn8 -0.00221 -0.00309 0.00026

F4 moved by -0.01500 0.00002 -0.00004
O1 -0.00177 0.00174 -0.00124
O2 -0.00262 -0.00210 -0.00025
O3 -0.00232 -0.00257 -0.00339
O4 0.00175 0.00326 -0.00109
F1 0.00102 0.00282 -0.00153
F2 -0.01238 -0.00784 0.00606
F3 -0.00117 0.00076 -0.00078
F4 0.11077 -0.02951 -0.01280
F5 0.00033 -0.00041 -0.00033
F6 -0.00013 0.00073 0.00076
F7 -0.00060 -0.00663 -0.00299
F8 -0.01611 0.01917 0.01305
F9 0.00026 -0.00034 0.00061
F10 0.00120 0.00154 0.00121
F11 0.00006 -0.00023 0.00066
F12 0.00144 -0.00107 -0.00078
F13 -0.00215 -0.00291 0.00429
F14 -0.02029 -0.00224 -0.00280
F15 0.00012 -0.00050 -0.00003
F16 -0.00028 -0.00057 0.00077
F17 0.00239 -0.00215 -0.01432
F18 0.00010 -0.00050 0.00007
F19 0.00169 0.00138 0.00128
F20 -0.00024 0.00029 -0.00013
F21 0.00132 0.00204 -0.00059
F22 -0.00036 -0.00122 0.00138
F23 0.00034 -0.00013 -0.00031
F24 -0.00050 -0.00006 -0.00011
F25 0.00433 0.00279 -0.00087
F26 -0.00075 -0.00235 0.00057
F27 0.00020 0.00093 0.00080
F28 -0.00536 0.00267 -0.00864
Mg1 -0.00018 -0.00017 -0.00045
Mg2 0.00071 0.00240 0.00086
Mg3 -0.02619 0.01292 -0.00733
Mg4 -0.00173 0.00337 0.00028
Mg5 0.00081 -0.00098 0.00045
Mg6 -0.02466 0.00772 0.02441
Mg7 0.00349 -0.00352 -0.00139
Mg8 -0.01274 0.00267 -0.00079
Mg9 0.00049 0.00237 0.00111
Mg10 -0.00100 -0.00026 -0.00092
Sn1 -0.00064 -0.00178 0.00347
Sn2 -0.00177 0.00162 0.00119
Sn3 0.00060 0.00037 -0.00031
Sn4 0.00463 -0.00190 0.00047
Sn5 0.00115 0.00181 -0.00022
Sn6 0.00112 -0.00097 0.00027
Sn7 -0.00222 0.00109 0.00047
Sn8 -0.00214 -0.00356 -0.00011

F4 moved by 0.00004 0.01500 0.00000
O1 -0.00111 0.00187 -0.00317
O2 -0.00250 -0.00180 -0.00125
O3 -0.00248 -0.00286 -0.00286
O4 0.00169 0.00316 -0.00089
F1 -0.00249 0.00772 -0.00513
F2 0.00686 -0.00057 -0.00555
F3 0.00022 0.00318 -0.00097
F4 0.02830 -0.07383 -0.03807
F5 0.00054 0.00102 -0.00070
F6 0.00040 -0.00050 0.00157
F7 0.00832 0.01381 0.00780
F8 -0.01693 0.01038 0.01184
F9 0.00068 -0.00074 0.00238
F10 0.00068 0.00174 0.00323
F11 0.00012 -0.00006 0.00081
F12 0.00162 -0.00164 -0.00059
F13 0.00121 -0.00156 -0.00415
F14 0.00115 -0.00181 0.00159
F15 0.00037 -0.00007 0.00076
F16 -0.00035 0.00002 0.00137
F17 0.00205 -0.00859 0.00410
F18 0.00006 0.00175 -0.00101
F19 -0.00016 0.00819 0.00723
F20 -0.00003 0.00249 0.00005
F21 0.00119 0.00232 -0.00153
F22 -0.00037 -0.00096 0.00132
F23 0.00019 0.00289 -0.00047
F24 -0.00155 0.00278 0.00035
F25 0.00437 0.00298 -0.00082
F26 -0.00088 -0.00280 0.00059
F27 0.00111 0.00342 0.00097
F28 -0.00062 -0.00396 -0.00174
Mg1 0.00067 -0.00476 -0.00096
Mg2 -0.00287 -0.00054 -0.00513
Mg3 -0.01126 0.02347 -0.00254
Mg4 -0.00319 -0.00835 0.00485
Mg5 0.00082 -0.00583 0.00155
Mg6 -0.00786 0.01763 0.01013
Mg7 -0.00105 -0.00649 -0.00505
Mg8 -0.00196 0.02180 0.01200
Mg9 0.00046 0.00137 0.00085
Mg10 -0.00106 0.00003 -0.00173
Sn1 -0.00056 -0.00230 0.00408
Sn2 -0.00157 0.00277 0.00038
Sn3 0.00136 -0.00380 0.00076
Sn4 -0.00150 -0.00101 0.00478
Sn5 0.00105 0.00061 -0.00003
Sn6 0.00134 -0.00061 0.00083
Sn7 -0.00235 0.00219 -0.00043
Sn8 -0.00211 -0.00417 -0.00139

F4 moved by -0.00004 -0.01500 0.00000
O1 -0.00238 0.00105 0.00118
O2 -0.00284 -0.00228 0.00111
O3 -0.00253 -0.00248 -0.00356
O4 0.00204 0.00339 -0.00137
F1 0.00264 -0.00804 0.00544
F2 -0.00678 0.00090 0.00514
F3 -0.00063 -0.00248 0.00058
F4 -0.02796 0.07224 0.03829
F5 -0.00006 -0.00240 0.00001
F6 0.00168 0.00068 -0.00193
F7 -0.00691 -0.01279 -0.00718
F8 0.01766 -0.01142 -0.01155
F9 0.00080 0.00016 -0.00251
F10 0.00069 0.00119 -0.00169
F11 -0.00002 -0.00042 0.00043
F12 0.00099 -0.00030 -0.00100
F13 -0.00167 0.00217 0.00264
F14 -0.00135 0.00298 -0.00205
F15 0.00012 -0.00079 -0.00096
F16 -0.00026 -0.00135 -0.00027
F17 -0.00079 0.00850 -0.00405
F18 0.00031 -0.00191 0.00096
F19 -0.00019 -0.00842 -0.00763
F20 -0.00018 -0.00195 -0.00019
F21 0.00141 0.00205 -0.00038
F22 -0.00036 -0.00144 0.00134
F23 -0.00010 -0.00389 -0.00027
F24 0.00122 -0.00326 -0.00009
F25 0.00427 0.00243 -0.00101
F26 -0.00039 -0.00165 0.00048
F27 -0.00180 -0.00350 0.00030
F28 0.00160 0.00326 0.00274
Mg1 -0.00132 0.00573 0.00054
Mg2 0.00277 0.00085 0.00449
Mg3 0.01081 -0.02335 0.00264
Mg4 0.00302 0.00795 -0.00350
Mg5 -0.00019 0.00558 -0.00136
Mg6 0.00787 -0.01748 -0.01046
Mg7 0.00087 0.00496 0.00426
Mg8 0.00172 -0.01978 -0.01200
Mg9 0.00065 0.00355 0.00168
Mg10 -0.00102 -0.00059 0.00081
Sn1 -0.00066 -0.00118 0.00337
Sn2 -0.00172 0.00053 0.00058
Sn3 0.00095 0.00549 -0.00219
Sn4 -0.00021 -0.00110 -0.00404
Sn5 0.00111 0.00335 -0.00057
Sn6 0.00171 -0.00151 -0.00055
Sn7 -0.00233 -0.00075 0.00178
Sn8 -0.00223 -0.00247 0.00153

F4 moved by 0.00138 0.00004 0.01494
O1 -0.00193 -0.00016 0.00124
O2 -0.00295 -0.00270 0.00116
O3 -0.00447 -0.00283 0.00202
O4 0.00172 0.00415 0.00162
F1 0.00122 -0.00677 -0.00034
F2 -0.00751 -0.00667 -0.00080
F3 0.00043 0.00104 -0.00334
F4 0.00454 -0.03670 -0.18509
F5 0.00018 -0.00026 0.00013
F6 0.00019 0.00180 0.00261
F7 0.00469 0.01046 -0.00143
F8 -0.01166 0.01043 -0.00071
F9 0.00073 -0.00050 0.00230
F10 0.00052 0.00416 0.00538
F11 -0.00007 0.00031 0.00259
F12 0.00129 -0.00105 0.00128
F13 -0.00814 -0.00652 0.00958
F14 0.00331 0.00277 -0.00509
F15 0.00034 0.00114 0.00211
F16 -0.00023 0.00024 0.00210
F17 0.01662 0.00509 0.04273
F18 0.00029 -0.00057 -0.00019
F19 -0.00087 0.00786 0.00170
F20 -0.00007 0.00177 -0.00100
F21 0.00155 0.00035 0.00092
F22 -0.00020 -0.00220 0.00344
F23 -0.00019 -0.00059 -0.00278
F24 0.00021 -0.00022 0.00093
F25 0.00447 0.00282 0.00024
F26 -0.00008 -0.00176 0.00266
F27 -0.00059 0.00010 0.00106
F28 0.01250 -0.00655 0.01210
Mg1 0.00037 -0.00253 -0.00008
Mg2 -0.00430 -0.00786 -0.00105
Mg3 0.01270 -0.00394 0.02773
Mg4 0.00090 0.00349 0.00797
Mg5 -0.00032 0.00099 0.00233
Mg6 -0.02176 0.01058 0.05156
Mg7 -0.00053 -0.00419 -0.00063
Mg8 0.00015 0.01384 0.03966
Mg9 0.00072 0.00137 -0.00167
Mg10 -0.00115 -0.00117 -0.00517
Sn1 -0.00063 -0.00051 0.00066
Sn2 -0.00091 0.00304 -0.00753
Sn3 0.00093 0.00187 -0.00057
Sn4 -0.00035 0.00828 0.00219
Sn5 0.00102 0.00293 -0.00263
Sn6 0.00157 0.00008 -0.00398
Sn7 -0.00175 -0.00082 -0.00414
Sn8 -0.00247 -0.00395 -0.00379

F4 moved by -0.00138 -0.00004 -0.01494
O1 -0.00154 0.00306 -0.00325
O2 -0.00239 -0.00141 -0.00135
O3 -0.00053 -0.00249 -0.00846
O4 0.00201 0.00242 -0.00388
F1 -0.00100 0.00630 0.00081
F2 0.00756 0.00704 0.00051
F3 -0.00084 -0.00035 0.00294
F4 -0.00627 0.03477 0.18599
F5 0.00031 -0.00112 -0.00080
F6 0.00188 -0.00165 -0.00296
F7 -0.00352 -0.00975 0.00173
F8 0.01274 -0.01159 0.00059
F9 0.00075 -0.00006 -0.00246
F10 0.00085 -0.00119 -0.00380
F11 0.00017 -0.00080 -0.00136
F12 0.00132 -0.00089 -0.00288
F13 0.00746 0.00694 -0.01082
F14 -0.00351 -0.00164 0.00472
F15 0.00015 -0.00202 -0.00231
F16 -0.00038 -0.00158 -0.00097
F17 -0.01608 -0.00544 -0.04458
F18 0.00008 0.00041 0.00016
F19 0.00053 -0.00795 -0.00186
F20 -0.00015 -0.00123 0.00088
F21 0.00104 0.00402 -0.00283
F22 -0.00052 -0.00021 -0.00077
F23 0.00028 -0.00042 0.00204
F24 -0.00054 -0.00027 -0.00069
F25 0.00418 0.00260 -0.00206
F26 -0.00119 -0.00269 -0.00159
F27 -0.00010 -0.00019 0.00019
F28 -0.01112 0.00569 -0.01071
Mg1 -0.00100 0.00348 -0.00038
Mg2 0.00420 0.00827 0.00027
Mg3 -0.01343 0.00447 -0.02754
Mg4 -0.00100 -0.00381 -0.00668
Mg5 0.00093 -0.00122 -0.00216
Mg6 0.02449 -0.01190 -0.05512
Mg7 0.00035 0.00269 -0.00010
Mg8 -0.00048 -0.00968 -0.03578
Mg9 0.00038 0.00355 0.00416
Mg10 -0.00092 0.00063 0.00425
Sn1 -0.00059 -0.00299 0.00678
Sn2 -0.00239 0.00023 0.00856
Sn3 0.00137 -0.00015 -0.00080
Sn4 -0.00135 -0.01024 -0.00132
Sn5 0.00113 0.00104 0.00203
Sn6 0.00148 -0.00216 0.00424
Sn7 -0.00292 0.00222 0.00549
Sn8 -0.00188 -0.00273 0.00394

F5 moved by 0.01500 -0.00002 0.00004
O1 -0.00172 0.00173 -0.00140
O2 -0.00252 -0.00189 -0.00016
O3 -0.00294 -0.00314 -0.00308
O4 0.00304 0.00281 -0.00158
F1 -0.00162 0.00126 -0.00114
F2 0.00014 0.00028 -0.00013
F3 0.00094 0.00102 -0.00129
F4 -0.00032 -0.00004 0.00037
F5 -0.11561 -0.03554 0.00749
F6 0.00208 0.00036 0.00039
F7 0.00070 0.00030 0.00002
F8 0.00051 -0.00046 -0.00025
F9 0.00069 -0.00024 -0.00020
F10 0.00075 0.00161 0.00070
F11 0.00060 -0.00025 0.00009
F12 0.00068 0.00008 -0.00084
F13 -0.00028 0.00033 -0.00084
F14 -0.00002 0.00010 -0.00045
F15 0.00187 -0.00872 0.00373
F16 0.01738 0.01915 -0.01363
F17 0.00030 0.00023 -0.00016
F18 0.02002 -0.00284 0.00224
F19 -0.00113 0.00314 0.00173
F20 0.01222 -0.00768 -0.00685
F21 0.00150 0.00182 -0.00042
F22 -0.00092 -0.00130 0.00105
F23 -0.00215 -0.00255 0.01270
F24 -0.00014 -0.00037 -0.00007
F25 0.00824 0.00645 0.00993
F26 -0.00032 -0.00225 0.00089
F27 -0.00045 -0.00018 0.00053
F28 0.00052 -0.00032 0.00043
Mg1 0.03096 0.01547 0.01015
Mg2 0.00158 0.00425 0.00029
Mg3 0.00001 -0.00074 0.00054
Mg4 -0.00071 0.00172 -0.00030
Mg5 0.02545 0.00923 -0.02431
Mg6 -0.00052 -0.00083 -0.00041
Mg7 -0.00012 -0.00075 0.00029
Mg8 -0.00005 0.00085 -0.00012
Mg9 0.01280 0.00447 0.00146
Mg10 -0.00458 -0.00296 0.00025
Sn1 -0.00421 -0.00202 0.00229
Sn2 -0.00109 0.00117 -0.00036
Sn3 0.00126 0.00090 -0.00106
Sn4 -0.00094 -0.00117 0.00091
Sn5 0.00097 0.00195 -0.00013
Sn6 0.00152 -0.00123 0.00020
Sn7 -0.00226 0.00067 0.00079
Sn8 -0.00211 -0.00390 -0.00031

F5 moved by -0.01500 0.00002 -0.00004
O1 -0.00177 0.00118 -0.00059
O2 -0.00281 -0.00220 -0.00001
O3 -0.00206 -0.00219 -0.00335
O4 0.00070 0.00374 -0.00068
F1 0.00186 -0.00169 0.00155
F2 -0.00013 0.00009 -0.00022
F3 -0.00136 -0.00033 0.00094
F4 -0.00014 -0.00063 0.00048
F5 0.11325 0.03270 -0.01208
F6 -0.00001 -0.00020 -0.00076
F7 0.00047 0.00037 0.00036
F8 0.00058 -0.00067 0.00032
F9 0.00079 -0.00034 0.00005
F10 0.00062 0.00133 0.00085
F11 -0.00050 -0.00024 0.00115
F12 0.00193 -0.00201 -0.00076
F13 -0.00021 0.00022 -0.00064
F14 -0.00019 0.00099 0.00000
F15 -0.00129 0.00786 -0.00394
F16 -0.01773 -0.01997 0.01440
F17 0.00087 -0.00042 -0.00007
F18 -0.01949 0.00248 -0.00207
F19 0.00073 -0.00325 -0.00196
F20 -0.01257 0.00844 0.00694
F21 0.00109 0.00256 -0.00152
F22 0.00019 -0.00111 0.00163
F23 0.00205 0.00159 -0.01355
F24 -0.00019 -0.00011 0.00031
F25 0.00049 -0.00104 -0.01183
F26 -0.00095 -0.00220 0.00018
F27 -0.00023 0.00010 0.00073
F28 0.00053 -0.00045 0.00064
Mg1 -0.02820 -0.01271 -0.00874
Mg2 -0.00176 -0.00385 -0.00093
Mg3 0.00027 0.00070 -0.00008
Mg4 0.00067 -0.00211 0.00155
Mg5 -0.02565 -0.01025 0.02635
Mg6 0.00045 0.00084 0.00018
Mg7 -0.00004 -0.00078 -0.00108
Mg8 -0.00018 0.00113 -0.00066
Mg9 -0.01166 0.00031 0.00134
Mg10 0.00247 0.00240 -0.00115
Sn1 0.00298 -0.00148 0.00520
Sn2 -0.00220 0.00212 0.00136
Sn3 0.00104 0.00080 -0.00033
Sn4 -0.00076 -0.00088 -0.00015
Sn5 0.00118 0.00201 -0.00047
Sn6 0.00154 -0.00087 0.00007
Sn7 -0.00242 0.00076 0.00056
Sn8 -0.00224 -0.00276 0.00045

F5 moved by 0.00004 0.01500 0.00000
O1 -0.00155 0.00095 -0.00091
O2 -0.00286 -0.00259 -0.00045
O3 -0.00261 -0.00229 -0.00266
O4 0.00153 0.00420 -0.00017
F1 0.00013 0.00767 -0.00647
F2 -0.00004 0.00245 -0.00024
F3 0.00043 -0.00017 -0.00208
F4 -0.00051 0.00138 0.00089
F5 -0.03464 -0.07982 0.04335
F6 0.00062 0.00281 0.00073
F7 0.00048 0.00077 -0.00070
F8 0.00057 0.00011 -0.00074
F9 0.00068 -0.00003 -0.00036
F10 0.00072 0.00173 0.00073
F11 0.00008 -0.00096 -0.00215
F12 -0.00010 0.00224 -0.00129
F13 -0.00019 0.00058 -0.00081
F14 0.00000 0.00218 0.00093
F15 -0.00815 0.01370 -0.00832
F16 0.01788 0.00981 -0.01200
F17 0.00041 0.00322 0.00012
F18 -0.00118 -0.00257 -0.00215
F19 0.00283 0.00841 0.00582
F20 -0.00655 -0.00094 0.00538
F21 0.00170 0.00230 0.00000
F22 -0.00028 -0.00105 -0.00140
F23 -0.00178 -0.00856 -0.00579
F24 0.00018 -0.00082 0.00007
F25 0.00648 0.00046 0.00484
F26 0.00069 0.00061 0.00013
F27 -0.00070 -0.00072 0.00044
F28 0.00044 -0.00003 0.00052
Mg1 0.01304 0.02437 0.00312
Mg2 0.00329 -0.00793 -0.00489
Mg3 -0.00075 -0.00524 0.00085
Mg4 0.00268 -0.00139 0.00542
Mg5 0.01005 0.01852 -0.01253
Mg6 -0.00063 -0.00573 -0.00166
Mg7 -0.00006 -0.00061 0.00095
Mg8 -0.00001 -0.00014 -0.00001
Mg9 0.00208 0.02459 -0.01410
Mg10 -0.00001 -0.00594 0.00425
Sn1 -0.00125 -0.00199 0.00159
Sn2 -0.00162 -0.00267 -0.00087
Sn3 0.00100 0.00210 -0.00033
Sn4 -0.00075 -0.00129 -0.00028
Sn5 0.00107 0.00383 0.00120
Sn6 0.00154 -0.00169 0.00186
Sn7 -0.00235 -0.00053 0.00069
Sn8 -0.00201 -0.00330 -0.00052

F5 moved by -0.00004 -0.01500 0.00000
O1 -0.00193 0.00196 -0.00108
O2 -0.00248 -0.00151 0.00028
O3 -0.00238 -0.00301 -0.00379
O4 0.00220 0.00237 -0.00209
F1 0.00008 -0.00829 0.00708
F2 0.00006 -0.00207 -0.00011
F3 -0.00085 0.00089 0.00169
F4 0.00005 -0.00205 -0.00002
F5 0.03453 0.07753 -0.04336
F6 0.00145 -0.00265 -0.00110
F7 0.00070 -0.00009 0.00109
F8 0.00052 -0.00124 0.00082
F9 0.00081 -0.00053 0.00022
F10 0.00066 0.00121 0.00082
F11 0.00002 0.00047 0.00338
F12 0.00272 -0.00419 -0.00032
F13 -0.00031 -0.00004 -0.00067
F14 -0.00020 -0.00111 -0.00138
F15 0.00838 -0.01421 0.00785
F16 -0.01813 -0.01107 0.01288
F17 0.00075 -0.00341 -0.00036
F18 0.00154 0.00249 0.00211
F19 -0.00310 -0.00831 -0.00588
F20 0.00628 0.00142 -0.00548
F21 0.00089 0.00210 -0.00194
F22 -0.00044 -0.00136 0.00407
F23 0.00178 0.00768 0.00478
F24 -0.00051 0.00034 0.00017
F25 0.00221 0.00504 -0.00662
F26 -0.00197 -0.00506 0.00092
F27 0.00001 0.00064 0.00082
F28 0.00061 -0.00074 0.00055
Mg1 -0.01297 -0.02333 -0.00322
Mg2 -0.00336 0.00831 0.00418
Mg3 0.00107 0.00521 -0.00041
Mg4 -0.00283 0.00092 -0.00415
Mg5 -0.00966 -0.01864 0.01300
Mg6 0.00053 0.00573 0.00142
Mg7 -0.00010 -0.00093 -0.00173
Mg8 -0.00022 0.00211 -0.00078
Mg9 -0.00096 -0.01959 0.01570
Mg10 -0.00204 0.00539 -0.00514
Sn1 0.00001 -0.00154 0.00588
Sn2 -0.00168 0.00596 0.00191
Sn3 0.00130 -0.00039 -0.00104
Sn4 -0.00095 -0.00075 0.00105
Sn5 0.00108 0.00014 -0.00179
Sn6 0.00152 -0.00040 -0.00157
Sn7 -0.00233 0.00196 0.00067
Sn8 -0.00234 -0.00337 0.00066

F5 moved by 0.00138 0.00004 0.01494
O1 -0.00205 0.00023 0.00323
O2 -0.00477 -0.00204 0.00569
O3 -0.00163 -0.00085 -0.00245
O4 0.00085 0.00621 0.00180
F1 -0.00057 -0.00769 0.00180
F2 0.00006 -0.00140 -0.00091
F3 -0.00099 -0.00136 0.00281
F4 -0.00025 -0.00066 0.00089
F5 0.00056 0.03838 -0.18773
F6 0.00174 -0.00066 -0.00346
F7 0.00068 -0.00123 0.00262
F8 0.00061 -0.00126 0.00166
F9 0.00061 -0.00085 0.00213
F10 0.00080 0.00278 0.00321
F11 0.00006 -0.00014 0.00277
F12 0.00121 -0.00143 -0.00064
F13 0.00022 0.00083 0.00076
F14 -0.00006 0.00088 -0.00023
F15 0.00456 -0.01116 -0.00160
F16 -0.01343 -0.01158 0.00070
F17 0.00028 0.00003 -0.00252
F18 0.00381 -0.00188 -0.00407
F19 0.00113 0.00713 -0.00051
F20 -0.00783 0.00740 -0.00014
F21 0.00115 0.00373 -0.00311
F22 -0.00085 -0.00354 0.00582
F23 0.01586 -0.00623 0.04398
F24 0.00018 -0.00039 0.00231
F25 0.01532 0.01059 0.01710
F26 -0.00057 -0.00265 0.00105
F27 -0.00017 0.00028 0.00278
F28 0.00043 -0.00024 0.00180
Mg1 0.01604 0.00533 0.02803
Mg2 0.00101 -0.00357 0.00729
Mg3 0.00079 0.00295 0.00031
Mg4 -0.00410 0.00793 -0.00035
Mg5 -0.02471 -0.01444 0.05265
Mg6 -0.00071 -0.00103 0.00218
Mg7 -0.00023 0.00007 -0.00556
Mg8 -0.00005 0.00174 -0.00368
Mg9 0.00267 -0.01244 0.04263
Mg10 -0.00153 0.00316 -0.00049
Sn1 -0.00485 -0.00756 0.00443
Sn2 -0.00174 0.00065 0.00237
Sn3 0.00205 -0.00064 -0.00924
Sn4 -0.00068 -0.00158 -0.00375
Sn5 0.00188 0.00365 -0.00447
Sn6 0.00124 -0.00080 -0.00371
Sn7 -0.00270 -0.00028 -0.00187
Sn8 -0.00131 -0.00440 -0.00435

F5 moved by -0.00138 -0.00004 -0.01494
O1 -0.00143 0.00269 -0.00523
O2 -0.00058 -0.00204 -0.00585
O3 -0.00338 -0.00450 -0.00396
O4 0.00288 0.00031 -0.00408
F1 0.00078 0.00722 -0.00141
F2 -0.00004 0.00179 0.00054
F3 0.00058 0.00204 -0.00323
F4 -0.00021 -0.00002 -0.00004
F5 0.00123 -0.04115 0.18762
F6 0.00033 0.00081 0.00309
F7 0.00050 0.00189 -0.00224
F8 0.00047 0.00012 -0.00161
F9 0.00087 0.00028 -0.00227
F10 0.00058 0.00014 -0.00166
F11 0.00003 -0.00034 -0.00151
F12 0.00141 -0.00052 -0.00095
F13 -0.00071 -0.00027 -0.00224
F14 -0.00015 0.00020 -0.00024
F15 -0.00407 0.01033 0.00148
F16 0.01283 0.01025 0.00061
F17 0.00089 -0.00022 0.00229
F18 -0.00344 0.00177 0.00394
F19 -0.00148 -0.00720 0.00027
F20 0.00757 -0.00687 -0.00007
F21 0.00145 0.00062 0.00122
F22 0.00014 0.00117 -0.00320
F23 -0.01517 0.00504 -0.04312
F24 -0.00051 -0.00009 -0.00206
F25 -0.00705 -0.00539 -0.01950
F26 -0.00070 -0.00180 0.00003
F27 -0.00052 -0.00036 -0.00152
F28 0.00062 -0.00053 -0.00073
Mg1 -0.01553 -0.00378 -0.02820
Mg2 -0.00115 0.00403 -0.00794
Mg3 -0.00049 -0.00301 0.00017
Mg4 0.00396 -0.00830 0.00176
Mg5 0.02262 0.01271 -0.04946
Mg6 0.00064 0.00105 -0.00240
Mg7 0.00006 -0.00159 0.00479
Mg8 -0.00018 0.00024 0.00293
Mg9 -0.00154 0.01985 -0.04504
Mg10 -0.00055 -0.00368 -0.00046
Sn1 0.00369 0.00413 0.00297
Sn2 -0.00154 0.00266 -0.00141
Sn3 0.00027 0.00232 0.00780
Sn4 -0.00102 -0.00047 0.00453
Sn5 0.00027 0.00030 0.00388
Sn6 0.00182 -0.00131 0.00399
Sn7 -0.00198 0.00171 0.00322
Sn8 -0.00305 -0.00223 0.00451

F6 moved by 0.01500 -0.00002 0.00004
O1 -0.00182 0.00139 -0.00082
O2 -0.00256 -0.00203 -0.00020
O3 -0.00235 -0.00286 -0.00328
O4 0.00176 0.00332 -0.00096
F1 0.00025 -0.00027 0.00029
F2 -0.00183 -0.00106 -0.00142
F3 -0.00030 0.00005 -0.00017
F4 0.00094 -0.00097 -0.00051
F5 0.00129 -0.00111 0.00027
F6 -0.11364 0.03448 0.01659
F7 0.00056 0.00024 0.00000
F8 0.00066 -0.00051 -0.00003
F9 0.00077 -0.00030 -0.00011
F10 0.00066 0.00144 0.00073
F11 -0.00051 -0.00036 0.00002
F12 0.00625 -0.00353 0.00737
F13 -0.00015 0.00038 -0.00080
F14 -0.00192 0.00241 0.01320
F15 0.01836 -0.02168 -0.01445
F16 0.00098 0.00680 0.00408
F17 0.02051 0.00273 0.00237
F18 -0.00010 -0.00046 -0.00004
F19 0.01202 0.00802 -0.00673
F20 -0.00099 -0.00289 0.00172
F21 0.00137 0.00126 -0.00033
F22 0.00014 -0.00115 0.00075
F23 0.00013 -0.00007 -0.00048
F24 -0.00021 -0.00029 0.00009
F25 0.00409 0.00195 -0.00118
F26 0.00069 0.00014 -0.00318
F27 -0.00032 -0.00007 0.00060
F28 0.00040 -0.00030 0.00052
Mg1 0.00145 -0.00323 0.00013
Mg2 0.02812 -0.01335 0.00835
Mg3 -0.00061 -0.00217 -0.00099
Mg4 -0.00017 0.00047 0.00084
Mg5 -0.00017 0.00079 -0.00029
Mg6 0.02678 -0.01010 -0.02806
Mg7 -0.00002 -0.00067 -0.00028
Mg8 -0.00016 0.00099 0.00006
Mg9 -0.00324 0.00500 0.00227
Mg10 0.01147 -0.00194 -0.00010
Sn1 -0.00032 -0.00112 0.00335
Sn2 -0.00685 0.00227 0.00069
Sn3 0.00110 0.00095 -0.00046
Sn4 -0.00072 -0.00101 -0.00033
Sn5 0.00105 0.00226 -0.00004
Sn6 0.00133 -0.00140 0.00034
Sn7 -0.00196 0.00070 0.00051
Sn8 -0.00220 -0.00317 0.00007

F6 moved by -0.01500 0.00002 -0.00004
O1 -0.00166 0.00152 -0.00118
O2 -0.00279 -0.00206 0.00004
O3 -0.00264 -0.00246 -0.00317
O4 0.00197 0.00324 -0.00130
F1 -0.00003 -0.00018 0.00015
F2 0.00186 0.00140 0.00103
F3 -0.00012 0.00065 -0.00023
F4 -0.00140 0.00031 0.00140
F5 -0.00080 -0.00027 -0.00095
F6 0.11313 -0.03282 -0.02077
F7 0.00062 0.00043 0.00038
F8 0.00042 -0.00062 0.00010
F9 0.00072 -0.00027 -0.00003
F10 0.00071 0.00150 0.00082
F11 0.00060 -0.00011 0.00123
F12 -0.00363 0.00160 -0.00910
F13 -0.00034 0.00017 -0.00069
F14 0.00154 -0.00137 -0.01376
F15 -0.01761 0.02028 0.01390
F16 -0.00150 -0.00812 -0.00296
F17 -0.01918 -0.00271 -0.00240
F18 0.00048 0.00032 0.00000
F19 -0.01250 -0.00831 0.00674
F20 0.00072 0.00346 -0.00188
F21 0.00123 0.00309 -0.00158
F22 -0.00086 -0.00125 0.00191
F23 -0.00004 -0.00093 -0.00026
F24 -0.00012 -0.00019 0.00016
F25 0.00456 0.00347 -0.00065
F26 -0.00201 -0.00460 0.00424
F27 -0.00036 -0.00001 0.00066
F28 0.00065 -0.00048 0.00055
Mg1 -0.00214 0.00416 -0.00054
Mg2 -0.02507 0.01198 -0.00729
Mg3 0.00098 0.00211 0.00140
Mg4 0.00004 -0.00087 0.00047
Mg5 0.00080 -0.00105 0.00047
Mg6 -0.02764 0.01087 0.02978
Mg7 -0.00014 -0.00087 -0.00051
Mg8 -0.00008 0.00098 -0.00085
Mg9 0.00432 -0.00007 0.00025
Mg10 -0.01353 0.00150 -0.00055
Sn1 -0.00090 -0.00238 0.00410
Sn2 0.00357 0.00101 0.00037
Sn3 0.00121 0.00074 -0.00095
Sn4 -0.00098 -0.00104 0.00111
Sn5 0.00110 0.00170 -0.00056
Sn6 0.00173 -0.00070 -0.00006
Sn7 -0.00272 0.00073 0.00084
Sn8 -0.00215 -0.00349 0.00008

F6 moved by 0.00004 0.01500 0.00000
O1 -0.00182 0.00134 -0.00069
O2 -0.00258 -0.00211 -0.00020
O3 -0.00149 -0.00164 -0.00529
O4 0.00157 0.00409 -0.00168
F1 0.00016 0.00194 0.00031
F2 0.00010 0.00807 0.00678
F3 0.00008 0.00205 -0.00062
F4 -0.00088 -0.00093 0.00222
F5 0.00053 0.00203 -0.00111
F6 0.03403 -0.07574 -0.04105
F7 0.00054 0.00099 0.00099
F8 0.00067 -0.00019 0.00091
F9 0.00075 -0.00011 -0.00008
F10 0.00074 0.00160 0.00100
F11 0.00005 0.00011 0.00310
F12 0.00040 -0.00448 -0.00302
F13 -0.00052 -0.00029 -0.00062
F14 0.00121 -0.00760 0.00365
F15 -0.01808 0.01095 0.01224
F16 0.00731 0.01303 0.00875
F17 0.00185 -0.00241 0.00167
F18 0.00038 0.00311 -0.00050
F19 0.00657 -0.00065 -0.00559
F20 -0.00276 0.00804 -0.00523
F21 0.00078 0.00793 -0.00484
F22 -0.00045 -0.00158 0.00367
F23 -0.00004 0.00116 -0.00144
F24 -0.00029 0.00011 0.00011
F25 0.00504 0.00459 -0.00010
F26 -0.00009 -0.00436 -0.00178
F27 -0.00022 0.00037 0.00060
F28 0.00085 -0.00105 0.00075
Mg1 -0.00353 -0.00772 0.00370
Mg2 -0.01184 0.02357 -0.00348
Mg3 -0.00260 -0.00081 -0.00448
Mg4 0.00082 -0.00542 0.00000
Mg5 0.00085 -0.00577 0.00147
Mg6 -0.01041 0.01810 0.01382
Mg7 -0.00020 -0.00185 -0.00074
Mg8 -0.00013 0.00124 -0.00169
Mg9 0.00009 -0.00279 -0.00323
Mg10 -0.00253 0.01887 0.01169
Sn1 -0.00108 -0.00637 0.00535
Sn2 -0.00215 0.00179 0.00553
Sn3 0.00108 0.00047 -0.00002
Sn4 -0.00075 0.00012 0.00011
Sn5 0.00098 0.00095 -0.00175
Sn6 0.00157 0.00036 -0.00090
Sn7 -0.00256 0.00119 0.00138
Sn8 -0.00198 -0.00433 0.00027

F6 moved by -0.00004 -0.01500 0.00000
O1 -0.00166 0.00158 -0.00131
O2 -0.00275 -0.00198 0.00003
O3 -0.00352 -0.00370 -0.00114
O4 0.00217 0.00245 -0.00059
F1 0.00006 -0.00241 0.00012
F2 -0.00009 -0.00753 -0.00696
F3 -0.00049 -0.00135 0.00024
F4 0.00042 0.00024 -0.00137
F5 -0.00005 -0.00341 0.00043
F6 -0.03266 0.07665 0.04106
F7 0.00063 -0.00033 -0.00059
F8 0.00042 -0.00095 -0.00083
F9 0.00074 -0.00047 -0.00006
F10 0.00064 0.00133 0.00055
F11 0.00005 -0.00058 -0.00186
F12 0.00227 0.00248 0.00148
F13 0.00003 0.00084 -0.00086
F14 -0.00150 0.00860 -0.00437
F15 0.01897 -0.01192 -0.01269
F16 -0.00816 -0.01473 -0.00790
F17 -0.00069 0.00215 -0.00191
F18 -0.00001 -0.00326 0.00046
F19 -0.00700 0.00064 0.00545
F20 0.00263 -0.00765 0.00521
F21 0.00181 -0.00347 0.00286
F22 -0.00028 -0.00081 -0.00102
F23 0.00012 -0.00216 0.00071
F24 -0.00004 -0.00059 0.00013
F25 0.00360 0.00083 -0.00174
F26 -0.00121 -0.00012 0.00287
F27 -0.00046 -0.00044 0.00066
F28 0.00020 0.00028 0.00032
Mg1 0.00295 0.00868 -0.00417
Mg2 0.01244 -0.02332 0.00317
Mg3 0.00287 0.00083 0.00490
Mg4 -0.00092 0.00501 0.00129
Mg5 -0.00025 0.00553 -0.00130
Mg6 0.01016 -0.01829 -0.01383
Mg7 0.00003 0.00032 -0.00005
Mg8 -0.00010 0.00075 0.00092
Mg9 0.00105 0.00770 0.00576
Mg10 0.00045 -0.01935 -0.01314
Sn1 -0.00014 0.00288 0.00213
Sn2 -0.00114 0.00156 -0.00451
Sn3 0.00123 0.00121 -0.00138
Sn4 -0.00095 -0.00217 0.00069
Sn5 0.00117 0.00300 0.00115
Sn6 0.00149 -0.00247 0.00117
Sn7 -0.00212 0.00026 -0.00004
Sn8 -0.00237 -0.00233 -0.00012

F6 moved by 0.00138 0.00004 0.01494
O1 -0.00355 0.00110 0.00459
O2 -0.00311 -0.00121 0.00404
O3 -0.00258 -0.00381 -0.00148
O4 0.00161 0.00278 0.00011
F1 0.00016 0.00120 -0.00080
F2 -0.00064 0.00784 0.00165
F3 -0.00018 0.00068 0.00019
F4 -0.00109 0.00135 0.00320
F5 0.00092 0.00019 -0.00361
F6 0.01047 -0.03755 -0.18857
F7 0.00064 0.00104 0.00172
F8 0.00065 0.00096 0.00225
F9 0.00084 -0.00142 0.00225
F10 0.00060 0.00213 0.00282
F11 -0.00027 0.00238 0.00509
F12 0.01146 -0.00644 0.00938
F13 0.00005 0.00039 0.00124
F14 0.01558 0.00536 0.04272
F15 -0.01328 0.01170 -0.00022
F16 0.00413 0.01045 -0.00039
F17 0.00416 0.00210 -0.00493
F18 -0.00012 0.00009 -0.00195
F19 -0.00789 -0.00701 -0.00053
F20 0.00110 -0.00628 -0.00080
F21 0.00127 -0.00062 -0.00106
F22 -0.00037 -0.00135 0.00365
F23 0.00004 -0.00083 -0.00050
F24 0.00034 -0.00082 0.00163
F25 0.00429 0.00302 -0.00077
F26 -0.00649 -0.00740 0.00861
F27 -0.00046 -0.00023 0.00190
F28 0.00069 -0.00073 0.00248
Mg1 0.00073 0.00382 0.00741
Mg2 0.01439 -0.00464 0.02803
Mg3 -0.00406 -0.00793 -0.00037
Mg4 0.00071 -0.00309 0.00098
Mg5 -0.00045 0.00083 0.00249
Mg6 -0.02789 0.01535 0.05892
Mg7 -0.00002 -0.00154 -0.00346
Mg8 -0.00025 0.00009 -0.00522
Mg9 0.00010 -0.00132 0.00111
Mg10 0.00000 0.00952 0.03806
Sn1 -0.00057 -0.00050 0.00324
Sn2 -0.00143 0.00984 0.00271
Sn3 0.00129 0.00153 -0.00458
Sn4 -0.00001 0.00049 -0.00798
Sn5 0.00085 0.00191 -0.00428
Sn6 0.00231 -0.00283 -0.00503
Sn7 -0.00249 0.00215 -0.00350
Sn8 -0.00213 -0.00275 -0.00246

F6 moved by -0.00138 -0.00004 -0.01494
O1 0.00006 0.00180 -0.00658
O2 -0.00222 -0.00289 -0.00422
O3 -0.00243 -0.00150 -0.00493
O4 0.00212 0.00379 -0.00236
F1 0.00007 -0.00167 0.00122
F2 0.00063 -0.00743 -0.00203
F3 -0.00023 0.00001 -0.00060
F4 0.00063 -0.00201 -0.00237
F5 -0.00044 -0.00156 0.00294
F6 -0.00698 0.03873 0.18854
F7 0.00054 -0.00037 -0.00135
F8 0.00044 -0.00208 -0.00219
F9 0.00064 0.00086 -0.00240
F10 0.00078 0.00081 -0.00127
F11 0.00037 -0.00290 -0.00388
F12 -0.00911 0.00458 -0.01123
F13 -0.00054 0.00016 -0.00272
F14 -0.01520 -0.00412 -0.04165
F15 0.01379 -0.01256 0.00021
F16 -0.00475 -0.01185 0.00159
F17 -0.00299 -0.00234 0.00461
F18 0.00049 -0.00024 0.00191
F19 0.00749 0.00695 0.00026
F20 -0.00131 0.00683 0.00063
F21 0.00133 0.00499 -0.00084
F22 -0.00036 -0.00106 -0.00097
F23 0.00005 -0.00017 -0.00025
F24 -0.00067 0.00033 -0.00138
F25 0.00436 0.00241 -0.00105
F26 0.00535 0.00304 -0.00771
F27 -0.00022 0.00014 -0.00064
F28 0.00036 -0.00004 -0.00141
Mg1 -0.00139 -0.00294 -0.00784
Mg2 -0.01343 0.00443 -0.02843
Mg3 0.00434 0.00785 0.00093
Mg4 -0.00083 0.00270 0.00035
Mg5 0.00107 -0.00110 -0.00230
Mg6 0.02486 -0.01378 -0.05577
Mg7 -0.00015 0.00001 0.00269
Mg8 0.00002 0.00188 0.00446
Mg9 0.00102 0.00622 0.00136
Mg10 -0.00203 -0.01212 -0.04410
Sn1 -0.00065 -0.00300 0.00419
Sn2 -0.00185 -0.00662 -0.00181
Sn3 0.00101 0.00018 0.00320
Sn4 -0.00168 -0.00252 0.00871
Sn5 0.00130 0.00207 0.00369
Sn6 0.00075 0.00075 0.00532
Sn7 -0.00219 -0.00076 0.00487
Sn8 -0.00222 -0.00391 0.00260

F7 moved by 0.01500 -0.00002 0.00004
O1 -0.00170 0.00163 -0.00099
O2 -0.00271 -0.00199 -0.00014
O3 -0.00286 -0.00275 -0.00309
O4 0.00222 0.00316 -0.00101
F1 0.00409 -0.00167 0.00494
F2 -0.00051 -0.00286 -0.00520
F3 0.01682 0.01743 -0.01425
F4 0.00096 0.00726 0.00440
F5 0.00036 -0.00080 -0.00025
F6 0.00100 0.00004 -0.00013
F7 -0.10435 -0.04935 0.00744
F8 0.03045 -0.00217 0.00046
F9 0.00258 -0.00177 0.00618
F10 0.00151 0.00161 -0.00502
F11 0.00010 -0.00013 0.00070
F12 0.00124 -0.00094 -0.00074
F13 0.00090 0.00158 -0.00116
F14 0.00026 0.00053 -0.00013
F15 0.00030 -0.00036 -0.00009
F16 -0.00037 -0.00060 0.00054
F17 0.00085 0.00018 0.00076
F18 -0.00049 0.00007 -0.00123
F19 -0.00023 0.00042 0.00019
F20 -0.00008 0.00114 -0.00060
F21 0.00129 0.00216 -0.00105
F22 -0.00042 -0.00113 0.00130
F23 -0.00025 -0.00243 0.00081
F24 -0.00237 0.00475 0.00252
F25 0.00436 0.00269 -0.00096
F26 -0.00050 -0.00218 0.00065
F27 0.00370 -0.00249 -0.00059
F28 -0.00073 -0.00174 0.00099
Mg1 0.00058 0.00005 -0.00016
Mg2 -0.00057 -0.00047 -0.00054
Mg3 -0.00603 -0.00010 -0.00071
Mg4 0.01368 0.00301 -0.00178
Mg5 -0.00338 0.00066 0.00284
Mg6 0.00190 0.00017 -0.00174
Mg7 0.02462 0.01001 0.00772
Mg8 0.01687 0.01517 -0.00642
Mg9 0.00056 0.00245 0.00125
Mg10 -0.00103 -0.00032 -0.00053
Sn1 -0.00059 -0.00169 0.00375
Sn2 -0.00163 0.00164 0.00019
Sn3 0.00326 0.00141 -0.00009
Sn4 -0.00165 -0.00162 0.00049
Sn5 0.00075 0.00172 -0.00054
Sn6 0.00169 -0.00127 0.00022
Sn7 -0.00320 0.00197 -0.00049
Sn8 -0.00121 -0.00208 0.00125

F7 moved by -0.01500 0.00002 -0.00004
O1 -0.00178 0.00128 -0.00101
O2 -0.00263 -0.00210 -0.00003
O3 -0.00214 -0.00258 -0.00333
O4 0.00151 0.00340 -0.00125
F1 -0.00386 0.00122 -0.00458
F2 0.00045 0.00327 0.00486
F3 -0.01699 -0.01628 0.01354
F4 -0.00133 -0.00797 -0.00356
F5 0.00013 -0.00058 -0.00043
F6 0.00107 0.00013 -0.00024
F7 0.10290 0.04958 -0.00931
F8 -0.02942 0.00074 -0.00041
F9 -0.00111 0.00119 -0.00626
F10 -0.00010 0.00131 0.00660
F11 0.00000 -0.00035 0.00054
F12 0.00137 -0.00101 -0.00086
F13 -0.00139 -0.00106 -0.00032
F14 -0.00047 0.00055 -0.00034
F15 0.00019 -0.00051 -0.00012
F16 -0.00024 -0.00073 0.00057
F17 0.00032 -0.00037 -0.00100
F18 0.00085 -0.00024 0.00119
F19 -0.00012 -0.00048 -0.00039
F20 -0.00013 -0.00060 0.00046
F21 0.00131 0.00222 -0.00087
F22 -0.00031 -0.00127 0.00136
F23 0.00036 0.00140 -0.00154
F24 0.00200 -0.00529 -0.00230
F25 0.00428 0.00273 -0.00087
F26 -0.00077 -0.00226 0.00043
F27 -0.00439 0.00252 0.00190
F28 0.00175 0.00103 0.00006
Mg1 -0.00121 0.00091 -0.00028
Mg2 0.00044 0.00085 -0.00013
Mg3 0.00634 0.00011 0.00128
Mg4 -0.01387 -0.00350 0.00338
Mg5 0.00398 -0.00092 -0.00263
Mg6 -0.00198 -0.00019 0.00149
Mg7 -0.02172 -0.01007 -0.00693
Mg8 -0.01761 -0.01435 0.00626
Mg9 0.00055 0.00247 0.00126
Mg10 -0.00105 -0.00023 -0.00038
Sn1 -0.00063 -0.00181 0.00370
Sn2 -0.00165 0.00165 0.00080
Sn3 -0.00100 0.00029 -0.00130
Sn4 -0.00002 -0.00043 0.00028
Sn5 0.00141 0.00224 -0.00006
Sn6 0.00137 -0.00082 0.00005
Sn7 -0.00148 -0.00053 0.00183
Sn8 -0.00314 -0.00458 -0.00111

F7 moved by 0.00004 0.01500 0.00000
O1 -0.00157 0.00321 -0.00169
O2 -0.00343 -0.00079 0.00213
O3 -0.00228 -0.00366 -0.00343
O4 0.00174 0.00215 -0.00166
F1 -0.00026 -0.00456 -0.00025
F2 -0.00236 -0.00170 0.00534
F3 0.01921 0.01048 -0.01292
F4 0.00661 0.01280 0.00978
F5 0.00021 -0.00026 -0.00191
F6 0.00094 0.00074 0.00053
F7 -0.04872 -0.10431 0.02721
F8 0.00249 -0.00445 0.00040
F9 0.00041 -0.00261 -0.00045
F10 0.00209 -0.00082 -0.00472
F11 0.00021 0.00043 0.00093
F12 0.00138 -0.00094 -0.00086
F13 0.00201 0.00380 -0.00161
F14 -0.00001 0.00229 0.00040
F15 0.00017 0.00012 -0.00014
F16 -0.00024 -0.00017 0.00017
F17 0.00098 0.00013 0.00190
F18 0.00032 -0.00009 -0.00236
F19 -0.00023 0.00231 0.00033
F20 -0.00011 0.00235 -0.00080
F21 0.00134 0.00168 -0.00087
F22 -0.00057 -0.00062 0.00104
F23 -0.00148 0.00426 -0.00437
F24 0.00038 0.01291 0.00814
F25 0.00419 0.00247 -0.00121
F26 -0.00076 -0.00221 0.00035
F27 -0.00121 0.00281 0.00309
F28 -0.00490 0.01272 -0.00357
Mg1 -0.00055 -0.00243 0.00222
Mg2 -0.00029 -0.00253 -0.00124
Mg3 -0.00134 0.00324 -0.00461
Mg4 0.00240 0.01962 -0.01046
Mg5 -0.00032 -0.00045 0.00523
Mg6 0.00133 -0.00281 -0.00507
Mg7 0.00783 0.01927 -0.00031
Mg8 0.01361 0.03241 -0.00957
Mg9 0.00055 0.00203 0.00208
Mg10 -0.00103 -0.00098 -0.00063
Sn1 -0.00065 -0.00074 0.00436
Sn2 -0.00156 0.00196 0.00027
Sn3 0.00491 -0.00853 -0.00351
Sn4 0.00047 -0.00936 0.00044
Sn5 0.00119 0.00063 -0.00174
Sn6 0.00113 -0.00307 0.00063
Sn7 -0.00259 0.00140 0.00244
Sn8 -0.00161 -0.00014 0.00054

F7 moved by -0.00004 -0.01500 0.00000
O1 -0.00191 -0.00031 -0.00028
O2 -0.00192 -0.00331 -0.00227
O3 -0.00272 -0.00167 -0.00300
O4 0.00199 0.00440 -0.00060
F1 0.00052 0.00408 0.00074
F2 0.00237 0.00217 -0.00566
F3 -0.01925 -0.00972 0.01230
F4 -0.00731 -0.01381 -0.00918
F5 0.00027 -0.00112 0.00122
F6 0.00113 -0.00058 -0.00090
F7 0.05113 0.10749 -0.02801
F8 -0.00144 0.00342 -0.00032
F9 0.00105 0.00206 0.00022
F10 -0.00070 0.00378 0.00623
F11 -0.00012 -0.00091 0.00031
F12 0.00123 -0.00099 -0.00074
F13 -0.00252 -0.00325 0.00013
F14 -0.00019 -0.00119 -0.00086
F15 0.00032 -0.00099 -0.00006
F16 -0.00037 -0.00117 0.00094
F17 0.00018 -0.00031 -0.00216
F18 0.00005 -0.00008 0.00232
F19 -0.00012 -0.00237 -0.00054
F20 -0.00011 -0.00182 0.00066
F21 0.00126 0.00269 -0.00105
F22 -0.00016 -0.00178 0.00163
F23 0.00154 -0.00521 0.00354
F24 -0.00061 -0.01314 -0.00766
F25 0.00446 0.00294 -0.00062
F26 -0.00051 -0.00223 0.00072
F27 0.00047 -0.00291 -0.00180
F28 0.00603 -0.01371 0.00476
Mg1 -0.00010 0.00339 -0.00265
Mg2 0.00017 0.00290 0.00058
Mg3 0.00168 -0.00337 0.00506
Mg4 -0.00250 -0.01999 0.01121
Mg5 0.00095 0.00025 -0.00504
Mg6 -0.00143 0.00278 0.00487
Mg7 -0.00743 -0.02067 -0.00017
Mg8 -0.01586 -0.03299 0.01042
Mg9 0.00056 0.00290 0.00043
Mg10 -0.00105 0.00043 -0.00028
Sn1 -0.00057 -0.00274 0.00309
Sn2 -0.00173 0.00132 0.00073
Sn3 -0.00256 0.01021 0.00208
Sn4 -0.00220 0.00734 0.00032
Sn5 0.00096 0.00334 0.00112
Sn6 0.00193 0.00097 -0.00038
Sn7 -0.00209 -0.00001 -0.00107
Sn8 -0.00274 -0.00650 -0.00037

F7 moved by 0.00138 0.00004 0.01494
O1 -0.00137 0.00131 -0.00189
O2 -0.00243 -0.00206 -0.00156
O3 -0.00333 -0.00294 0.00100
O4 0.00090 0.00393 0.00220
F1 0.00613 -0.00079 0.00622
F2 -0.00658 0.00874 0.01068
F3 -0.01166 -0.00951 -0.00081
F4 0.00307 0.00784 -0.00102
F5 0.00008 -0.00159 0.00211
F6 0.00084 0.00086 0.00137
F7 -0.00097 0.02188 -0.11480
F8 0.00367 -0.00105 -0.00838
F9 0.00596 -0.00237 0.01077
F10 -0.00379 0.00053 0.01135
F11 0.00011 0.00026 0.00190
F12 0.00118 -0.00106 0.00050
F13 -0.00098 -0.00101 -0.00163
F14 -0.00039 0.00260 -0.00174
F15 0.00026 -0.00039 0.00132
F16 -0.00032 -0.00079 0.00218
F17 0.00079 0.00096 0.00181
F18 -0.00049 -0.00238 0.00305
F19 -0.00017 -0.00005 0.00009
F20 -0.00018 -0.00103 0.00023
F21 0.00155 0.00096 0.00145
F22 -0.00032 -0.00149 0.00257
F23 0.00131 -0.00652 0.00050
F24 0.00012 0.00990 0.00182
F25 0.00458 0.00326 0.00072
F26 0.00000 -0.00200 0.00203
F27 -0.00089 0.00246 -0.00098
F28 0.00286 -0.00763 0.00012
Mg1 -0.00015 0.00304 -0.00281
Mg2 -0.00013 -0.00030 -0.00155
Mg3 0.00024 -0.00544 0.00328
Mg4 -0.00065 -0.01056 0.04552
Mg5 -0.00020 0.00440 -0.00278
Mg6 -0.00053 -0.00536 -0.00163
Mg7 0.00927 0.00060 0.02250
Mg8 -0.00377 -0.00735 0.02071
Mg9 0.00058 0.00223 -0.00202
Mg10 -0.00107 -0.00005 -0.00341
Sn1 -0.00062 -0.00185 -0.00051
Sn2 -0.00129 0.00205 -0.00422
Sn3 0.00259 -0.00157 0.00419
Sn4 -0.00225 0.00093 0.00355
Sn5 0.00064 0.00069 -0.00123
Sn6 0.00162 0.00010 -0.00065
Sn7 -0.00224 0.00352 -0.00516
Sn8 -0.00157 -0.00592 -0.00694

F7 moved by -0.00138 -0.00004 -0.01494
O1 -0.00211 0.00161 -0.00013
O2 -0.00290 -0.00204 0.00137
O3 -0.00168 -0.00239 -0.00743
O4 0.00283 0.00263 -0.00445
F1 -0.00605 0.00035 -0.00590
F2 0.00678 -0.00854 -0.01129
F3 0.01124 0.01019 0.00059
F4 -0.00353 -0.00853 0.00198
F5 0.00041 0.00022 -0.00279
F6 0.00123 -0.00071 -0.00174
F7 0.00100 -0.02329 0.12018
F8 -0.00259 -0.00002 0.00847
F9 -0.00433 0.00178 -0.01072
F10 0.00504 0.00232 -0.00963
F11 -0.00001 -0.00074 -0.00067
F12 0.00143 -0.00089 -0.00210
F13 0.00049 0.00158 0.00012
F14 0.00019 -0.00152 0.00131
F15 0.00023 -0.00048 -0.00152
F16 -0.00030 -0.00054 -0.00107
F17 0.00038 -0.00115 -0.00203
F18 0.00088 0.00225 -0.00310
F19 -0.00018 -0.00001 -0.00028
F20 -0.00003 0.00157 -0.00036
F21 0.00104 0.00342 -0.00338
F22 -0.00041 -0.00091 0.00009
F23 -0.00123 0.00556 -0.00123
F24 -0.00043 -0.01030 -0.00160
F25 0.00407 0.00216 -0.00255
F26 -0.00127 -0.00245 -0.00096
F27 0.00020 -0.00257 0.00221
F28 -0.00182 0.00686 0.00091
Mg1 -0.00049 -0.00211 0.00236
Mg2 0.00000 0.00068 0.00086
Mg3 0.00006 0.00543 -0.00295
Mg4 0.00092 0.01233 -0.04957
Mg5 0.00084 -0.00468 0.00292
Mg6 0.00047 0.00540 0.00134
Mg7 -0.00849 -0.00167 -0.02298
Mg8 0.00320 0.00883 -0.02141
Mg9 0.00053 0.00269 0.00454
Mg10 -0.00101 -0.00049 0.00250
Sn1 -0.00060 -0.00165 0.00797
Sn2 -0.00200 0.00125 0.00522
Sn3 -0.00028 0.00331 -0.00556
Sn4 0.00055 -0.00301 -0.00276
Sn5 0.00151 0.00327 0.00066
Sn6 0.00143 -0.00219 0.00095
Sn7 -0.00244 -0.00206 0.00650
Sn8 -0.00277 -0.00076 0.00707

F8 moved by 0.01500 -0.00002 0.00004
O1 -0.00177 0.00138 -0.00104
O2 -0.00264 -0.00224 -0.00007
O3 -0.00216 -0.00256 -0.00319
O4 0.00153 0.00339 -0.00112
F1 -0.00043 0.00245 -0.00443
F2 0.00432 0.00174 0.00471
F3 0.00105 -0.00751 0.00401
F4 0.01643 -0.01789 -0.01348
F5 0.00021 -0.00067 -0.00026
F6 0.00115 0.00021 -0.00009
F7 0.03053 0.00238 0.00053
F8 -0.10528 0.05142 0.00640
F9 0.00186 -0.00056 -0.00630
F10 0.00249 0.00293 0.00662
F11 0.00000 -0.00031 0.00060
F12 0.00136 -0.00095 -0.00080
F13 -0.00260 -0.00467 0.00165
F14 -0.00035 0.00239 0.00083
F15 0.00018 -0.00049 -0.00010
F16 -0.00025 -0.00074 0.00059
F17 -0.00010 -0.00018 -0.00138
F18 0.00045 -0.00041 0.00082
F19 -0.00016 -0.00087 -0.00063
F20 -0.00017 -0.00021 0.00022
F21 0.00133 0.00211 -0.00070
F22 -0.00030 -0.00132 0.00142
F23 0.00040 -0.00050 -0.00031
F24 0.00096 -0.00155 -0.00028
F25 0.00429 0.00272 -0.00083
F26 -0.00073 -0.00221 0.00050
F27 -0.00159 0.00139 0.00110
F28 0.00453 0.00188 -0.00061
Mg1 -0.00083 0.00116 -0.00044
Mg2 0.00082 0.00060 -0.00028
Mg3 0.01364 -0.00327 -0.00184
Mg4 -0.00612 -0.00008 -0.00007
Mg5 0.00224 -0.00024 -0.00153
Mg6 -0.00373 -0.00084 0.00267
Mg7 0.01734 -0.01586 -0.00675
Mg8 0.02537 -0.01027 0.00805
Mg9 0.00055 0.00251 0.00116
Mg10 -0.00104 -0.00029 -0.00048
Sn1 -0.00064 -0.00170 0.00354
Sn2 -0.00164 0.00158 0.00060
Sn3 0.00036 0.00142 -0.00059
Sn4 0.00122 -0.00158 0.00104
Sn5 0.00124 0.00223 -0.00022
Sn6 0.00122 -0.00079 -0.00011
Sn7 -0.00140 -0.00046 0.00185
Sn8 -0.00308 -0.00469 -0.00100

F8 moved by -0.01500 0.00002 -0.00004
O1 -0.00171 0.00153 -0.00095
O2 -0.00270 -0.00185 -0.00010
O3 -0.00284 -0.00277 -0.00324
O4 0.00220 0.00317 -0.00113
F1 0.00058 -0.00293 0.00487
F2 -0.00430 -0.00137 -0.00515
F3 -0.00137 0.00824 -0.00442
F4 -0.01666 0.01676 0.01403
F5 0.00028 -0.00071 -0.00042
F6 0.00092 -0.00005 -0.00028
F7 -0.02935 -0.00141 -0.00017
F8 0.10370 -0.05216 -0.00868
F9 -0.00034 0.00000 0.00619
F10 -0.00112 0.00001 -0.00501
F11 0.00010 -0.00018 0.00064
F12 0.00126 -0.00099 -0.00080
F13 0.00207 0.00529 -0.00317
F14 0.00017 -0.00129 -0.00128
F15 0.00031 -0.00037 -0.00010
F16 -0.00036 -0.00060 0.00053
F17 0.00126 0.00000 0.00115
F18 -0.00008 0.00026 -0.00086
F19 -0.00020 0.00081 0.00043
F20 -0.00005 0.00075 -0.00036
F21 0.00127 0.00227 -0.00122
F22 -0.00042 -0.00108 0.00124
F23 -0.00032 -0.00050 -0.00044
F24 -0.00130 0.00109 0.00053
F25 0.00436 0.00270 -0.00100
F26 -0.00054 -0.00224 0.00057
F27 0.00087 -0.00152 0.00015
F28 -0.00348 -0.00276 0.00173
Mg1 0.00020 -0.00020 0.00000
Mg2 -0.00094 -0.00022 -0.00039
Mg3 -0.01340 0.00333 0.00264
Mg4 0.00602 -0.00037 0.00149
Mg5 -0.00163 0.00001 0.00170
Mg6 0.00364 0.00086 -0.00289
Mg7 -0.01803 0.01554 0.00661
Mg8 -0.02252 0.01073 -0.00724
Mg9 0.00056 0.00241 0.00135
Mg10 -0.00104 -0.00026 -0.00043
Sn1 -0.00058 -0.00179 0.00391
Sn2 -0.00164 0.00171 0.00039
Sn3 0.00197 0.00028 -0.00081
Sn4 -0.00297 -0.00047 -0.00026
Sn5 0.00091 0.00174 -0.00037
Sn6 0.00184 -0.00131 0.00039
Sn7 -0.00328 0.00189 -0.00050
Sn8 -0.00127 -0.00197 0.00113

F8 moved by 0.00004 0.01500 0.00000
O1 -0.00108 0.00273 -0.00319
O2 -0.00291 -0.00021 0.00062
O3 -0.00239 -0.00367 -0.00239
O4 0.00155 0.00252 -0.00076
F1 0.00212 -0.00245 -0.00464
F2 0.00052 -0.00420 0.00050
F3 -0.00756 0.01419 -0.01037
F4 -0.01950 0.01053 0.01311
F5 0.00035 -0.00002 -0.00105
F6 0.00109 0.00046 0.00133
F7 -0.00081 -0.00365 -0.00018
F8 0.05265 -0.11084 -0.03083
F9 -0.00088 -0.00263 0.00555
F10 0.00094 -0.00076 0.00096
F11 0.00024 0.00034 0.00091
F12 0.00145 -0.00127 -0.00066
F13 -0.00060 0.01342 -0.00881
F14 0.00133 0.00508 0.00343
F15 0.00018 0.00012 0.00024
F16 -0.00024 -0.00012 0.00058
F17 0.00045 -0.00022 0.00254
F18 -0.00023 0.00021 -0.00192
F19 -0.00017 0.00203 0.00064
F20 -0.00004 0.00264 -0.00051
F21 0.00129 0.00176 -0.00078
F22 -0.00055 -0.00047 0.00102
F23 -0.00006 0.00119 -0.00102
F24 -0.00243 0.00334 0.00100
F25 0.00428 0.00277 -0.00085
F26 -0.00070 -0.00248 0.00055
F27 0.00525 0.01348 0.00494
F28 0.00123 0.00242 -0.00180
Mg1 -0.00006 -0.00224 0.00070
Mg2 0.00014 -0.00268 -0.00273
Mg3 -0.00226 0.02071 0.01353
Mg4 0.00156 0.00334 0.00540
Mg5 -0.00119 -0.00277 0.00508
Mg6 0.00063 -0.00045 -0.00535
Mg7 -0.01659 0.03389 0.01070
Mg8 -0.00791 0.02110 -0.00034
Mg9 0.00054 0.00172 0.00146
Mg10 -0.00107 -0.00065 -0.00125
Sn1 -0.00058 -0.00145 0.00364
Sn2 -0.00147 0.00250 -0.00045
Sn3 -0.00014 -0.00751 -0.00071
Sn4 -0.00453 -0.01039 0.00315
Sn5 0.00151 -0.00015 -0.00081
Sn6 0.00142 -0.00235 0.00154
Sn7 -0.00289 0.00367 0.00007
Sn8 -0.00188 -0.00257 -0.00178

F8 moved by -0.00004 -0.01500 0.00000
O1 -0.00241 0.00018 0.00122
O2 -0.00244 -0.00388 -0.00076
O3 -0.00262 -0.00166 -0.00404
O4 0.00218 0.00403 -0.00150
F1 -0.00190 0.00191 0.00511
F2 -0.00046 0.00460 -0.00080
F3 0.00690 -0.01313 0.00971
F4 0.01944 -0.01129 -0.01249
F5 0.00014 -0.00137 0.00036
F6 0.00098 -0.00030 -0.00170
F7 0.00194 0.00421 0.00056
F8 -0.05030 0.10717 0.02982
F9 0.00237 0.00202 -0.00574
F10 0.00041 0.00367 0.00051
F11 -0.00015 -0.00082 0.00034
F12 0.00116 -0.00067 -0.00093
F13 0.00021 -0.01313 0.00757
F14 -0.00156 -0.00404 -0.00397
F15 0.00031 -0.00098 -0.00045
F16 -0.00038 -0.00122 0.00054
F17 0.00072 0.00006 -0.00277
F18 0.00059 -0.00037 0.00187
F19 -0.00019 -0.00209 -0.00085
F20 -0.00017 -0.00210 0.00036
F21 0.00130 0.00261 -0.00113
F22 -0.00017 -0.00194 0.00165
F23 0.00014 -0.00221 0.00027
F24 0.00209 -0.00382 -0.00074
F25 0.00437 0.00264 -0.00098
F26 -0.00057 -0.00196 0.00052
F27 -0.00585 -0.01333 -0.00356
F28 -0.00023 -0.00317 0.00289
Mg1 -0.00057 0.00320 -0.00112
Mg2 -0.00028 0.00305 0.00208
Mg3 0.00257 -0.02078 -0.01373
Mg4 -0.00163 -0.00365 -0.00411
Mg5 0.00177 0.00256 -0.00486
Mg6 -0.00070 0.00041 0.00512
Mg7 0.01436 -0.03284 -0.00985
Mg8 0.00823 -0.01925 -0.00014
Mg9 0.00057 0.00321 0.00105
Mg10 -0.00101 0.00010 0.00034
Sn1 -0.00064 -0.00203 0.00382
Sn2 -0.00181 0.00078 0.00144
Sn3 0.00242 0.00918 -0.00069
Sn4 0.00287 0.00837 -0.00242
Sn5 0.00065 0.00412 0.00019
Sn6 0.00163 0.00024 -0.00129
Sn7 -0.00179 -0.00226 0.00131
Sn8 -0.00247 -0.00405 0.00195

F8 moved by 0.00138 0.00004 0.01494
O1 -0.00127 0.00114 -0.00238
O2 -0.00255 -0.00225 -0.00103
O3 -0.00367 -0.00270 0.00144
O4 0.00121 0.00409 0.00186
F1 -0.00589 -0.00789 0.01068
F2 0.00637 0.00098 0.00576
F3 0.00329 -0.00832 -0.00141
F4 -0.01156 0.00978 -0.00022
F5 -0.00005 -0.00145 0.00133
F6 0.00097 0.00096 0.00205
F7 0.00379 0.00082 -0.00824
F8 -0.00164 -0.02518 -0.11986
F9 -0.00443 0.00095 0.01112
F10 0.00556 0.00356 0.01080
F11 0.00006 0.00016 0.00187
F12 0.00121 -0.00106 0.00064
F13 -0.00008 -0.01028 0.00108
F14 0.00107 0.00627 0.00039
F15 0.00022 -0.00007 0.00143
F16 -0.00027 -0.00050 0.00202
F17 -0.00015 0.00170 0.00343
F18 0.00047 -0.00153 0.00154
F19 -0.00023 0.00118 0.00020
F20 -0.00013 0.00019 0.00013
F21 0.00153 0.00090 0.00130
F22 -0.00027 -0.00160 0.00260
F23 -0.00019 -0.00254 -0.00183
F24 -0.00086 0.00103 -0.00071
F25 0.00454 0.00317 0.00053
F26 0.00001 -0.00199 0.00215
F27 0.00205 0.00738 0.00027
F28 0.00009 -0.00276 -0.00114
Mg1 -0.00047 0.00106 -0.00155
Mg2 0.00014 -0.00224 -0.00273
Mg3 -0.00020 0.01318 0.05056
Mg4 -0.00017 0.00516 0.00358
Mg5 0.00003 0.00521 -0.00146
Mg6 -0.00064 -0.00452 -0.00297
Mg7 -0.00402 0.00796 0.02061
Mg8 0.00967 -0.00055 0.02250
Mg9 0.00062 0.00201 -0.00168
Mg10 -0.00110 -0.00028 -0.00370
Sn1 -0.00064 -0.00170 -0.00013
Sn2 -0.00119 0.00223 -0.00475
Sn3 -0.00029 -0.00106 0.00247
Sn4 0.00072 0.00145 0.00528
Sn5 0.00121 0.00100 -0.00093
Sn6 0.00108 0.00037 -0.00101
Sn7 -0.00186 0.00295 -0.00630
Sn8 -0.00208 -0.00637 -0.00560

F8 moved by -0.00138 -0.00004 -0.01494
O1 -0.00221 0.00178 0.00036
O2 -0.00278 -0.00184 0.00084
O3 -0.00133 -0.00262 -0.00787
O4 0.00252 0.00246 -0.00412
F1 0.00628 0.00759 -0.01048
F2 -0.00651 -0.00062 -0.00623
F3 -0.00371 0.00905 0.00112
F4 0.01108 -0.01043 0.00125
F5 0.00053 0.00008 -0.00201
F6 0.00110 -0.00080 -0.00242
F7 -0.00263 -0.00021 0.00864
F8 0.00169 0.02643 0.12527
F9 0.00578 -0.00145 -0.01109
F10 -0.00404 -0.00062 -0.00908
F11 0.00004 -0.00065 -0.00063
F12 0.00141 -0.00088 -0.00225
F13 -0.00039 0.01073 -0.00259
F14 -0.00129 -0.00523 -0.00084
F15 0.00027 -0.00080 -0.00164
F16 -0.00034 -0.00083 -0.00091
F17 0.00134 -0.00192 -0.00367
F18 -0.00010 0.00139 -0.00157
F19 -0.00013 -0.00125 -0.00039
F20 -0.00008 0.00034 -0.00025
F21 0.00106 0.00349 -0.00322
F22 -0.00045 -0.00079 0.00006
F23 0.00028 0.00154 0.00112
F24 0.00053 -0.00153 0.00094
F25 0.00411 0.00225 -0.00236
F26 -0.00129 -0.00246 -0.00109
F27 -0.00274 -0.00746 0.00094
F28 0.00096 0.00202 0.00218
Mg1 -0.00017 -0.00010 0.00109
Mg2 -0.00027 0.00264 0.00205
Mg3 0.00084 -0.01566 -0.05580
Mg4 0.00005 -0.00559 -0.00239
Mg5 0.00060 -0.00549 0.00160
Mg6 0.00058 0.00455 0.00269
Mg7 0.00353 -0.00899 -0.02132
Mg8 -0.00896 0.00206 -0.02298
Mg9 0.00049 0.00291 0.00420
Mg10 -0.00098 -0.00026 0.00280
Sn1 -0.00058 -0.00181 0.00759
Sn2 -0.00210 0.00107 0.00577
Sn3 0.00259 0.00279 -0.00385
Sn4 -0.00242 -0.00354 -0.00449
Sn5 0.00094 0.00296 0.00036
Sn6 0.00197 -0.00246 0.00131
Sn7 -0.00281 -0.00150 0.00763
Sn8 -0.00226 -0.00032 0.00573

F9 moved by 0.01500 -0.00002 0.00004
O1 -0.00157 0.00031 -0.00123
O2 -0.00271 -0.00345 -0.00005
O3 -0.00223 0.00138 -0.00909
O4 0.00958 0.00777 0.00371
F1 0.00037 -0.00010 0.00008
F2 -0.00025 0.00034 -0.00014
F3 -0.00073 0.00040 -0.00041
F4 0.00025 -0.00039 0.00038
F5 0.00019 -0.00075 -0.00046
F6 0.00106 0.00008 -0.00008
F7 0.00244 0.00002 0.00519
F8 0.00162 -0.00218 -0.00517
F9 -0.03823 0.00632 -0.00166
F10 0.02409 0.00076 0.00095
F11 0.00003 -0.00076 0.00075
F12 0.00064 -0.00097 0.00017
F13 -0.00025 0.00007 -0.00066
F14 -0.00016 0.00045 -0.00030
F15 0.00029 -0.00060 -0.00006
F16 -0.00034 -0.00084 0.00059
F17 0.00058 0.00002 -0.00034
F18 0.00017 -0.00010 -0.00010
F19 -0.00019 -0.00006 -0.00011
F20 -0.00011 0.00022 -0.00009
F21 0.00125 0.00241 -0.00095
F22 -0.00031 -0.00220 0.00139
F23 0.00012 -0.00058 -0.00037
F24 0.00116 -0.00570 0.00214
F25 0.00493 0.00278 -0.00205
F26 0.00053 -0.00187 0.00176
F27 0.00392 0.00578 -0.00188
F28 0.00011 0.00176 0.00115
Mg1 -0.00029 0.00060 -0.00018
Mg2 -0.00011 0.00022 -0.00034
Mg3 0.00009 0.00028 0.00132
Mg4 0.00009 0.00011 -0.00020
Mg5 0.00028 -0.00016 0.00031
Mg6 0.00001 -0.00008 -0.00013
Mg7 0.00819 0.00168 -0.00679
Mg8 -0.00532 0.00000 -0.00137
Mg9 0.00073 0.00306 0.00166
Mg10 -0.00117 0.00030 -0.00116
Sn1 0.00025 -0.00272 0.00351
Sn2 -0.00273 0.00001 0.00069
Sn3 -0.00126 0.00035 -0.00121
Sn4 -0.00012 -0.00115 0.00061
Sn5 0.00151 0.00343 -0.00060
Sn6 0.00125 0.00073 0.00060
Sn7 0.00675 -0.00903 0.00454
Sn8 -0.01435 -0.00796 0.00566

F9 moved by -0.01500 0.00002 -0.00004
O1 -0.00192 0.00263 -0.00076
O2 -0.00263 -0.00061 -0.00012
O3 -0.00275 -0.00674 0.00277
O4 -0.00595 -0.00136 -0.00581
F1 -0.00015 -0.00036 0.00036
F2 0.00027 0.00004 -0.00021
F3 0.00031 0.00029 0.00004
F4 -0.00071 -0.00028 0.00047
F5 0.00029 -0.00062 -0.00022
F6 0.00101 0.00008 -0.00029
F7 -0.00125 0.00066 -0.00487
F8 -0.00057 0.00105 0.00522
F9 0.04017 -0.00660 0.00101
F10 -0.02281 0.00193 0.00065
F11 0.00006 0.00029 0.00049
F12 0.00199 -0.00098 -0.00179
F13 -0.00025 0.00046 -0.00083
F14 -0.00005 0.00063 -0.00015
F15 0.00020 -0.00026 -0.00015
F16 -0.00027 -0.00049 0.00052
F17 0.00059 -0.00020 0.00010
F18 0.00020 -0.00006 0.00007
F19 -0.00016 0.00000 -0.00009
F20 -0.00011 0.00032 -0.00005
F21 0.00135 0.00196 -0.00096
F22 -0.00041 -0.00017 0.00127
F23 -0.00003 -0.00042 -0.00037
F24 -0.00143 0.00522 -0.00190
F25 0.00370 0.00265 0.00025
F26 -0.00184 -0.00259 -0.00074
F27 -0.00458 -0.00579 0.00308
F28 0.00096 -0.00253 -0.00009
Mg1 -0.00034 0.00035 -0.00027
Mg2 -0.00002 0.00016 -0.00033
Mg3 0.00021 -0.00033 -0.00087
Mg4 -0.00020 -0.00051 0.00150
Mg5 0.00034 -0.00009 -0.00014
Mg6 -0.00009 0.00009 -0.00011
Mg7 -0.00856 -0.00339 0.00644
Mg8 0.00508 0.00203 0.00070
Mg9 0.00038 0.00184 0.00084
Mg10 -0.00091 -0.00086 0.00027
Sn1 -0.00146 -0.00077 0.00393
Sn2 -0.00054 0.00333 0.00031
Sn3 0.00354 0.00135 -0.00018
Sn4 -0.00158 -0.00090 0.00015
Sn5 0.00065 0.00048 0.00002
Sn6 0.00181 -0.00286 -0.00033
Sn7 -0.01155 0.01060 -0.00316
Sn8 0.01001 0.00133 -0.00570

F9 moved by 0.00004 0.01500 0.00000
O1 -0.00376 0.00726 0.00133
O2 -0.00150 0.00276 0.00304
O3 0.00210 -0.01075 -0.00418
O4 -0.00317 -0.01027 0.00245
F1 0.00007 -0.00068 -0.00051
F2 0.00003 -0.00042 -0.00085
F3 -0.00009 0.00055 -0.00271
F4 -0.00018 -0.00077 0.00021
F5 0.00029 -0.00044 -0.00091
F6 0.00103 0.00026 -0.00132
F7 -0.00086 -0.00201 -0.00169
F8 0.00024 -0.00287 0.00130
F9 0.00652 -0.07794 0.06501
F10 0.00206 -0.00117 0.00158
F11 0.00084 0.00506 0.00294
F12 0.00319 -0.00083 -0.00394
F13 0.00044 0.00141 0.00094
F14 -0.00008 0.00057 -0.00080
F15 0.00014 0.00037 -0.00064
F16 -0.00024 -0.00006 0.00005
F17 0.00060 -0.00004 -0.00108
F18 0.00014 -0.00002 -0.00081
F19 -0.00019 0.00034 -0.00064
F20 -0.00013 0.00078 -0.00063
F21 0.00137 0.00021 -0.00061
F22 -0.00153 0.00173 0.00133
F23 0.00006 -0.00018 -0.00112
F24 -0.00948 0.01634 -0.00544
F25 0.00348 0.00231 0.00030
F26 -0.00539 -0.00213 -0.00497
F27 0.00653 0.00761 -0.00276
F28 0.00053 0.00427 0.00301
Mg1 -0.00034 -0.00025 0.00104
Mg2 -0.00001 -0.00048 0.00104
Mg3 0.00001 0.00089 0.00133
Mg4 0.00033 0.00041 0.00302
Mg5 0.00005 -0.00036 0.00194
Mg6 0.00003 0.00015 0.00112
Mg7 0.00214 0.01751 -0.02249
Mg8 -0.00062 0.00362 -0.00299
Mg9 0.00039 0.00127 0.00107
Mg10 -0.00081 -0.00378 0.00216
Sn1 -0.00015 0.00186 0.00282
Sn2 -0.00131 0.00540 0.00284
Sn3 0.00362 -0.00706 -0.00123
Sn4 -0.00068 -0.00500 -0.00253
Sn5 0.00049 -0.00615 -0.00188
Sn6 0.00146 -0.00984 -0.00350
Sn7 -0.00926 0.05216 -0.02219
Sn8 0.00162 0.00840 -0.00947

F9 moved by -0.00004 -0.01500 0.00000
O1 0.00028 -0.00435 -0.00337
O2 -0.00383 -0.00686 -0.00322
O3 -0.00711 0.00550 -0.00235
O4 0.00687 0.01690 -0.00482
F1 0.00016 0.00021 0.00096
F2 -0.00002 0.00081 0.00051
F3 -0.00033 0.00012 0.00233
F4 -0.00029 0.00013 0.00066
F5 0.00019 -0.00094 0.00024
F6 0.00104 -0.00010 0.00097
F7 0.00209 0.00265 0.00218
F8 0.00080 0.00179 -0.00114
F9 -0.00569 0.07868 -0.06616
F10 -0.00066 0.00416 -0.00011
F11 -0.00072 -0.00553 -0.00167
F12 -0.00060 -0.00110 0.00238
F13 -0.00092 -0.00082 -0.00243
F14 -0.00012 0.00053 0.00034
F15 0.00035 -0.00125 0.00045
F16 -0.00037 -0.00128 0.00107
F17 0.00057 -0.00014 0.00085
F18 0.00023 -0.00014 0.00078
F19 -0.00016 -0.00040 0.00044
F20 -0.00009 -0.00025 0.00049
F21 0.00124 0.00417 -0.00131
F22 0.00080 -0.00413 0.00134
F23 0.00003 -0.00084 0.00038
F24 0.00893 -0.01645 0.00544
F25 0.00516 0.00310 -0.00212
F26 0.00418 -0.00232 0.00611
F27 -0.00715 -0.00769 0.00395
F28 0.00047 -0.00509 -0.00201
Mg1 -0.00030 0.00122 -0.00149
Mg2 -0.00012 0.00085 -0.00173
Mg3 0.00029 -0.00097 -0.00092
Mg4 -0.00044 -0.00077 -0.00175
Mg5 0.00057 0.00014 -0.00177
Mg6 -0.00010 -0.00017 -0.00138
Mg7 -0.00217 -0.01880 0.02049
Mg8 0.00038 -0.00176 0.00219
Mg9 0.00072 0.00367 0.00143
Mg10 -0.00127 0.00325 -0.00311
Sn1 -0.00108 -0.00532 0.00465
Sn2 -0.00199 -0.00217 -0.00184
Sn3 -0.00127 0.00876 -0.00016
Sn4 -0.00104 0.00290 0.00331
Sn5 0.00166 0.01010 0.00130
Sn6 0.00159 0.00777 0.00381
Sn7 0.00530 -0.05290 0.02605
Sn8 -0.00602 -0.01490 0.00974

F9 moved by 0.00138 0.00004 0.01494
O1 -0.00061 0.00051 -0.00823
O2 -0.00187 -0.00407 -0.00727
O3 -0.00955 -0.00326 0.00788
O4 0.00892 0.00514 0.00940
F1 0.00015 -0.00061 0.00326
F2 0.00014 0.00135 0.00260
F3 -0.00080 -0.00210 0.00443
F4 -0.00086 0.00208 0.00286
F5 0.00011 -0.00098 0.00185
F6 0.00099 0.00007 0.00215
F7 0.00684 -0.00004 0.01071
F8 -0.00553 0.00487 0.01113
F9 -0.00450 0.06502 -0.13737
F10 0.00299 0.00009 -0.00920
F11 0.00020 -0.00218 -0.00029
F12 0.00070 -0.00204 0.00101
F13 -0.00004 0.00190 -0.00397
F14 -0.00012 0.00178 0.00121
F15 0.00032 -0.00084 0.00132
F16 -0.00033 -0.00083 0.00206
F17 0.00060 -0.00025 0.00331
F18 0.00033 -0.00056 0.00259
F19 -0.00011 -0.00006 0.00115
F20 -0.00008 -0.00038 0.00121
F21 0.00094 0.00291 0.00056
F22 -0.00026 -0.00133 0.00108
F23 0.00014 -0.00193 0.00108
F24 0.00644 -0.01388 0.00027
F25 0.00515 0.00402 -0.00030
F26 0.00194 -0.00320 0.00363
F27 -0.00703 -0.00887 0.00005
F28 0.00028 0.00622 -0.00053
Mg1 -0.00038 0.00134 -0.00357
Mg2 0.00002 0.00042 -0.00368
Mg3 0.00045 -0.00317 -0.00716
Mg4 -0.00040 0.00162 -0.00691
Mg5 0.00078 0.00150 -0.00453
Mg6 -0.00017 -0.00145 -0.00438
Mg7 -0.00427 -0.01958 0.05757
Mg8 -0.00173 -0.00736 0.00238
Mg9 0.00059 0.00207 -0.00068
Mg10 -0.00122 0.00235 -0.00377
Sn1 0.00065 -0.00701 -0.00113
Sn2 -0.00164 0.00298 -0.00529
Sn3 -0.00092 0.00872 0.00370
Sn4 -0.00008 -0.00438 0.00600
Sn5 0.00087 0.00292 0.00545
Sn6 0.00147 0.00384 0.00572
Sn7 0.00398 -0.02942 0.03711
Sn8 -0.00343 -0.00398 0.01345

F9 moved by -0.00138 -0.00004 -0.01494
O1 -0.00288 0.00239 0.00627
O2 -0.00348 -0.00003 0.00715
O3 0.00436 -0.00223 -0.01391
O4 -0.00490 0.00140 -0.01136
F1 0.00007 0.00015 -0.00284
F2 -0.00013 -0.00098 -0.00297
F3 0.00039 0.00283 -0.00487
F4 0.00041 -0.00277 -0.00201
F5 0.00038 -0.00039 -0.00255
F6 0.00108 0.00008 -0.00253
F7 -0.00582 0.00073 -0.01055
F8 0.00675 -0.00609 -0.01125
F9 0.00447 -0.06632 0.14075
F10 -0.00160 0.00287 0.01076
F11 -0.00010 0.00168 0.00151
F12 0.00193 0.00008 -0.00263
F13 -0.00044 -0.00136 0.00250
F14 -0.00009 -0.00072 -0.00167
F15 0.00017 -0.00003 -0.00154
F16 -0.00029 -0.00050 -0.00096
F17 0.00057 0.00006 -0.00355
F18 0.00004 0.00041 -0.00265
F19 -0.00025 -0.00001 -0.00136
F20 -0.00013 0.00092 -0.00136
F21 0.00165 0.00149 -0.00250
F22 -0.00046 -0.00108 0.00157
F23 -0.00006 0.00095 -0.00182
F24 -0.00678 0.01347 0.00002
F25 0.00351 0.00141 -0.00155
F26 -0.00323 -0.00126 -0.00259
F27 0.00635 0.00880 0.00127
F28 0.00076 -0.00702 0.00162
Mg1 -0.00025 -0.00039 0.00314
Mg2 -0.00014 -0.00003 0.00302
Mg3 -0.00015 0.00316 0.00765
Mg4 0.00029 -0.00205 0.00828
Mg5 -0.00017 -0.00177 0.00474
Mg6 0.00009 0.00147 0.00416
Mg7 0.00496 0.02128 -0.06447
Mg8 0.00152 0.00939 -0.00329
Mg9 0.00052 0.00285 0.00322
Mg10 -0.00086 -0.00289 0.00289
Sn1 -0.00186 0.00347 0.00860
Sn2 -0.00164 0.00036 0.00630
Sn3 0.00324 -0.00704 -0.00514
Sn4 -0.00161 0.00234 -0.00527
Sn5 0.00129 0.00110 -0.00607
Sn6 0.00159 -0.00594 -0.00545
Sn7 -0.00801 0.02843 -0.03365
Sn8 -0.00105 -0.00268 -0.01309

F10 moved by 0.01500 -0.00002 0.00004
O1 -0.00175 0.00260 -0.00114
O2 -0.00252 -0.00081 -0.00045
O3 0.00354 -0.00608 -0.00057
O4 0.00339 -0.00248 -0.00841
F1 -0.00011 -0.00039 0.00030
F2 0.00026 0.00006 -0.00024
F3 0.00023 0.00034 -0.00017
F4 -0.00074 -0.00033 0.00033
F5 0.00031 -0.00066 -0.00023
F6 0.00101 0.00013 -0.00027
F7 0.00137 0.00171 -0.00430
F8 0.00236 -0.00031 0.00468
F9 0.02422 0.00115 0.00004
F10 -0.03941 -0.00933 -0.00032
F11 0.00011 0.00057 0.00076
F12 0.00174 -0.00076 -0.00147
F13 0.00156 0.00664 0.00166
F14 -0.00003 0.00063 -0.00022
F15 0.00021 -0.00025 -0.00006
F16 -0.00027 -0.00057 0.00057
F17 0.00057 -0.00007 -0.00012
F18 0.00019 -0.00009 0.00000
F19 -0.00017 0.00003 -0.00010
F20 -0.00011 0.00032 -0.00006
F21 0.00163 0.00194 -0.00113
F22 -0.00035 -0.00056 0.00153
F23 -0.00002 -0.00043 -0.00042
F24 -0.00019 -0.00016 0.00015
F25 0.00356 0.00260 0.00053
F26 -0.00138 -0.00233 -0.00005
F27 -0.00068 -0.00208 0.00112
F28 0.00461 -0.00608 -0.00219
Mg1 -0.00034 0.00038 -0.00024
Mg2 -0.00004 0.00006 -0.00032
Mg3 0.00025 -0.00035 -0.00069
Mg4 -0.00011 -0.00039 0.00149
Mg5 0.00032 -0.00004 -0.00001
Mg6 -0.00005 0.00002 0.00002
Mg7 -0.00481 0.00017 -0.00102
Mg8 0.00757 -0.00144 -0.00669
Mg9 0.00029 0.00202 0.00067
Mg10 -0.00087 -0.00089 -0.00005
Sn1 -0.00168 0.00017 0.00420
Sn2 -0.00095 0.00240 0.00047
Sn3 0.00182 0.00106 -0.00030
Sn4 -0.00339 -0.00071 0.00006
Sn5 0.00087 0.00028 0.00024
Sn6 0.00193 -0.00254 -0.00005
Sn7 -0.01289 0.00444 0.00568
Sn8 0.00902 0.01041 0.00681

F10 moved by -0.01500 0.00002 -0.00004
O1 -0.00173 0.00029 -0.00086
O2 -0.00283 -0.00332 0.00029
O3 -0.00863 0.00093 -0.00574
O4 0.00035 0.00908 0.00629
F1 0.00034 -0.00007 0.00014
F2 -0.00024 0.00033 -0.00011
F3 -0.00064 0.00035 -0.00022
F4 0.00028 -0.00033 0.00054
F5 0.00018 -0.00072 -0.00045
F6 0.00106 0.00003 -0.00010
F7 -0.00023 -0.00104 0.00467
F8 -0.00126 -0.00083 -0.00467
F9 -0.02268 -0.00147 -0.00016
F10 0.04115 0.01200 0.00142
F11 -0.00001 -0.00108 0.00047
F12 0.00086 -0.00119 -0.00011
F13 -0.00200 -0.00611 -0.00316
F14 -0.00017 0.00045 -0.00024
F15 0.00028 -0.00063 -0.00014
F16 -0.00034 -0.00077 0.00054
F17 0.00059 -0.00011 -0.00010
F18 0.00018 -0.00006 -0.00004
F19 -0.00018 -0.00009 -0.00009
F20 -0.00010 0.00022 -0.00007
F21 0.00096 0.00245 -0.00078
F22 -0.00038 -0.00186 0.00113
F23 0.00011 -0.00057 -0.00032
F24 -0.00015 -0.00031 0.00010
F25 0.00511 0.00283 -0.00240
F26 0.00013 -0.00212 0.00114
F27 0.00002 0.00201 0.00013
F28 -0.00354 0.00524 0.00320
Mg1 -0.00029 0.00057 -0.00021
Mg2 -0.00008 0.00032 -0.00036
Mg3 0.00005 0.00030 0.00115
Mg4 -0.00001 -0.00001 -0.00019
Mg5 0.00029 -0.00021 0.00019
Mg6 -0.00003 -0.00002 -0.00026
Mg7 0.00465 -0.00175 0.00033
Mg8 -0.00801 0.00359 0.00637
Mg9 0.00083 0.00292 0.00186
Mg10 -0.00121 0.00037 -0.00087
Sn1 0.00046 -0.00371 0.00325
Sn2 -0.00234 0.00089 0.00052
Sn3 0.00049 0.00064 -0.00111
Sn4 0.00168 -0.00133 0.00071
Sn5 0.00128 0.00371 -0.00085
Sn6 0.00113 0.00049 0.00035
Sn7 0.00822 -0.00305 -0.00453
Sn8 -0.01358 -0.01725 -0.00668

F10 moved by 0.00004 0.01500 0.00000
O1 -0.00332 0.00646 -0.00405
O2 -0.00045 0.00462 -0.00246
O3 0.00293 -0.01738 -0.00506
O4 -0.00330 -0.00284 0.00019
F1 0.00010 -0.00080 0.00103
F2 0.00005 -0.00018 0.00061
F3 -0.00027 -0.00015 0.00017
F4 -0.00032 -0.00004 0.00313
F5 0.00038 -0.00043 0.00098
F6 0.00100 0.00022 0.00048
F7 0.00072 -0.00199 -0.00068
F8 0.00202 -0.00277 0.00207
F9 0.00022 -0.00298 -0.00144
F10 -0.01047 -0.09227 -0.07602
F11 0.00124 0.00282 0.00070
F12 0.00201 -0.00198 -0.00205
F13 0.00966 0.01734 0.00524
F14 -0.00015 0.00088 0.00065
F15 0.00017 0.00024 0.00037
F16 -0.00023 0.00006 0.00105
F17 0.00064 -0.00021 0.00118
F18 0.00017 -0.00017 0.00100
F19 -0.00014 0.00043 0.00053
F20 -0.00010 0.00061 0.00053
F21 0.00122 0.00056 0.00028
F22 -0.00129 0.00509 -0.00099
F23 0.00003 -0.00051 0.00030
F24 -0.00086 0.00072 -0.00179
F25 0.00210 0.00391 0.00446
F26 -0.00160 -0.00340 -0.00095
F27 -0.00020 0.00390 -0.00157
F28 -0.00661 0.00761 0.00420
Mg1 -0.00040 -0.00016 -0.00171
Mg2 -0.00001 -0.00039 -0.00176
Mg3 -0.00018 0.00046 -0.00249
Mg4 0.00006 0.00073 -0.00072
Mg5 0.00029 0.00006 -0.00140
Mg6 0.00014 -0.00026 -0.00227
Mg7 0.00030 0.00206 0.00192
Mg8 -0.00175 0.01729 0.01809
Mg9 -0.00028 -0.00080 -0.00077
Mg10 -0.00102 -0.00126 -0.00010
Sn1 0.00105 0.00105 0.00121
Sn2 -0.00119 0.00492 -0.00030
Sn3 0.00115 -0.00291 0.00243
Sn4 -0.00324 -0.00917 0.00107
Sn5 0.00111 -0.00725 0.00382
Sn6 0.00233 -0.00961 0.00206
Sn7 -0.00595 0.01253 0.01146
Sn8 0.01225 0.06530 0.03735

F10 moved by -0.00004 -0.01500 0.00000
O1 -0.00015 -0.00354 0.00203
O2 -0.00489 -0.00873 0.00225
O3 -0.00794 0.01193 -0.00145
O4 0.00704 0.00930 -0.00254
F1 0.00013 0.00033 -0.00058
F2 -0.00004 0.00057 -0.00094
F3 -0.00016 0.00081 -0.00054
F4 -0.00015 -0.00060 -0.00226
F5 0.00011 -0.00095 -0.00164
F6 0.00107 -0.00006 -0.00084
F7 0.00042 0.00261 0.00116
F8 -0.00089 0.00167 -0.00190
F9 0.00127 0.00235 0.00122
F10 0.01090 0.09291 0.07560
F11 -0.00115 -0.00331 0.00054
F12 0.00060 0.00004 0.00046
F13 -0.01039 -0.01719 -0.00699
F14 -0.00005 0.00022 -0.00111
F15 0.00031 -0.00110 -0.00056
F16 -0.00038 -0.00139 0.00007
F17 0.00053 0.00003 -0.00141
F18 0.00020 0.00001 -0.00103
F19 -0.00022 -0.00049 -0.00072
F20 -0.00011 -0.00008 -0.00066
F21 0.00138 0.00380 -0.00219
F22 0.00058 -0.00750 0.00367
F23 0.00005 -0.00051 -0.00104
F24 0.00054 -0.00125 0.00203
F25 0.00652 0.00152 -0.00623
F26 0.00032 -0.00103 0.00201
F27 -0.00053 -0.00395 0.00278
F28 0.00773 -0.00838 -0.00321
Mg1 -0.00023 0.00112 0.00125
Mg2 -0.00012 0.00076 0.00107
Mg3 0.00048 -0.00054 0.00290
Mg4 -0.00018 -0.00110 0.00197
Mg5 0.00033 -0.00029 0.00156
Mg6 -0.00021 0.00024 0.00202
Mg7 -0.00046 -0.00348 -0.00273
Mg8 0.00163 -0.01552 -0.01996
Mg9 0.00138 0.00571 0.00324
Mg10 -0.00106 0.00070 -0.00082
Sn1 -0.00228 -0.00447 0.00626
Sn2 -0.00210 -0.00164 0.00130
Sn3 0.00114 0.00467 -0.00381
Sn4 0.00158 0.00711 -0.00029
Sn5 0.00103 0.01119 -0.00438
Sn6 0.00073 0.00752 -0.00176
Sn7 0.00123 -0.01125 -0.00997
Sn8 -0.01553 -0.06879 -0.03385

F10 moved by 0.00138 0.00004 0.01494
O1 -0.00105 0.00388 -0.00799
O2 -0.00147 -0.00069 -0.00732
O3 0.00280 -0.00229 0.00623
O4 -0.00704 0.00836 0.00988
F1 0.00023 -0.00116 0.00295
F2 0.00004 0.00077 0.00259
F3 -0.00087 -0.00194 0.00201
F4 -0.00073 0.00210 0.00503
F5 0.00016 -0.00073 0.00211
F6 0.00098 0.00031 0.00185
F7 -0.00509 -0.00494 0.01073
F8 0.00640 -0.00034 0.00977
F9 0.00307 0.00064 -0.01005
F10 -0.00428 -0.07524 -0.13902
F11 0.00019 0.00024 0.00048
F12 0.00180 -0.00217 -0.00056
F13 0.00686 0.01446 -0.00004
F14 -0.00007 0.00191 0.00117
F15 0.00020 -0.00005 0.00126
F16 -0.00024 -0.00006 0.00207
F17 0.00070 -0.00010 0.00313
F18 0.00024 -0.00059 0.00247
F19 -0.00012 0.00049 0.00116
F20 -0.00008 0.00017 0.00113
F21 0.00115 0.00120 0.00148
F22 -0.00026 0.00107 0.00053
F23 0.00011 -0.00175 0.00098
F24 0.00005 -0.00159 -0.00330
F25 0.00386 0.00423 0.00235
F26 -0.00114 -0.00330 0.00001
F27 -0.00066 -0.00615 -0.00072
F28 -0.00627 0.00872 0.00049
Mg1 -0.00036 0.00054 -0.00354
Mg2 -0.00003 -0.00043 -0.00353
Mg3 -0.00010 -0.00197 -0.00717
Mg4 0.00013 0.00266 -0.00620
Mg5 0.00040 0.00136 -0.00387
Mg6 0.00024 -0.00159 -0.00473
Mg7 -0.00142 0.00737 0.00237
Mg8 -0.00384 0.01899 0.05766
Mg9 0.00037 0.00004 -0.00172
Mg10 -0.00123 0.00002 -0.00229
Sn1 0.00013 -0.00451 -0.00136
Sn2 -0.00039 0.00548 -0.00480
Sn3 0.00190 0.00363 0.00496
Sn4 -0.00288 -0.00927 0.00466
Sn5 0.00094 -0.00302 0.00503
Sn6 0.00144 -0.00238 0.00596
Sn7 -0.00208 0.00269 0.01270
Sn8 0.00734 0.03492 0.04297

F10 moved by -0.00138 -0.00004 -0.01494
O1 -0.00245 -0.00097 0.00604
O2 -0.00387 -0.00340 0.00720
O3 -0.00762 -0.00295 -0.01244
O4 0.01052 -0.00155 -0.01172
F1 -0.00001 0.00071 -0.00253
F2 -0.00003 -0.00040 -0.00297
F3 0.00046 0.00267 -0.00241
F4 0.00027 -0.00280 -0.00422
F5 0.00032 -0.00064 -0.00280
F6 0.00109 -0.00015 -0.00223
F7 0.00640 0.00569 -0.01053
F8 -0.00547 -0.00080 -0.00991
F9 -0.00160 -0.00125 0.00993
F10 0.00435 0.07834 0.14432
F11 -0.00009 -0.00073 0.00075
F12 0.00081 0.00022 -0.00106
F13 -0.00737 -0.01401 -0.00140
F14 -0.00013 -0.00085 -0.00163
F15 0.00029 -0.00082 -0.00148
F16 -0.00038 -0.00127 -0.00097
F17 0.00047 -0.00009 -0.00339
F18 0.00013 0.00044 -0.00253
F19 -0.00024 -0.00056 -0.00137
F20 -0.00014 0.00037 -0.00127
F21 0.00144 0.00319 -0.00340
F22 -0.00047 -0.00346 0.00211
F23 -0.00002 0.00076 -0.00172
F24 -0.00037 0.00112 0.00356
F25 0.00481 0.00119 -0.00422
F26 -0.00015 -0.00116 0.00103
F27 -0.00002 0.00610 0.00200
F28 0.00733 -0.00951 0.00063
Mg1 -0.00027 0.00041 0.00312
Mg2 -0.00010 0.00082 0.00288
Mg3 0.00040 0.00195 0.00769
Mg4 -0.00024 -0.00309 0.00755
Mg5 0.00022 -0.00163 0.00407
Mg6 -0.00032 0.00162 0.00452
Mg7 0.00127 -0.00895 -0.00328
Mg8 0.00438 -0.02014 -0.06463
Mg9 0.00075 0.00488 0.00426
Mg10 -0.00085 -0.00056 0.00141
Sn1 -0.00136 0.00096 0.00882
Sn2 -0.00289 -0.00216 0.00582
Sn3 0.00041 -0.00195 -0.00640
Sn4 0.00119 0.00725 -0.00393
Sn5 0.00121 0.00700 -0.00565
Sn6 0.00162 0.00023 -0.00570
Sn7 -0.00270 -0.00125 -0.01115
Sn8 -0.01099 -0.03882 -0.04080

F11 moved by 0.01500 -0.00002 0.00004
O1 0.00603 -0.00378 0.00285
O2 -0.00262 -0.00689 -0.00726
O3 -0.00255 -0.00146 -0.00341
O4 0.00185 0.00508 -0.00125
F1 0.00010 -0.00021 0.00020
F2 0.00001 0.00025 -0.00022
F3 -0.00021 0.00034 -0.00010
F4 -0.00024 -0.00027 0.00031
F5 0.00079 -0.00067 -0.00037
F6 0.00048 0.00009 -0.00045
F7 0.00064 0.00050 0.00025
F8 0.00049 -0.00037 0.00006
F9 0.00073 0.00050 0.00008
F10 0.00075 0.00267 0.00091
F11 -0.04557 -0.01206 -0.00290
F12 0.00473 -0.00537 -0.00240
F13 -0.00113 0.00014 -0.00161
F14 -0.00013 0.00056 -0.00026
F15 0.00232 0.00040 0.00622
F16 0.00139 0.00108 -0.00526
F17 0.00065 0.00003 -0.00012
F18 0.00013 -0.00002 -0.00017
F19 0.00011 -0.00015 -0.00024
F20 -0.00038 0.00010 -0.00001
F21 0.00135 0.00259 -0.00114
F22 0.02540 0.00022 0.00126
F23 0.00008 -0.00065 -0.00063
F24 0.00118 -0.00068 0.00154
F25 0.00433 0.00077 -0.00071
F26 0.00060 0.00415 0.00262
F27 -0.00102 -0.00024 0.00148
F28 0.00093 -0.00027 0.00000
Mg1 -0.00039 0.00020 0.00095
Mg2 0.00011 -0.00022 -0.00131
Mg3 0.00019 -0.00016 0.00031
Mg4 -0.00013 -0.00021 0.00068
Mg5 0.00040 0.00001 0.00011
Mg6 -0.00010 0.00000 0.00011
Mg7 -0.00013 -0.00133 -0.00116
Mg8 -0.00004 0.00030 0.00010
Mg9 -0.00592 0.00409 -0.00080
Mg10 0.00872 -0.00500 -0.00829
Sn1 0.00040 -0.00216 0.00480
Sn2 -0.00401 0.00158 0.00014
Sn3 0.00017 0.00291 -0.00010
Sn4 0.00008 -0.00004 0.00001
Sn5 0.01351 0.01656 0.00819
Sn6 -0.00995 0.00333 0.00629
Sn7 -0.00172 -0.00116 0.00018
Sn8 -0.00239 -0.00509 0.00052

F11 moved by -0.01500 0.00002 -0.00004
O1 -0.00943 0.00655 -0.00497
O2 -0.00273 0.00277 0.00698
O3 -0.00246 -0.00385 -0.00302
O4 0.00190 0.00151 -0.00101
F1 0.00013 -0.00025 0.00024
F2 0.00001 0.00013 -0.00014
F3 -0.00020 0.00036 -0.00029
F4 -0.00022 -0.00040 0.00054
F5 -0.00031 -0.00071 -0.00031
F6 0.00159 0.00007 0.00007
F7 0.00054 0.00017 0.00014
F8 0.00059 -0.00076 0.00001
F9 0.00076 -0.00106 -0.00022
F10 0.00063 0.00029 0.00064
F11 0.04527 0.01195 0.00453
F12 -0.00213 0.00348 0.00084
F13 0.00062 0.00041 0.00011
F14 -0.00007 0.00052 -0.00020
F15 -0.00185 -0.00125 -0.00635
F16 -0.00196 -0.00241 0.00642
F17 0.00052 -0.00022 -0.00012
F18 0.00024 -0.00013 0.00012
F19 -0.00046 0.00009 0.00004
F20 0.00016 0.00044 -0.00013
F21 0.00124 0.00179 -0.00078
F22 -0.02615 -0.00286 0.00135
F23 0.00001 -0.00035 -0.00011
F24 -0.00148 0.00018 -0.00125
F25 0.00431 0.00462 -0.00111
F26 -0.00194 -0.00859 -0.00154
F27 0.00032 0.00015 -0.00020
F28 0.00013 -0.00050 0.00105
Mg1 -0.00025 0.00075 -0.00138
Mg2 -0.00023 0.00060 0.00064
Mg3 0.00011 0.00011 0.00016
Mg4 0.00001 -0.00019 0.00063
Mg5 0.00022 -0.00026 0.00007
Mg6 0.00002 0.00001 -0.00033
Mg7 -0.00003 -0.00022 0.00036
Mg8 -0.00020 0.00166 -0.00086
Mg9 0.00702 0.00089 0.00319
Mg10 -0.01057 0.00436 0.00719
Sn1 -0.00161 -0.00135 0.00267
Sn2 0.00074 0.00171 0.00086
Sn3 0.00212 -0.00118 -0.00130
Sn4 -0.00178 -0.00199 0.00077
Sn5 -0.01120 -0.01261 -0.00897
Sn6 0.01298 -0.00541 -0.00583
Sn7 -0.00296 0.00255 0.00115
Sn8 -0.00195 -0.00160 -0.00036

F11 moved by 0.00004 0.01500 0.00000
O1 0.00389 -0.01192 -0.00504
O2 -0.00741 -0.00791 0.00129
O3 -0.00335 0.00240 -0.00572
O4 0.00342 0.01027 -0.00270
F1 0.00014 0.00015 0.00071
F2 0.00003 0.00069 0.00032
F3 -0.00024 0.00054 0.00075
F4 -0.00025 -0.00016 0.00099
F5 0.00024 -0.00139 -0.00025
F6 0.00091 0.00041 0.00248
F7 0.00070 0.00100 0.00068
F8 0.00048 0.00002 0.00044
F9 0.00022 0.00501 -0.00198
F10 0.00152 0.00453 0.00118
F11 -0.01152 -0.08379 -0.06833
F12 -0.00444 0.00564 0.00177
F13 -0.00121 -0.00063 -0.00199
F14 -0.00007 0.00050 0.00085
F15 0.00210 -0.00297 0.00260
F16 -0.00009 -0.00360 -0.00029
F17 0.00055 0.00023 0.00061
F18 0.00013 -0.00016 0.00006
F19 -0.00013 -0.00045 0.00066
F20 -0.00014 -0.00040 0.00065
F21 0.00120 0.00563 -0.00219
F22 -0.00147 -0.00458 0.00051
F23 0.00005 -0.00048 0.00047
F24 0.00344 -0.00048 0.00450
F25 0.00392 0.00475 -0.00219
F26 0.01014 0.01756 0.00644
F27 -0.00165 -0.00010 0.00284
F28 0.00114 -0.00116 -0.00038
Mg1 -0.00020 0.00170 -0.00127
Mg2 -0.00041 0.00064 -0.00295
Mg3 0.00021 -0.00065 -0.00097
Mg4 -0.00017 -0.00087 -0.00045
Mg5 0.00034 0.00005 -0.00088
Mg6 0.00015 -0.00035 -0.00202
Mg7 -0.00019 -0.00360 -0.00243
Mg8 -0.00013 -0.00007 -0.00018
Mg9 0.00160 0.00637 0.00401
Mg10 -0.00456 0.01953 0.01808
Sn1 -0.00071 -0.00748 0.00785
Sn2 -0.00455 -0.00689 0.00044
Sn3 0.00079 0.00375 -0.00320
Sn4 -0.00055 0.00145 0.00041
Sn5 0.01266 0.05548 0.02811
Sn6 -0.00343 0.01110 0.01019
Sn7 -0.00165 -0.00816 0.00232
Sn8 -0.00144 -0.01116 0.00316

F11 moved by -0.00004 -0.01500 0.00000
O1 -0.00735 0.01491 0.00314
O2 0.00207 0.00389 -0.00137
O3 -0.00167 -0.00773 -0.00070
O4 0.00031 -0.00371 0.00046
F1 0.00009 -0.00061 -0.00028
F2 -0.00001 -0.00031 -0.00067
F3 -0.00017 0.00016 -0.00115
F4 -0.00022 -0.00051 -0.00014
F5 0.00025 0.00004 -0.00045
F6 0.00117 -0.00027 -0.00285
F7 0.00048 -0.00034 -0.00030
F8 0.00061 -0.00115 -0.00038
F9 0.00125 -0.00558 0.00182
F10 -0.00014 -0.00160 0.00037
F11 0.01257 0.08390 0.07035
F12 0.00701 -0.00759 -0.00332
F13 0.00072 0.00117 0.00050
F14 -0.00014 0.00058 -0.00131
F15 -0.00166 0.00206 -0.00291
F16 -0.00047 0.00232 0.00130
F17 0.00062 -0.00044 -0.00084
F18 0.00024 0.00002 -0.00011
F19 -0.00022 0.00038 -0.00087
F20 -0.00008 0.00095 -0.00080
F21 0.00140 -0.00124 0.00027
F22 0.00073 0.00224 0.00222
F23 0.00003 -0.00051 -0.00122
F24 -0.00382 0.00000 -0.00431
F25 0.00476 0.00066 0.00040
F26 -0.01114 -0.02149 -0.00510
F27 0.00099 0.00003 -0.00161
F28 -0.00009 0.00039 0.00144
Mg1 -0.00044 -0.00077 0.00087
Mg2 0.00029 -0.00023 0.00232
Mg3 0.00009 0.00062 0.00143
Mg4 0.00005 0.00046 0.00177
Mg5 0.00027 -0.00032 0.00107
Mg6 -0.00023 0.00037 0.00179
Mg7 0.00002 0.00208 0.00168
Mg8 -0.00011 0.00206 -0.00059
Mg9 -0.00047 -0.00156 -0.00147
Mg10 0.00219 -0.01943 -0.01740
Sn1 -0.00054 0.00392 -0.00041
Sn2 0.00121 0.01017 0.00053
Sn3 0.00153 -0.00211 0.00179
Sn4 -0.00115 -0.00348 0.00036
Sn5 -0.01144 -0.05347 -0.03133
Sn6 0.00654 -0.01305 -0.01002
Sn7 -0.00304 0.00958 -0.00096
Sn8 -0.00289 0.00453 -0.00303

F11 moved by 0.00138 0.00004 0.01494
O1 0.00333 -0.00004 0.00837
O2 -0.00900 -0.00002 0.00974
O3 -0.00238 -0.00158 -0.00936
O4 0.00331 0.00424 -0.00653
F1 0.00019 -0.00022 0.00135
F2 0.00006 0.00073 0.00095
F3 -0.00027 0.00034 0.00191
F4 -0.00028 -0.00014 0.00240
F5 -0.00025 -0.00346 0.00186
F6 0.00037 0.00257 0.00435
F7 0.00067 0.00066 0.00148
F8 0.00052 -0.00026 0.00130
F9 0.00088 0.00209 -0.00097
F10 0.00084 0.00166 0.00065
F11 -0.00668 -0.07060 -0.12606
F12 -0.00402 0.00638 -0.00203
F13 -0.00098 -0.00105 -0.00114
F14 -0.00004 0.00053 0.00304
F15 0.00793 0.00100 0.01368
F16 -0.00778 -0.00693 0.01245
F17 0.00063 0.00134 0.00129
F18 0.00007 -0.00122 0.00112
F19 -0.00007 0.00040 0.00295
F20 -0.00004 -0.00082 0.00281
F21 0.00116 0.00492 -0.00229
F22 0.00229 -0.00038 -0.00852
F23 0.00002 -0.00042 0.00272
F24 0.00176 0.00057 0.00290
F25 0.00365 -0.00194 -0.00296
F26 0.00604 0.01243 -0.00003
F27 -0.00066 0.00097 0.00201
F28 0.00112 -0.00184 0.00081
Mg1 -0.00010 0.00384 -0.00721
Mg2 -0.00026 -0.00198 -0.00837
Mg3 0.00022 -0.00065 -0.00281
Mg4 -0.00004 -0.00034 -0.00228
Mg5 0.00029 0.00137 -0.00372
Mg6 0.00022 -0.00168 -0.00457
Mg7 -0.00022 -0.00308 -0.00327
Mg8 -0.00031 0.00146 -0.00215
Mg9 -0.00363 0.01232 0.00292
Mg10 -0.00577 0.01659 0.04227
Sn1 0.00111 -0.00139 0.01023
Sn2 -0.00380 -0.00598 0.00321
Sn3 0.00134 -0.00035 -0.00631
Sn4 0.00056 0.00295 -0.00447
Sn5 0.01117 0.03615 0.04140
Sn6 0.00099 -0.00072 0.01339
Sn7 -0.00245 -0.00068 0.00617
Sn8 -0.00170 -0.00777 0.00527

F11 moved by -0.00138 -0.00004 -0.01494
O1 -0.00704 0.00294 -0.01060
O2 0.00384 -0.00426 -0.01030
O3 -0.00262 -0.00375 0.00289
O4 0.00043 0.00230 0.00424
F1 0.00004 -0.00024 -0.00091
F2 -0.00005 -0.00034 -0.00130
F3 -0.00014 0.00035 -0.00229
F4 -0.00018 -0.00053 -0.00153
F5 0.00072 0.00205 -0.00254
F6 0.00170 -0.00238 -0.00469
F7 0.00051 0.00001 -0.00109
F8 0.00057 -0.00087 -0.00121
F9 0.00061 -0.00267 0.00085
F10 0.00054 0.00127 0.00092
F11 0.00865 0.07027 0.12618
F12 0.00664 -0.00833 0.00037
F13 0.00051 0.00161 -0.00031
F14 -0.00017 0.00056 -0.00348
F15 -0.00721 -0.00183 -0.01356
F16 0.00698 0.00551 -0.01112
F17 0.00054 -0.00151 -0.00153
F18 0.00030 0.00105 -0.00116
F19 -0.00028 -0.00046 -0.00313
F20 -0.00017 0.00135 -0.00293
F21 0.00143 -0.00055 0.00036
F22 -0.00301 -0.00200 0.01117
F23 0.00007 -0.00059 -0.00346
F24 -0.00207 -0.00107 -0.00263
F25 0.00500 0.00734 0.00110
F26 -0.00733 -0.01684 0.00102
F27 -0.00003 -0.00107 -0.00073
F28 -0.00008 0.00108 0.00028
Mg1 -0.00054 -0.00285 0.00673
Mg2 0.00013 0.00233 0.00763
Mg3 0.00008 0.00060 0.00326
Mg4 -0.00008 -0.00005 0.00358
Mg5 0.00032 -0.00160 0.00389
Mg6 -0.00029 0.00166 0.00431
Mg7 0.00005 0.00155 0.00245
Mg8 0.00007 0.00052 0.00133
Mg9 0.00470 -0.00733 -0.00027
Mg10 0.00278 -0.01431 -0.03903
Sn1 -0.00234 -0.00208 -0.00274
Sn2 0.00051 0.00926 -0.00217
Sn3 0.00097 0.00209 0.00491
Sn4 -0.00227 -0.00503 0.00520
Sn5 -0.01010 -0.03510 -0.04473
Sn6 0.00223 -0.00135 -0.01334
Sn7 -0.00225 0.00216 -0.00480
Sn8 -0.00264 0.00111 -0.00512

F12 moved by 0.01500 -0.00002 0.00004
O1 -0.00239 0.00136 -0.00108
O2 -0.00218 -0.00130 0.00021
O3 -0.00683 -0.00377 0.00245
O4 0.00348 0.00416 0.00272
F1 0.00000 -0.00037 -0.00089
F2 0.00005 0.00102 -0.00020
F3 -0.00015 0.00021 -0.00034
F4 -0.00037 -0.00002 0.00043
F5 -0.00039 -0.00210 -0.00038
F6 0.00597 -0.00087 0.00978
F7 0.00052 0.00041 0.00008
F8 0.00059 -0.00042 -0.00007
F9 0.00008 0.00161 -0.00063
F10 0.00112 0.00217 0.00123
F11 0.00350 -0.00602 -0.00508
F12 -0.11563 0.06400 -0.01643
F13 0.00011 0.00016 -0.00065
F14 0.00042 0.00101 0.00107
F15 0.00410 0.00023 -0.00077
F16 -0.00154 -0.00601 0.00286
F17 0.00055 0.00123 -0.00067
F18 0.00031 -0.00080 -0.00024
F19 -0.00081 -0.00016 0.00045
F20 0.00018 -0.00064 0.00031
F21 0.00479 0.00534 -0.00019
F22 -0.00097 -0.00125 0.00109
F23 -0.00001 -0.00095 -0.00043
F24 -0.00026 -0.00034 0.00022
F25 0.00432 0.00023 -0.00026
F26 0.03459 0.00238 -0.00008
F27 -0.00028 -0.00012 0.00080
F28 0.00035 -0.00048 0.00043
Mg1 0.00012 0.00270 -0.00164
Mg2 -0.00252 0.00042 -0.00107
Mg3 -0.00040 -0.00128 0.00098
Mg4 0.00035 -0.00003 0.00135
Mg5 0.00004 0.00135 0.00079
Mg6 0.00180 -0.00181 -0.00265
Mg7 -0.00014 -0.00088 -0.00016
Mg8 -0.00009 0.00074 -0.00050
Mg9 0.00220 0.00517 0.00187
Mg10 0.04668 -0.03113 0.01275
Sn1 -0.00048 0.00009 0.00277
Sn2 0.01905 -0.02888 -0.01225
Sn3 0.00126 0.00115 -0.00110
Sn4 -0.00088 -0.00082 0.00018
Sn5 0.00162 0.00495 0.00255
Sn6 0.00231 -0.00290 0.00137
Sn7 -0.00161 -0.00629 0.00174
Sn8 -0.00250 -0.00247 -0.00273

F12 moved by -0.01500 0.00002 -0.00004
O1 -0.00109 0.00155 -0.00092
O2 -0.00315 -0.00279 -0.00037
O3 0.00188 -0.00162 -0.00886
O4 0.00026 0.00239 -0.00497
F1 0.00023 -0.00009 0.00132
F2 -0.00003 -0.00064 -0.00015
F3 -0.00026 0.00048 -0.00005
F4 -0.00010 -0.00065 0.00043
F5 0.00088 0.00073 -0.00030
F6 -0.00390 0.00101 -0.01002
F7 0.00066 0.00026 0.00031
F8 0.00049 -0.00072 0.00014
F9 0.00141 -0.00217 0.00048
F10 0.00025 0.00077 0.00032
F11 -0.00338 0.00545 0.00626
F12 0.11514 -0.06454 0.01317
F13 -0.00060 0.00039 -0.00083
F14 -0.00062 0.00007 -0.00152
F15 -0.00360 -0.00117 0.00061
F16 0.00088 0.00473 -0.00177
F17 0.00062 -0.00142 0.00043
F18 0.00006 0.00065 0.00020
F19 0.00046 0.00010 -0.00066
F20 -0.00039 0.00117 -0.00045
F21 -0.00213 -0.00095 -0.00172
F22 0.00027 -0.00113 0.00160
F23 0.00010 -0.00004 -0.00031
F24 -0.00007 -0.00015 0.00003
F25 0.00432 0.00519 -0.00158
F26 -0.03604 -0.00653 0.00102
F27 -0.00039 0.00004 0.00046
F28 0.00070 -0.00029 0.00064
Mg1 -0.00075 -0.00175 0.00121
Mg2 0.00238 -0.00005 0.00038
Mg3 0.00070 0.00123 -0.00052
Mg4 -0.00046 -0.00037 -0.00004
Mg5 0.00057 -0.00160 -0.00061
Mg6 -0.00187 0.00182 0.00243
Mg7 -0.00002 -0.00066 -0.00062
Mg8 -0.00014 0.00124 -0.00028
Mg9 -0.00113 -0.00028 0.00066
Mg10 -0.04439 0.02728 -0.01238
Sn1 -0.00075 -0.00357 0.00469
Sn2 -0.02351 0.03396 0.01358
Sn3 0.00105 0.00055 -0.00030
Sn4 -0.00082 -0.00123 0.00059
Sn5 0.00055 -0.00097 -0.00313
Sn6 0.00070 0.00081 -0.00113
Sn7 -0.00302 0.00768 -0.00035
Sn8 -0.00186 -0.00419 0.00287

F12 moved by 0.00004 0.01500 0.00000
O1 -0.00275 0.00247 -0.00051
O2 -0.00189 0.00067 0.00135
O3 -0.00193 0.00702 -0.01435
O4 -0.00034 0.00387 -0.00645
F1 0.00032 0.00025 0.00177
F2 -0.00004 -0.00076 0.00040
F3 -0.00022 0.00084 -0.00014
F4 -0.00013 -0.00100 0.00034
F5 0.00129 0.00252 -0.00090
F6 -0.00155 -0.00336 -0.00551
F7 0.00062 0.00036 0.00010
F8 0.00056 -0.00087 -0.00006
F9 0.00076 -0.00017 -0.00113
F10 0.00091 0.00045 -0.00045
F11 -0.00434 0.00636 0.00835
F12 0.06576 -0.10190 0.00114
F13 0.00010 -0.00045 -0.00056
F14 -0.00041 -0.00040 -0.00121
F15 0.00249 0.00182 -0.00282
F16 -0.00181 0.01209 -0.00599
F17 0.00129 -0.00361 0.00017
F18 -0.00007 0.00191 0.00037
F19 0.00015 -0.00045 -0.00173
F20 -0.00031 0.00160 -0.00130
F21 -0.00349 0.00827 -0.00174
F22 0.00173 0.00391 0.00798
F23 0.00006 0.00056 -0.00049
F24 -0.00032 0.00063 -0.00036
F25 0.00536 0.00789 -0.00134
F26 -0.00567 -0.01379 -0.00031
F27 -0.00015 0.00093 0.00020
F28 0.00053 -0.00105 0.00051
Mg1 -0.00062 -0.00380 0.00382
Mg2 0.00012 0.00198 0.00412
Mg3 0.00034 0.00203 -0.00097
Mg4 -0.00042 -0.00125 -0.00041
Mg5 0.00038 -0.00328 -0.00042
Mg6 -0.00078 0.00358 0.00195
Mg7 -0.00015 -0.00141 0.00031
Mg8 -0.00022 0.00217 0.00018
Mg9 -0.00293 -0.01061 0.00085
Mg10 -0.02026 0.02493 -0.00704
Sn1 -0.00098 -0.01104 0.00690
Sn2 -0.02673 0.06565 0.01838
Sn3 0.00143 -0.00075 -0.00084
Sn4 -0.00084 -0.00026 0.00035
Sn5 0.00068 -0.00437 -0.00478
Sn6 -0.00040 -0.00025 -0.00829
Sn7 -0.00426 0.00714 0.00516
Sn8 -0.00084 -0.00704 0.00536

F12 moved by -0.00004 -0.01500 0.00000
O1 -0.00075 0.00047 -0.00150
O2 -0.00343 -0.00472 -0.00151
O3 -0.00319 -0.01206 0.00774
O4 0.00405 0.00264 0.00414
F1 -0.00009 -0.00072 -0.00133
F2 0.00005 0.00113 -0.00075
F3 -0.00019 -0.00015 -0.00025
F4 -0.00033 0.00033 0.00051
F5 -0.00081 -0.00390 0.00023
F6 0.00354 0.00359 0.00502
F7 0.00056 0.00031 0.00028
F8 0.00053 -0.00027 0.00013
F9 0.00074 -0.00045 0.00100
F10 0.00046 0.00246 0.00199
F11 0.00452 -0.00687 -0.00718
F12 -0.06196 0.09705 -0.00395
F13 -0.00059 0.00100 -0.00091
F14 0.00020 0.00148 0.00074
F15 -0.00205 -0.00266 0.00266
F16 0.00127 -0.01364 0.00727
F17 -0.00010 0.00340 -0.00043
F18 0.00044 -0.00207 -0.00040
F19 -0.00050 0.00041 0.00153
F20 0.00010 -0.00104 0.00117
F21 0.00608 -0.00381 -0.00014
F22 -0.00251 -0.00644 -0.00546
F23 0.00003 -0.00155 -0.00024
F24 -0.00001 -0.00111 0.00060
F25 0.00328 -0.00246 -0.00050
F26 0.00429 0.00920 0.00140
F27 -0.00054 -0.00101 0.00105
F28 0.00052 0.00029 0.00057
Mg1 -0.00001 0.00474 -0.00431
Mg2 -0.00023 -0.00165 -0.00478
Mg3 -0.00004 -0.00205 0.00144
Mg4 0.00030 0.00086 0.00171
Mg5 0.00023 0.00303 0.00058
Mg6 0.00069 -0.00357 -0.00212
Mg7 -0.00001 -0.00011 -0.00109
Mg8 -0.00002 -0.00019 -0.00096
Mg9 0.00410 0.01559 0.00164
Mg10 0.02012 -0.02639 0.00661
Sn1 -0.00023 0.00756 0.00058
Sn2 0.02045 -0.05849 -0.01647
Sn3 0.00087 0.00244 -0.00056
Sn4 -0.00086 -0.00181 0.00043
Sn5 0.00146 0.00832 0.00424
Sn6 0.00349 -0.00196 0.00861
Sn7 -0.00041 -0.00557 -0.00387
Sn8 -0.00349 0.00041 -0.00518

F12 moved by 0.00138 0.00004 0.01494
O1 -0.00372 0.00320 0.00034
O2 -0.00100 0.00248 0.00308
O3 0.00299 -0.01262 -0.00707
O4 0.00075 0.00118 -0.00712
F1 0.00021 0.00021 0.00109
F2 0.00005 0.00111 0.00100
F3 -0.00025 0.00035 0.00098
F4 -0.00027 -0.00010 0.00251
F5 0.00015 -0.00130 -0.00019
F6 0.00979 -0.00231 0.01039
F7 0.00064 0.00028 0.00147
F8 0.00054 -0.00041 0.00146
F9 0.00164 -0.00323 0.00160
F10 0.00006 0.00029 0.00114
F11 -0.00126 0.00179 -0.00091
F12 -0.02399 0.00744 -0.03629
F13 0.00033 0.00055 0.00127
F14 0.00009 0.00049 0.00291
F15 -0.00060 -0.00291 -0.00172
F16 0.00005 -0.00594 0.00020
F17 -0.00018 0.00196 0.00117
F18 0.00008 -0.00020 0.00027
F19 -0.00046 -0.00100 0.00146
F20 0.00006 -0.00077 0.00100
F21 -0.00051 0.00631 -0.00306
F22 0.00016 0.00152 0.00005
F23 0.00003 -0.00046 0.00097
F24 -0.00025 -0.00020 0.00051
F25 0.00384 0.00326 -0.00245
F26 0.00256 -0.00470 -0.00440
F27 -0.00012 0.00035 0.00127
F28 0.00053 -0.00038 0.00200
Mg1 -0.00018 0.00268 -0.00203
Mg2 -0.00073 0.00242 -0.00387
Mg3 0.00014 -0.00112 -0.00302
Mg4 -0.00007 -0.00082 -0.00127
Mg5 0.00028 0.00009 -0.00144
Mg6 0.00046 -0.00124 -0.00654
Mg7 -0.00010 -0.00069 -0.00264
Mg8 -0.00013 0.00156 -0.00333
Mg9 0.00088 0.00399 0.00578
Mg10 0.01658 -0.01090 0.01716
Sn1 0.00049 -0.00325 0.00887
Sn2 -0.00779 0.01351 0.02215
Sn3 0.00171 0.00007 -0.00349
Sn4 -0.00098 -0.00150 -0.00293
Sn5 0.00048 0.00011 0.00016
Sn6 0.00150 -0.00732 -0.00189
Sn7 -0.00082 0.00893 0.00150
Sn8 -0.00360 -0.00278 0.00191

F12 moved by -0.00138 -0.00004 -0.01494
O1 0.00025 -0.00031 -0.00232
O2 -0.00439 -0.00667 -0.00327
O3 -0.00802 0.00743 0.00067
O4 0.00300 0.00540 0.00495
F1 0.00002 -0.00067 -0.00068
F2 -0.00003 -0.00072 -0.00136
F3 -0.00016 0.00035 -0.00138
F4 -0.00019 -0.00056 -0.00166
F5 0.00033 -0.00008 -0.00051
F6 -0.00745 0.00240 -0.01052
F7 0.00054 0.00039 -0.00109
F8 0.00054 -0.00071 -0.00140
F9 -0.00017 0.00271 -0.00176
F10 0.00133 0.00267 0.00042
F11 0.00135 -0.00227 0.00221
F12 0.02615 -0.00897 0.03509
F13 -0.00083 0.00000 -0.00278
F14 -0.00029 0.00059 -0.00335
F15 0.00109 0.00203 0.00148
F16 -0.00066 0.00460 0.00087
F17 0.00131 -0.00210 -0.00136
F18 0.00030 0.00004 -0.00032
F19 0.00010 0.00092 -0.00166
F20 -0.00028 0.00130 -0.00115
F21 0.00316 -0.00197 0.00115
F22 -0.00089 -0.00395 0.00266
F23 0.00005 -0.00055 -0.00173
F24 -0.00007 -0.00029 -0.00025
F25 0.00482 0.00214 0.00064
F26 -0.00391 0.00022 0.00554
F27 -0.00056 -0.00044 -0.00001
F28 0.00053 -0.00039 -0.00094
Mg1 -0.00045 -0.00171 0.00161
Mg2 0.00060 -0.00201 0.00322
Mg3 0.00016 0.00105 0.00350
Mg4 -0.00004 0.00041 0.00261
Mg5 0.00034 -0.00033 0.00165
Mg6 -0.00054 0.00123 0.00627
Mg7 -0.00006 -0.00085 0.00187
Mg8 -0.00011 0.00041 0.00256
Mg9 0.00022 0.00091 -0.00327
Mg10 -0.01846 0.01015 -0.01837
Sn1 -0.00172 -0.00019 -0.00148
Sn2 0.00462 -0.01046 -0.02142
Sn3 0.00058 0.00164 0.00211
Sn4 -0.00071 -0.00053 0.00371
Sn5 0.00169 0.00387 -0.00081
Sn6 0.00153 0.00532 0.00211
Sn7 -0.00385 -0.00760 -0.00025
Sn8 -0.00074 -0.00387 -0.00182

F13 moved by 0.01500 -0.00002 0.00004
O1 0.00248 0.00230 -0.01240
O2 -0.00373 -0.00545 -0.00386
O3 -0.00137 -0.00305 -0.00332
O4 0.00115 0.00288 -0.00092
F1 -0.00001 0.00068 0.00000
F2 0.00047 0.00040 -0.00049
F3 0.00011 0.00167 0.00006
F4 0.00167 0.00110 -0.00756
F5 0.00020 -0.00063 0.00013
F6 0.00113 -0.00019 0.00011
F7 0.00173 0.00260 -0.00067
F8 -0.00175 -0.00106 0.00046
F9 0.00075 0.00040 0.00011
F10 0.00243 0.01150 0.00771
F11 -0.00083 -0.00121 -0.00005
F12 0.00166 -0.00062 -0.00025
F13 -0.10778 -0.07567 -0.01036
F14 -0.00097 -0.00144 0.00041
F15 0.00018 -0.00058 0.00031
F16 -0.00021 -0.00081 0.00099
F17 0.00012 -0.00055 -0.00086
F18 0.00019 0.00034 0.00026
F19 -0.00001 -0.00082 0.00021
F20 -0.00013 0.00037 0.00119
F21 0.00123 0.00250 -0.00101
F22 0.00110 -0.00489 0.00296
F23 -0.00013 0.00019 0.00036
F24 0.00013 0.00160 -0.00055
F25 0.00417 0.00271 -0.00067
F26 -0.00121 -0.00176 0.00097
F27 0.00062 0.00342 -0.00057
F28 0.03510 -0.00564 -0.00011
Mg1 -0.00069 0.00037 -0.00153
Mg2 0.00043 0.00143 -0.00135
Mg3 0.00202 -0.00041 0.00177
Mg4 -0.00037 -0.00216 0.00102
Mg5 0.00050 -0.00146 -0.00094
Mg6 -0.00163 0.00179 0.00106
Mg7 -0.00047 -0.00409 -0.00049
Mg8 0.01455 0.01650 -0.00701
Mg9 0.00063 0.00278 0.00025
Mg10 -0.00109 0.00006 -0.00083
Sn1 -0.00049 -0.00236 0.00369
Sn2 -0.00170 0.00099 0.00023
Sn3 0.00165 -0.00033 0.00440
Sn4 0.05280 0.05322 0.02992
Sn5 0.00277 0.00002 0.00311
Sn6 -0.00365 0.00866 -0.00176
Sn7 -0.00100 0.00101 -0.00177
Sn8 -0.00274 -0.00631 -0.00240

F13 moved by -0.01500 0.00002 -0.00004
O1 -0.00603 0.00053 0.01047
O2 -0.00162 0.00140 0.00366
O3 -0.00362 -0.00230 -0.00312
O4 0.00258 0.00368 -0.00134
F1 0.00023 -0.00115 0.00045
F2 -0.00046 -0.00002 0.00014
F3 -0.00051 -0.00099 -0.00045
F4 -0.00221 -0.00175 0.00840
F5 0.00028 -0.00075 -0.00081
F6 0.00094 0.00036 -0.00047
F7 -0.00055 -0.00191 0.00104
F8 0.00290 -0.00019 -0.00031
F9 0.00075 -0.00097 -0.00026
F10 -0.00112 -0.00853 -0.00617
F11 0.00092 0.00072 0.00129
F12 0.00095 -0.00131 -0.00135
F13 0.11059 0.07842 0.01132
F14 0.00076 0.00252 -0.00085
F15 0.00031 -0.00029 -0.00051
F16 -0.00040 -0.00052 0.00012
F17 0.00105 0.00037 0.00063
F18 0.00018 -0.00049 -0.00030
F19 -0.00034 0.00076 -0.00040
F20 -0.00009 0.00017 -0.00133
F21 0.00137 0.00187 -0.00091
F22 -0.00182 0.00246 -0.00027
F23 0.00021 -0.00120 -0.00110
F24 -0.00046 -0.00211 0.00081
F25 0.00448 0.00270 -0.00116
F26 -0.00007 -0.00268 0.00010
F27 -0.00131 -0.00351 0.00183
F28 -0.03393 0.00500 0.00098
Mg1 0.00006 0.00059 0.00108
Mg2 -0.00056 -0.00105 0.00067
Mg3 -0.00173 0.00036 -0.00137
Mg4 0.00026 0.00177 0.00029
Mg5 0.00011 0.00122 0.00112
Mg6 0.00155 -0.00180 -0.00130
Mg7 0.00028 0.00260 -0.00028
Mg8 -0.01385 -0.01295 0.00560
Mg9 0.00048 0.00215 0.00226
Mg10 -0.00099 -0.00061 -0.00009
Sn1 -0.00073 -0.00112 0.00377
Sn2 -0.00159 0.00229 0.00077
Sn3 0.00073 0.00210 -0.00581
Sn4 -0.05873 -0.05920 -0.03077
Sn5 -0.00066 0.00396 -0.00371
Sn6 0.00676 -0.01070 0.00193
Sn7 -0.00371 0.00044 0.00318
Sn8 -0.00162 -0.00033 0.00255

F13 moved by 0.00004 0.01500 0.00000
O1 -0.00008 0.00199 -0.00969
O2 -0.00256 0.00349 -0.00967
O3 -0.00430 -0.00008 -0.00149
O4 0.00198 0.00533 -0.00020
F1 0.00040 0.00150 -0.00087
F2 0.00003 0.00011 -0.00120
F3 -0.00006 0.00336 -0.00037
F4 0.00297 -0.00224 -0.00661
F5 0.00030 -0.00038 0.00020
F6 0.00114 -0.00049 -0.00008
F7 0.00193 0.00387 -0.00126
F8 -0.00446 0.01286 -0.01024
F9 0.00054 0.00083 0.00160
F10 0.00716 0.01896 0.01462
F11 -0.00008 -0.00114 -0.00070
F12 0.00119 -0.00170 -0.00052
F13 -0.07740 -0.11626 -0.00014
F14 -0.00154 -0.00303 0.00109
F15 0.00025 -0.00076 -0.00002
F16 -0.00029 -0.00068 0.00073
F17 0.00018 -0.00103 -0.00093
F18 0.00003 0.00077 0.00014
F19 0.00003 -0.00117 0.00051
F20 -0.00010 0.00048 0.00132
F21 0.00109 0.00296 -0.00113
F22 0.00008 -0.00127 0.00046
F23 -0.00030 0.00153 0.00179
F24 -0.00186 0.00374 -0.00133
F25 0.00442 0.00340 -0.00044
F26 -0.00012 -0.00290 0.00082
F27 0.00313 0.00847 -0.00144
F28 0.00579 -0.01327 -0.00246
Mg1 -0.00048 0.00004 -0.00192
Mg2 0.00026 0.00212 -0.00131
Mg3 0.00141 0.00124 0.00664
Mg4 -0.00014 -0.00388 0.00197
Mg5 0.00010 -0.00278 -0.00085
Mg6 -0.00141 0.00306 0.00109
Mg7 0.00095 -0.01040 -0.00196
Mg8 0.01500 0.03235 -0.01151
Mg9 0.00049 0.00191 0.00139
Mg10 -0.00119 0.00097 -0.00035
Sn1 -0.00037 -0.00397 0.00309
Sn2 -0.00148 0.00234 -0.00015
Sn3 0.00242 -0.00459 0.00429
Sn4 0.04827 0.06048 0.02754
Sn5 -0.00032 -0.00186 0.00431
Sn6 0.00042 0.00691 0.00353
Sn7 -0.00046 -0.00096 -0.00458
Sn8 -0.00292 -0.01021 -0.00371

F13 moved by -0.00004 -0.01500 0.00000
O1 -0.00341 0.00093 0.00766
O2 -0.00272 -0.00781 0.00966
O3 -0.00069 -0.00528 -0.00493
O4 0.00172 0.00119 -0.00205
F1 -0.00017 -0.00196 0.00130
F2 -0.00002 0.00026 0.00084
F3 -0.00035 -0.00264 -0.00004
F4 -0.00345 0.00151 0.00753
F5 0.00018 -0.00100 -0.00089
F6 0.00093 0.00065 -0.00030
F7 -0.00074 -0.00319 0.00162
F8 0.00544 -0.01372 0.01003
F9 0.00094 -0.00141 -0.00171
F10 -0.00556 -0.01559 -0.01275
F11 0.00019 0.00067 0.00194
F12 0.00142 -0.00025 -0.00110
F13 0.07749 0.11556 0.00093
F14 0.00135 0.00411 -0.00156
F15 0.00024 -0.00011 -0.00019
F16 -0.00033 -0.00065 0.00038
F17 0.00099 0.00084 0.00070
F18 0.00034 -0.00091 -0.00019
F19 -0.00038 0.00112 -0.00071
F20 -0.00011 0.00007 -0.00146
F21 0.00150 0.00142 -0.00079
F22 -0.00081 -0.00108 0.00217
F23 0.00039 -0.00253 -0.00254
F24 0.00153 -0.00421 0.00159
F25 0.00423 0.00202 -0.00138
F26 -0.00115 -0.00156 0.00023
F27 -0.00382 -0.00856 0.00272
F28 -0.00475 0.01249 0.00359
Mg1 -0.00016 0.00090 0.00148
Mg2 -0.00039 -0.00174 0.00063
Mg3 -0.00112 -0.00124 -0.00615
Mg4 0.00002 0.00348 -0.00063
Mg5 0.00052 0.00252 0.00105
Mg6 0.00135 -0.00305 -0.00133
Mg7 -0.00109 0.00882 0.00116
Mg8 -0.01285 -0.02759 0.00935
Mg9 0.00062 0.00300 0.00114
Mg10 -0.00089 -0.00152 -0.00055
Sn1 -0.00085 0.00047 0.00436
Sn2 -0.00180 0.00098 0.00115
Sn3 -0.00001 0.00617 -0.00571
Sn4 -0.05328 -0.06422 -0.02783
Sn5 0.00251 0.00577 -0.00490
Sn6 0.00266 -0.00911 -0.00319
Sn7 -0.00419 0.00244 0.00586
Sn8 -0.00143 0.00352 0.00377

F13 moved by 0.00138 0.00004 0.01494
O1 -0.00059 -0.00180 -0.01616
O2 -0.00203 -0.01002 -0.00586
O3 -0.00544 0.00119 -0.00061
O4 0.00291 0.00644 -0.00001
F1 0.00012 -0.00084 0.00145
F2 -0.00021 -0.00031 0.00100
F3 0.00004 0.00021 0.00051
F4 -0.00499 -0.00352 0.01024
F5 0.00013 -0.00075 0.00122
F6 0.00098 0.00017 0.00184
F7 0.00028 -0.00032 -0.00072
F8 0.00270 -0.00868 0.00169
F9 0.00083 0.00146 -0.00333
F10 0.00329 0.00855 0.00186
F11 -0.00089 -0.00158 0.00021
F12 0.00143 -0.00076 0.00129
F13 -0.02104 -0.00765 -0.05055
F14 -0.00024 0.00128 0.00008
F15 0.00020 -0.00041 0.00145
F16 -0.00019 -0.00073 0.00207
F17 0.00085 -0.00019 0.00261
F18 0.00022 -0.00012 0.00129
F19 -0.00009 0.00048 0.00127
F20 -0.00009 0.00045 0.00127
F21 0.00137 0.00214 -0.00002
F22 0.00136 -0.00615 0.00406
F23 -0.00013 -0.00035 0.00077
F24 -0.00069 0.00136 -0.00233
F25 0.00454 0.00299 -0.00025
F26 -0.00035 -0.00166 0.00269
F27 0.00076 0.00272 -0.00198
F28 0.00248 -0.00186 -0.00402
Mg1 -0.00040 0.00017 -0.00295
Mg2 -0.00017 -0.00013 -0.00366
Mg3 -0.00124 0.00157 -0.00451
Mg4 0.00004 0.00046 -0.00089
Mg5 0.00032 -0.00015 -0.00223
Mg6 0.00089 -0.00048 -0.00465
Mg7 -0.00106 -0.00070 0.00323
Mg8 -0.00882 -0.01146 0.01686
Mg9 0.00074 0.00272 -0.00154
Mg10 -0.00124 0.00063 -0.00332
Sn1 -0.00068 -0.00273 0.00196
Sn2 -0.00143 0.00090 -0.00306
Sn3 0.00117 0.00025 0.00936
Sn4 0.02941 0.02691 0.03421
Sn5 0.00220 0.00214 0.00269
Sn6 -0.00246 0.00871 0.00195
Sn7 -0.00225 -0.00493 0.00203
Sn8 -0.00247 -0.00563 0.00145

F13 moved by -0.00138 -0.00004 -0.01494
O1 -0.00290 0.00468 0.01409
O2 -0.00328 0.00585 0.00561
O3 0.00039 -0.00645 -0.00580
O4 0.00085 0.00015 -0.00225
F1 0.00011 0.00038 -0.00100
F2 0.00023 0.00070 -0.00134
F3 -0.00046 0.00049 -0.00089
F4 0.00469 0.00296 -0.00959
F5 0.00035 -0.00063 -0.00189
F6 0.00109 -0.00001 -0.00219
F7 0.00090 0.00098 0.00111
F8 -0.00162 0.00764 -0.00159
F9 0.00065 -0.00202 0.00313
F10 -0.00188 -0.00555 -0.00038
F11 0.00098 0.00108 0.00101
F12 0.00119 -0.00117 -0.00285
F13 0.02080 0.00824 0.04840
F14 0.00002 -0.00023 -0.00052
F15 0.00029 -0.00046 -0.00164
F16 -0.00042 -0.00061 -0.00094
F17 0.00032 0.00000 -0.00284
F18 0.00015 -0.00003 -0.00132
F19 -0.00027 -0.00055 -0.00145
F20 -0.00012 0.00009 -0.00139
F21 0.00123 0.00224 -0.00190
F22 -0.00205 0.00362 -0.00133
F23 0.00021 -0.00064 -0.00149
F24 0.00034 -0.00183 0.00255
F25 0.00411 0.00242 -0.00158
F26 -0.00092 -0.00277 -0.00161
F27 -0.00142 -0.00277 0.00322
F28 -0.00149 0.00108 0.00510
Mg1 -0.00023 0.00079 0.00248
Mg2 0.00004 0.00052 0.00295
Mg3 0.00155 -0.00164 0.00495
Mg4 -0.00015 -0.00087 0.00217
Mg5 0.00030 -0.00010 0.00238
Mg6 -0.00097 0.00049 0.00440
Mg7 0.00089 -0.00082 -0.00400
Mg8 0.00878 0.01370 -0.01741
Mg9 0.00037 0.00221 0.00402
Mg10 -0.00084 -0.00116 0.00239
Sn1 -0.00054 -0.00078 0.00548
Sn2 -0.00185 0.00237 0.00403
Sn3 0.00117 0.00141 -0.01066
Sn4 -0.03164 -0.02947 -0.03301
Sn5 -0.00006 0.00183 -0.00324
Sn6 0.00551 -0.01064 -0.00155
Sn7 -0.00248 0.00631 -0.00058
Sn8 -0.00188 -0.00102 -0.00124

F14 moved by 0.01500 -0.00002 0.00004
O1 -0.00133 0.00137 -0.00106
O2 -0.00272 -0.00186 -0.00022
O3 -0.00202 -0.00254 -0.00401
O4 0.00173 0.00331 -0.00127
F1 0.00064 0.00118 0.00007
F2 0.00086 -0.01601 0.00348
F3 -0.00051 0.00018 -0.00044
F4 0.01994 0.00101 0.00205
F5 0.00032 -0.00059 -0.00031
F6 -0.00061 0.00148 0.01559
F7 0.00096 0.00043 -0.00014
F8 0.00026 0.00088 0.00123
F9 0.00069 -0.00027 -0.00008
F10 0.00076 0.00142 0.00080
F11 0.00002 -0.00020 0.00069
F12 0.00183 -0.00128 -0.00065
F13 -0.00111 -0.00117 -0.00078
F14 -0.09574 -0.00080 -0.00588
F15 -0.00044 -0.00056 -0.00080
F16 -0.00006 -0.00026 0.00073
F17 0.01995 0.00810 -0.01735
F18 0.00011 -0.00071 0.00018
F19 0.00901 0.00021 0.00082
F20 -0.00276 -0.00005 -0.00029
F21 0.00129 0.00202 -0.00063
F22 -0.00034 -0.00119 0.00130
F23 0.00030 -0.00042 -0.00034
F24 -0.00036 0.00013 -0.00007
F25 0.00433 0.00281 -0.00093
F26 -0.00107 -0.00265 0.00073
F27 -0.00035 -0.00006 0.00068
F28 0.00060 0.00045 -0.00012
Mg1 -0.00067 -0.00048 -0.00058
Mg2 0.01553 -0.00108 -0.00520
Mg3 0.01815 0.01042 -0.00200
Mg4 -0.00165 0.00138 0.00133
Mg5 0.00070 -0.00007 0.00014
Mg6 0.01886 -0.00364 0.00864
Mg7 0.00046 -0.00121 -0.00036
Mg8 -0.00170 0.00088 -0.00139
Mg9 0.00032 0.00246 0.00125
Mg10 -0.00079 -0.00100 -0.00226
Sn1 -0.00063 -0.00186 0.00355
Sn2 -0.00185 0.00174 0.00245
Sn3 0.00061 0.00052 -0.00069
Sn4 0.00058 -0.00076 0.00089
Sn5 0.00101 0.00183 -0.00013
Sn6 0.00146 -0.00098 0.00030
Sn7 -0.00243 0.00099 0.00079
Sn8 -0.00212 -0.00351 0.00023

F14 moved by -0.01500 0.00002 -0.00004
O1 -0.00212 0.00155 -0.00101
O2 -0.00263 -0.00223 0.00006
O3 -0.00298 -0.00279 -0.00243
O4 0.00200 0.00325 -0.00100
F1 -0.00042 -0.00163 0.00036
F2 -0.00064 0.01637 -0.00386
F3 0.00009 0.00051 0.00005
F4 -0.02027 -0.00141 -0.00105
F5 0.00015 -0.00079 -0.00038
F6 0.00287 -0.00129 -0.01584
F7 0.00023 0.00026 0.00053
F8 0.00078 -0.00202 -0.00117
F9 0.00080 -0.00030 -0.00006
F10 0.00062 0.00152 0.00075
F11 0.00008 -0.00028 0.00054
F12 0.00079 -0.00067 -0.00095
F13 0.00061 0.00170 -0.00068
F14 0.09790 -0.00022 0.00837
F15 0.00092 -0.00030 0.00059
F16 -0.00055 -0.00107 0.00037
F17 -0.01858 -0.00805 0.01664
F18 0.00026 0.00056 -0.00022
F19 -0.00940 -0.00039 -0.00113
F20 0.00255 0.00068 0.00018
F21 0.00131 0.00235 -0.00129
F22 -0.00039 -0.00122 0.00135
F23 -0.00021 -0.00059 -0.00039
F24 0.00003 -0.00060 0.00032
F25 0.00432 0.00261 -0.00091
F26 -0.00020 -0.00180 0.00034
F27 -0.00033 -0.00002 0.00058
F28 0.00047 -0.00123 0.00122
Mg1 -0.00001 0.00148 0.00016
Mg2 -0.01536 0.00102 0.00387
Mg3 -0.01742 -0.00938 0.00243
Mg4 0.00151 -0.00178 -0.00001
Mg5 -0.00007 -0.00018 0.00005
Mg6 -0.02266 0.00458 -0.01073
Mg7 -0.00063 -0.00033 -0.00042
Mg8 0.00148 0.00106 0.00053
Mg9 0.00079 0.00246 0.00127
Mg10 -0.00129 0.00044 0.00133
Sn1 -0.00059 -0.00163 0.00390
Sn2 -0.00144 0.00155 -0.00142
Sn3 0.00170 0.00116 -0.00072
Sn4 -0.00231 -0.00120 -0.00015
Sn5 0.00115 0.00212 -0.00045
Sn6 0.00158 -0.00110 -0.00002
Sn7 -0.00225 0.00044 0.00056
Sn8 -0.00223 -0.00316 -0.00008

F14 moved by 0.00004 0.01500 0.00000
O1 0.00051 0.00191 -0.00675
O2 -0.00299 -0.00188 -0.00165
O3 -0.00202 -0.00232 -0.00432
O4 0.00177 0.00354 -0.00146
F1 0.00075 0.00407 -0.00082
F2 -0.01661 0.03447 -0.01060
F3 0.00021 0.00378 -0.00017
F4 0.00250 -0.00278 0.00239
F5 -0.00019 0.00096 0.00003
F6 0.00294 -0.00798 0.00462
F7 0.00058 0.00207 0.00227
F8 0.00240 0.00401 0.00566
F9 0.00065 -0.00026 0.00120
F10 0.00077 0.00180 0.00216
F11 0.00007 -0.00028 0.00061
F12 0.00178 -0.00192 -0.00089
F13 -0.00223 -0.00329 0.00021
F14 -0.00192 -0.11288 0.00476
F15 0.00015 -0.00065 0.00165
F16 -0.00006 -0.00045 0.00160
F17 0.00876 -0.00471 -0.00863
F18 0.00080 0.00445 -0.00079
F19 0.00006 -0.00087 0.00195
F20 0.00030 0.01616 0.00538
F21 0.00106 0.00324 -0.00251
F22 -0.00025 -0.00110 0.00121
F23 -0.00005 0.00249 -0.00049
F24 -0.00088 0.00182 -0.00001
F25 0.00452 0.00332 -0.00077
F26 -0.00110 -0.00325 0.00036
F27 0.00054 0.00239 0.00078
F28 0.00158 -0.00377 0.00264
Mg1 -0.00294 -0.00461 -0.00239
Mg2 -0.00180 0.01931 0.00425
Mg3 0.01079 0.03706 -0.00120
Mg4 0.00176 -0.00983 -0.00076
Mg5 0.00141 -0.00853 0.00101
Mg6 -0.00657 0.02213 -0.00047
Mg7 0.00037 -0.00528 -0.00348
Mg8 -0.00109 0.00243 -0.00599
Mg9 0.00070 0.00132 0.00032
Mg10 -0.00139 0.00096 -0.00157
Sn1 -0.00066 -0.00351 0.00470
Sn2 -0.00178 0.00257 0.00314
Sn3 0.00139 -0.00268 0.00063
Sn4 -0.00202 0.00851 0.00102
Sn5 0.00140 0.00025 0.00061
Sn6 0.00065 0.00064 0.00074
Sn7 -0.00252 0.00167 0.00014
Sn8 -0.00208 -0.00451 -0.00031

F14 moved by -0.00004 -0.01500 0.00000
O1 -0.00399 0.00100 0.00475
O2 -0.00235 -0.00221 0.00149
O3 -0.00299 -0.00302 -0.00210
O4 0.00196 0.00301 -0.00080
F1 -0.00052 -0.00452 0.00124
F2 0.01605 -0.03306 0.00984
F3 -0.00062 -0.00308 -0.00021
F4 -0.00294 0.00202 -0.00157
F5 0.00069 -0.00233 -0.00073
F6 -0.00078 0.00822 -0.00465
F7 0.00060 -0.00141 -0.00187
F8 -0.00127 -0.00510 -0.00552
F9 0.00083 -0.00031 -0.00133
F10 0.00060 0.00114 -0.00060
F11 0.00003 -0.00020 0.00064
F12 0.00084 -0.00003 -0.00070
F13 0.00175 0.00384 -0.00169
F14 -0.00051 0.11004 -0.00401
F15 0.00033 -0.00019 -0.00186
F16 -0.00055 -0.00086 -0.00050
F17 -0.00765 0.00439 0.00845
F18 -0.00044 -0.00460 0.00073
F19 -0.00041 0.00086 -0.00217
F20 -0.00052 -0.01607 -0.00574
F21 0.00154 0.00113 0.00059
F22 -0.00048 -0.00130 0.00146
F23 0.00014 -0.00348 -0.00024
F24 0.00054 -0.00229 0.00026
F25 0.00412 0.00210 -0.00106
F26 -0.00018 -0.00120 0.00072
F27 -0.00121 -0.00245 0.00049
F28 -0.00054 0.00301 -0.00157
Mg1 0.00235 0.00553 0.00199
Mg2 0.00218 -0.01935 -0.00571
Mg3 -0.00823 -0.03325 0.00146
Mg4 -0.00186 0.00940 0.00204
Mg5 -0.00082 0.00830 -0.00082
Mg6 0.00640 -0.02221 0.00024
Mg7 -0.00053 0.00373 0.00266
Mg8 0.00084 -0.00042 0.00522
Mg9 0.00041 0.00359 0.00221
Mg10 -0.00069 -0.00154 0.00061
Sn1 -0.00056 0.00002 0.00276
Sn2 -0.00150 0.00075 -0.00217
Sn3 0.00091 0.00436 -0.00204
Sn4 0.00033 -0.01056 -0.00019
Sn5 0.00075 0.00371 -0.00121
Sn6 0.00240 -0.00274 -0.00047
Sn7 -0.00216 -0.00023 0.00121
Sn8 -0.00227 -0.00215 0.00045

F14 moved by 0.00138 0.00004 0.01494
O1 -0.00640 0.00030 0.01169
O2 -0.00214 -0.00234 0.00347
O3 -0.00377 -0.00315 0.00107
O4 0.00160 0.00364 0.00130
F1 0.00018 -0.00086 -0.00139
F2 0.00390 -0.01253 -0.00544
F3 -0.00028 0.00043 -0.00266
F4 0.00412 0.00156 -0.00462
F5 0.00002 0.00048 -0.00030
F6 0.01392 0.00410 0.04147
F7 0.00073 0.00097 -0.00139
F8 0.00159 0.00328 0.00065
F9 0.00065 -0.00085 0.00137
F10 0.00070 0.00234 0.00218
F11 0.00001 0.00084 0.00390
F12 0.00262 -0.00197 0.00223
F13 0.00030 0.00145 -0.00052
F14 -0.01564 0.00525 -0.10502
F15 -0.00109 0.00226 0.00354
F16 0.00061 0.00167 0.00252
F17 -0.01466 -0.00777 0.00688
F18 0.00052 0.00048 -0.00031
F19 0.00067 0.00278 -0.00237
F20 -0.00042 0.00803 -0.00138
F21 0.00163 -0.00024 0.00092
F22 -0.00057 -0.00213 0.00451
F23 0.00011 -0.00038 -0.00301
F24 0.00063 -0.00259 0.00133
F25 0.00454 0.00299 0.00028
F26 -0.00109 -0.00265 0.00347
F27 -0.00104 -0.00180 0.00131
F28 0.00021 -0.00057 0.00178
Mg1 -0.00172 -0.00401 0.00095
Mg2 -0.00252 0.00325 0.02309
Mg3 0.00076 0.00042 0.01805
Mg4 -0.00073 0.00127 0.00469
Mg5 0.00108 -0.00192 0.00278
Mg6 0.01148 -0.00059 0.02632
Mg7 0.00061 -0.00084 0.00032
Mg8 -0.00066 -0.00128 -0.00100
Mg9 0.00082 0.00031 -0.00252
Mg10 -0.00102 -0.00307 -0.01096
Sn1 -0.00083 -0.00018 0.00069
Sn2 -0.00117 0.00425 -0.00532
Sn3 0.00037 0.00526 -0.00195
Sn4 0.00191 -0.00488 -0.00714
Sn5 0.00030 0.00464 -0.00487
Sn6 0.00348 -0.00291 -0.00492
Sn7 -0.00203 -0.00042 -0.00290
Sn8 -0.00224 -0.00231 -0.00277

F14 moved by -0.00138 -0.00004 -0.01494
O1 0.00284 0.00261 -0.01350
O2 -0.00318 -0.00176 -0.00361
O3 -0.00124 -0.00218 -0.00746
O4 0.00213 0.00292 -0.00354
F1 0.00004 0.00036 0.00183
F2 -0.00380 0.01272 0.00522
F3 -0.00014 0.00024 0.00223
F4 -0.00453 -0.00225 0.00537
F5 0.00046 -0.00185 -0.00036
F6 -0.01241 -0.00406 -0.04331
F7 0.00044 -0.00031 0.00173
F8 -0.00048 -0.00437 -0.00062
F9 0.00083 0.00028 -0.00153
F10 0.00068 0.00060 -0.00063
F11 0.00009 -0.00132 -0.00264
F12 -0.00003 0.00004 -0.00383
F13 -0.00080 -0.00090 -0.00099
F14 0.01577 -0.00274 0.10785
F15 0.00160 -0.00314 -0.00373
F16 -0.00123 -0.00302 -0.00138
F17 0.01601 0.00766 -0.00708
F18 -0.00014 -0.00065 0.00028
F19 -0.00103 -0.00279 0.00221
F20 0.00022 -0.00743 0.00128
F21 0.00097 0.00460 -0.00281
F22 -0.00015 -0.00028 -0.00182
F23 -0.00002 -0.00063 0.00225
F24 -0.00095 0.00206 -0.00108
F25 0.00411 0.00242 -0.00209
F26 -0.00017 -0.00178 -0.00239
F27 0.00035 0.00169 -0.00005
F28 0.00082 -0.00019 -0.00068
Mg1 0.00108 0.00494 -0.00143
Mg2 0.00364 -0.00425 -0.02569
Mg3 -0.00049 -0.00056 -0.01746
Mg4 0.00060 -0.00158 -0.00333
Mg5 -0.00045 0.00167 -0.00258
Mg6 -0.01281 0.00086 -0.02693
Mg7 -0.00076 -0.00065 -0.00106
Mg8 0.00043 0.00324 0.00031
Mg9 0.00029 0.00462 0.00500
Mg10 -0.00107 0.00255 0.01006
Sn1 -0.00039 -0.00330 0.00673
Sn2 -0.00212 -0.00097 0.00626
Sn3 0.00192 -0.00349 0.00056
Sn4 -0.00354 0.00274 0.00785
Sn5 0.00184 -0.00064 0.00424
Sn6 -0.00041 0.00079 0.00517
Sn7 -0.00265 0.00182 0.00424
Sn8 -0.00211 -0.00433 0.00291

F15 moved by 0.01500 -0.00002 0.00004
O1 -0.00146 0.00155 -0.00092
O2 -0.00297 -0.00195 0.00008
O3 -0.00255 -0.00282 -0.00328
O4 0.00193 0.00281 -0.00127
F1 0.00006 -0.00069 0.00050
F2 0.00002 -0.00064 -0.00068
F3 -0.00023 0.00040 -0.00013
F4 -0.00011 -0.00021 0.00051
F5 0.00177 -0.00902 0.00389
F6 0.01889 -0.01822 -0.01523
F7 0.00065 0.00026 0.00021
F8 0.00048 -0.00063 0.00002
F9 0.00078 -0.00039 0.00000
F10 0.00066 0.00140 0.00073
F11 0.00214 0.00164 0.00802
F12 0.00516 0.00133 -0.00203
F13 -0.00031 0.00028 -0.00078
F14 -0.00077 0.00046 -0.00151
F15 -0.10390 0.06317 0.01921
F16 0.02946 0.00112 0.00088
F17 0.00032 0.00173 0.00100
F18 0.00054 -0.00002 0.00012
F19 0.00383 0.00137 0.00451
F20 -0.00068 0.00301 -0.00482
F21 0.00124 0.00150 -0.00063
F22 0.00095 -0.00151 -0.00414
F23 0.00029 -0.00076 0.00054
F24 -0.00007 -0.00025 0.00021
F25 0.00286 0.00228 -0.00127
F26 -0.00292 -0.00684 0.00321
F27 -0.00039 -0.00005 0.00067
F28 0.00056 -0.00038 0.00053
Mg1 -0.00650 0.00038 -0.00089
Mg2 0.01300 -0.00288 -0.00259
Mg3 0.00102 0.00039 0.00028
Mg4 -0.00056 0.00047 0.00044
Mg5 0.00226 -0.00021 -0.00156
Mg6 -0.00370 -0.00061 0.00270
Mg7 -0.00008 -0.00072 -0.00046
Mg8 -0.00012 0.00100 -0.00039
Mg9 0.02801 -0.02762 -0.01303
Mg10 0.01242 -0.00633 0.00272
Sn1 -0.00044 -0.00129 0.00374
Sn2 0.00035 0.00136 0.00105
Sn3 0.00117 0.00082 -0.00099
Sn4 -0.00085 -0.00107 0.00050
Sn5 -0.00008 0.00063 -0.00156
Sn6 0.00272 -0.00215 0.00120
Sn7 -0.00266 0.00104 0.00046
Sn8 -0.00213 -0.00313 0.00020

F15 moved by -0.01500 0.00002 -0.00004
O1 -0.00203 0.00136 -0.00108
O2 -0.00237 -0.00214 -0.00025
O3 -0.00246 -0.00251 -0.00315
O4 0.00181 0.00374 -0.00099
F1 0.00017 0.00023 -0.00006
F2 0.00000 0.00103 0.00033
F3 -0.00018 0.00030 -0.00027
F4 -0.00036 -0.00046 0.00034
F5 -0.00139 0.00759 -0.00455
F6 -0.01709 0.01889 0.01522
F7 0.00053 0.00041 0.00017
F8 0.00061 -0.00050 0.00005
F9 0.00070 -0.00018 -0.00014
F10 0.00072 0.00154 0.00081
F11 -0.00202 -0.00213 -0.00685
F12 -0.00255 -0.00318 0.00039
F13 -0.00018 0.00027 -0.00071
F14 0.00058 0.00062 0.00105
F15 0.10639 -0.06363 -0.01708
F16 -0.03017 -0.00278 0.00024
F17 0.00082 -0.00194 -0.00125
F18 -0.00016 -0.00013 -0.00016
F19 -0.00419 -0.00143 -0.00463
F20 0.00054 -0.00245 0.00467
F21 0.00136 0.00288 -0.00129
F22 -0.00169 -0.00090 0.00677
F23 -0.00021 -0.00024 -0.00129
F24 -0.00026 -0.00023 0.00004
F25 0.00580 0.00317 -0.00054
F26 0.00169 0.00233 -0.00209
F27 -0.00030 -0.00003 0.00059
F28 0.00049 -0.00039 0.00054
Mg1 0.00585 0.00062 0.00034
Mg2 -0.01307 0.00316 0.00157
Mg3 -0.00072 -0.00043 0.00018
Mg4 0.00044 -0.00087 0.00087
Mg5 -0.00164 -0.00006 0.00176
Mg6 0.00364 0.00061 -0.00296
Mg7 -0.00009 -0.00081 -0.00032
Mg8 -0.00011 0.00098 -0.00038
Mg9 -0.02621 0.03078 0.01459
Mg10 -0.01690 0.00703 -0.00489
Sn1 -0.00080 -0.00220 0.00371
Sn2 -0.00359 0.00194 -0.00006
Sn3 0.00113 0.00088 -0.00040
Sn4 -0.00085 -0.00098 0.00027
Sn5 0.00224 0.00334 0.00098
Sn6 0.00034 0.00005 -0.00093
Sn7 -0.00202 0.00038 0.00089
Sn8 -0.00221 -0.00352 -0.00006

F15 moved by 0.00004 0.01500 0.00000
O1 -0.00150 0.00048 -0.00016
O2 -0.00306 -0.00284 0.00016
O3 -0.00118 -0.00028 -0.00530
O4 0.00139 0.00588 -0.00068
F1 0.00017 0.00215 -0.00017
F2 0.00003 0.00224 0.00062
F3 -0.00013 0.00104 -0.00096
F4 -0.00017 0.00002 0.00201
F5 -0.00787 0.01309 -0.01026
F6 -0.02014 0.01157 0.01401
F7 0.00066 0.00089 0.00023
F8 0.00048 -0.00002 0.00041
F9 0.00057 0.00053 -0.00047
F10 0.00088 0.00213 0.00114
F11 0.00089 -0.00274 0.00203
F12 0.00205 0.00127 -0.00337
F13 -0.00039 -0.00005 -0.00071
F14 -0.00024 0.00030 0.00249
F15 0.06229 -0.11912 -0.03813
F16 -0.00083 -0.00444 0.00051
F17 0.00199 0.00441 0.00378
F18 0.00019 0.00151 -0.00117
F19 0.00020 -0.00440 0.00051
F20 0.00195 -0.00189 -0.00528
F21 0.00129 0.00510 -0.00199
F22 -0.00187 -0.00337 0.00640
F23 -0.00032 -0.00030 -0.00249
F24 -0.00005 -0.00029 0.00029
F25 0.00664 0.01034 0.00307
F26 -0.00131 0.00976 -0.00892
F27 -0.00040 -0.00006 0.00069
F28 0.00071 -0.00076 0.00067
Mg1 0.00117 0.00405 0.00455
Mg2 -0.00212 0.02042 0.01311
Mg3 0.00038 -0.00288 -0.00227
Mg4 0.00011 -0.00305 0.00159
Mg5 -0.00110 -0.00319 0.00522
Mg6 0.00059 -0.00057 -0.00544
Mg7 -0.00008 -0.00151 -0.00018
Mg8 -0.00016 0.00058 -0.00125
Mg9 -0.02648 0.05155 0.01995
Mg10 -0.00561 0.01826 0.00090
Sn1 -0.00347 -0.00805 0.00278
Sn2 -0.00491 -0.00712 0.00366
Sn3 0.00105 0.00119 -0.00057
Sn4 -0.00065 -0.00009 -0.00057
Sn5 0.00139 0.00227 -0.00212
Sn6 0.00088 0.00221 -0.00012
Sn7 -0.00219 -0.00091 0.00239
Sn8 -0.00170 -0.00534 -0.00059

F15 moved by -0.00004 -0.01500 0.00000
O1 -0.00198 0.00243 -0.00184
O2 -0.00228 -0.00125 -0.00033
O3 -0.00382 -0.00505 -0.00114
O4 0.00233 0.00067 -0.00160
F1 0.00006 -0.00262 0.00061
F2 -0.00001 -0.00186 -0.00098
F3 -0.00029 -0.00034 0.00057
F4 -0.00029 -0.00070 -0.00114
F5 0.00863 -0.01482 0.00984
F6 0.02176 -0.01131 -0.01410
F7 0.00052 -0.00022 0.00015
F8 0.00060 -0.00112 -0.00034
F9 0.00091 -0.00109 0.00032
F10 0.00050 0.00080 0.00040
F11 -0.00076 0.00228 -0.00070
F12 0.00061 -0.00323 0.00174
F13 -0.00010 0.00059 -0.00078
F14 0.00004 0.00076 -0.00295
F15 -0.06391 0.12121 0.03949
F16 0.00024 0.00322 0.00060
F17 -0.00080 -0.00455 -0.00394
F18 0.00018 -0.00165 0.00114
F19 -0.00060 0.00431 -0.00076
F20 -0.00215 0.00251 0.00511
F21 0.00131 -0.00072 0.00007
F22 0.00114 0.00100 -0.00370
F23 0.00041 -0.00068 0.00177
F24 -0.00028 -0.00019 -0.00005
F25 0.00200 -0.00502 -0.00496
F26 -0.00004 -0.01398 0.00973
F27 -0.00028 -0.00002 0.00057
F28 0.00034 -0.00001 0.00040
Mg1 -0.00184 -0.00319 -0.00498
Mg2 0.00198 -0.02003 -0.01318
Mg3 -0.00007 0.00284 0.00271
Mg4 -0.00023 0.00265 -0.00029
Mg5 0.00175 0.00291 -0.00508
Mg6 -0.00067 0.00061 0.00520
Mg7 -0.00009 -0.00003 -0.00060
Mg8 -0.00007 0.00141 0.00048
Mg9 0.03044 -0.04982 -0.01961
Mg10 0.00299 -0.01862 -0.00210
Sn1 0.00228 0.00457 0.00469
Sn2 0.00159 0.01039 -0.00263
Sn3 0.00126 0.00050 -0.00082
Sn4 -0.00105 -0.00195 0.00135
Sn5 0.00076 0.00166 0.00149
Sn6 0.00218 -0.00429 0.00038
Sn7 -0.00249 0.00234 -0.00102
Sn8 -0.00265 -0.00131 0.00076

F15 moved by 0.00138 0.00004 0.01494
O1 -0.00297 0.00118 0.00385
O2 -0.00351 -0.00127 0.00433
O3 -0.00183 -0.00263 -0.00471
O4 0.00198 0.00313 -0.00144
F1 0.00012 -0.00024 0.00034
F2 -0.00004 0.00136 0.00015
F3 -0.00040 -0.00048 0.00135
F4 -0.00030 0.00054 0.00266
F5 0.00418 -0.00948 -0.00190
F6 -0.01147 0.01084 -0.00059
F7 0.00060 0.00029 0.00161
F8 0.00053 -0.00023 0.00157
F9 0.00079 -0.00084 0.00136
F10 0.00072 0.00193 0.00214
F11 0.00637 0.00264 0.01420
F12 0.00098 -0.00349 -0.00244
F13 0.00016 0.00036 0.00076
F14 -0.00087 0.00230 0.00336
F15 0.00953 -0.03480 -0.12837
F16 0.00306 -0.00016 -0.00774
F17 0.00179 0.00576 0.00067
F18 -0.00019 -0.00176 -0.00115
F19 0.00578 0.00043 0.00566
F20 -0.00625 -0.00776 0.01091
F21 0.00096 0.00315 -0.00266
F22 -0.00475 -0.00013 0.01026
F23 0.00018 -0.00152 0.00148
F24 0.00025 -0.00039 0.00152
F25 0.00501 0.00693 -0.00112
F26 -0.00065 -0.01319 0.00348
F27 -0.00032 0.00012 0.00186
F28 0.00058 -0.00060 0.00187
Mg1 -0.00008 0.00561 0.00312
Mg2 -0.00027 0.01539 0.05572
Mg3 0.00035 -0.00246 -0.00211
Mg4 -0.00007 0.00035 -0.00050
Mg5 -0.00016 0.00504 -0.00108
Mg6 -0.00060 -0.00441 -0.00277
Mg7 -0.00010 -0.00098 -0.00344
Mg8 -0.00018 0.00097 -0.00374
Mg9 -0.00966 0.01980 0.02606
Mg10 0.00323 0.00058 0.01958
Sn1 -0.00197 -0.00360 0.00567
Sn2 -0.00014 0.00403 0.00598
Sn3 0.00152 0.00051 -0.00538
Sn4 -0.00039 -0.00042 -0.00489
Sn5 0.00099 -0.00111 -0.00695
Sn6 0.00240 0.00075 -0.00699
Sn7 -0.00298 0.00228 -0.00065
Sn8 -0.00187 -0.00433 -0.00094

F15 moved by -0.00138 -0.00004 -0.01494
O1 -0.00052 0.00173 -0.00585
O2 -0.00183 -0.00282 -0.00450
O3 -0.00317 -0.00270 -0.00170
O4 0.00174 0.00343 -0.00080
F1 0.00010 -0.00021 0.00009
F2 0.00005 -0.00097 -0.00052
F3 -0.00001 0.00117 -0.00175
F4 -0.00017 -0.00120 -0.00180
F5 -0.00369 0.00807 0.00111
F6 0.01354 -0.01069 0.00003
F7 0.00058 0.00038 -0.00123
F8 0.00055 -0.00090 -0.00150
F9 0.00070 0.00026 -0.00150
F10 0.00066 0.00101 -0.00059
F11 -0.00647 -0.00316 -0.01325
F12 0.00163 0.00153 0.00086
F13 -0.00064 0.00019 -0.00224
F14 0.00065 -0.00119 -0.00381
F15 -0.00819 0.03168 0.12275
F16 -0.00365 -0.00111 0.00884
F17 -0.00061 -0.00590 -0.00092
F18 0.00056 0.00160 0.00109
F19 -0.00600 -0.00048 -0.00576
F20 0.00587 0.00813 -0.01079
F21 0.00164 0.00122 0.00074
F22 0.00414 -0.00234 -0.00771
F23 -0.00009 0.00051 -0.00223
F24 -0.00058 -0.00010 -0.00127
F25 0.00366 -0.00150 -0.00068
F26 -0.00064 0.00887 -0.00241
F27 -0.00036 -0.00020 -0.00060
F28 0.00047 -0.00016 -0.00079
Mg1 -0.00055 -0.00463 -0.00344
Mg2 -0.00013 -0.01262 -0.05065
Mg3 -0.00005 0.00239 0.00257
Mg4 -0.00005 -0.00074 0.00183
Mg5 0.00075 -0.00526 0.00131
Mg6 0.00050 0.00439 0.00258
Mg7 -0.00006 -0.00055 0.00266
Mg8 -0.00006 0.00100 0.00296
Mg9 0.01119 -0.01546 -0.02348
Mg10 -0.00611 -0.00069 -0.02080
Sn1 0.00074 0.00010 0.00176
Sn2 -0.00315 -0.00070 -0.00500
Sn3 0.00079 0.00119 0.00398
Sn4 -0.00130 -0.00164 0.00564
Sn5 0.00117 0.00511 0.00638
Sn6 0.00064 -0.00288 0.00728
Sn7 -0.00170 -0.00086 0.00199
Sn8 -0.00248 -0.00231 0.00106

F16 moved by 0.01500 -0.00002 0.00004
O1 -0.00207 0.00133 -0.00084
O2 -0.00233 -0.00213 -0.00005
O3 -0.00249 -0.00274 -0.00343
O4 0.00187 0.00372 -0.00084
F1 0.00014 0.00060 -0.00027
F2 -0.00004 0.00063 0.00010
F3 -0.00008 0.00022 -0.00009
F4 -0.00026 -0.00038 0.00051
F5 0.01767 0.01699 -0.01502
F6 0.00223 0.00784 0.00413
F7 0.00052 0.00040 0.00019
F8 0.00060 -0.00050 0.00007
F9 0.00070 -0.00023 -0.00008
F10 0.00072 0.00154 0.00085
F11 0.00171 -0.00005 -0.00694
F12 0.00012 -0.00256 -0.00032
F13 -0.00015 0.00029 -0.00064
F14 0.00014 0.00079 0.00067
F15 0.03012 -0.00089 0.00051
F16 -0.10674 -0.04791 0.00461
F17 0.00093 -0.00008 -0.00001
F18 -0.00012 -0.00197 0.00115
F19 -0.00074 -0.00261 -0.00456
F20 0.00370 -0.00113 0.00437
F21 0.00140 0.00275 -0.00119
F22 0.00160 -0.00264 0.00876
F23 -0.00065 -0.00041 -0.00165
F24 -0.00023 -0.00026 0.00010
F25 0.00587 0.00351 -0.00031
F26 0.00047 -0.00097 0.00005
F27 -0.00031 -0.00005 0.00064
F28 0.00049 -0.00037 0.00059
Mg1 0.01362 0.00358 -0.00252
Mg2 -0.00597 0.00013 -0.00135
Mg3 -0.00033 -0.00066 0.00000
Mg4 0.00082 -0.00061 0.00067
Mg5 -0.00343 0.00042 0.00289
Mg6 0.00182 0.00007 -0.00173
Mg7 -0.00008 -0.00077 -0.00043
Mg8 -0.00011 0.00095 -0.00049
Mg9 0.03148 0.01391 0.01096
Mg10 0.01264 0.00956 -0.00401
Sn1 -0.00133 -0.00092 0.00416
Sn2 -0.00236 0.00115 0.00059
Sn3 0.00115 0.00090 -0.00061
Sn4 -0.00083 -0.00102 0.00006
Sn5 0.00236 0.00324 0.00102
Sn6 0.00024 0.00036 -0.00100
Sn7 -0.00234 0.00049 0.00078
Sn8 -0.00208 -0.00355 -0.00008

F16 moved by -0.01500 0.00002 -0.00004
O1 -0.00142 0.00158 -0.00116
O2 -0.00301 -0.00196 -0.00012
O3 -0.00250 -0.00257 -0.00299
O4 0.00184 0.00285 -0.00141
F1 0.00009 -0.00107 0.00071
F2 0.00006 -0.00024 -0.00046
F3 -0.00033 0.00047 -0.00030
F4 -0.00020 -0.00030 0.00034
F5 -0.01745 -0.01884 0.01468
F6 -0.00026 -0.00763 -0.00448
F7 0.00065 0.00027 0.00019
F8 0.00049 -0.00064 0.00000
F9 0.00078 -0.00035 -0.00006
F10 0.00065 0.00139 0.00070
F11 -0.00164 -0.00042 0.00811
F12 0.00252 0.00057 -0.00127
F13 -0.00034 0.00026 -0.00085
F14 -0.00034 0.00029 -0.00113
F15 -0.02950 0.00033 -0.00068
F16 0.10968 0.04744 -0.00117
F17 0.00024 -0.00010 -0.00022
F18 0.00047 0.00183 -0.00120
F19 0.00046 0.00253 0.00435
F20 -0.00392 0.00166 -0.00443
F21 0.00119 0.00164 -0.00074
F22 -0.00230 0.00025 -0.00617
F23 0.00075 -0.00059 0.00092
F24 -0.00010 -0.00023 0.00014
F25 0.00275 0.00183 -0.00155
F26 -0.00174 -0.00345 0.00101
F27 -0.00037 -0.00003 0.00062
F28 0.00056 -0.00040 0.00048
Mg1 -0.01419 -0.00254 0.00180
Mg2 0.00584 0.00019 0.00056
Mg3 0.00064 0.00062 0.00046
Mg4 -0.00094 0.00021 0.00064
Mg5 0.00405 -0.00065 -0.00274
Mg6 -0.00189 -0.00005 0.00150
Mg7 -0.00008 -0.00076 -0.00035
Mg8 -0.00012 0.00103 -0.00029
Mg9 -0.03422 -0.01065 -0.01027
Mg10 -0.01432 -0.00923 0.00265
Sn1 0.00016 -0.00253 0.00332
Sn2 -0.00095 0.00213 0.00041
Sn3 0.00116 0.00079 -0.00079
Sn4 -0.00086 -0.00103 0.00071
Sn5 -0.00020 0.00074 -0.00161
Sn6 0.00281 -0.00247 0.00129
Sn7 -0.00234 0.00093 0.00057
Sn8 -0.00227 -0.00309 0.00022

F16 moved by 0.00004 0.01500 0.00000
O1 -0.00120 0.00022 -0.00085
O2 -0.00329 -0.00336 -0.00055
O3 -0.00064 0.00181 -0.00323
O4 -0.00102 0.00695 0.00170
F1 0.00011 0.00167 -0.00036
F2 -0.00003 0.00245 0.00034
F3 -0.00028 0.00066 -0.00144
F4 -0.00033 0.00035 0.00135
F5 0.01969 0.00972 -0.01306
F6 0.00862 0.01414 0.01044
F7 0.00065 0.00084 0.00006
F8 0.00047 -0.00002 0.00021
F9 0.00057 0.00033 -0.00023
F10 0.00079 0.00219 0.00136
F11 0.00181 -0.00323 -0.00577
F12 -0.00408 0.01201 -0.00569
F13 -0.00039 0.00026 -0.00079
F14 0.00030 0.00074 0.00210
F15 0.00229 -0.00432 0.00021
F16 -0.04894 -0.09767 0.02862
F17 0.00064 0.00174 0.00057
F18 -0.00094 0.00360 -0.00380
F19 -0.00224 -0.00195 0.00519
F20 -0.00039 -0.00392 -0.00036
F21 0.00064 0.00623 -0.00284
F22 -0.00063 -0.00354 0.00025
F23 0.00018 -0.00076 -0.00259
F24 0.00007 -0.00058 0.00035
F25 0.00433 0.00287 0.00022
F26 0.00154 0.00118 -0.00090
F27 -0.00054 -0.00038 0.00068
F28 0.00063 -0.00042 0.00062
Mg1 0.00201 0.02050 -0.01223
Mg2 -0.00162 0.00324 -0.00554
Mg3 -0.00007 -0.00269 -0.00096
Mg4 -0.00032 -0.00286 0.00267
Mg5 -0.00024 -0.00054 0.00468
Mg6 0.00143 -0.00312 -0.00542
Mg7 -0.00004 -0.00118 -0.00003
Mg8 -0.00013 0.00026 -0.00098
Mg9 0.01319 0.02233 0.00299
Mg10 0.00795 0.02536 -0.00594
Sn1 0.00096 -0.00480 0.00396
Sn2 -0.00031 -0.00685 0.00200
Sn3 0.00096 0.00175 -0.00032
Sn4 -0.00070 -0.00066 -0.00025
Sn5 0.00182 0.00560 0.00127
Sn6 0.00118 -0.00045 0.00268
Sn7 -0.00269 -0.00218 0.00107
Sn8 -0.00172 -0.00353 -0.00150

F16 moved by -0.00004 -0.01500 0.00000
O1 -0.00229 0.00270 -0.00115
O2 -0.00204 -0.00073 0.00038
O3 -0.00438 -0.00715 -0.00323
O4 0.00479 -0.00042 -0.00399
F1 0.00012 -0.00212 0.00080
F2 0.00005 -0.00207 -0.00069
F3 -0.00013 0.00004 0.00105
F4 -0.00013 -0.00102 -0.00049
F5 -0.01961 -0.01115 0.01263
F6 -0.00630 -0.01362 -0.01053
F7 0.00052 -0.00017 0.00032
F8 0.00061 -0.00112 -0.00014
F9 0.00092 -0.00090 0.00008
F10 0.00059 0.00074 0.00018
F11 -0.00172 0.00271 0.00707
F12 0.00662 -0.01374 0.00397
F13 -0.00010 0.00028 -0.00070
F14 -0.00050 0.00033 -0.00254
F15 -0.00176 0.00334 -0.00042
F16 0.04730 0.09378 -0.02692
F17 0.00053 -0.00195 -0.00080
F18 0.00134 -0.00379 0.00383
F19 0.00190 0.00180 -0.00543
F20 0.00013 0.00448 0.00017
F21 0.00196 -0.00185 0.00093
F22 -0.00007 0.00112 0.00251
F23 -0.00009 -0.00022 0.00184
F24 -0.00040 0.00010 -0.00011
F25 0.00433 0.00258 -0.00204
F26 -0.00279 -0.00563 0.00195
F27 -0.00014 0.00031 0.00057
F28 0.00043 -0.00036 0.00045
Mg1 -0.00265 -0.01960 0.01243
Mg2 0.00145 -0.00276 0.00488
Mg3 0.00036 0.00265 0.00141
Mg4 0.00021 0.00245 -0.00137
Mg5 0.00084 0.00024 -0.00450
Mg6 -0.00147 0.00316 0.00514
Mg7 -0.00012 -0.00036 -0.00074
Mg8 -0.00010 0.00173 0.00021
Mg9 -0.01259 -0.01743 -0.00074
Mg10 -0.00836 -0.02352 0.00363
Sn1 -0.00220 0.00125 0.00346
Sn2 -0.00295 0.01012 -0.00102
Sn3 0.00134 -0.00006 -0.00106
Sn4 -0.00100 -0.00138 0.00103
Sn5 0.00034 -0.00167 -0.00189
Sn6 0.00187 -0.00160 -0.00242
Sn7 -0.00200 0.00361 0.00030
Sn8 -0.00263 -0.00314 0.00167

F16 moved by 0.00138 0.00004 0.01494
O1 -0.00280 0.00102 0.00347
O2 -0.00364 -0.00139 0.00489
O3 -0.00144 -0.00180 -0.00368
O4 0.00091 0.00412 -0.00059
F1 0.00008 -0.00154 0.00050
F2 0.00001 0.00016 0.00002
F3 -0.00026 -0.00058 0.00218
F4 -0.00045 0.00048 0.00199
F5 -0.01205 -0.01135 -0.00047
F6 0.00469 0.00913 -0.00114
F7 0.00056 -0.00005 0.00182
F8 0.00058 -0.00054 0.00150
F9 0.00077 -0.00079 0.00144
F10 0.00070 0.00196 0.00231
F11 -0.00555 -0.00097 0.01213
F12 0.00349 -0.00769 -0.00128
F13 0.00019 0.00045 0.00073
F14 0.00009 0.00162 0.00179
F15 0.00334 -0.00058 -0.00838
F16 -0.00661 0.02328 -0.11559
F17 0.00029 0.00209 -0.00164
F18 0.00122 -0.00564 0.00145
F19 -0.00628 0.00779 0.01066
F20 0.00566 -0.00023 0.00578
F21 0.00062 0.00446 -0.00360
F22 0.00560 -0.00306 0.01392
F23 -0.00076 -0.00223 0.00325
F24 0.00020 -0.00036 0.00163
F25 0.00415 0.00337 -0.00263
F26 -0.00142 -0.00331 -0.00032
F27 -0.00026 0.00016 0.00202
F28 0.00053 -0.00052 0.00179
Mg1 -0.00074 -0.01150 0.04606
Mg2 -0.00012 -0.00534 0.00228
Mg3 0.00006 -0.00052 -0.00094
Mg4 0.00027 0.00242 -0.00187
Mg5 -0.00039 0.00442 -0.00281
Mg6 -0.00034 -0.00534 -0.00152
Mg7 -0.00013 -0.00069 -0.00389
Mg8 -0.00014 0.00120 -0.00359
Mg9 0.01460 0.00421 0.02558
Mg10 -0.00203 -0.00591 0.01884
Sn1 0.00016 -0.00184 0.00718
Sn2 -0.00312 0.00293 0.00436
Sn3 0.00165 0.00024 -0.00604
Sn4 -0.00051 -0.00072 -0.00446
Sn5 0.00163 -0.00030 -0.00735
Sn6 0.00150 0.00156 -0.00595
Sn7 -0.00241 0.00149 -0.00058
Sn8 -0.00203 -0.00381 -0.00124

F16 moved by -0.00138 -0.00004 -0.01494
O1 -0.00068 0.00189 -0.00546
O2 -0.00171 -0.00270 -0.00505
O3 -0.00357 -0.00353 -0.00273
O4 0.00281 0.00245 -0.00164
F1 0.00015 0.00107 -0.00007
F2 0.00001 0.00022 -0.00039
F3 -0.00015 0.00127 -0.00257
F4 -0.00002 -0.00114 -0.00113
F5 0.01253 0.00998 -0.00040
F6 -0.00261 -0.00892 0.00067
F7 0.00062 0.00071 -0.00143
F8 0.00051 -0.00060 -0.00143
F9 0.00072 0.00021 -0.00157
F10 0.00067 0.00097 -0.00075
F11 0.00582 0.00056 -0.01109
F12 -0.00086 0.00574 -0.00028
F13 -0.00068 0.00010 -0.00222
F14 -0.00030 -0.00052 -0.00225
F15 -0.00285 -0.00035 0.00815
F16 0.00713 -0.02263 0.11208
F17 0.00088 -0.00227 0.00138
F18 -0.00083 0.00544 -0.00149
F19 0.00575 -0.00769 -0.01061
F20 -0.00574 0.00075 -0.00581
F21 0.00197 -0.00009 0.00168
F22 -0.00653 0.00068 -0.01154
F23 0.00082 0.00120 -0.00398
F24 -0.00052 -0.00013 -0.00138
F25 0.00450 0.00206 0.00081
F26 0.00014 -0.00115 0.00141
F27 -0.00042 -0.00024 -0.00075
F28 0.00052 -0.00024 -0.00072
Mg1 -0.00018 0.01032 -0.04142
Mg2 0.00000 0.00568 -0.00283
Mg3 0.00024 0.00048 0.00141
Mg4 -0.00038 -0.00280 0.00318
Mg5 0.00098 -0.00464 0.00303
Mg6 0.00025 0.00531 0.00133
Mg7 -0.00003 -0.00084 0.00310
Mg8 -0.00010 0.00077 0.00280
Mg9 -0.01448 0.00026 -0.02328
Mg10 0.00023 0.00582 -0.01984
Sn1 -0.00137 -0.00168 0.00028
Sn2 -0.00017 0.00039 -0.00336
Sn3 0.00066 0.00146 0.00463
Sn4 -0.00118 -0.00133 0.00522
Sn5 0.00052 0.00430 0.00678
Sn6 0.00156 -0.00370 0.00625
Sn7 -0.00227 -0.00007 0.00191
Sn8 -0.00232 -0.00284 0.00136

F17 moved by 0.01500 -0.00002 0.00004
O1 -0.00139 0.00148 -0.00176
O2 -0.00280 -0.00204 -0.00012
O3 -0.00248 -0.00286 -0.00254
O4 0.00179 0.00337 -0.00145
F1 -0.00255 -0.00038 0.00007
F2 0.00902 0.00040 0.00075
F3 -0.00013 0.00046 -0.00015
F4 -0.00205 0.00110 0.01704
F5 -0.00005 -0.00086 -0.00063
F6 0.02080 0.00118 0.00148
F7 0.00085 0.00073 0.00038
F8 -0.00013 -0.00069 -0.00064
F9 0.00074 -0.00027 -0.00005
F10 0.00068 0.00152 0.00090
F11 0.00011 -0.00028 0.00065
F12 0.00126 -0.00026 -0.00156
F13 -0.00071 -0.00013 -0.00043
F14 0.01906 0.00856 -0.01717
F15 0.00002 0.00097 0.00112
F16 0.00004 -0.00063 0.00022
F17 -0.10674 -0.00185 -0.01233
F18 0.00042 0.00002 -0.00003
F19 0.00074 -0.01637 0.00377
F20 0.00044 0.00170 -0.00020
F21 0.00037 0.00240 -0.00118
F22 -0.00040 -0.00119 0.00132
F23 -0.00003 -0.00111 -0.00011
F24 -0.00015 -0.00009 0.00012
F25 0.00431 0.00286 -0.00094
F26 -0.00126 -0.00336 0.00027
F27 -0.00035 0.00002 0.00064
F28 0.00107 -0.00067 0.00074
Mg1 -0.00193 0.00206 0.00052
Mg2 0.01938 0.01354 -0.00275
Mg3 0.01567 -0.00124 -0.00461
Mg4 -0.00047 -0.00125 0.00027
Mg5 0.00070 -0.00013 0.00015
Mg6 0.03006 -0.00543 0.01338
Mg7 -0.00030 -0.00080 -0.00047
Mg8 0.00016 0.00016 -0.00226
Mg9 0.00106 0.00213 0.00134
Mg10 -0.00264 -0.00021 -0.00129
Sn1 -0.00047 -0.00199 0.00389
Sn2 0.00022 0.00131 0.00122
Sn3 0.00124 0.00060 -0.00088
Sn4 -0.00108 -0.00083 0.00232
Sn5 0.00114 0.00181 -0.00018
Sn6 0.00141 -0.00082 0.00026
Sn7 -0.00225 0.00071 0.00078
Sn8 -0.00236 -0.00339 0.00010

F17 moved by -0.01500 0.00002 -0.00004
O1 -0.00210 0.00143 -0.00022
O2 -0.00253 -0.00205 -0.00004
O3 -0.00257 -0.00248 -0.00382
O4 0.00195 0.00318 -0.00081
F1 0.00277 -0.00017 0.00034
F2 -0.00898 0.00009 -0.00100
F3 -0.00027 0.00024 -0.00023
F4 0.00139 -0.00180 -0.01631
F5 0.00053 -0.00052 -0.00005
F6 -0.01888 -0.00128 -0.00200
F7 0.00032 -0.00007 0.00002
F8 0.00123 -0.00044 0.00071
F9 0.00074 -0.00030 -0.00009
F10 0.00070 0.00141 0.00066
F11 -0.00001 -0.00021 0.00058
F12 0.00133 -0.00167 -0.00007
F13 0.00022 0.00068 -0.00106
F14 -0.01947 -0.00771 0.01719
F15 0.00051 -0.00183 -0.00132
F16 -0.00066 -0.00073 0.00089
F17 0.10491 0.00392 0.00893
F18 -0.00005 -0.00016 -0.00002
F19 -0.00129 0.01632 -0.00395
F20 -0.00065 -0.00118 0.00007
F21 0.00222 0.00200 -0.00078
F22 -0.00032 -0.00121 0.00135
F23 0.00011 0.00011 -0.00063
F24 -0.00018 -0.00040 0.00013
F25 0.00434 0.00255 -0.00089
F26 0.00000 -0.00106 0.00078
F27 -0.00033 -0.00010 0.00062
F28 -0.00002 -0.00009 0.00033
Mg1 0.00131 -0.00111 -0.00098
Mg2 -0.01992 -0.01436 0.00211
Mg3 -0.01566 0.00165 0.00573
Mg4 0.00040 0.00079 0.00101
Mg5 -0.00010 -0.00011 0.00003
Mg6 -0.02577 0.00448 -0.01154
Mg7 0.00013 -0.00073 -0.00033
Mg8 -0.00040 0.00184 0.00150
Mg9 0.00006 0.00280 0.00118
Mg10 0.00055 -0.00029 0.00047
Sn1 -0.00075 -0.00151 0.00359
Sn2 -0.00346 0.00189 -0.00018
Sn3 0.00106 0.00110 -0.00052
Sn4 -0.00062 -0.00122 -0.00158
Sn5 0.00101 0.00216 -0.00042
Sn6 0.00164 -0.00128 0.00002
Sn7 -0.00242 0.00070 0.00057
Sn8 -0.00199 -0.00326 0.00004

F17 moved by 0.00004 0.01500 0.00000
O1 -0.00149 0.00166 -0.00222
O2 -0.00241 -0.00188 -0.00102
O3 0.00073 -0.00144 -0.00890
O4 0.00111 0.00378 -0.00224
F1 0.00058 0.01638 0.00543
F2 0.00007 -0.00069 0.00181
F3 -0.00062 0.00208 0.00014
F4 0.00176 -0.00893 0.00539
F5 0.00057 0.00262 -0.00027
F6 0.00379 -0.00216 0.00182
F7 0.00086 0.00054 0.00123
F8 0.00045 -0.00072 0.00186
F9 0.00085 -0.00024 -0.00024
F10 0.00071 0.00134 0.00076
F11 0.00017 0.00009 0.00203
F12 0.00263 -0.00448 0.00113
F13 -0.00070 -0.00065 -0.00080
F14 0.00808 -0.00394 -0.00879
F15 0.00205 0.00402 0.00554
F16 -0.00029 0.00118 0.00273
F17 -0.00142 -0.11533 0.00378
F18 0.00010 0.00285 -0.00036
F19 -0.01634 0.03255 -0.01037
F20 0.00056 0.00460 -0.00103
F21 0.00100 0.00284 -0.00159
F22 -0.00047 -0.00113 0.00252
F23 0.00070 0.00399 -0.00108
F24 -0.00066 0.00071 -0.00011
F25 0.00484 0.00441 -0.00049
F26 -0.00296 -0.00625 0.00099
F27 0.00011 0.00103 0.00053
F28 0.00100 -0.00126 0.00049
Mg1 0.00142 -0.00881 -0.00185
Mg2 0.01231 0.04016 -0.00167
Mg3 -0.00234 0.01965 0.00648
Mg4 -0.00272 -0.00542 -0.00139
Mg5 0.00152 -0.00853 0.00105
Mg6 -0.00761 0.02198 -0.00065
Mg7 -0.00003 -0.00207 -0.00126
Mg8 -0.00047 0.00218 -0.00158
Mg9 0.00120 -0.00184 -0.00193
Mg10 -0.00192 0.00142 -0.00612
Sn1 -0.00110 -0.00456 0.00416
Sn2 -0.00325 0.01049 0.00125
Sn3 0.00109 -0.00066 0.00070
Sn4 -0.00100 -0.00001 0.00281
Sn5 0.00098 0.00058 -0.00066
Sn6 0.00139 -0.00012 -0.00036
Sn7 -0.00312 0.00264 0.00129
Sn8 -0.00167 -0.00466 0.00103

F17 moved by -0.00004 -0.01500 0.00000
O1 -0.00199 0.00126 0.00021
O2 -0.00294 -0.00221 0.00086
O3 -0.00574 -0.00389 0.00247
O4 0.00262 0.00277 -0.00002
F1 -0.00035 -0.01638 -0.00478
F2 -0.00006 0.00103 -0.00214
F3 0.00020 -0.00139 -0.00051
F4 -0.00232 0.00817 -0.00490
F5 -0.00008 -0.00400 -0.00043
F6 -0.00173 0.00241 -0.00216
F7 0.00032 0.00010 -0.00084
F8 0.00064 -0.00044 -0.00179
F9 0.00063 -0.00034 0.00009
F10 0.00067 0.00159 0.00078
F11 -0.00007 -0.00058 -0.00080
F12 0.00000 0.00253 -0.00273
F13 0.00022 0.00122 -0.00069
F14 -0.00821 0.00516 0.00827
F15 -0.00160 -0.00494 -0.00581
F16 -0.00031 -0.00251 -0.00164
F17 0.00525 0.11937 -0.00518
F18 0.00027 -0.00301 0.00031
F19 0.01655 -0.03361 0.01058
F20 -0.00079 -0.00408 0.00091
F21 0.00160 0.00153 -0.00033
F22 -0.00026 -0.00127 0.00013
F23 -0.00061 -0.00498 0.00037
F24 0.00032 -0.00119 0.00036
F25 0.00381 0.00099 -0.00135
F26 0.00168 0.00180 0.00007
F27 -0.00079 -0.00111 0.00074
F28 0.00004 0.00051 0.00057
Mg1 -0.00207 0.00979 0.00144
Mg2 -0.01501 -0.04405 0.00118
Mg3 0.00211 -0.01924 -0.00518
Mg4 0.00256 0.00505 0.00267
Mg5 -0.00088 0.00826 -0.00087
Mg6 0.00753 -0.02185 0.00037
Mg7 -0.00013 0.00056 0.00046
Mg8 0.00023 -0.00016 0.00086
Mg9 -0.00010 0.00677 0.00448
Mg10 -0.00015 -0.00201 0.00520
Sn1 -0.00012 0.00108 0.00330
Sn2 -0.00005 -0.00721 -0.00031
Sn3 0.00122 0.00235 -0.00212
Sn4 -0.00070 -0.00207 -0.00202
Sn5 0.00117 0.00338 0.00007
Sn6 0.00166 -0.00198 0.00065
Sn7 -0.00155 -0.00122 0.00006
Sn8 -0.00268 -0.00198 -0.00089

F17 moved by 0.00138 0.00004 0.01494
O1 -0.00285 0.00062 0.00367
O2 -0.00333 -0.00192 0.00357
O3 -0.00852 -0.00447 0.00873
O4 0.00289 0.00280 0.00201
F1 -0.00016 0.00726 -0.00128
F2 0.00071 0.00269 -0.00227
F3 -0.00029 0.00143 -0.00023
F4 0.01400 0.00387 0.04509
F5 0.00018 -0.00045 -0.00275
F6 0.00524 0.00197 -0.00496
F7 0.00149 0.00240 0.00203
F8 -0.00079 0.00207 0.00362
F9 0.00052 -0.00124 0.00337
F10 0.00067 0.00276 0.00404
F11 0.00005 0.00048 0.00204
F12 0.00076 -0.00061 0.00044
F13 -0.00105 -0.00058 0.00208
F14 -0.01535 -0.00722 0.00671
F15 0.00134 0.00352 0.00072
F16 -0.00016 0.00003 -0.00097
F17 -0.01964 0.00294 -0.11235
F18 0.00020 0.00047 -0.00191
F19 0.00358 -0.01207 -0.00558
F20 0.00002 -0.00010 -0.00173
F21 0.00147 0.00110 -0.00186
F22 -0.00042 -0.00172 0.00264
F23 0.00023 0.00023 -0.00066
F24 0.00027 -0.00066 0.00182
F25 0.00399 0.00130 -0.00065
F26 0.00050 -0.00017 0.00112
F27 -0.00039 0.00000 0.00211
F28 0.00212 -0.00172 0.00347
Mg1 -0.00088 0.00136 0.00382
Mg2 0.00047 0.00079 0.01675
Mg3 -0.00419 0.00563 0.02630
Mg4 -0.00129 -0.00437 0.00198
Mg5 0.00089 -0.00204 0.00286
Mg6 0.01654 -0.00108 0.02771
Mg7 0.00002 -0.00260 -0.00429
Mg8 -0.00011 -0.00206 -0.01091
Mg9 0.00131 0.00185 0.00197
Mg10 -0.00150 -0.00247 -0.00119
Sn1 -0.00009 0.00148 0.00337
Sn2 0.00128 -0.00301 -0.00495
Sn3 0.00124 0.00141 -0.00429
Sn4 -0.00028 0.00186 -0.00571
Sn5 0.00116 0.00349 -0.00306
Sn6 0.00193 -0.00226 -0.00352
Sn7 -0.00078 -0.00144 -0.00427
Sn8 -0.00299 -0.00157 -0.00468

F17 moved by -0.00138 -0.00004 -0.01494
O1 -0.00063 0.00230 -0.00570
O2 -0.00200 -0.00217 -0.00377
O3 0.00362 -0.00084 -0.01534
O4 0.00081 0.00377 -0.00430
F1 0.00037 -0.00777 0.00168
F2 -0.00068 -0.00235 0.00187
F3 -0.00012 -0.00073 -0.00018
F4 -0.01386 -0.00441 -0.04267
F5 0.00031 -0.00092 0.00210
F6 -0.00322 -0.00179 0.00470
F7 -0.00031 -0.00171 -0.00167
F8 0.00186 -0.00319 -0.00358
F9 0.00097 0.00068 -0.00355
F10 0.00071 0.00017 -0.00250
F11 0.00005 -0.00096 -0.00080
F12 0.00187 -0.00133 -0.00206
F13 0.00054 0.00111 -0.00357
F14 0.01496 0.00823 -0.00721
F15 -0.00087 -0.00443 -0.00090
F16 -0.00045 -0.00135 0.00212
F17 0.02040 -0.00474 0.10888
F18 0.00017 -0.00062 0.00188
F19 -0.00401 0.01220 0.00525
F20 -0.00023 0.00067 0.00159
F21 0.00113 0.00326 -0.00002
F22 -0.00030 -0.00068 0.00003
F23 -0.00015 -0.00122 -0.00009
F24 -0.00061 0.00018 -0.00158
F25 0.00466 0.00415 -0.00118
F26 -0.00177 -0.00429 -0.00002
F27 -0.00030 -0.00008 -0.00087
F28 -0.00105 0.00094 -0.00239
Mg1 0.00026 -0.00048 -0.00430
Mg2 -0.00052 -0.00024 -0.01756
Mg3 0.00325 -0.00426 -0.02395
Mg4 0.00118 0.00399 -0.00063
Mg5 -0.00028 0.00179 -0.00269
Mg6 -0.01535 0.00086 -0.02767
Mg7 -0.00019 0.00106 0.00355
Mg8 -0.00012 0.00402 0.01013
Mg9 -0.00021 0.00304 0.00049
Mg10 -0.00058 0.00194 0.00020
Sn1 -0.00114 -0.00501 0.00406
Sn2 -0.00464 0.00641 0.00596
Sn3 0.00107 0.00028 0.00294
Sn4 -0.00142 -0.00388 0.00653
Sn5 0.00099 0.00045 0.00248
Sn6 0.00112 0.00019 0.00381
Sn7 -0.00392 0.00289 0.00565
Sn8 -0.00135 -0.00512 0.00486

F18 moved by 0.01500 -0.00002 0.00004
O1 -0.00181 0.00129 -0.00087
O2 -0.00246 -0.00217 -0.00070
O3 -0.00234 -0.00240 -0.00349
O4 0.00143 0.00364 -0.00089
F1 0.00949 -0.00069 0.00133
F2 -0.00254 0.00045 -0.00035
F3 -0.00217 -0.00104 0.01597
F4 -0.00015 -0.00046 0.00052
F5 0.01992 -0.00197 0.00140
F6 0.00075 0.00027 -0.00046
F7 -0.00008 0.00047 -0.00042
F8 0.00081 -0.00098 0.00030
F9 0.00072 -0.00033 0.00008
F10 0.00070 0.00145 0.00084
F11 -0.00001 -0.00030 0.00051
F12 0.00143 -0.00123 -0.00092
F13 -0.00024 0.00012 -0.00071
F14 -0.00018 0.00116 0.00010
F15 0.00059 -0.00043 -0.00051
F16 -0.00058 -0.00182 0.00163
F17 0.00082 -0.00019 -0.00013
F18 -0.10847 0.00222 -0.01355
F19 0.00038 -0.00142 -0.00021
F20 0.00073 0.01641 0.00409
F21 0.00002 0.00216 -0.00105
F22 -0.00026 -0.00118 0.00129
F23 0.01891 -0.00824 -0.01687
F24 -0.00059 0.00017 0.00051
F25 0.00426 0.00273 -0.00212
F26 -0.00069 -0.00223 0.00041
F27 0.00018 0.00027 0.00088
F28 0.00052 -0.00047 0.00058
Mg1 0.01941 -0.01257 -0.00296
Mg2 -0.00166 -0.00154 0.00039
Mg3 -0.00022 0.00116 -0.00030
Mg4 0.01557 0.00042 -0.00360
Mg5 0.03125 0.00550 0.01393
Mg6 0.00034 -0.00004 -0.00009
Mg7 0.00023 0.00000 -0.00240
Mg8 -0.00034 0.00104 -0.00057
Mg9 -0.00117 0.00236 0.00079
Mg10 -0.00062 0.00004 -0.00023
Sn1 0.00192 -0.00191 0.00486
Sn2 -0.00196 0.00175 0.00099
Sn3 0.00091 0.00067 0.00100
Sn4 -0.00075 -0.00075 0.00005
Sn5 0.00100 0.00202 -0.00018
Sn6 0.00159 -0.00087 0.00033
Sn7 -0.00244 0.00074 0.00065
Sn8 -0.00212 -0.00327 0.00013

F18 moved by -0.01500 0.00002 -0.00004
O1 -0.00167 0.00162 -0.00112
O2 -0.00288 -0.00192 0.00054
O3 -0.00265 -0.00291 -0.00295
O4 0.00229 0.00292 -0.00137
F1 -0.00924 0.00012 -0.00079
F2 0.00255 0.00002 -0.00003
F3 0.00156 0.00177 -0.01651
F4 -0.00031 -0.00021 0.00034
F5 -0.01959 0.00085 -0.00222
F6 0.00132 -0.00011 0.00010
F7 0.00127 0.00021 0.00081
F8 0.00027 -0.00015 -0.00023
F9 0.00076 -0.00024 -0.00023
F10 0.00068 0.00148 0.00071
F11 0.00010 -0.00019 0.00073
F12 0.00119 -0.00072 -0.00068
F13 -0.00025 0.00043 -0.00078
F14 -0.00003 -0.00008 -0.00056
F15 -0.00011 -0.00042 0.00031
F16 0.00001 0.00048 -0.00051
F17 0.00035 -0.00001 -0.00011
F18 0.10575 -0.00457 0.01030
F19 -0.00073 0.00137 0.00002
F20 -0.00115 -0.01590 -0.00420
F21 0.00258 0.00223 -0.00084
F22 -0.00047 -0.00122 0.00137
F23 -0.01901 0.00746 0.01658
F24 0.00026 -0.00066 -0.00027
F25 0.00439 0.00268 0.00025
F26 -0.00058 -0.00222 0.00066
F27 -0.00087 -0.00035 0.00037
F28 0.00053 -0.00030 0.00049
Mg1 -0.02046 0.01471 0.00256
Mg2 0.00156 0.00193 -0.00108
Mg3 0.00056 -0.00116 0.00074
Mg4 -0.01600 -0.00128 0.00558
Mg5 -0.02618 -0.00476 -0.01157
Mg6 -0.00044 0.00004 -0.00015
Mg7 -0.00039 -0.00155 0.00165
Mg8 0.00011 0.00093 -0.00021
Mg9 0.00226 0.00252 0.00180
Mg10 -0.00145 -0.00058 -0.00069
Sn1 -0.00312 -0.00159 0.00258
Sn2 -0.00133 0.00155 0.00003
Sn3 0.00139 0.00103 -0.00242
Sn4 -0.00095 -0.00130 0.00072
Sn5 0.00116 0.00195 -0.00042
Sn6 0.00147 -0.00123 -0.00005
Sn7 -0.00224 0.00068 0.00071
Sn8 -0.00224 -0.00339 0.00002

F18 moved by 0.00004 0.01500 0.00000
O1 -0.00178 0.00137 -0.00060
O2 -0.00295 -0.00213 0.00054
O3 -0.00296 -0.00334 -0.00221
O4 0.00197 0.00279 -0.00065
F1 -0.00009 -0.00053 -0.00203
F2 -0.00033 0.01548 -0.00549
F3 -0.00247 -0.00797 -0.00657
F4 0.00020 0.00149 -0.00010
F5 -0.00238 -0.00326 -0.00190
F6 0.00065 0.00327 0.00000
F7 0.00075 0.00034 -0.00215
F8 0.00022 -0.00026 -0.00140
F9 0.00072 -0.00023 -0.00056
F10 0.00068 0.00138 0.00026
F11 0.00011 -0.00033 -0.00053
F12 0.00058 0.00102 -0.00086
F13 0.00017 0.00111 -0.00082
F14 -0.00073 0.00507 0.00040
F15 0.00031 0.00114 -0.00181
F16 -0.00221 0.00305 -0.00488
F17 0.00067 0.00284 0.00041
F18 0.00455 -0.11920 -0.00582
F19 -0.00086 0.00405 0.00088
F20 0.01585 0.03205 0.01095
F21 0.00227 0.00363 0.00612
F22 -0.00041 -0.00101 0.00013
F23 -0.00722 -0.00567 0.00703
F24 0.00035 -0.00116 -0.00010
F25 0.00367 0.00119 -0.00196
F26 0.00003 -0.00063 0.00075
F27 -0.00091 -0.00098 0.00039
F28 0.00009 0.00063 0.00035
Mg1 -0.01507 0.04697 0.00189
Mg2 -0.00179 -0.00884 0.00094
Mg3 0.00285 -0.00590 0.00271
Mg4 0.00065 0.01784 -0.00182
Mg5 0.00962 0.02303 0.00176
Mg6 -0.00127 -0.00855 -0.00111
Mg7 0.00027 0.00024 0.00188
Mg8 -0.00017 -0.00042 0.00126
Mg9 0.00121 0.00388 0.00591
Mg10 -0.00141 -0.00417 0.00193
Sn1 -0.00052 0.00322 -0.00037
Sn2 -0.00159 -0.00057 -0.00198
Sn3 0.00124 0.00203 -0.00226
Sn4 -0.00080 -0.00241 -0.00036
Sn5 0.00119 0.00289 0.00039
Sn6 0.00156 -0.00186 0.00064
Sn7 -0.00225 0.00002 0.00053
Sn8 -0.00225 -0.00263 0.00028

F18 moved by -0.00004 -0.01500 0.00000
O1 -0.00171 0.00153 -0.00139
O2 -0.00239 -0.00198 -0.00071
O3 -0.00204 -0.00197 -0.00424
O4 0.00175 0.00378 -0.00161
F1 0.00031 0.00012 0.00249
F2 0.00034 -0.01549 0.00532
F3 0.00196 0.00876 0.00583
F4 -0.00067 -0.00216 0.00098
F5 0.00284 0.00179 0.00125
F6 0.00142 -0.00311 -0.00038
F7 0.00044 0.00035 0.00254
F8 0.00087 -0.00084 0.00148
F9 0.00076 -0.00034 0.00041
F10 0.00070 0.00156 0.00129
F11 -0.00001 -0.00016 0.00176
F12 0.00203 -0.00296 -0.00075
F13 -0.00066 -0.00056 -0.00066
F14 0.00053 -0.00399 -0.00083
F15 0.00018 -0.00202 0.00159
F16 0.00155 -0.00434 0.00592
F17 0.00050 -0.00302 -0.00065
F18 -0.00155 0.11485 0.00463
F19 0.00050 -0.00410 -0.00107
F20 -0.01553 -0.03058 -0.01067
F21 0.00033 0.00068 -0.00817
F22 -0.00031 -0.00139 0.00253
F23 0.00738 0.00454 -0.00784
F24 -0.00067 0.00067 0.00033
F25 0.00498 0.00423 0.00014
F26 -0.00130 -0.00382 0.00031
F27 0.00022 0.00089 0.00086
F28 0.00097 -0.00140 0.00072
Mg1 0.01189 -0.04167 -0.00207
Mg2 0.00164 0.00920 -0.00159
Mg3 -0.00259 0.00583 -0.00228
Mg4 -0.00126 -0.01869 0.00393
Mg5 -0.00901 -0.02343 -0.00162
Mg6 0.00122 0.00857 0.00087
Mg7 -0.00044 -0.00181 -0.00261
Mg8 -0.00006 0.00238 -0.00205
Mg9 -0.00009 0.00109 -0.00340
Mg10 -0.00068 0.00361 -0.00280
Sn1 -0.00070 -0.00676 0.00782
Sn2 -0.00170 0.00385 0.00301
Sn3 0.00106 -0.00031 0.00088
Sn4 -0.00090 0.00037 0.00111
Sn5 0.00096 0.00109 -0.00098
Sn6 0.00149 -0.00023 -0.00035
Sn7 -0.00243 0.00140 0.00083
Sn8 -0.00209 -0.00403 -0.00013

F18 moved by 0.00138 0.00004 0.01494
O1 -0.00177 0.00015 0.00228
O2 -0.00453 -0.00228 0.00415
O3 -0.00148 -0.00055 -0.00131
O4 -0.00044 0.00558 0.00194
F1 0.00087 -0.00222 -0.00225
F2 -0.00033 -0.00628 -0.00134
F3 0.01323 -0.00359 0.04196
F4 -0.00031 -0.00132 0.00026
F5 0.00418 -0.00296 -0.00433
F6 0.00100 -0.00037 -0.00213
F7 -0.00070 -0.00199 0.00331
F8 0.00140 -0.00250 0.00153
F9 0.00065 -0.00109 0.00257
F10 0.00071 0.00247 0.00327
F11 -0.00010 -0.00016 0.00176
F12 0.00110 -0.00061 -0.00049
F13 0.00004 0.00043 0.00054
F14 0.00009 -0.00015 -0.00052
F15 0.00042 -0.00159 -0.00126
F16 0.00081 -0.00454 0.00202
F17 0.00060 -0.00043 -0.00200
F18 -0.02147 -0.00453 -0.10983
F19 -0.00005 0.00002 -0.00172
F20 0.00352 0.01161 -0.00534
F21 0.00199 0.00511 0.00244
F22 -0.00021 -0.00222 0.00291
F23 -0.01430 0.00665 0.00565
F24 -0.00075 0.00068 0.00288
F25 0.00444 0.00294 0.00070
F26 -0.00033 -0.00163 0.00107
F27 0.00110 0.00129 0.00341
F28 0.00055 -0.00065 0.00165
Mg1 -0.00126 0.00322 0.01706
Mg2 -0.00065 -0.00018 0.00325
Mg3 -0.00104 0.00361 0.00162
Mg4 -0.00465 -0.00626 0.02832
Mg5 0.01977 0.00185 0.03031
Mg6 0.00058 0.00182 0.00226
Mg7 -0.00001 0.00172 -0.00994
Mg8 -0.00004 0.00272 -0.00352
Mg9 -0.00012 0.00490 -0.00015
Mg10 -0.00039 0.00113 -0.00027
Sn1 0.00022 -0.00567 -0.00352
Sn2 -0.00209 -0.00020 0.00108
Sn3 0.00167 -0.00179 -0.00605
Sn4 -0.00071 -0.00110 -0.00274
Sn5 0.00167 0.00379 -0.00309
Sn6 0.00143 -0.00134 -0.00218
Sn7 -0.00241 -0.00027 -0.00238
Sn8 -0.00184 -0.00326 -0.00387

F18 moved by -0.00138 -0.00004 -0.01494
O1 -0.00172 0.00278 -0.00431
O2 -0.00079 -0.00181 -0.00435
O3 -0.00355 -0.00482 -0.00512
O4 0.00421 0.00093 -0.00422
F1 -0.00064 0.00180 0.00265
F2 0.00033 0.00670 0.00095
F3 -0.01308 0.00416 -0.04086
F4 -0.00015 0.00065 0.00058
F5 -0.00375 0.00157 0.00374
F6 0.00108 0.00053 0.00178
F7 0.00186 0.00264 -0.00295
F8 -0.00030 0.00135 -0.00148
F9 0.00083 0.00051 -0.00272
F10 0.00067 0.00045 -0.00173
F11 0.00020 -0.00032 -0.00052
F12 0.00152 -0.00134 -0.00110
F13 -0.00053 0.00012 -0.00203
F14 -0.00029 0.00123 0.00004
F15 0.00007 0.00071 0.00109
F16 -0.00145 0.00325 -0.00089
F17 0.00056 0.00024 0.00178
F18 0.02138 0.00588 0.10659
F19 -0.00030 -0.00011 0.00151
F20 -0.00380 -0.01123 0.00507
F21 0.00060 -0.00084 -0.00442
F22 -0.00052 -0.00017 -0.00025
F23 0.01420 -0.00758 -0.00642
F24 0.00040 -0.00115 -0.00264
F25 0.00422 0.00249 -0.00253
F26 -0.00094 -0.00283 0.00000
F27 -0.00176 -0.00136 -0.00215
F28 0.00051 -0.00011 -0.00058
Mg1 0.00071 -0.00248 -0.01768
Mg2 0.00054 0.00062 -0.00396
Mg3 0.00134 -0.00368 -0.00112
Mg4 0.00332 0.00450 -0.02518
Mg5 -0.01783 -0.00186 -0.02985
Mg6 -0.00066 -0.00182 -0.00250
Mg7 -0.00014 -0.00322 0.00914
Mg8 -0.00019 -0.00073 0.00277
Mg9 0.00124 0.00000 0.00260
Mg10 -0.00170 -0.00167 -0.00067
Sn1 -0.00147 0.00226 0.01105
Sn2 -0.00118 0.00351 -0.00013
Sn3 0.00063 0.00346 0.00470
Sn4 -0.00099 -0.00095 0.00355
Sn5 0.00047 0.00013 0.00250
Sn6 0.00162 -0.00075 0.00246
Sn7 -0.00227 0.00171 0.00374
Sn8 -0.00251 -0.00339 0.00404

F19 moved by 0.01500 -0.00002 0.00004
O1 -0.00184 0.00141 -0.00077
O2 -0.00268 -0.00206 0.00014
O3 -0.00283 -0.00278 -0.00270
O4 0.00199 0.00325 -0.00104
F1 0.00004 -0.00086 -0.00013
F2 0.00033 0.00079 0.00006
F3 -0.00007 0.00027 -0.00015
F4 -0.00210 -0.00033 -0.00013
F5 -0.00066 0.00230 0.00104
F6 0.01335 0.00693 -0.00917
F7 0.00053 0.00028 0.00020
F8 0.00057 -0.00056 -0.00002
F9 0.00073 -0.00030 0.00001
F10 0.00069 0.00151 0.00083
F11 0.00034 -0.00020 0.00070
F12 0.00067 -0.00065 -0.00102
F13 -0.00008 0.00048 -0.00067
F14 0.00911 0.00083 -0.00020
F15 0.00425 -0.00004 0.00541
F16 -0.00094 -0.00272 -0.00539
F17 0.00169 -0.01660 0.00363
F18 0.00073 -0.00077 0.00005
F19 -0.10169 0.03234 -0.00112
F20 0.02173 0.00053 0.00025
F21 0.00130 0.00232 -0.00108
F22 -0.00062 -0.00119 0.00143
F23 -0.00261 -0.00089 -0.00047
F24 -0.00019 -0.00024 0.00015
F25 0.00449 0.00289 -0.00066
F26 -0.00021 -0.00216 0.00039
F27 -0.00038 -0.00014 0.00071
F28 0.00050 -0.00037 0.00055
Mg1 0.01953 -0.01669 -0.00648
Mg2 0.02754 -0.00671 0.00905
Mg3 -0.00149 0.00132 0.00212
Mg4 0.00033 0.00018 0.00063
Mg5 -0.00109 -0.00184 0.00078
Mg6 0.01366 0.00022 -0.00028
Mg7 -0.00008 -0.00068 -0.00048
Mg8 -0.00007 0.00095 -0.00032
Mg9 0.00272 0.00167 -0.00025
Mg10 -0.00319 0.00038 0.00219
Sn1 -0.00079 -0.00166 0.00381
Sn2 -0.00139 0.00160 -0.00074
Sn3 0.00137 0.00088 -0.00093
Sn4 -0.00134 -0.00117 0.00001
Sn5 0.00110 0.00206 -0.00041
Sn6 0.00155 -0.00108 -0.00006
Sn7 -0.00228 0.00057 0.00057
Sn8 -0.00220 -0.00327 -0.00010

F19 moved by -0.01500 0.00002 -0.00004
O1 -0.00165 0.00149 -0.00121
O2 -0.00265 -0.00203 -0.00032
O3 -0.00217 -0.00255 -0.00373
O4 0.00174 0.00331 -0.00122
F1 0.00019 0.00040 0.00057
F2 -0.00033 -0.00039 -0.00042
F3 -0.00034 0.00041 -0.00023
F4 0.00165 -0.00040 0.00094
F5 0.00120 -0.00365 -0.00172
F6 -0.01118 -0.00655 0.00857
F7 0.00064 0.00039 0.00018
F8 0.00053 -0.00057 0.00009
F9 0.00076 -0.00027 -0.00015
F10 0.00068 0.00143 0.00071
F11 -0.00024 -0.00029 0.00053
F12 0.00193 -0.00130 -0.00058
F13 -0.00041 0.00007 -0.00082
F14 -0.00930 0.00039 -0.00019
F15 -0.00375 -0.00084 -0.00569
F16 0.00025 0.00139 0.00653
F17 -0.00034 0.01640 -0.00389
F18 -0.00038 0.00059 -0.00009
F19 0.10540 -0.03351 0.00324
F20 -0.02195 -0.00029 -0.00041
F21 0.00129 0.00206 -0.00085
F22 -0.00010 -0.00121 0.00123
F23 0.00270 -0.00001 -0.00031
F24 -0.00014 -0.00024 0.00009
F25 0.00416 0.00253 -0.00117
F26 -0.00106 -0.00228 0.00067
F27 -0.00030 0.00007 0.00055
F28 0.00055 -0.00039 0.00052
Mg1 -0.01987 0.01655 0.00568
Mg2 -0.03251 0.00846 -0.01139
Mg3 0.00174 -0.00140 -0.00164
Mg4 -0.00043 -0.00058 0.00067
Mg5 0.00164 0.00167 -0.00059
Mg6 -0.01343 0.00045 0.00010
Mg7 -0.00008 -0.00085 -0.00031
Mg8 -0.00017 0.00103 -0.00045
Mg9 -0.00164 0.00325 0.00275
Mg10 0.00114 -0.00091 -0.00307
Sn1 -0.00043 -0.00184 0.00365
Sn2 -0.00190 0.00169 0.00172
Sn3 0.00093 0.00083 -0.00045
Sn4 -0.00036 -0.00088 0.00072
Sn5 0.00105 0.00190 -0.00019
Sn6 0.00151 -0.00102 0.00034
Sn7 -0.00240 0.00085 0.00078
Sn8 -0.00215 -0.00338 0.00025

F19 moved by 0.00004 0.01500 0.00000
O1 -0.00208 0.00093 -0.00035
O2 -0.00204 -0.00259 -0.00167
O3 -0.00129 -0.00145 -0.00520
O4 0.00135 0.00434 -0.00108
F1 0.00072 0.00575 0.00023
F2 0.00064 0.00475 0.00046
F3 -0.00017 0.00257 -0.00174
F4 -0.00165 0.00804 0.00854
F5 0.00339 0.00760 0.00647
F6 0.00928 -0.00060 -0.00799
F7 0.00104 0.00267 0.00013
F8 -0.00030 0.00149 0.00134
F9 0.00071 0.00009 -0.00009
F10 0.00075 0.00193 0.00130
F11 -0.00007 -0.00066 0.00107
F12 0.00118 -0.00141 -0.00175
F13 -0.00104 -0.00087 -0.00015
F14 0.00022 -0.00036 0.00254
F15 0.00167 -0.00478 0.00029
F16 -0.00290 -0.00250 0.00857
F17 -0.01599 0.03348 -0.01109
F18 -0.00119 0.00400 0.00016
F19 0.03067 -0.14338 -0.00569
F20 -0.00053 -0.00109 0.00018
F21 0.00122 0.00387 -0.00169
F22 -0.00023 -0.00175 0.00232
F23 0.00055 0.01534 -0.00783
F24 -0.00027 -0.00003 -0.00009
F25 0.00510 0.00386 0.00045
F26 -0.00065 -0.00266 -0.00011
F27 -0.00033 0.00019 0.00025
F28 0.00150 -0.00162 0.00135
Mg1 -0.01570 0.04311 0.01129
Mg2 -0.00881 0.02576 -0.00226
Mg3 0.00330 -0.00789 -0.00389
Mg4 0.00121 -0.00943 0.00141
Mg5 -0.00346 -0.00843 0.00173
Mg6 0.00106 0.02000 -0.00020
Mg7 -0.00001 -0.00296 0.00031
Mg8 -0.00029 -0.00083 -0.00468
Mg9 -0.00076 0.00334 -0.00472
Mg10 -0.00065 0.00482 0.00178
Sn1 -0.00103 -0.00471 0.00304
Sn2 -0.00218 0.00009 0.00543
Sn3 0.00058 0.00161 0.00280
Sn4 -0.00044 0.00192 -0.00150
Sn5 0.00077 0.00203 -0.00060
Sn6 0.00172 0.00022 0.00000
Sn7 -0.00262 0.00061 0.00087
Sn8 -0.00193 -0.00444 0.00004

F19 moved by -0.00004 -0.01500 0.00000
O1 -0.00140 0.00198 -0.00166
O2 -0.00330 -0.00151 0.00151
O3 -0.00370 -0.00388 -0.00124
O4 0.00238 0.00221 -0.00119
F1 -0.00050 -0.00622 0.00020
F2 -0.00062 -0.00436 -0.00081
F3 -0.00024 -0.00187 0.00136
F4 0.00117 -0.00858 -0.00755
F5 -0.00298 -0.00912 -0.00730
F6 -0.00714 0.00069 0.00758
F7 0.00014 -0.00201 0.00027
F8 0.00138 -0.00262 -0.00125
F9 0.00077 -0.00066 -0.00005
F10 0.00063 0.00101 0.00026
F11 0.00017 0.00018 0.00018
F12 0.00144 -0.00055 0.00015
F13 0.00054 0.00141 -0.00133
F14 -0.00041 0.00137 -0.00301
F15 -0.00113 0.00393 -0.00041
F16 0.00228 0.00124 -0.00742
F17 0.01658 -0.03268 0.01044
F18 0.00159 -0.00416 -0.00021
F19 -0.03435 0.14380 0.00726
F20 0.00035 0.00173 -0.00032
F21 0.00138 0.00051 -0.00024
F22 -0.00049 -0.00065 0.00036
F23 -0.00047 -0.01676 0.00728
F24 -0.00007 -0.00043 0.00033
F25 0.00354 0.00157 -0.00229
F26 -0.00063 -0.00180 0.00118
F27 -0.00035 -0.00025 0.00101
F28 -0.00044 0.00083 -0.00028
Mg1 0.01754 -0.04619 -0.01344
Mg2 0.00848 -0.02542 0.00153
Mg3 -0.00296 0.00787 0.00431
Mg4 -0.00135 0.00905 -0.00011
Mg5 0.00413 0.00815 -0.00155
Mg6 0.00034 -0.01697 0.00019
Mg7 -0.00016 0.00142 -0.00111
Mg8 0.00006 0.00282 0.00387
Mg9 0.00187 0.00152 0.00724
Mg10 -0.00144 -0.00533 -0.00273
Sn1 -0.00020 0.00121 0.00442
Sn2 -0.00111 0.00322 -0.00438
Sn3 0.00173 0.00005 -0.00422
Sn4 -0.00126 -0.00395 0.00229
Sn5 0.00138 0.00192 0.00000
Sn6 0.00134 -0.00232 0.00027
Sn7 -0.00206 0.00083 0.00048
Sn8 -0.00242 -0.00223 0.00011

F19 moved by 0.00138 0.00004 0.01494
O1 -0.00237 0.00091 0.00266
O2 -0.00392 -0.00158 0.00443
O3 -0.00277 -0.00266 -0.00125
O4 0.00141 0.00378 0.00035
F1 -0.00024 -0.00034 -0.00122
F2 0.00028 0.00081 -0.00151
F3 -0.00013 0.00024 -0.00115
F4 -0.00178 0.00715 0.00229
F5 0.00200 0.00540 -0.00076
F6 -0.00450 -0.00477 -0.00075
F7 0.00087 0.00077 0.00034
F8 0.00001 0.00018 0.00037
F9 0.00072 -0.00083 0.00119
F10 0.00068 0.00209 0.00205
F11 -0.00007 0.00053 0.00368
F12 0.00180 -0.00256 0.00069
F13 0.00007 0.00090 0.00060
F14 0.00174 0.00261 -0.00263
F15 0.00509 0.00021 0.00565
F16 -0.00475 0.00437 0.01094
F17 0.00450 -0.01199 -0.00548
F18 0.00012 0.00085 -0.00162
F19 -0.01139 -0.00376 -0.05894
F20 0.00226 0.00003 -0.00483
F21 0.00134 0.00168 -0.00080
F22 -0.00033 -0.00185 0.00414
F23 -0.00046 -0.00588 -0.00183
F24 0.00119 -0.00169 0.00143
F25 0.00478 0.00365 0.00020
F26 -0.00085 -0.00310 0.00190
F27 -0.00122 -0.00145 0.00160
F28 0.00055 0.00005 0.00163
Mg1 -0.00479 0.01291 0.01894
Mg2 0.01386 -0.00228 0.02180
Mg3 0.00064 -0.00189 0.00457
Mg4 -0.00054 -0.00007 0.00296
Mg5 0.00030 -0.00061 0.00487
Mg6 0.00006 -0.00280 0.01586
Mg7 -0.00001 -0.00044 -0.00112
Mg8 -0.00004 -0.00055 -0.00316
Mg9 -0.00051 -0.00167 -0.00435
Mg10 -0.00061 0.00285 -0.00540
Sn1 -0.00088 -0.00234 0.00237
Sn2 -0.00168 0.00362 -0.00119
Sn3 0.00153 0.00269 -0.00492
Sn4 -0.00073 -0.00162 -0.00390
Sn5 0.00150 0.00256 -0.00364
Sn6 0.00162 -0.00157 -0.00350
Sn7 -0.00225 0.00043 -0.00153
Sn8 -0.00209 -0.00299 -0.00205

F19 moved by -0.00138 -0.00004 -0.01494
O1 -0.00111 0.00200 -0.00465
O2 -0.00143 -0.00251 -0.00457
O3 -0.00225 -0.00267 -0.00516
O4 0.00232 0.00277 -0.00260
F1 0.00047 -0.00013 0.00165
F2 -0.00027 -0.00044 0.00114
F3 -0.00029 0.00046 0.00074
F4 0.00130 -0.00770 -0.00142
F5 -0.00153 -0.00683 0.00010
F6 0.00661 0.00495 0.00044
F7 0.00031 -0.00009 0.00003
F8 0.00107 -0.00131 -0.00031
F9 0.00076 0.00025 -0.00134
F10 0.00070 0.00084 -0.00050
F11 0.00017 -0.00101 -0.00245
F12 0.00082 0.00063 -0.00229
F13 -0.00056 -0.00034 -0.00208
F14 -0.00192 -0.00152 0.00213
F15 -0.00473 -0.00108 -0.00596
F16 0.00428 -0.00584 -0.01007
F17 -0.00328 0.01172 0.00537
F18 0.00025 -0.00099 0.00158
F19 0.01150 0.00386 0.05860
F20 -0.00247 0.00056 0.00470
F21 0.00126 0.00269 -0.00111
F22 -0.00039 -0.00056 -0.00148
F23 0.00054 0.00490 0.00105
F24 -0.00151 0.00119 -0.00118
F25 0.00387 0.00176 -0.00203
F26 -0.00042 -0.00134 -0.00082
F27 0.00053 0.00135 -0.00033
F28 0.00050 -0.00082 -0.00056
Mg1 0.00425 -0.01215 -0.01919
Mg2 -0.01462 0.00284 -0.02242
Mg3 -0.00034 0.00186 -0.00406
Mg4 0.00043 -0.00034 -0.00163
Mg5 0.00031 0.00032 -0.00469
Mg6 -0.00016 0.00276 -0.01602
Mg7 -0.00015 -0.00109 0.00035
Mg8 -0.00019 0.00251 0.00238
Mg9 0.00163 0.00663 0.00687
Mg10 -0.00147 -0.00343 0.00447
Sn1 -0.00034 -0.00114 0.00507
Sn2 -0.00160 -0.00034 0.00215
Sn3 0.00077 -0.00097 0.00352
Sn4 -0.00098 -0.00044 0.00466
Sn5 0.00066 0.00141 0.00304
Sn6 0.00143 -0.00054 0.00377
Sn7 -0.00243 0.00099 0.00288
Sn8 -0.00226 -0.00366 0.00219

F20 moved by 0.01500 -0.00002 0.00004
O1 -0.00173 0.00143 -0.00080
O2 -0.00280 -0.00204 0.00013
O3 -0.00243 -0.00259 -0.00311
O4 0.00173 0.00329 -0.00103
F1 0.00042 -0.00081 0.00043
F2 -0.00006 0.00081 -0.00053
F3 -0.00214 0.00038 -0.00082
F4 -0.00010 -0.00026 0.00046
F5 0.01270 -0.00723 -0.00933
F6 0.00021 -0.00264 0.00112
F7 0.00062 0.00033 0.00012
F8 0.00048 -0.00050 0.00002
F9 0.00075 -0.00031 -0.00004
F10 0.00068 0.00147 0.00081
F11 -0.00022 -0.00027 0.00072
F12 0.00159 -0.00118 -0.00065
F13 -0.00027 0.00028 -0.00072
F14 -0.00275 0.00090 -0.00034
F15 -0.00040 0.00160 -0.00609
F16 0.00351 -0.00093 0.00591
F17 0.00112 0.00058 -0.00006
F18 0.00121 0.01561 0.00349
F19 0.02166 -0.00038 0.00024
F20 -0.10550 -0.03293 -0.00276
F21 0.00135 0.00220 -0.00052
F22 -0.00008 -0.00124 0.00140
F23 0.00935 -0.00084 -0.00037
F24 0.00002 -0.00046 0.00020
F25 0.00392 0.00238 -0.00140
F26 -0.00075 -0.00198 0.00051
F27 -0.00037 -0.00005 0.00064
F28 0.00049 -0.00029 0.00059
Mg1 0.03156 0.00854 0.01088
Mg2 0.01972 0.01799 -0.00692
Mg3 0.00054 -0.00042 0.00023
Mg4 -0.00173 -0.00159 0.00263
Mg5 0.01428 -0.00116 0.00006
Mg6 -0.00140 0.00173 0.00053
Mg7 -0.00003 -0.00073 -0.00027
Mg8 -0.00012 0.00090 -0.00043
Mg9 -0.00184 0.00183 0.00394
Mg10 0.00088 0.00034 -0.00169
Sn1 -0.00034 -0.00167 0.00295
Sn2 -0.00183 0.00156 0.00055
Sn3 0.00065 0.00102 -0.00106
Sn4 -0.00063 -0.00106 0.00017
Sn5 0.00110 0.00205 -0.00045
Sn6 0.00153 -0.00111 0.00007
Sn7 -0.00231 0.00067 0.00057
Sn8 -0.00220 -0.00323 0.00003

F20 moved by -0.01500 0.00002 -0.00004
O1 -0.00175 0.00148 -0.00121
O2 -0.00255 -0.00205 -0.00028
O3 -0.00258 -0.00274 -0.00332
O4 0.00200 0.00326 -0.00123
F1 -0.00020 0.00033 0.00001
F2 0.00008 -0.00042 0.00018
F3 0.00175 0.00038 0.00038
F4 -0.00037 -0.00040 0.00041
F5 -0.01211 0.00564 0.00841
F6 0.00191 0.00278 -0.00148
F7 0.00057 0.00034 0.00027
F8 0.00060 -0.00063 0.00005
F9 0.00074 -0.00027 -0.00010
F10 0.00070 0.00146 0.00074
F11 0.00032 -0.00021 0.00052
F12 0.00102 -0.00076 -0.00095
F13 -0.00023 0.00027 -0.00076
F14 0.00256 0.00008 -0.00016
F15 0.00082 -0.00248 0.00591
F16 -0.00411 -0.00040 -0.00486
F17 0.00003 -0.00075 -0.00019
F18 -0.00066 -0.01574 -0.00355
F19 -0.02202 0.00060 -0.00046
F20 0.10961 0.03467 0.00512
F21 0.00125 0.00218 -0.00140
F22 -0.00064 -0.00116 0.00126
F23 -0.00925 -0.00029 -0.00031
F24 -0.00035 -0.00003 0.00005
F25 0.00472 0.00304 -0.00044
F26 -0.00052 -0.00247 0.00056
F27 -0.00032 -0.00003 0.00062
F28 0.00057 -0.00048 0.00048
Mg1 -0.03727 -0.00902 -0.01317
Mg2 -0.01960 -0.01655 0.00590
Mg3 -0.00021 0.00038 0.00023
Mg4 0.00156 0.00122 -0.00130
Mg5 -0.01338 0.00024 0.00018
Mg6 0.00126 -0.00180 -0.00077
Mg7 -0.00013 -0.00080 -0.00050
Mg8 -0.00011 0.00108 -0.00035
Mg9 0.00298 0.00307 -0.00140
Mg10 -0.00298 -0.00088 0.00077
Sn1 -0.00088 -0.00182 0.00450
Sn2 -0.00145 0.00174 0.00045
Sn3 0.00166 0.00068 -0.00037
Sn4 -0.00107 -0.00099 0.00061
Sn5 0.00105 0.00192 -0.00015
Sn6 0.00152 -0.00100 0.00020
Sn7 -0.00237 0.00076 0.00078
Sn8 -0.00215 -0.00342 0.00012

F20 moved by 0.00004 0.01500 0.00000
O1 -0.00226 0.00077 0.00060
O2 -0.00241 -0.00270 -0.00070
O3 -0.00207 -0.00172 -0.00367
O4 0.00147 0.00419 -0.00068
F1 -0.00052 0.00440 -0.00038
F2 -0.00057 0.00625 -0.00022
F3 0.00123 0.00901 -0.00856
F4 -0.00026 0.00189 0.00194
F5 -0.00778 -0.00182 0.00754
F6 -0.00215 0.00799 -0.00656
F7 0.00146 0.00241 -0.00119
F8 0.00007 0.00180 0.00001
F9 0.00069 0.00023 -0.00071
F10 0.00074 0.00182 0.00067
F11 -0.00012 -0.00092 -0.00045
F12 0.00040 0.00034 -0.00176
F13 -0.00015 0.00047 -0.00057
F14 -0.00048 0.01687 0.00762
F15 0.00299 -0.00267 -0.00833
F16 -0.00167 -0.00487 0.00026
F17 0.00205 0.00425 -0.00066
F18 0.01608 0.03077 0.00967
F19 0.00030 -0.00150 -0.00040
F20 -0.03609 -0.14677 0.00761
F21 0.00150 0.00345 -0.00013
F22 -0.00022 -0.00168 0.00094
F23 -0.00021 -0.00135 -0.00313
F24 0.00068 -0.00142 -0.00047
F25 0.00458 0.00268 0.00016
F26 0.00009 -0.00088 -0.00024
F27 -0.00133 -0.00127 -0.00021
F28 0.00052 -0.00019 0.00088
Mg1 0.00924 0.02665 0.00216
Mg2 0.01846 0.04889 -0.01445
Mg3 -0.00117 -0.00933 -0.00045
Mg4 -0.00339 -0.00828 0.00495
Mg5 0.00050 0.01858 0.00049
Mg6 0.00385 -0.00840 -0.00182
Mg7 0.00006 -0.00261 0.00410
Mg8 -0.00019 -0.00123 -0.00096
Mg9 -0.00004 0.00781 -0.00075
Mg10 0.00037 0.00042 0.00527
Sn1 -0.00086 -0.00313 0.00102
Sn2 -0.00199 -0.00135 0.00166
Sn3 0.00071 0.00384 0.00115
Sn4 -0.00031 -0.00024 -0.00319
Sn5 0.00091 0.00336 0.00014
Sn6 0.00178 -0.00081 0.00068
Sn7 -0.00237 -0.00032 0.00099
Sn8 -0.00208 -0.00370 0.00014

F20 moved by -0.00004 -0.01500 0.00000
O1 -0.00123 0.00215 -0.00259
O2 -0.00293 -0.00140 0.00052
O3 -0.00293 -0.00360 -0.00276
O4 0.00226 0.00237 -0.00158
F1 0.00076 -0.00487 0.00082
F2 0.00058 -0.00586 -0.00014
F3 -0.00166 -0.00846 0.00831
F4 -0.00020 -0.00256 -0.00107
F5 0.00832 0.00052 -0.00825
F6 0.00416 -0.00770 0.00606
F7 -0.00029 -0.00175 0.00159
F8 0.00102 -0.00293 0.00008
F9 0.00079 -0.00080 0.00058
F10 0.00064 0.00112 0.00089
F11 0.00022 0.00043 0.00170
F12 0.00221 -0.00230 0.00016
F13 -0.00035 0.00006 -0.00091
F14 0.00027 -0.01537 -0.00788
F15 -0.00251 0.00173 0.00816
F16 0.00111 0.00352 0.00094
F17 -0.00085 -0.00443 0.00041
F18 -0.01627 -0.03186 -0.01012
F19 -0.00062 0.00133 0.00019
F20 0.03240 0.14674 -0.00588
F21 0.00110 0.00093 -0.00181
F22 -0.00050 -0.00073 0.00174
F23 0.00031 0.00042 0.00238
F24 -0.00101 0.00094 0.00072
F25 0.00407 0.00275 -0.00199
F26 -0.00136 -0.00358 0.00130
F27 0.00066 0.00120 0.00147
F28 0.00054 -0.00060 0.00020
Mg1 -0.01007 -0.02563 -0.00265
Mg2 -0.01605 -0.04427 0.01200
Mg3 0.00144 0.00926 0.00090
Mg4 0.00331 0.00786 -0.00368
Mg5 0.00164 -0.02199 -0.00014
Mg6 -0.00386 0.00843 0.00159
Mg7 -0.00023 0.00107 -0.00491
Mg8 -0.00005 0.00322 0.00016
Mg9 0.00115 -0.00292 0.00322
Mg10 -0.00245 -0.00090 -0.00617
Sn1 -0.00037 -0.00039 0.00646
Sn2 -0.00130 0.00465 -0.00063
Sn3 0.00159 -0.00216 -0.00253
Sn4 -0.00138 -0.00177 0.00394
Sn5 0.00124 0.00059 -0.00075
Sn6 0.00128 -0.00127 -0.00041
Sn7 -0.00231 0.00175 0.00036
Sn8 -0.00226 -0.00297 0.00001

F20 moved by 0.00138 0.00004 0.01494
O1 -0.00272 0.00066 0.00338
O2 -0.00354 -0.00186 0.00361
O3 -0.00256 -0.00246 -0.00157
O4 0.00132 0.00392 0.00038
F1 0.00037 -0.00078 -0.00118
F2 -0.00037 0.00034 -0.00156
F3 -0.00178 -0.00731 0.00161
F4 -0.00016 -0.00020 -0.00052
F5 -0.00548 0.00412 -0.00052
F6 0.00273 -0.00533 -0.00093
F7 0.00007 -0.00038 0.00052
F8 0.00082 -0.00099 0.00019
F9 0.00072 -0.00084 0.00122
F10 0.00069 0.00207 0.00198
F11 0.00007 0.00048 0.00349
F12 0.00171 -0.00221 0.00026
F13 0.00102 0.00166 0.00047
F14 -0.00057 0.00615 -0.00156
F15 -0.00448 -0.00534 0.01050
F16 0.00435 -0.00098 0.00639
F17 0.00051 -0.00099 -0.00176
F18 0.00449 0.01223 -0.00523
F19 0.00218 0.00014 -0.00487
F20 -0.01355 0.00336 -0.06059
F21 0.00136 0.00185 -0.00064
F22 -0.00046 -0.00188 0.00425
F23 0.00192 -0.00258 -0.00286
F24 0.00020 -0.00089 0.00154
F25 0.00478 0.00393 0.00050
F26 -0.00083 -0.00323 0.00186
F27 -0.00032 -0.00049 0.00179
F28 -0.00031 0.00095 0.00140
Mg1 0.01594 0.00378 0.02246
Mg2 -0.00470 -0.01266 0.01903
Mg3 -0.00039 -0.00024 0.00253
Mg4 0.00042 0.00155 0.00515
Mg5 0.00052 0.00274 0.01607
Mg6 0.00008 0.00038 0.00462
Mg7 0.00002 0.00071 -0.00317
Mg8 -0.00006 0.00063 -0.00110
Mg9 0.00142 -0.00077 -0.00382
Mg10 -0.00227 0.00345 -0.00546
Sn1 -0.00112 -0.00287 0.00179
Sn2 -0.00153 0.00293 -0.00038
Sn3 0.00127 0.00151 -0.00498
Sn4 -0.00047 -0.00276 -0.00381
Sn5 0.00124 0.00262 -0.00367
Sn6 0.00188 -0.00148 -0.00335
Sn7 -0.00233 0.00042 -0.00140
Sn8 -0.00203 -0.00307 -0.00209

F20 moved by -0.00138 -0.00004 -0.01494
O1 -0.00077 0.00224 -0.00535
O2 -0.00180 -0.00224 -0.00377
O3 -0.00245 -0.00287 -0.00485
O4 0.00241 0.00264 -0.00263
F1 -0.00015 0.00033 0.00161
F2 0.00038 0.00004 0.00120
F3 0.00135 0.00789 -0.00200
F4 -0.00031 -0.00047 0.00136
F5 0.00600 -0.00553 -0.00010
F6 -0.00067 0.00553 0.00059
F7 0.00111 0.00105 -0.00015
F8 0.00026 -0.00015 -0.00013
F9 0.00076 0.00027 -0.00136
F10 0.00069 0.00087 -0.00043
F11 0.00002 -0.00096 -0.00225
F12 0.00091 0.00028 -0.00185
F13 -0.00149 -0.00110 -0.00195
F14 0.00036 -0.00508 0.00106
F15 0.00513 0.00462 -0.01095
F16 -0.00508 -0.00035 -0.00538
F17 0.00066 0.00079 0.00153
F18 -0.00408 -0.01233 0.00530
F19 -0.00253 -0.00025 0.00466
F20 0.01391 -0.00295 0.06032
F21 0.00124 0.00252 -0.00127
F22 -0.00026 -0.00053 -0.00159
F23 -0.00181 0.00158 0.00208
F24 -0.00053 0.00040 -0.00129
F25 0.00387 0.00149 -0.00232
F26 -0.00044 -0.00121 -0.00079
F27 -0.00036 0.00041 -0.00053
F28 0.00135 -0.00170 -0.00033
Mg1 -0.01731 -0.00302 -0.02284
Mg2 0.00467 0.01322 -0.01949
Mg3 0.00069 0.00020 -0.00205
Mg4 -0.00053 -0.00196 -0.00379
Mg5 0.00007 -0.00291 -0.01581
Mg6 -0.00016 -0.00034 -0.00486
Mg7 -0.00018 -0.00223 0.00239
Mg8 -0.00017 0.00134 0.00034
Mg9 -0.00031 0.00573 0.00631
Mg10 0.00020 -0.00402 0.00455
Sn1 -0.00011 -0.00062 0.00564
Sn2 -0.00176 0.00035 0.00136
Sn3 0.00103 0.00020 0.00357
Sn4 -0.00122 0.00069 0.00457
Sn5 0.00091 0.00136 0.00306
Sn6 0.00118 -0.00062 0.00362
Sn7 -0.00235 0.00100 0.00275
Sn8 -0.00232 -0.00358 0.00223

F21 moved by 0.01500 -0.00002 0.00004
O1 -0.00134 0.00014 -0.00024
O2 -0.00382 -0.00295 0.00056
O3 -0.00082 -0.00354 -0.00507
O4 0.00406 0.00555 -0.01035
F1 0.00046 -0.00018 0.00050
F2 -0.00070 0.00000 0.00045
F3 -0.00017 0.00045 0.00026
F4 -0.00025 -0.00045 0.00070
F5 0.00045 -0.00028 -0.00053
F6 0.00110 -0.00046 -0.00021
F7 0.00058 0.00038 0.00046
F8 0.00057 -0.00057 0.00028
F9 0.00069 -0.00020 -0.00043
F10 0.00103 0.00140 0.00061
F11 0.00010 -0.00037 0.00045
F12 0.00482 -0.00588 -0.00300
F13 -0.00032 0.00006 -0.00067
F14 -0.00012 0.00029 0.00012
F15 0.00019 -0.00047 -0.00045
F16 -0.00021 -0.00136 -0.00015
F17 -0.00034 -0.00040 0.00016
F18 -0.00111 0.00090 0.00079
F19 -0.00017 -0.00013 -0.00006
F20 -0.00006 0.00046 -0.00001
F21 -0.01106 0.02499 -0.01203
F22 -0.00011 -0.00148 0.00127
F23 -0.00008 -0.00027 0.00000
F24 0.00008 -0.00004 0.00053
F25 0.00107 0.00457 -0.00304
F26 0.00617 0.00251 0.00299
F27 -0.00036 0.00021 0.00094
F28 0.00064 -0.00069 0.00067
Mg1 -0.00017 -0.00004 0.00006
Mg2 -0.00013 0.00048 -0.00025
Mg3 -0.00019 0.00040 -0.00075
Mg4 0.00034 -0.00030 0.00024
Mg5 -0.00020 -0.00105 -0.00089
Mg6 0.00015 0.00037 -0.00045
Mg7 -0.00014 -0.00117 -0.00085
Mg8 -0.00014 0.00123 -0.00069
Mg9 -0.00040 0.00228 0.00209
Mg10 -0.00186 0.00034 0.00038
Sn1 0.01376 -0.02582 0.02327
Sn2 -0.01041 0.00000 0.00251
Sn3 0.00120 0.00059 -0.00145
Sn4 -0.00070 -0.00055 -0.00035
Sn5 0.00134 0.00337 0.00014
Sn6 0.00151 -0.00046 0.00049
Sn7 -0.00119 0.00198 0.00090
Sn8 -0.00374 -0.00386 0.00005

F21 moved by -0.01500 0.00002 -0.00004
O1 -0.00211 0.00270 -0.00174
O2 -0.00157 -0.00120 -0.00070
O3 -0.00418 -0.00165 -0.00163
O4 -0.00050 0.00106 0.00803
F1 -0.00023 -0.00026 -0.00004
F2 0.00071 0.00040 -0.00082
F3 -0.00024 0.00025 -0.00064
F4 -0.00020 -0.00022 0.00017
F5 0.00004 -0.00110 -0.00017
F6 0.00096 0.00061 -0.00014
F7 0.00060 0.00030 -0.00007
F8 0.00051 -0.00056 -0.00020
F9 0.00079 -0.00034 0.00027
F10 0.00035 0.00155 0.00094
F11 -0.00001 -0.00016 0.00074
F12 -0.00210 0.00373 0.00132
F13 -0.00018 0.00048 -0.00082
F14 -0.00009 0.00078 -0.00056
F15 0.00030 -0.00043 0.00024
F16 -0.00041 -0.00002 0.00124
F17 0.00151 0.00020 -0.00035
F18 0.00146 -0.00108 -0.00086
F19 -0.00018 0.00005 -0.00014
F20 -0.00016 0.00006 -0.00012
F21 0.01349 -0.02011 0.00996
F22 -0.00060 -0.00095 0.00139
F23 0.00017 -0.00072 -0.00074
F24 -0.00040 -0.00045 -0.00027
F25 0.00766 0.00095 0.00116
F26 -0.00759 -0.00720 -0.00208
F27 -0.00033 -0.00029 0.00033
F28 0.00041 -0.00009 0.00040
Mg1 -0.00048 0.00101 -0.00050
Mg2 0.00001 -0.00006 -0.00045
Mg3 0.00051 -0.00045 0.00116
Mg4 -0.00048 -0.00012 0.00107
Mg5 0.00083 0.00078 0.00106
Mg6 -0.00024 -0.00037 0.00018
Mg7 -0.00002 -0.00038 0.00005
Mg8 -0.00010 0.00075 -0.00010
Mg9 0.00144 0.00271 0.00047
Mg10 -0.00022 -0.00081 -0.00130
Sn1 -0.01444 0.02173 -0.01553
Sn2 0.00695 0.00363 -0.00108
Sn3 0.00110 0.00110 0.00002
Sn4 -0.00099 -0.00147 0.00110
Sn5 0.00083 0.00068 -0.00071
Sn6 0.00154 -0.00157 -0.00016
Sn7 -0.00352 -0.00059 0.00046
Sn8 -0.00058 -0.00287 0.00011

F21 moved by 0.00004 0.01500 0.00000
O1 -0.00405 0.00735 -0.00375
O2 0.00198 0.00225 -0.00239
O3 -0.00411 -0.01193 0.00737
O4 0.00493 -0.00654 -0.00082
F1 0.00007 -0.00176 -0.00079
F2 -0.00029 -0.00103 -0.00416
F3 -0.00013 -0.00034 -0.00088
F4 -0.00008 -0.00019 -0.00143
F5 -0.00013 -0.00060 0.00126
F6 0.00015 0.00572 -0.00290
F7 0.00056 -0.00017 -0.00104
F8 0.00047 -0.00099 -0.00126
F9 0.00096 -0.00226 0.00063
F10 0.00043 -0.00015 -0.00020
F11 0.00045 0.00319 0.00332
F12 0.00437 0.00502 0.00301
F13 0.00007 0.00105 -0.00083
F14 -0.00026 0.00160 -0.00265
F15 -0.00044 0.00247 0.00093
F16 0.00025 0.00336 0.00278
F17 0.00078 0.00057 -0.00124
F18 0.00014 0.00142 0.00301
F19 -0.00004 0.00164 -0.00062
F20 -0.00010 0.00152 -0.00041
F21 0.02397 -0.12297 0.08411
F22 -0.00121 0.00161 0.00092
F23 -0.00010 -0.00104 -0.00089
F24 -0.00109 -0.00048 -0.00183
F25 0.00439 0.00141 0.00104
F26 -0.00390 0.00596 0.00769
F27 -0.00018 -0.00059 -0.00046
F28 0.00009 0.00069 0.00009
Mg1 -0.00037 -0.00136 -0.00121
Mg2 0.00107 -0.00369 0.00150
Mg3 0.00110 0.00028 0.00442
Mg4 -0.00002 0.00320 0.00247
Mg5 -0.00004 0.00122 -0.00006
Mg6 -0.00125 -0.00325 0.00591
Mg7 0.00001 0.00095 0.00154
Mg8 0.00000 0.00093 0.00162
Mg9 0.00381 -0.00412 -0.00347
Mg10 -0.00076 -0.01140 -0.00350
Sn1 -0.02350 0.12783 -0.07735
Sn2 -0.00579 0.00053 -0.01482
Sn3 0.00124 0.00094 0.00200
Sn4 -0.00148 -0.00307 0.00323
Sn5 -0.00054 -0.00509 -0.00120
Sn6 0.00250 -0.00571 -0.00304
Sn7 -0.00112 0.00317 -0.00556
Sn8 -0.00277 0.00285 -0.00012

F21 moved by -0.00004 -0.01500 0.00000
O1 0.00055 -0.00442 0.00175
O2 -0.00730 -0.00633 0.00221
O3 -0.00087 0.00652 -0.01371
O4 -0.00121 0.01295 -0.00127
F1 0.00016 0.00130 0.00121
F2 0.00030 0.00146 0.00379
F3 -0.00028 0.00103 0.00048
F4 -0.00038 -0.00047 0.00228
F5 0.00062 -0.00080 -0.00194
F6 0.00194 -0.00568 0.00260
F7 0.00062 0.00084 0.00142
F8 0.00062 -0.00014 0.00132
F9 0.00052 0.00169 -0.00076
F10 0.00095 0.00308 0.00175
F11 -0.00035 -0.00368 -0.00209
F12 -0.00193 -0.00703 -0.00467
F13 -0.00056 -0.00049 -0.00066
F14 0.00006 -0.00051 0.00220
F15 0.00094 -0.00335 -0.00113
F16 -0.00086 -0.00472 -0.00166
F17 0.00038 -0.00073 0.00098
F18 0.00023 -0.00153 -0.00297
F19 -0.00032 -0.00171 0.00043
F20 -0.00012 -0.00100 0.00027
F21 -0.02042 0.12108 -0.07955
F22 0.00048 -0.00400 0.00173
F23 0.00019 0.00003 0.00014
F24 0.00075 -0.00001 0.00207
F25 0.00423 0.00404 -0.00287
F26 0.00286 -0.01048 -0.00672
F27 -0.00050 0.00050 0.00172
F28 0.00096 -0.00145 0.00098
Mg1 -0.00026 0.00236 0.00078
Mg2 -0.00122 0.00408 -0.00218
Mg3 -0.00080 -0.00036 -0.00395
Mg4 -0.00009 -0.00359 -0.00111
Mg5 0.00066 -0.00144 0.00027
Mg6 0.00119 0.00324 -0.00620
Mg7 -0.00018 -0.00248 -0.00231
Mg8 -0.00023 0.00104 -0.00239
Mg9 -0.00271 0.00907 0.00595
Mg10 -0.00134 0.01094 0.00262
Sn1 0.02120 -0.12457 0.07817
Sn2 0.00256 0.00253 0.01574
Sn3 0.00106 0.00076 -0.00339
Sn4 -0.00022 0.00102 -0.00246
Sn5 0.00268 0.00901 0.00065
Sn6 0.00056 0.00361 0.00333
Sn7 -0.00356 -0.00181 0.00690
Sn8 -0.00154 -0.00944 0.00025

F21 moved by 0.00138 0.00004 0.01494
O1 -0.00116 -0.00103 0.00190
O2 -0.00485 -0.00361 0.00274
O3 0.00412 -0.00201 -0.00506
O4 -0.00522 -0.00045 0.01397
F1 0.00013 0.00039 0.00167
F2 0.00050 -0.00138 0.00721
F3 -0.00002 0.00098 0.00230
F4 -0.00061 -0.00092 0.00237
F5 0.00082 0.00031 -0.00258
F6 0.00166 -0.00381 -0.00036
F7 0.00049 0.00043 0.00265
F8 0.00080 -0.00040 0.00230
F9 0.00074 0.00006 0.00144
F10 0.00054 0.00269 0.00321
F11 -0.00012 -0.00146 -0.00069
F12 0.00239 -0.00217 -0.00316
F13 -0.00031 0.00009 0.00021
F14 0.00022 -0.00103 0.00164
F15 0.00057 -0.00146 -0.00187
F16 -0.00052 -0.00259 -0.00213
F17 0.00030 -0.00075 -0.00102
F18 -0.00004 0.00721 0.00352
F19 -0.00029 -0.00076 0.00007
F20 0.00034 0.00113 0.00021
F21 -0.01019 0.08284 -0.09971
F22 0.00003 -0.00231 0.00115
F23 -0.00051 0.00080 0.00120
F24 0.00018 -0.00028 0.00198
F25 0.00260 0.00354 -0.00366
F26 -0.00302 -0.00160 -0.00143
F27 -0.00022 0.00031 0.00202
F28 0.00081 -0.00092 0.00162
Mg1 0.00081 -0.00185 0.00126
Mg2 -0.00088 0.00224 -0.00014
Mg3 -0.00197 0.00202 -0.00442
Mg4 0.00142 -0.00327 -0.00614
Mg5 -0.00162 -0.00355 -0.00190
Mg6 0.00153 0.00500 -0.00387
Mg7 -0.00018 -0.00155 -0.00450
Mg8 -0.00016 0.00124 -0.00420
Mg9 -0.00158 0.00526 0.00578
Mg10 -0.00112 0.00271 0.00385
Sn1 0.01554 -0.08293 0.07672
Sn2 -0.00259 0.00280 0.01581
Sn3 0.00124 0.00057 -0.00424
Sn4 -0.00048 -0.00002 -0.00305
Sn5 0.00193 0.00579 -0.00074
Sn6 0.00131 -0.00030 0.00038
Sn7 -0.00389 -0.00302 -0.00201
Sn8 0.00055 -0.00300 -0.00232

F21 moved by -0.00138 -0.00004 -0.01494
O1 -0.00232 0.00390 -0.00386
O2 -0.00053 -0.00050 -0.00286
O3 -0.00931 -0.00328 -0.00155
O4 0.00922 0.00720 -0.01676
F1 0.00010 -0.00084 -0.00122
F2 -0.00047 0.00171 -0.00734
F3 -0.00039 -0.00028 -0.00266
F4 0.00014 0.00024 -0.00149
F5 -0.00033 -0.00168 0.00187
F6 0.00042 0.00392 -0.00003
F7 0.00068 0.00024 -0.00224
F8 0.00029 -0.00074 -0.00221
F9 0.00075 -0.00064 -0.00156
F10 0.00084 0.00025 -0.00166
F11 0.00022 0.00098 0.00193
F12 0.00020 0.00027 0.00157
F13 -0.00018 0.00045 -0.00169
F14 -0.00042 0.00209 -0.00208
F15 -0.00008 0.00059 0.00164
F16 -0.00010 0.00126 0.00321
F17 0.00086 0.00056 0.00074
F18 0.00041 -0.00721 -0.00349
F19 -0.00006 0.00069 -0.00027
F20 -0.00055 -0.00058 -0.00034
F21 0.01315 -0.08349 0.10062
F22 -0.00075 -0.00009 0.00152
F23 0.00059 -0.00178 -0.00193
F24 -0.00050 -0.00020 -0.00171
F25 0.00607 0.00187 0.00182
F26 0.00178 -0.00280 0.00254
F27 -0.00046 -0.00038 -0.00075
F28 0.00025 0.00014 -0.00054
Mg1 -0.00143 0.00277 -0.00169
Mg2 0.00075 -0.00185 -0.00051
Mg3 0.00222 -0.00202 0.00483
Mg4 -0.00151 0.00282 0.00736
Mg5 0.00221 0.00326 0.00207
Mg6 -0.00158 -0.00491 0.00362
Mg7 0.00001 0.00000 0.00368
Mg8 -0.00008 0.00076 0.00339
Mg9 0.00268 -0.00032 -0.00322
Mg10 -0.00096 -0.00329 -0.00471
Sn1 -0.01718 0.08421 -0.07161
Sn2 -0.00072 0.00043 -0.01485
Sn3 0.00107 0.00111 0.00280
Sn4 -0.00121 -0.00201 0.00377
Sn5 0.00022 -0.00181 0.00015
Sn6 0.00174 -0.00180 -0.00012
Sn7 -0.00079 0.00448 0.00333
Sn8 -0.00493 -0.00373 0.00245

F22 moved by 0.01500 -0.00002 0.00004
O1 -0.00163 0.00658 -0.00838
O2 0.00546 0.00366 0.00350
O3 -0.00236 -0.00438 -0.00368
O4 0.00258 0.00098 -0.00174
F1 0.00011 -0.00027 0.00022
F2 0.00000 0.00015 -0.00013
F3 -0.00021 0.00029 -0.00026
F4 -0.00023 -0.00034 0.00059
F5 -0.00031 -0.00061 -0.00079
F6 0.00153 0.00000 -0.00023
F7 0.00053 0.00013 0.00025
F8 0.00061 -0.00076 0.00013
F9 0.00079 -0.00147 0.00003
F10 0.00070 0.00051 0.00088
F11 0.02586 -0.00129 0.00086
F12 0.00067 0.00116 -0.00023
F13 0.00123 0.00072 0.00086
F14 -0.00008 0.00066 -0.00043
F15 0.00158 -0.00193 -0.00465
F16 0.00163 -0.00095 0.00654
F17 0.00055 -0.00020 -0.00017
F18 0.00029 -0.00013 0.00013
F19 -0.00043 0.00010 -0.00004
F20 0.00017 0.00041 -0.00019
F21 0.00154 0.00133 -0.00058
F22 -0.04676 0.00122 0.00911
F23 -0.00001 -0.00049 -0.00039
F24 -0.00106 -0.00007 -0.00072
F25 0.00827 0.00903 -0.00311
F26 -0.00071 -0.00248 0.00040
F27 0.00011 -0.00014 0.00008
F28 -0.00017 -0.00020 0.00141
Mg1 -0.00008 0.00080 -0.00115
Mg2 -0.00014 0.00051 0.00076
Mg3 0.00008 0.00003 0.00013
Mg4 0.00001 -0.00010 0.00060
Mg5 0.00019 -0.00020 0.00030
Mg6 0.00004 -0.00005 -0.00019
Mg7 0.00001 -0.00008 0.00008
Mg8 -0.00016 0.00167 -0.00128
Mg9 0.01022 0.00709 -0.01230
Mg10 -0.00570 -0.00165 -0.00165
Sn1 -0.00260 -0.00143 0.00249
Sn2 -0.00085 0.00182 0.00082
Sn3 0.00201 -0.00017 -0.00105
Sn4 -0.00191 -0.00310 0.00097
Sn5 -0.00930 -0.00372 0.00615
Sn6 0.01250 -0.01402 0.00463
Sn7 -0.00260 0.00328 0.00161
Sn8 -0.00192 -0.00192 -0.00018

F22 moved by -0.01500 0.00002 -0.00004
O1 -0.00187 -0.00365 0.00627
O2 -0.01071 -0.00760 -0.00378
O3 -0.00263 -0.00099 -0.00275
O4 0.00115 0.00555 -0.00052
F1 0.00011 -0.00020 0.00021
F2 0.00002 0.00023 -0.00023
F3 -0.00021 0.00040 -0.00013
F4 -0.00023 -0.00033 0.00026
F5 0.00080 -0.00076 0.00008
F6 0.00054 0.00016 -0.00014
F7 0.00065 0.00054 0.00013
F8 0.00048 -0.00038 -0.00006
F9 0.00069 0.00087 -0.00016
F10 0.00068 0.00241 0.00067
F11 -0.02568 0.00104 0.00035
F12 0.00192 -0.00311 -0.00137
F13 -0.00170 -0.00016 -0.00231
F14 -0.00013 0.00043 -0.00003
F15 -0.00105 0.00106 0.00447
F16 -0.00227 -0.00038 -0.00535
F17 0.00062 0.00001 -0.00006
F18 0.00008 -0.00002 -0.00017
F19 0.00008 -0.00017 -0.00016
F20 -0.00039 0.00013 0.00005
F21 0.00106 0.00303 -0.00133
F22 0.04537 -0.00399 -0.00591
F23 0.00009 -0.00051 -0.00036
F24 0.00071 -0.00041 0.00095
F25 0.00041 -0.00365 0.00132
F26 -0.00055 -0.00195 0.00067
F27 -0.00078 0.00006 0.00116
F28 0.00121 -0.00056 -0.00032
Mg1 -0.00055 0.00015 0.00072
Mg2 0.00002 -0.00013 -0.00142
Mg3 0.00022 -0.00007 0.00033
Mg4 -0.00012 -0.00030 0.00071
Mg5 0.00043 -0.00006 -0.00010
Mg6 -0.00012 0.00005 -0.00004
Mg7 -0.00017 -0.00143 -0.00085
Mg8 -0.00007 0.00033 0.00049
Mg9 -0.00878 -0.00208 0.01450
Mg10 0.00364 0.00106 0.00065
Sn1 0.00138 -0.00206 0.00496
Sn2 -0.00244 0.00148 0.00018
Sn3 0.00029 0.00186 -0.00034
Sn4 0.00020 0.00102 -0.00020
Sn5 0.01148 0.00761 -0.00659
Sn6 -0.00938 0.01197 -0.00453
Sn7 -0.00207 -0.00182 -0.00025
Sn8 -0.00243 -0.00469 0.00031

F22 moved by 0.00004 0.01500 0.00000
O1 0.00375 -0.00458 -0.00325
O2 -0.00877 -0.01587 0.00296
O3 -0.00363 0.00440 -0.00153
O4 0.00244 0.01040 0.00179
F1 0.00009 0.00022 -0.00028
F2 -0.00002 0.00057 -0.00061
F3 -0.00020 0.00049 -0.00073
F4 -0.00021 -0.00010 -0.00058
F5 0.00015 -0.00052 -0.00271
F6 0.00109 -0.00032 -0.00034
F7 0.00067 0.00092 -0.00011
F8 0.00042 0.00017 -0.00037
F9 -0.00026 0.00264 -0.00011
F10 0.00133 0.00776 0.00296
F11 0.00164 -0.00369 0.00134
F12 0.00127 0.00424 0.00198
F13 -0.00393 0.00019 -0.00534
F14 -0.00008 0.00064 -0.00117
F15 -0.00005 -0.00265 0.00099
F16 -0.00177 -0.00298 -0.00123
F17 0.00059 -0.00003 -0.00064
F18 0.00021 0.00012 -0.00105
F19 -0.00016 -0.00059 -0.00076
F20 -0.00015 -0.00020 -0.00075
F21 0.00104 0.00497 -0.00205
F22 0.00245 -0.07125 0.05945
F23 0.00003 -0.00062 -0.00144
F24 0.00084 -0.00150 0.00159
F25 0.01143 0.01214 -0.00486
F26 0.00008 -0.00129 0.00235
F27 -0.00097 -0.00111 0.00175
F28 0.00184 -0.00027 -0.00164
Mg1 0.00001 0.00110 0.00203
Mg2 -0.00019 0.00105 0.00063
Mg3 0.00020 -0.00071 0.00141
Mg4 -0.00013 -0.00079 0.00182
Mg5 0.00018 -0.00033 0.00198
Mg6 0.00002 0.00005 0.00095
Mg7 -0.00004 -0.00169 -0.00093
Mg8 -0.00003 -0.00220 0.00155
Mg9 0.00502 0.01909 -0.01963
Mg10 -0.00204 0.00213 -0.00312
Sn1 -0.00416 -0.00752 0.00235
Sn2 -0.00122 -0.00292 -0.00109
Sn3 0.00072 0.00383 -0.00072
Sn4 -0.00047 0.00167 0.00311
Sn5 0.00477 0.01513 -0.00914
Sn6 -0.00884 0.04942 -0.02252
Sn7 -0.00277 -0.00888 -0.00286
Sn8 -0.00217 -0.01076 -0.00147

F22 moved by -0.00004 -0.01500 0.00000
O1 -0.00724 0.00743 0.00133
O2 0.00346 0.01171 -0.00303
O3 -0.00138 -0.00973 -0.00487
O4 0.00128 -0.00385 -0.00405
F1 0.00013 -0.00068 0.00071
F2 0.00004 -0.00019 0.00025
F3 -0.00021 0.00021 0.00033
F4 -0.00025 -0.00057 0.00142
F5 0.00034 -0.00083 0.00201
F6 0.00098 0.00045 -0.00005
F7 0.00051 -0.00024 0.00049
F8 0.00066 -0.00130 0.00043
F9 0.00176 -0.00322 -0.00003
F10 0.00003 -0.00484 -0.00143
F11 -0.00155 0.00315 -0.00002
F12 0.00139 -0.00611 -0.00350
F13 0.00339 0.00035 0.00379
F14 -0.00012 0.00044 0.00070
F15 0.00057 0.00173 -0.00127
F16 0.00110 0.00168 0.00223
F17 0.00058 -0.00017 0.00041
F18 0.00016 -0.00026 0.00101
F19 -0.00019 0.00052 0.00054
F20 -0.00007 0.00075 0.00060
F21 0.00156 -0.00063 0.00015
F22 -0.00209 0.06700 -0.05532
F23 0.00006 -0.00037 0.00069
F24 -0.00117 0.00102 -0.00135
F25 -0.00291 -0.00682 0.00316
F26 -0.00136 -0.00319 -0.00129
F27 0.00028 0.00103 -0.00050
F28 -0.00077 -0.00051 0.00268
Mg1 -0.00065 -0.00018 -0.00242
Mg2 0.00007 -0.00064 -0.00126
Mg3 0.00010 0.00067 -0.00094
Mg4 0.00002 0.00038 -0.00050
Mg5 0.00043 0.00006 -0.00178
Mg6 -0.00010 -0.00003 -0.00117
Mg7 -0.00013 0.00015 0.00016
Mg8 -0.00021 0.00417 -0.00229
Mg9 -0.00405 -0.01418 0.02295
Mg10 -0.00003 -0.00256 0.00224
Sn1 0.00295 0.00400 0.00513
Sn2 -0.00205 0.00626 0.00208
Sn3 0.00158 -0.00215 -0.00069
Sn4 -0.00122 -0.00367 -0.00234
Sn5 -0.00255 -0.01130 0.00840
Sn6 0.01097 -0.04934 0.02043
Sn7 -0.00190 0.01029 0.00418
Sn8 -0.00219 0.00411 0.00159

F22 moved by 0.00138 0.00004 0.01494
O1 -0.00923 -0.00025 0.00981
O2 0.00254 -0.00061 0.00954
O3 -0.00230 -0.00511 -0.00984
O4 0.00324 -0.00055 -0.00718
F1 0.00017 -0.00075 0.00138
F2 0.00008 0.00020 0.00089
F3 -0.00025 0.00015 0.00176
F4 -0.00028 -0.00034 0.00255
F5 -0.00012 -0.00342 0.00418
F6 0.00050 0.00242 0.00216
F7 0.00055 0.00003 0.00145
F8 0.00064 -0.00089 0.00131
F9 0.00080 -0.00039 -0.00030
F10 0.00089 -0.00091 0.00000
F11 0.00240 -0.00123 -0.00920
F12 0.00101 0.00594 -0.00206
F13 0.00149 -0.00053 0.00195
F14 -0.00013 0.00043 0.00292
F15 -0.00513 0.00450 0.00901
F16 0.00737 -0.00185 0.01330
F17 0.00057 0.00110 0.00118
F18 0.00015 -0.00128 0.00158
F19 -0.00011 0.00096 0.00271
F20 -0.00002 -0.00013 0.00284
F21 0.00126 0.00171 -0.00111
F22 0.00440 0.05632 -0.14332
F23 0.00011 -0.00046 0.00282
F24 -0.00096 0.00110 -0.00043
F25 -0.00186 -0.00648 -0.00199
F26 -0.00044 -0.00066 -0.00316
F27 0.00025 0.00143 0.00087
F28 0.00030 -0.00142 0.00186
Mg1 -0.00055 0.00262 -0.00778
Mg2 0.00015 -0.00273 -0.00721
Mg3 0.00022 0.00012 -0.00276
Mg4 -0.00001 0.00042 -0.00235
Mg5 0.00060 0.00146 -0.00434
Mg6 -0.00011 -0.00140 -0.00398
Mg7 -0.00028 -0.00122 -0.00210
Mg8 -0.00023 0.00327 -0.00326
Mg9 -0.01212 -0.01937 0.07575
Mg10 -0.00366 -0.00875 0.00232
Sn1 0.00239 0.00224 0.00985
Sn2 -0.00077 -0.00102 0.00430
Sn3 0.00258 -0.00311 -0.00545
Sn4 -0.00073 0.00028 -0.00536
Sn5 0.00152 0.00165 0.01074
Sn6 0.00796 -0.02639 0.03223
Sn7 -0.00226 0.00560 0.00608
Sn8 -0.00255 -0.00272 0.00584

F22 moved by -0.00138 -0.00004 -0.01494
O1 0.00593 0.00338 -0.01223
O2 -0.00811 -0.00346 -0.00994
O3 -0.00270 -0.00022 0.00337
O4 0.00051 0.00711 0.00489
F1 0.00005 0.00028 -0.00094
F2 -0.00006 0.00019 -0.00125
F3 -0.00016 0.00053 -0.00214
F4 -0.00018 -0.00032 -0.00169
F5 0.00059 0.00200 -0.00482
F6 0.00157 -0.00224 -0.00253
F7 0.00063 0.00064 -0.00105
F8 0.00045 -0.00024 -0.00123
F9 0.00068 -0.00018 0.00017
F10 0.00049 0.00386 0.00157
F11 -0.00231 0.00072 0.01042
F12 0.00161 -0.00786 0.00042
F13 -0.00196 0.00110 -0.00341
F14 -0.00007 0.00066 -0.00338
F15 0.00552 -0.00530 -0.00910
F16 -0.00778 0.00050 -0.01188
F17 0.00061 -0.00127 -0.00142
F18 0.00022 0.00111 -0.00162
F19 -0.00025 -0.00101 -0.00289
F20 -0.00020 0.00065 -0.00296
F21 0.00134 0.00266 -0.00082
F22 -0.00298 -0.05799 0.14123
F23 -0.00002 -0.00055 -0.00355
F24 0.00064 -0.00160 0.00071
F25 0.01050 0.01190 0.00009
F26 -0.00084 -0.00378 0.00422
F27 -0.00094 -0.00152 0.00041
F28 0.00074 0.00067 -0.00078
Mg1 -0.00008 -0.00164 0.00728
Mg2 -0.00027 0.00308 0.00651
Mg3 0.00008 -0.00017 0.00321
Mg4 -0.00010 -0.00081 0.00364
Mg5 0.00002 -0.00169 0.00450
Mg6 0.00004 0.00139 0.00374
Mg7 0.00012 -0.00031 0.00129
Mg8 0.00000 -0.00130 0.00246
Mg9 0.01167 0.02122 -0.06632
Mg10 0.00156 0.00815 -0.00310
Sn1 -0.00364 -0.00571 -0.00235
Sn2 -0.00252 0.00430 -0.00327
Sn3 -0.00029 0.00485 0.00402
Sn4 -0.00097 -0.00236 0.00613
Sn5 0.00076 0.00230 -0.01156
Sn6 -0.00564 0.02641 -0.03371
Sn7 -0.00242 -0.00417 -0.00472
Sn8 -0.00181 -0.00400 -0.00568

F23 moved by 0.01500 -0.00002 0.00004
O1 -0.00181 0.00136 -0.00106
O2 -0.00221 -0.00191 -0.00018
O3 -0.00262 -0.00277 -0.00322
O4 0.00201 0.00324 -0.00121
F1 0.00105 0.01554 0.00401
F2 0.00054 -0.00131 -0.00030
F3 0.02020 -0.00103 0.00152
F4 -0.00052 -0.00020 0.00021
F5 -0.00177 -0.00248 0.01562
F6 0.00112 0.00000 -0.00020
F7 0.00026 -0.00119 0.00150
F8 0.00091 -0.00068 -0.00023
F9 0.00081 -0.00027 0.00003
F10 0.00063 0.00146 0.00085
F11 0.00009 -0.00023 0.00060
F12 0.00125 -0.00096 -0.00080
F13 -0.00041 -0.00007 -0.00089
F14 0.00016 0.00045 -0.00019
F15 0.00050 -0.00081 0.00001
F16 -0.00101 -0.00053 -0.00017
F17 0.00052 0.00056 0.00007
F18 0.01924 -0.00751 -0.01629
F19 -0.00283 0.00041 -0.00034
F20 0.00917 0.00004 0.00089
F21 0.00118 0.00204 -0.00151
F22 -0.00041 -0.00122 0.00141
F23 -0.09516 0.00468 -0.00704
F24 -0.00104 0.00117 0.00014
F25 0.00472 0.00298 -0.00056
F26 -0.00058 -0.00225 0.00055
F27 -0.00026 -0.00084 0.00000
F28 0.00051 -0.00037 0.00061
Mg1 0.01472 0.00074 -0.00381
Mg2 -0.00041 0.00108 -0.00062
Mg3 -0.00147 -0.00151 0.00094
Mg4 0.01909 -0.01263 -0.00195
Mg5 0.01821 0.00323 0.00814
Mg6 0.00036 -0.00005 -0.00004
Mg7 -0.00169 -0.00062 -0.00150
Mg8 0.00043 0.00145 -0.00046
Mg9 0.00087 0.00326 -0.00036
Mg10 -0.00124 -0.00032 -0.00041
Sn1 -0.00072 -0.00176 0.00488
Sn2 -0.00156 0.00171 0.00032
Sn3 0.00264 0.00054 -0.00019
Sn4 -0.00141 -0.00071 0.00037
Sn5 0.00097 0.00187 -0.00018
Sn6 0.00150 -0.00096 0.00025
Sn7 -0.00235 0.00080 0.00070
Sn8 -0.00213 -0.00345 0.00009

F23 moved by -0.01500 0.00002 -0.00004
O1 -0.00168 0.00155 -0.00093
O2 -0.00310 -0.00218 -0.00005
O3 -0.00238 -0.00256 -0.00322
O4 0.00172 0.00332 -0.00105
F1 -0.00062 -0.01599 -0.00359
F2 -0.00053 0.00168 -0.00006
F3 -0.02048 0.00145 -0.00176
F4 0.00006 -0.00047 0.00064
F5 0.00244 0.00107 -0.01617
F6 0.00095 0.00017 -0.00017
F7 0.00087 0.00187 -0.00113
F8 0.00019 -0.00047 0.00031
F9 0.00067 -0.00030 -0.00017
F10 0.00075 0.00147 0.00070
F11 0.00001 -0.00026 0.00064
F12 0.00136 -0.00099 -0.00080
F13 -0.00007 0.00061 -0.00059
F14 -0.00036 0.00064 -0.00026
F15 0.00000 -0.00006 -0.00023
F16 0.00039 -0.00080 0.00127
F17 0.00065 -0.00074 -0.00031
F18 -0.01868 0.00714 0.01579
F19 0.00248 -0.00056 0.00017
F20 -0.00942 0.00062 -0.00113
F21 0.00142 0.00233 -0.00042
F22 -0.00031 -0.00118 0.00125
F23 0.09754 -0.00355 0.00920
F24 0.00069 -0.00164 0.00014
F25 0.00393 0.00244 -0.00127
F26 -0.00069 -0.00220 0.00051
F27 -0.00040 0.00077 0.00130
F28 0.00054 -0.00040 0.00046
Mg1 -0.01502 0.00065 0.00272
Mg2 0.00025 -0.00075 -0.00003
Mg3 0.00175 0.00146 -0.00047
Mg4 -0.01877 0.01107 0.00322
Mg5 -0.02127 -0.00437 -0.00979
Mg6 -0.00042 0.00006 -0.00020
Mg7 0.00155 -0.00086 0.00064
Mg8 -0.00068 0.00054 -0.00032
Mg9 0.00024 0.00168 0.00286
Mg10 -0.00083 -0.00023 -0.00049
Sn1 -0.00050 -0.00174 0.00259
Sn2 -0.00172 0.00158 0.00068
Sn3 -0.00037 0.00107 -0.00123
Sn4 -0.00028 -0.00132 0.00039
Sn5 0.00116 0.00208 -0.00041
Sn6 0.00157 -0.00113 0.00004
Sn7 -0.00233 0.00063 0.00066
Sn8 -0.00222 -0.00321 0.00005

F23 moved by 0.00004 0.01500 0.00000
O1 -0.00134 0.00136 0.00046
O2 -0.00517 -0.00182 0.00574
O3 -0.00281 -0.00273 -0.00247
O4 0.00190 0.00327 -0.00082
F1 0.01581 0.03189 0.01041
F2 -0.00069 0.00466 0.00067
F3 -0.00275 -0.00206 -0.00223
F4 -0.00060 0.00305 0.00038
F5 -0.00179 -0.00886 -0.00558
F6 0.00147 0.00174 -0.00057
F7 -0.00129 0.00505 -0.00567
F8 0.00055 0.00113 -0.00201
F9 0.00067 0.00005 -0.00151
F10 0.00076 0.00147 -0.00049
F11 -0.00010 -0.00023 0.00072
F12 0.00085 0.00009 -0.00072
F13 0.00045 0.00229 -0.00067
F14 -0.00001 0.00352 -0.00012
F15 -0.00001 -0.00026 -0.00111
F16 -0.00022 -0.00095 -0.00118
F17 -0.00002 0.00440 0.00065
F18 -0.00767 -0.00512 0.00785
F19 -0.00059 0.01625 -0.00563
F20 -0.00035 -0.00064 -0.00213
F21 0.00152 0.00166 0.00031
F22 -0.00035 -0.00133 0.00138
F23 0.00264 -0.11143 -0.00402
F24 0.00183 -0.00380 -0.00078
F25 0.00404 0.00214 -0.00107
F26 -0.00016 -0.00126 0.00080
F27 -0.00142 -0.00339 -0.00139
F28 -0.00035 0.00204 0.00035
Mg1 0.00138 0.01939 -0.00429
Mg2 0.00255 -0.00490 0.00178
Mg3 -0.00161 -0.00950 0.00183
Mg4 -0.01039 0.03628 0.00227
Mg5 0.00644 0.02200 0.00041
Mg6 -0.00119 -0.00843 -0.00106
Mg7 0.00095 0.00074 0.00522
Mg8 -0.00060 -0.00354 0.00276
Mg9 0.00082 0.00355 0.00242
Mg10 -0.00106 -0.00154 0.00042
Sn1 -0.00061 -0.00056 0.00220
Sn2 -0.00154 0.00029 -0.00108
Sn3 0.00241 0.01019 -0.00171
Sn4 -0.00106 -0.00451 -0.00092
Sn5 0.00206 0.00385 -0.00077
Sn6 0.00116 -0.00253 -0.00084
Sn7 -0.00221 -0.00047 0.00107
Sn8 -0.00225 -0.00251 0.00070

F23 moved by -0.00004 -0.01500 0.00000
O1 -0.00214 0.00155 -0.00244
O2 -0.00016 -0.00227 -0.00590
O3 -0.00219 -0.00258 -0.00397
O4 0.00183 0.00329 -0.00144
F1 -0.01613 -0.03333 -0.01038
F2 0.00071 -0.00429 -0.00104
F3 0.00236 0.00284 0.00180
F4 0.00014 -0.00372 0.00049
F5 0.00236 0.00738 0.00525
F6 0.00061 -0.00158 0.00018
F7 0.00251 -0.00443 0.00612
F8 0.00054 -0.00226 0.00209
F9 0.00082 -0.00062 0.00137
F10 0.00062 0.00147 0.00205
F11 0.00020 -0.00026 0.00052
F12 0.00176 -0.00203 -0.00089
F13 -0.00094 -0.00175 -0.00082
F14 -0.00019 -0.00245 -0.00033
F15 0.00050 -0.00064 0.00089
F16 -0.00041 -0.00041 0.00229
F17 0.00118 -0.00458 -0.00090
F18 0.00797 0.00509 -0.00784
F19 0.00024 -0.01586 0.00521
F20 0.00014 0.00113 0.00198
F21 0.00108 0.00273 -0.00224
F22 -0.00037 -0.00108 0.00129
F23 -0.00494 0.11447 0.00447
F24 -0.00215 0.00331 0.00103
F25 0.00462 0.00329 -0.00074
F26 -0.00111 -0.00319 0.00026
F27 0.00073 0.00331 0.00264
F28 0.00141 -0.00282 0.00073
Mg1 -0.00152 -0.01800 0.00309
Mg2 -0.00263 0.00531 -0.00242
Mg3 0.00194 0.00948 -0.00140
Mg4 0.01267 -0.04072 -0.00120
Mg5 -0.00592 -0.02217 -0.00023
Mg6 0.00109 0.00842 0.00082
Mg7 -0.00113 -0.00231 -0.00600
Mg8 0.00038 0.00553 -0.00357
Mg9 0.00029 0.00141 0.00004
Mg10 -0.00102 0.00101 -0.00132
Sn1 -0.00062 -0.00296 0.00524
Sn2 -0.00175 0.00300 0.00210
Sn3 -0.00010 -0.00848 0.00037
Sn4 -0.00064 0.00248 0.00168
Sn5 0.00009 0.00011 0.00017
Sn6 0.00190 0.00044 0.00111
Sn7 -0.00247 0.00190 0.00028
Sn8 -0.00209 -0.00416 -0.00057

F23 moved by 0.00138 0.00004 0.01494
O1 -0.00100 0.00096 0.00241
O2 -0.00783 -0.00159 0.01229
O3 -0.00270 -0.00238 -0.00016
O4 0.00088 0.00445 0.00162
F1 0.00420 0.01275 -0.00479
F2 0.00009 0.00080 -0.00180
F3 0.00405 -0.00157 -0.00529
F4 -0.00031 -0.00040 -0.00201
F5 0.01272 -0.00608 0.04269
F6 0.00093 -0.00099 -0.00029
F7 0.00173 -0.00376 0.00104
F8 0.00065 -0.00121 -0.00149
F9 0.00074 -0.00103 0.00138
F10 0.00063 0.00214 0.00213
F11 -0.00022 0.00061 0.00374
F12 0.00124 -0.00109 0.00056
F13 0.00047 0.00242 0.00030
F14 -0.00004 0.00042 -0.00287
F15 0.00117 -0.00258 0.00170
F16 -0.00165 -0.00285 0.00424
F17 0.00084 -0.00074 -0.00040
F18 -0.01466 0.00665 0.00610
F19 -0.00050 -0.00749 -0.00153
F20 0.00072 -0.00253 -0.00242
F21 0.00165 0.00166 0.00054
F22 -0.00039 -0.00226 0.00454
F23 -0.01639 -0.00535 -0.10372
F24 0.00046 -0.00139 0.00058
F25 0.00577 0.00412 0.00259
F26 -0.00024 -0.00194 0.00215
F27 -0.00067 0.00014 0.00203
F28 -0.00013 0.00126 0.00111
Mg1 -0.00208 -0.00134 0.02120
Mg2 -0.00138 0.00451 0.00109
Mg3 -0.00056 -0.00151 0.00437
Mg4 0.00034 -0.00034 0.01848
Mg5 0.01188 0.00072 0.02624
Mg6 0.00070 0.00171 0.00261
Mg7 -0.00070 0.00135 -0.00116
Mg8 0.00060 0.00113 0.00026
Mg9 0.00085 0.00527 -0.00894
Mg10 -0.00097 0.00147 -0.00402
Sn1 -0.00155 -0.00290 -0.00080
Sn2 -0.00150 0.00130 -0.00239
Sn3 0.00403 0.00436 -0.00836
Sn4 -0.00153 -0.00509 -0.00095
Sn5 0.00316 0.00407 -0.00463
Sn6 0.00071 -0.00309 -0.00451
Sn7 -0.00227 -0.00036 -0.00206
Sn8 -0.00192 -0.00244 -0.00340

F23 moved by -0.00138 -0.00004 -0.01494
O1 -0.00247 0.00195 -0.00438
O2 0.00241 -0.00251 -0.01228
O3 -0.00232 -0.00296 -0.00624
O4 0.00285 0.00211 -0.00387
F1 -0.00390 -0.01303 0.00537
F2 -0.00008 -0.00038 0.00144
F3 -0.00442 0.00229 0.00479
F4 -0.00015 -0.00025 0.00283
F5 -0.01280 0.00487 -0.04491
F6 0.00113 0.00115 -0.00006
F7 -0.00053 0.00438 -0.00070
F8 0.00044 0.00009 0.00153
F9 0.00074 0.00045 -0.00153
F10 0.00074 0.00080 -0.00059
F11 0.00031 -0.00108 -0.00248
F12 0.00137 -0.00085 -0.00215
F13 -0.00096 -0.00184 -0.00178
F14 -0.00016 0.00068 0.00239
F15 -0.00068 0.00173 -0.00188
F16 0.00105 0.00153 -0.00310
F17 0.00033 0.00056 0.00018
F18 0.01521 -0.00687 -0.00610
F19 0.00016 0.00737 0.00137
F20 -0.00094 0.00301 0.00232
F21 0.00095 0.00270 -0.00244
F22 -0.00033 -0.00014 -0.00186
F23 0.01692 0.00297 0.10617
F24 -0.00080 0.00090 -0.00035
F25 0.00286 0.00128 -0.00443
F26 -0.00103 -0.00250 -0.00106
F27 -0.00003 -0.00023 -0.00074
F28 0.00118 -0.00200 -0.00004
Mg1 0.00260 0.00357 -0.02339
Mg2 0.00124 -0.00410 -0.00180
Mg3 0.00085 0.00138 -0.00387
Mg4 -0.00051 0.00006 -0.01703
Mg5 -0.01251 -0.00123 -0.02644
Mg6 -0.00077 -0.00171 -0.00283
Mg7 0.00053 -0.00286 0.00047
Mg8 -0.00083 0.00082 -0.00099
Mg9 0.00025 -0.00038 0.01146
Mg10 -0.00111 -0.00203 0.00308
Sn1 0.00033 -0.00057 0.00822
Sn2 -0.00178 0.00200 0.00334
Sn3 -0.00166 -0.00257 0.00690
Sn4 -0.00019 0.00297 0.00173
Sn5 -0.00098 -0.00008 0.00401
Sn6 0.00233 0.00096 0.00475
Sn7 -0.00241 0.00177 0.00340
Sn8 -0.00243 -0.00419 0.00354

F24 moved by 0.01500 -0.00002 0.00004
O1 -0.00245 0.00445 -0.00477
O2 0.00132 -0.00275 -0.01132
O3 -0.00335 -0.00200 -0.00372
O4 0.00326 0.00353 -0.00149
F1 0.00057 -0.00045 -0.00003
F2 -0.00013 -0.00077 -0.00031
F3 0.00158 -0.00118 -0.00791
F4 0.00010 -0.00171 0.00078
F5 0.00027 -0.00035 0.00001
F6 0.00099 -0.00004 0.00033
F7 -0.00156 0.00090 0.00070
F8 0.00167 -0.00284 -0.00077
F9 0.00198 -0.00953 0.00648
F10 0.00067 0.00076 0.00098
F11 0.00139 0.00341 0.00243
F12 0.00121 -0.00112 -0.00088
F13 0.00004 -0.00141 -0.00129
F14 -0.00030 -0.00017 0.00059
F15 0.00034 -0.00032 0.00031
F16 -0.00037 -0.00043 0.00093
F17 0.00060 -0.00058 0.00033
F18 -0.00024 0.00044 -0.00055
F19 -0.00020 -0.00014 0.00126
F20 0.00008 0.00111 0.00028
F21 0.00154 0.00126 -0.00063
F22 -0.00125 -0.00018 0.00061
F23 -0.00082 0.00150 0.00035
F24 -0.10517 0.07373 -0.00838
F25 0.00467 0.00264 -0.00113
F26 -0.00039 -0.00229 0.00049
F27 0.03392 0.00502 -0.00020
F28 0.00153 -0.00399 -0.00061
Mg1 0.00020 -0.00088 -0.00134
Mg2 -0.00045 0.00036 -0.00175
Mg3 -0.00017 0.00201 0.00044
Mg4 0.00180 0.00019 0.00199
Mg5 -0.00130 -0.00194 0.00113
Mg6 0.00016 0.00143 -0.00132
Mg7 0.01408 -0.01608 -0.00661
Mg8 -0.00058 0.00437 -0.00049
Mg9 0.00061 0.00198 0.00104
Mg10 -0.00092 -0.00050 -0.00130
Sn1 -0.00117 -0.00039 0.00385
Sn2 -0.00172 0.00212 0.00061
Sn3 0.05315 -0.05186 0.02872
Sn4 -0.00006 0.00027 0.00528
Sn5 -0.00413 -0.00805 -0.00247
Sn6 0.00299 0.00084 0.00364
Sn7 -0.00294 0.00343 -0.00162
Sn8 -0.00106 -0.00382 -0.00265

F24 moved by -0.01500 0.00002 -0.00004
O1 -0.00106 -0.00158 0.00274
O2 -0.00674 -0.00127 0.01122
O3 -0.00166 -0.00333 -0.00271
O4 0.00049 0.00304 -0.00078
F1 -0.00034 -0.00001 0.00047
F2 0.00014 0.00116 -0.00003
F3 -0.00207 0.00186 0.00750
F4 -0.00056 0.00106 0.00008
F5 0.00022 -0.00103 -0.00069
F6 0.00108 0.00020 -0.00070
F7 0.00280 -0.00012 -0.00024
F8 -0.00059 0.00169 0.00083
F9 -0.00057 0.00894 -0.00664
F10 0.00072 0.00218 0.00057
F11 -0.00128 -0.00386 -0.00116
F12 0.00140 -0.00081 -0.00072
F13 -0.00053 0.00199 -0.00019
F14 0.00010 0.00126 -0.00105
F15 0.00015 -0.00055 -0.00051
F16 -0.00024 -0.00091 0.00019
F17 0.00057 0.00040 -0.00056
F18 0.00061 -0.00059 0.00052
F19 -0.00015 0.00007 -0.00146
F20 -0.00029 -0.00058 -0.00042
F21 0.00106 0.00311 -0.00129
F22 0.00051 -0.00222 0.00206
F23 0.00091 -0.00250 -0.00107
F24 0.10815 -0.07636 0.01100
F25 0.00398 0.00278 -0.00070
F26 -0.00088 -0.00215 0.00058
F27 -0.03443 -0.00524 0.00128
F28 -0.00048 0.00323 0.00168
Mg1 -0.00083 0.00185 0.00089
Mg2 0.00032 0.00002 0.00108
Mg3 0.00047 -0.00207 0.00002
Mg4 -0.00192 -0.00060 -0.00073
Mg5 0.00191 0.00170 -0.00096
Mg6 -0.00023 -0.00144 0.00108
Mg7 -0.01338 0.01301 0.00525
Mg8 0.00031 -0.00243 -0.00027
Mg9 0.00050 0.00295 0.00147
Mg10 -0.00116 -0.00005 0.00038
Sn1 -0.00006 -0.00309 0.00361
Sn2 -0.00157 0.00117 0.00039
Sn3 -0.05508 0.05741 -0.03171
Sn4 -0.00156 -0.00240 -0.00453
Sn5 0.00633 0.01195 0.00176
Sn6 0.00003 -0.00295 -0.00337
Sn7 -0.00174 -0.00203 0.00298
Sn8 -0.00332 -0.00287 0.00286

F24 moved by 0.00004 0.01500 0.00000
O1 -0.00158 0.00603 0.00866
O2 -0.00454 -0.00207 0.00839
O3 -0.00304 -0.00080 -0.00450
O4 0.00428 0.00529 -0.00278
F1 0.00005 -0.00027 0.00120
F2 -0.00028 0.00200 0.00086
F3 -0.00342 -0.00127 0.00699
F4 -0.00041 0.00268 0.00046
F5 0.00011 -0.00127 -0.00048
F6 0.00099 0.00043 -0.00077
F7 0.00554 0.01322 0.00970
F8 -0.00077 0.00300 0.00142
F9 -0.00457 0.01589 -0.01318
F10 0.00077 0.00246 -0.00057
F11 -0.00038 -0.00050 0.00148
F12 0.00121 -0.00010 -0.00075
F13 0.00162 0.00424 0.00068
F14 0.00027 0.00259 -0.00261
F15 0.00023 -0.00049 -0.00025
F16 -0.00032 -0.00101 0.00045
F17 0.00074 0.00085 -0.00056
F18 0.00059 -0.00099 0.00086
F19 -0.00017 0.00016 -0.00155
F20 -0.00033 -0.00091 -0.00069
F21 0.00150 0.00196 -0.00102
F22 -0.00019 -0.00246 0.00267
F23 0.00145 -0.00405 -0.00164
F24 0.07468 -0.11270 0.00164
F25 0.00446 0.00202 -0.00184
F26 -0.00083 -0.00135 0.00071
F27 -0.00600 -0.01278 0.00373
F28 -0.00309 0.00827 0.00254
Mg1 -0.00062 0.00240 0.00074
Mg2 0.00006 -0.00029 0.00149
Mg3 0.00020 -0.00380 -0.00090
Mg4 -0.00130 0.00090 -0.00559
Mg5 0.00167 0.00290 -0.00114
Mg6 0.00022 -0.00270 0.00101
Mg7 -0.01273 0.02866 0.00925
Mg8 -0.00107 -0.00857 0.00128
Mg9 0.00072 0.00365 0.00111
Mg10 -0.00093 -0.00096 -0.00055
Sn1 -0.00114 -0.00029 0.00474
Sn2 -0.00184 0.00026 0.00121
Sn3 -0.04868 0.06104 -0.02806
Sn4 -0.00204 -0.00606 -0.00477
Sn5 0.00207 0.01049 -0.00367
Sn6 0.00289 -0.00441 -0.00465
Sn7 -0.00128 -0.00587 0.00435
Sn8 -0.00477 -0.00542 0.00487

F24 moved by -0.00004 -0.01500 0.00000
O1 -0.00186 -0.00291 -0.01052
O2 -0.00079 -0.00202 -0.00859
O3 -0.00198 -0.00449 -0.00193
O4 -0.00053 0.00130 0.00053
F1 0.00017 -0.00018 -0.00078
F2 0.00030 -0.00162 -0.00123
F3 0.00299 0.00203 -0.00733
F4 -0.00006 -0.00336 0.00039
F5 0.00037 -0.00011 -0.00020
F6 0.00108 -0.00027 0.00039
F7 -0.00447 -0.01281 -0.00959
F8 0.00187 -0.00415 -0.00137
F9 0.00625 -0.01688 0.01334
F10 0.00061 0.00050 0.00217
F11 0.00047 -0.00004 -0.00026
F12 0.00140 -0.00184 -0.00085
F13 -0.00210 -0.00370 -0.00216
F14 -0.00047 -0.00151 0.00214
F15 0.00026 -0.00039 0.00004
F16 -0.00029 -0.00033 0.00066
F17 0.00043 -0.00104 0.00031
F18 -0.00022 0.00084 -0.00091
F19 -0.00018 -0.00023 0.00135
F20 0.00011 0.00144 0.00055
F21 0.00109 0.00243 -0.00091
F22 -0.00052 0.00005 -0.00001
F23 -0.00135 0.00306 0.00089
F24 -0.07461 0.11373 0.00084
F25 0.00418 0.00340 0.00001
F26 -0.00044 -0.00310 0.00037
F27 0.00530 0.01272 -0.00241
F28 0.00412 -0.00903 -0.00146
Mg1 -0.00001 -0.00144 -0.00118
Mg2 -0.00019 0.00069 -0.00215
Mg3 0.00010 0.00376 0.00138
Mg4 0.00117 -0.00135 0.00693
Mg5 -0.00105 -0.00316 0.00132
Mg6 -0.00030 0.00272 -0.00123
Mg7 0.01496 -0.03311 -0.01141
Mg8 0.00085 0.01060 -0.00208
Mg9 0.00039 0.00128 0.00141
Mg10 -0.00115 0.00043 -0.00035
Sn1 -0.00007 -0.00324 0.00271
Sn2 -0.00146 0.00302 -0.00021
Sn3 0.04786 -0.05780 0.02569
Sn4 0.00044 0.00413 0.00552
Sn5 0.00010 -0.00642 0.00313
Sn6 0.00020 0.00236 0.00493
Sn7 -0.00341 0.00732 -0.00309
Sn8 0.00046 -0.00128 -0.00480

F24 moved by 0.00138 0.00004 0.01494
O1 -0.00078 0.00863 -0.00648
O2 -0.00182 0.00076 -0.01519
O3 -0.00166 -0.00603 -0.00158
O4 -0.00112 -0.00030 0.00039
F1 -0.00011 0.00033 0.00156
F2 0.00003 0.00086 0.00108
F3 -0.00482 0.00369 0.00952
F4 0.00003 -0.00023 0.00125
F5 0.00005 -0.00071 0.00190
F6 0.00100 0.00006 0.00138
F7 0.00280 0.00823 0.00175
F8 0.00024 0.00011 -0.00082
F9 0.00285 -0.00653 0.00041
F10 0.00072 -0.00051 -0.00266
F11 0.00157 0.00454 0.00345
F12 0.00139 -0.00146 -0.00044
F13 -0.00090 -0.00133 -0.00318
F14 -0.00031 0.00034 0.00107
F15 0.00033 -0.00025 0.00133
F16 -0.00034 -0.00041 0.00211
F17 0.00057 -0.00037 0.00163
F18 0.00053 -0.00024 0.00267
F19 -0.00015 -0.00025 0.00134
F20 -0.00002 -0.00024 0.00138
F21 0.00172 0.00014 0.00090
F22 -0.00128 0.00036 0.00076
F23 -0.00005 -0.00121 0.00017
F24 -0.01915 0.00676 -0.04873
F25 0.00456 0.00315 0.00065
F26 -0.00048 -0.00243 0.00077
F27 0.00155 0.00149 -0.00396
F28 0.00173 -0.00330 -0.00198
Mg1 -0.00046 0.00072 -0.00385
Mg2 -0.00010 0.00063 -0.00315
Mg3 0.00031 -0.00070 -0.00156
Mg4 -0.00147 -0.00186 -0.00423
Mg5 0.00128 0.00031 -0.00467
Mg6 -0.00012 0.00014 -0.00269
Mg7 -0.00821 0.01147 0.01642
Mg8 -0.00110 0.00098 0.00323
Mg9 0.00052 0.00121 -0.00136
Mg10 -0.00095 -0.00054 -0.00295
Sn1 -0.00116 0.00017 0.00133
Sn2 -0.00131 0.00304 -0.00182
Sn3 0.02971 -0.02513 0.03210
Sn4 -0.00068 -0.00041 0.01038
Sn5 -0.00291 -0.00780 0.00174
Sn6 0.00264 -0.00105 0.00328
Sn7 -0.00249 0.00339 0.00251
Sn8 -0.00214 0.00176 0.00281

F24 moved by -0.00138 -0.00004 -0.01494
O1 -0.00268 -0.00564 0.00441
O2 -0.00352 -0.00483 0.01496
O3 -0.00333 0.00066 -0.00486
O4 0.00480 0.00679 -0.00263
F1 0.00034 -0.00080 -0.00112
F2 -0.00001 -0.00048 -0.00142
F3 0.00457 -0.00311 -0.01011
F4 -0.00049 -0.00044 -0.00038
F5 0.00043 -0.00067 -0.00257
F6 0.00107 0.00010 -0.00173
F7 -0.00163 -0.00765 -0.00133
F8 0.00084 -0.00123 0.00090
F9 -0.00136 0.00592 -0.00063
F10 0.00066 0.00342 0.00416
F11 -0.00144 -0.00490 -0.00214
F12 0.00123 -0.00049 -0.00117
F13 0.00039 0.00187 0.00167
F14 0.00011 0.00074 -0.00151
F15 0.00016 -0.00062 -0.00152
F16 -0.00028 -0.00092 -0.00098
F17 0.00060 0.00018 -0.00185
F18 -0.00016 0.00010 -0.00269
F19 -0.00020 0.00019 -0.00151
F20 -0.00019 0.00078 -0.00150
F21 0.00089 0.00420 -0.00280
F22 0.00054 -0.00275 0.00188
F23 0.00011 0.00024 -0.00089
F24 0.01908 -0.00726 0.04831
F25 0.00409 0.00227 -0.00246
F26 -0.00079 -0.00201 0.00029
F27 -0.00229 -0.00155 0.00522
F28 -0.00066 0.00250 0.00303
Mg1 -0.00017 0.00021 0.00338
Mg2 -0.00003 -0.00025 0.00244
Mg3 -0.00001 0.00067 0.00199
Mg4 0.00137 0.00148 0.00552
Mg5 -0.00067 -0.00057 0.00483
Mg6 0.00005 -0.00013 0.00242
Mg7 0.00823 -0.01325 -0.01698
Mg8 0.00086 0.00099 -0.00399
Mg9 0.00058 0.00370 0.00385
Mg10 -0.00112 -0.00002 0.00201
Sn1 -0.00007 -0.00361 0.00609
Sn2 -0.00198 0.00027 0.00280
Sn3 -0.02791 0.02731 -0.03309
Sn4 -0.00099 -0.00161 -0.00951
Sn5 0.00506 0.01159 -0.00220
Sn6 0.00041 -0.00105 -0.00295
Sn7 -0.00218 -0.00196 -0.00110
Sn8 -0.00226 -0.00839 -0.00255

F25 moved by 0.01500 -0.00002 0.00004
O1 -0.00123 0.00082 -0.00060
O2 -0.00367 -0.00239 0.00047
O3 0.00310 0.00895 0.00515
O4 0.00399 0.00590 0.00167
F1 0.00013 -0.00089 0.00040
F2 -0.00001 0.00012 -0.00035
F3 -0.00028 0.00014 0.00018
F4 -0.00024 -0.00029 0.00058
F5 0.00404 0.00148 0.01060
F6 0.00080 0.00080 -0.00020
F7 0.00063 0.00020 0.00044
F8 0.00051 -0.00061 0.00026
F9 0.00135 -0.00112 0.00070
F10 -0.00008 -0.00072 0.00038
F11 0.00007 -0.00068 -0.00003
F12 0.00132 0.00005 -0.00130
F13 -0.00040 0.00037 -0.00051
F14 -0.00010 0.00074 -0.00002
F15 -0.00123 0.00184 0.00068
F16 0.00127 -0.00066 0.00024
F17 0.00057 0.00042 -0.00045
F18 0.00012 -0.00072 0.00010
F19 -0.00001 0.00075 0.00034
F20 -0.00051 0.00053 0.00042
F21 -0.00200 0.00227 -0.00238
F22 0.00354 0.00599 -0.00527
F23 0.00044 -0.00079 0.00106
F24 0.00018 -0.00010 0.00033
F25 -0.08012 -0.06090 -0.03266
F26 -0.00055 -0.00117 0.00025
F27 -0.00051 0.00010 0.00075
F28 0.00062 -0.00034 0.00081
Mg1 -0.00219 0.00012 -0.00120
Mg2 0.00019 -0.00133 -0.00118
Mg3 0.00025 0.00008 0.00023
Mg4 -0.00033 0.00058 0.00041
Mg5 0.00176 0.00107 -0.00219
Mg6 -0.00009 -0.00068 -0.00010
Mg7 -0.00011 -0.00058 -0.00111
Mg8 -0.00016 0.00111 -0.00072
Mg9 0.02698 0.04297 0.01579
Mg10 -0.00077 -0.00207 0.00067
Sn1 0.04615 -0.00306 0.00442
Sn2 -0.00385 -0.00053 0.00363
Sn3 0.00123 0.00057 -0.00142
Sn4 -0.00077 -0.00121 -0.00042
Sn5 0.00149 0.00424 0.00052
Sn6 0.00238 -0.00378 0.00253
Sn7 -0.00032 -0.00134 -0.00223
Sn8 -0.00358 0.00375 0.00033

F25 moved by -0.01500 0.00002 -0.00004
O1 -0.00225 0.00210 -0.00140
O2 -0.00166 -0.00169 -0.00064
O3 -0.00814 -0.01441 -0.01171
O4 -0.00015 0.00061 -0.00398
F1 0.00009 0.00043 0.00004
F2 0.00002 0.00026 0.00000
F3 -0.00013 0.00056 -0.00058
F4 -0.00023 -0.00039 0.00028
F5 -0.00371 -0.00281 -0.01121
F6 0.00128 -0.00065 -0.00017
F7 0.00055 0.00047 -0.00007
F8 0.00058 -0.00052 -0.00019
F9 0.00013 0.00055 -0.00084
F10 0.00147 0.00366 0.00116
F11 0.00005 0.00018 0.00132
F12 0.00130 -0.00201 -0.00030
F13 -0.00009 0.00018 -0.00098
F14 -0.00011 0.00034 -0.00045
F15 0.00171 -0.00280 -0.00093
F16 -0.00186 -0.00066 0.00089
F17 0.00060 -0.00061 0.00022
F18 0.00026 0.00058 -0.00015
F19 -0.00034 -0.00082 -0.00054
F20 0.00030 0.00001 -0.00057
F21 0.00460 0.00207 0.00051
F22 -0.00434 -0.00828 0.00790
F23 -0.00035 -0.00021 -0.00181
F24 -0.00051 -0.00038 -0.00009
F25 0.09163 0.06552 0.03041
F26 -0.00073 -0.00331 0.00082
F27 -0.00017 -0.00018 0.00051
F28 0.00043 -0.00043 0.00026
Mg1 0.00155 0.00083 0.00077
Mg2 -0.00032 0.00174 0.00054
Mg3 0.00005 -0.00013 0.00024
Mg4 0.00021 -0.00099 0.00091
Mg5 -0.00114 -0.00133 0.00243
Mg6 0.00001 0.00070 -0.00013
Mg7 -0.00005 -0.00095 0.00034
Mg8 -0.00008 0.00087 -0.00005
Mg9 -0.02436 -0.03541 -0.01236
Mg10 -0.00134 0.00158 -0.00159
Sn1 -0.05167 -0.00215 0.00269
Sn2 0.00062 0.00386 -0.00265
Sn3 0.00107 0.00112 0.00004
Sn4 -0.00093 -0.00083 0.00120
Sn5 0.00058 -0.00030 -0.00121
Sn6 0.00068 0.00170 -0.00227
Sn7 -0.00438 0.00277 0.00360
Sn8 -0.00069 -0.01047 -0.00020

F25 moved by 0.00004 0.01500 0.00000
O1 -0.00142 0.00216 -0.00189
O2 -0.00288 -0.00246 -0.00025
O3 -0.00219 -0.00081 -0.00078
O4 0.01159 0.01703 0.01237
F1 0.00006 -0.00108 0.00015
F2 -0.00002 0.00023 -0.00041
F3 -0.00027 -0.00011 0.00040
F4 -0.00031 -0.00006 0.00055
F5 0.00396 -0.00303 0.00732
F6 0.00027 0.00197 0.00019
F7 0.00057 0.00010 0.00074
F8 0.00056 -0.00050 0.00050
F9 0.00079 -0.00067 0.00123
F10 0.00058 0.00268 0.00232
F11 -0.00188 0.00182 -0.00391
F12 -0.00116 0.00421 -0.00004
F13 -0.00024 0.00096 -0.00046
F14 0.00000 0.00115 0.00005
F15 -0.00020 0.00731 0.00420
F16 0.00054 -0.00053 0.00115
F17 0.00075 0.00162 -0.00156
F18 0.00021 -0.00160 0.00020
F19 0.00000 0.00111 0.00083
F20 -0.00044 0.00022 0.00119
F21 0.00304 0.00087 -0.00030
F22 0.00610 0.00835 -0.00860
F23 0.00031 -0.00108 0.00103
F24 -0.00024 -0.00094 0.00058
F25 -0.06064 -0.09244 -0.03373
F26 0.00145 0.00159 0.00121
F27 -0.00037 -0.00066 0.00114
F28 0.00042 0.00031 0.00090
Mg1 -0.00111 0.00102 -0.00311
Mg2 -0.00001 -0.00319 -0.00337
Mg3 0.00006 -0.00030 0.00048
Mg4 -0.00011 0.00110 0.00024
Mg5 0.00115 0.00244 -0.00214
Mg6 0.00028 -0.00167 -0.00013
Mg7 -0.00002 -0.00003 -0.00173
Mg8 -0.00006 0.00031 -0.00155
Mg9 0.03588 0.06387 0.02109
Mg10 0.00122 -0.00773 0.00082
Sn1 0.00481 0.00775 0.00371
Sn2 -0.00126 -0.00473 -0.00022
Sn3 0.00111 0.00176 -0.00133
Sn4 -0.00098 -0.00204 0.00015
Sn5 0.00157 0.00506 0.00504
Sn6 0.00233 -0.00644 0.00452
Sn7 -0.00382 -0.00433 -0.00252
Sn8 0.00008 -0.00057 -0.00630

F25 moved by -0.00004 -0.01500 0.00000
O1 -0.00205 0.00072 -0.00011
O2 -0.00247 -0.00166 0.00007
O3 -0.00276 -0.00439 -0.00561
O4 -0.00813 -0.01086 -0.01509
F1 0.00017 0.00063 0.00029
F2 0.00004 0.00016 0.00006
F3 -0.00014 0.00080 -0.00079
F4 -0.00015 -0.00061 0.00031
F5 -0.00350 0.00155 -0.00809
F6 0.00179 -0.00180 -0.00054
F7 0.00061 0.00057 -0.00036
F8 0.00053 -0.00062 -0.00043
F9 0.00067 0.00012 -0.00139
F10 0.00082 0.00031 -0.00075
F11 0.00194 -0.00227 0.00507
F12 0.00379 -0.00616 -0.00159
F13 -0.00025 -0.00041 -0.00103
F14 -0.00021 -0.00007 -0.00050
F15 0.00071 -0.00807 -0.00432
F16 -0.00115 -0.00082 -0.00001
F17 0.00042 -0.00180 0.00135
F18 0.00017 0.00144 -0.00026
F19 -0.00035 -0.00118 -0.00102
F20 0.00023 0.00030 -0.00132
F21 -0.00056 0.00352 -0.00165
F22 -0.00667 -0.01062 0.01112
F23 -0.00023 0.00007 -0.00178
F24 -0.00010 0.00044 -0.00032
F25 0.06624 0.09452 0.03072
F26 -0.00273 -0.00602 -0.00016
F27 -0.00031 0.00057 0.00014
F28 0.00063 -0.00108 0.00017
Mg1 0.00049 -0.00002 0.00265
Mg2 -0.00011 0.00357 0.00264
Mg3 0.00024 0.00024 -0.00004
Mg4 0.00000 -0.00151 0.00107
Mg5 -0.00054 -0.00268 0.00235
Mg6 -0.00036 0.00167 -0.00013
Mg7 -0.00014 -0.00151 0.00094
Mg8 -0.00017 0.00165 0.00076
Mg9 -0.03108 -0.05503 -0.01682
Mg10 -0.00327 0.00714 -0.00173
Sn1 -0.00647 -0.01161 0.00368
Sn2 -0.00206 0.00797 0.00129
Sn3 0.00119 -0.00004 -0.00008
Sn4 -0.00071 0.00000 0.00062
Sn5 0.00060 -0.00100 -0.00558
Sn6 0.00073 0.00433 -0.00417
Sn7 -0.00081 0.00573 0.00388
Sn8 -0.00448 -0.00620 0.00645

F25 moved by 0.00138 0.00004 0.01494
O1 -0.00174 0.00071 0.00067
O2 -0.00283 -0.00248 0.00117
O3 -0.00271 -0.00121 -0.00816
O4 0.01084 0.01257 0.00211
F1 0.00024 -0.00160 0.00147
F2 0.00002 -0.00027 0.00036
F3 -0.00029 -0.00007 0.00197
F4 -0.00028 -0.00024 0.00159
F5 0.01159 0.00530 0.01824
F6 0.00075 0.00097 -0.00003
F7 0.00055 0.00002 0.00185
F8 0.00062 -0.00050 0.00149
F9 -0.00034 0.00083 0.00074
F10 0.00206 0.00654 0.00386
F11 0.00025 -0.00157 -0.00148
F12 0.00195 -0.00128 -0.00245
F13 -0.00001 0.00075 -0.00007
F14 -0.00011 0.00071 0.00098
F15 -0.00025 0.00380 -0.00023
F16 0.00046 0.00046 -0.00127
F17 0.00056 0.00039 0.00010
F18 -0.00102 -0.00119 0.00173
F19 0.00010 0.00142 0.00103
F20 -0.00063 0.00137 0.00143
F21 -0.00110 0.00415 -0.00366
F22 -0.00219 -0.00451 -0.00009
F23 0.00042 -0.00070 0.00325
F24 -0.00035 -0.00114 0.00172
F25 -0.03541 -0.03554 -0.04770
F26 -0.00157 -0.00227 -0.00133
F27 -0.00005 -0.00065 0.00235
F28 0.00046 -0.00015 0.00123
Mg1 -0.00240 -0.00189 -0.00322
Mg2 0.00027 -0.00249 -0.00220
Mg3 0.00026 0.00057 -0.00157
Mg4 -0.00024 0.00150 -0.00251
Mg5 0.00166 0.00135 -0.00748
Mg6 -0.00014 -0.00073 -0.00129
Mg7 -0.00007 -0.00067 -0.00365
Mg8 -0.00005 0.00043 -0.00339
Mg9 0.01420 0.02307 0.01982
Mg10 -0.00042 -0.00238 0.00319
Sn1 0.01054 0.00323 0.01684
Sn2 -0.00213 0.00115 0.00580
Sn3 0.00118 0.00193 -0.00390
Sn4 -0.00068 -0.00110 -0.00177
Sn5 0.00129 0.00505 -0.00066
Sn6 0.00133 -0.00092 0.00053
Sn7 -0.00387 -0.00195 0.00151
Sn8 -0.00068 -0.01078 0.00107

F25 moved by -0.00138 -0.00004 -0.01494
O1 -0.00176 0.00223 -0.00266
O2 -0.00252 -0.00161 -0.00130
O3 -0.00225 -0.00402 0.00186
O4 -0.00725 -0.00628 -0.00444
F1 -0.00001 0.00112 -0.00104
F2 -0.00001 0.00065 -0.00073
F3 -0.00012 0.00076 -0.00236
F4 -0.00018 -0.00043 -0.00074
F5 -0.01073 -0.00645 -0.01837
F6 0.00132 -0.00081 -0.00035
F7 0.00063 0.00064 -0.00147
F8 0.00046 -0.00063 -0.00143
F9 0.00184 -0.00143 -0.00087
F10 -0.00071 -0.00371 -0.00234
F11 -0.00015 0.00108 0.00276
F12 0.00065 -0.00065 0.00085
F13 -0.00048 -0.00020 -0.00140
F14 -0.00009 0.00038 -0.00144
F15 0.00074 -0.00467 -0.00001
F16 -0.00108 -0.00178 0.00235
F17 0.00061 -0.00057 -0.00036
F18 0.00137 0.00103 -0.00175
F19 -0.00045 -0.00146 -0.00123
F20 0.00041 -0.00082 -0.00156
F21 0.00366 0.00023 0.00171
F22 0.00147 0.00208 0.00283
F23 -0.00033 -0.00030 -0.00397
F24 0.00002 0.00067 -0.00148
F25 0.04337 0.04060 0.04575
F26 0.00031 -0.00216 0.00241
F27 -0.00064 0.00058 -0.00110
F28 0.00059 -0.00062 -0.00016
Mg1 0.00175 0.00281 0.00280
Mg2 -0.00039 0.00285 0.00156
Mg3 0.00005 -0.00061 0.00204
Mg4 0.00013 -0.00188 0.00382
Mg5 -0.00103 -0.00159 0.00761
Mg6 0.00007 0.00073 0.00108
Mg7 -0.00010 -0.00086 0.00287
Mg8 -0.00018 0.00157 0.00262
Mg9 -0.01277 -0.01765 -0.01755
Mg10 -0.00166 0.00185 -0.00409
Sn1 -0.01160 -0.00686 -0.00931
Sn2 -0.00118 0.00210 -0.00480
Sn3 0.00113 -0.00026 0.00249
Sn4 -0.00103 -0.00095 0.00253
Sn5 0.00084 -0.00111 -0.00002
Sn6 0.00173 -0.00116 -0.00031
Sn7 -0.00077 0.00338 -0.00021
Sn8 -0.00365 0.00421 -0.00110

F26 moved by 0.01500 -0.00002 0.00004
O1 -0.00019 0.00133 -0.00114
O2 -0.00328 -0.00288 -0.00016
O3 0.00218 -0.00255 -0.01308
O4 0.00051 0.00019 -0.00289
F1 0.00012 0.00006 0.00180
F2 0.00013 -0.00041 0.00024
F3 -0.00030 0.00046 0.00034
F4 -0.00012 -0.00058 0.00098
F5 0.00056 0.00065 -0.00031
F6 0.00242 0.00063 -0.00622
F7 0.00072 0.00021 0.00082
F8 0.00045 -0.00064 0.00070
F9 0.00191 -0.00506 0.00242
F10 -0.00006 0.00051 0.00035
F11 0.00136 0.01038 0.00718
F12 0.03668 -0.00609 -0.00069
F13 -0.00082 0.00079 -0.00040
F14 -0.00053 0.00008 -0.00064
F15 -0.00208 -0.00105 0.00009
F16 0.00080 0.00148 -0.00033
F17 -0.00005 -0.00241 0.00108
F18 0.00013 0.00059 0.00029
F19 0.00025 -0.00004 -0.00035
F20 -0.00022 0.00100 -0.00026
F21 0.00816 -0.00119 -0.00399
F22 -0.00044 -0.00047 0.00153
F23 0.00009 -0.00002 0.00002
F24 0.00007 -0.00043 0.00026
F25 0.00442 0.00480 -0.00188
F26 -0.10015 -0.07046 -0.00396
F27 -0.00051 -0.00015 0.00066
F28 0.00089 0.00014 0.00124
Mg1 -0.00065 -0.00117 0.00025
Mg2 0.00161 0.00035 0.00105
Mg3 0.00071 0.00109 -0.00137
Mg4 -0.00058 -0.00058 -0.00083
Mg5 0.00064 -0.00167 -0.00099
Mg6 -0.00156 0.00183 0.00050
Mg7 0.00005 -0.00029 -0.00182
Mg8 -0.00018 0.00116 -0.00119
Mg9 0.00040 -0.00028 0.00145
Mg10 0.02116 0.02225 -0.01161
Sn1 -0.00313 -0.00344 0.00664
Sn2 0.03225 0.04675 0.02974
Sn3 0.00105 0.00074 -0.00072
Sn4 -0.00085 -0.00195 -0.00014
Sn5 0.00034 -0.00067 -0.00352
Sn6 0.00290 -0.00089 -0.00312
Sn7 -0.00633 0.01188 -0.00112
Sn8 -0.00090 -0.00400 0.00309

F26 moved by -0.01500 0.00002 -0.00004
O1 -0.00333 0.00160 -0.00084
O2 -0.00205 -0.00121 -0.00001
O3 -0.00714 -0.00272 0.00667
O4 0.00324 0.00630 0.00066
F1 0.00011 -0.00052 -0.00136
F2 -0.00011 0.00079 -0.00060
F3 -0.00012 0.00024 -0.00073
F4 -0.00034 -0.00009 -0.00013
F5 -0.00008 -0.00201 -0.00038
F6 -0.00029 -0.00047 0.00586
F7 0.00046 0.00046 -0.00044
F8 0.00064 -0.00050 -0.00063
F9 -0.00044 0.00454 -0.00260
F10 0.00145 0.00243 0.00120
F11 -0.00117 -0.01088 -0.00592
F12 -0.03393 0.00404 -0.00067
F13 0.00033 -0.00025 -0.00109
F14 0.00033 0.00100 0.00018
F15 0.00251 0.00029 -0.00037
F16 -0.00142 -0.00283 0.00146
F17 0.00122 0.00222 -0.00133
F18 0.00024 -0.00074 -0.00033
F19 -0.00060 -0.00002 0.00015
F20 0.00001 -0.00045 0.00011
F21 -0.00561 0.00559 0.00210
F22 -0.00029 -0.00193 0.00113
F23 -0.00001 -0.00098 -0.00076
F24 -0.00041 -0.00005 -0.00001
F25 0.00423 0.00063 0.00005
F26 0.09754 0.06545 0.00236
F27 -0.00017 0.00008 0.00060
F28 0.00016 -0.00092 -0.00017
Mg1 0.00001 0.00211 -0.00069
Mg2 -0.00173 0.00003 -0.00167
Mg3 -0.00041 -0.00112 0.00183
Mg4 0.00047 0.00018 0.00214
Mg5 -0.00002 0.00141 0.00117
Mg6 0.00149 -0.00182 -0.00073
Mg7 -0.00021 -0.00125 0.00105
Mg8 -0.00006 0.00082 0.00042
Mg9 0.00074 0.00517 0.00105
Mg10 -0.02456 -0.02485 0.01175
Sn1 0.00188 -0.00006 0.00081
Sn2 -0.03312 -0.04072 -0.02744
Sn3 0.00125 0.00095 -0.00068
Sn4 -0.00085 -0.00009 0.00091
Sn5 0.00181 0.00461 0.00292
Sn6 0.00019 -0.00124 0.00333
Sn7 0.00161 -0.01054 0.00256
Sn8 -0.00342 -0.00267 -0.00294

F26 moved by 0.00004 0.01500 0.00000
O1 -0.00496 0.00430 0.00080
O2 -0.00169 0.00071 0.00093
O3 -0.00039 -0.00187 -0.01096
O4 0.00064 0.01133 -0.00862
F1 0.00009 0.00038 0.00194
F2 0.00022 -0.00065 0.00059
F3 -0.00023 0.00082 0.00019
F4 -0.00010 -0.00091 0.00089
F5 0.00022 0.00214 -0.00077
F6 0.00343 -0.00202 -0.00569
F7 0.00063 0.00034 0.00042
F8 0.00056 -0.00083 0.00027
F9 0.00111 -0.00024 -0.00106
F10 0.00058 0.00027 -0.00029
F11 0.00628 0.01902 0.01453
F12 0.00586 -0.01248 -0.00368
F13 0.00021 -0.00039 -0.00022
F14 -0.00053 -0.00048 -0.00063
F15 -0.00426 0.01133 -0.01065
F16 0.00094 0.00273 -0.00065
F17 -0.00058 -0.00413 0.00208
F18 0.00018 0.00152 0.00058
F19 -0.00011 -0.00046 -0.00099
F20 0.00014 0.00162 -0.00111
F21 0.00617 0.01044 -0.00079
F22 -0.00063 -0.00024 0.00291
F23 0.00002 0.00047 -0.00008
F24 -0.00024 0.00063 -0.00009
F25 0.00540 0.00650 -0.00108
F26 -0.06890 -0.11996 -0.00344
F27 -0.00011 0.00091 0.00050
F28 0.00049 -0.00117 0.00081
Mg1 -0.00055 -0.00245 0.00112
Mg2 0.00114 0.00231 0.00538
Mg3 0.00061 0.00171 -0.00148
Mg4 -0.00049 -0.00130 -0.00103
Mg5 0.00042 -0.00301 -0.00064
Mg6 -0.00151 0.00330 0.00028
Mg7 -0.00017 -0.00147 -0.00023
Mg8 -0.00024 0.00225 -0.00056
Mg9 0.00270 -0.00612 0.00023
Mg10 0.01939 0.03386 -0.01455
Sn1 -0.00243 -0.01068 0.00698
Sn2 0.03177 0.05948 0.03185
Sn3 0.00137 -0.00069 -0.00131
Sn4 -0.00072 -0.00008 -0.00057
Sn5 -0.00053 -0.00502 -0.00514
Sn6 0.00470 -0.00379 -0.00566
Sn7 -0.00271 0.00836 0.00430
Sn8 -0.00313 -0.00632 0.00435

F26 moved by -0.00004 -0.01500 0.00000
O1 0.00145 -0.00136 -0.00280
O2 -0.00362 -0.00476 -0.00109
O3 -0.00462 -0.00348 0.00458
O4 0.00304 -0.00449 0.00619
F1 0.00014 -0.00084 -0.00150
F2 -0.00020 0.00102 -0.00095
F3 -0.00019 -0.00013 -0.00058
F4 -0.00036 0.00024 -0.00003
F5 0.00026 -0.00353 0.00009
F6 -0.00134 0.00223 0.00526
F7 0.00055 0.00032 -0.00003
F8 0.00053 -0.00030 -0.00020
F9 0.00038 -0.00040 0.00095
F10 0.00079 0.00265 0.00184
F11 -0.00644 -0.02006 -0.01362
F12 -0.00322 0.01057 0.00202
F13 -0.00070 0.00095 -0.00126
F14 0.00032 0.00157 0.00017
F15 0.00484 -0.01243 0.01073
F16 -0.00156 -0.00408 0.00177
F17 0.00174 0.00393 -0.00230
F18 0.00019 -0.00167 -0.00062
F19 -0.00023 0.00040 0.00080
F20 -0.00036 -0.00109 0.00098
F21 -0.00360 -0.00595 -0.00103
F22 -0.00009 -0.00214 -0.00028
F23 0.00007 -0.00147 -0.00065
F24 -0.00010 -0.00112 0.00033
F25 0.00325 -0.00111 -0.00075
F26 0.06778 0.11621 0.00163
F27 -0.00057 -0.00099 0.00076
F28 0.00056 0.00041 0.00027
Mg1 -0.00008 0.00341 -0.00157
Mg2 -0.00125 -0.00197 -0.00607
Mg3 -0.00031 -0.00175 0.00193
Mg4 0.00038 0.00091 0.00233
Mg5 0.00020 0.00277 0.00081
Mg6 0.00142 -0.00329 -0.00051
Mg7 0.00001 -0.00005 -0.00057
Mg8 0.00000 -0.00027 -0.00023
Mg9 -0.00162 0.01109 0.00229
Mg10 -0.02408 -0.03689 0.01527
Sn1 0.00120 0.00720 0.00046
Sn2 -0.03225 -0.05421 -0.02952
Sn3 0.00094 0.00238 -0.00008
Sn4 -0.00098 -0.00199 0.00133
Sn5 0.00269 0.00900 0.00464
Sn6 -0.00169 0.00163 0.00601
Sn7 -0.00199 -0.00679 -0.00301
Sn8 -0.00125 -0.00030 -0.00420

F26 moved by 0.00138 0.00004 0.01494
O1 -0.00661 0.00657 0.00202
O2 -0.00063 0.00268 0.00226
O3 0.00149 -0.00589 -0.02106
O4 0.00256 -0.00453 -0.00466
F1 0.00014 0.00015 0.00190
F2 0.00013 0.00067 0.00129
F3 -0.00030 0.00037 0.00128
F4 -0.00026 -0.00030 0.00260
F5 0.00063 -0.00095 0.00014
F6 -0.00261 -0.00221 0.00782
F7 0.00071 0.00014 0.00173
F8 0.00050 -0.00056 0.00171
F9 0.00208 -0.00617 0.00312
F10 0.00003 -0.00009 0.00029
F11 0.00226 0.00652 0.00058
F12 0.00406 -0.00232 -0.00574
F13 0.00013 0.00061 0.00139
F14 0.00005 0.00032 0.00264
F15 0.00265 -0.00981 0.00261
F16 -0.00068 -0.00186 -0.00035
F17 0.00028 0.00016 0.00056
F18 0.00006 0.00020 0.00055
F19 -0.00029 -0.00068 0.00124
F20 -0.00014 -0.00043 0.00124
F21 0.00446 0.00904 -0.00347
F22 -0.00049 0.00067 -0.00230
F23 0.00006 -0.00019 0.00126
F24 -0.00019 -0.00009 0.00038
F25 0.00406 0.00359 -0.00284
F26 -0.01313 -0.01147 -0.05490
F27 -0.00019 0.00047 0.00103
F28 0.00069 -0.00024 0.00256
Mg1 -0.00023 0.00140 -0.00168
Mg2 -0.00127 0.00183 -0.00542
Mg3 0.00016 -0.00018 -0.00350
Mg4 -0.00027 -0.00088 -0.00217
Mg5 0.00041 -0.00050 -0.00222
Mg6 0.00068 -0.00021 -0.00482
Mg7 -0.00001 -0.00036 -0.00325
Mg8 -0.00032 0.00203 -0.00347
Mg9 -0.00053 0.00366 0.00517
Mg10 -0.01465 -0.01591 0.01997
Sn1 -0.00243 -0.00481 0.01231
Sn2 0.02032 0.03037 0.03821
Sn3 0.00149 -0.00040 -0.00313
Sn4 -0.00065 -0.00169 -0.00362
Sn5 0.00067 -0.00107 0.00109
Sn6 0.00209 -0.00776 0.00249
Sn7 -0.00637 0.01290 0.00393
Sn8 -0.00052 -0.00283 0.00320

F26 moved by -0.00138 -0.00004 -0.01494
O1 0.00321 -0.00374 -0.00405
O2 -0.00475 -0.00682 -0.00243
O3 -0.00649 0.00060 0.01471
O4 0.00115 0.01114 0.00248
F1 0.00009 -0.00062 -0.00149
F2 -0.00011 -0.00029 -0.00167
F3 -0.00011 0.00032 -0.00169
F4 -0.00020 -0.00036 -0.00176
F5 -0.00014 -0.00043 -0.00083
F6 0.00457 0.00231 -0.00806
F7 0.00047 0.00053 -0.00136
F8 0.00059 -0.00058 -0.00166
F9 -0.00061 0.00574 -0.00335
F10 0.00135 0.00304 0.00128
F11 -0.00217 -0.00702 0.00076
F12 -0.00139 0.00038 0.00412
F13 -0.00062 -0.00007 -0.00289
F14 -0.00024 0.00077 -0.00311
F15 -0.00214 0.00882 -0.00283
F16 0.00007 0.00055 0.00145
F17 0.00091 -0.00031 -0.00085
F18 0.00032 -0.00036 -0.00060
F19 -0.00007 0.00061 -0.00145
F20 -0.00007 0.00097 -0.00138
F21 -0.00191 -0.00471 0.00157
F22 -0.00023 -0.00309 0.00502
F23 0.00002 -0.00082 -0.00202
F24 -0.00014 -0.00040 -0.00013
F25 0.00459 0.00183 0.00103
F26 0.01146 0.00678 0.05647
F27 -0.00049 -0.00056 0.00022
F28 0.00036 -0.00054 -0.00152
Mg1 -0.00040 -0.00045 0.00126
Mg2 0.00113 -0.00144 0.00477
Mg3 0.00014 0.00013 0.00400
Mg4 0.00016 0.00049 0.00351
Mg5 0.00021 0.00026 0.00243
Mg6 -0.00074 0.00020 0.00462
Mg7 -0.00015 -0.00119 0.00251
Mg8 0.00009 -0.00006 0.00273
Mg9 0.00165 0.00122 -0.00267
Mg10 0.01219 0.01490 -0.02108
Sn1 0.00119 0.00137 -0.00493
Sn2 -0.02277 -0.02615 -0.03735
Sn3 0.00082 0.00211 0.00175
Sn4 -0.00106 -0.00034 0.00442
Sn5 0.00147 0.00502 -0.00175
Sn6 0.00103 0.00570 -0.00236
Sn7 0.00163 -0.01163 -0.00275
Sn8 -0.00382 -0.00383 -0.00310

F27 moved by 0.01500 -0.00002 0.00004
O1 -0.00119 0.00051 0.00290
O2 -0.00587 -0.00114 0.00653
O3 -0.00174 -0.00363 -0.00277
O4 0.00111 0.00303 -0.00127
F1 -0.00051 0.00002 0.00082
F2 0.00032 0.00126 0.00021
F3 0.00535 0.00150 0.01068
F4 -0.00077 0.00112 0.00023
F5 0.00014 -0.00104 -0.00015
F6 0.00106 0.00020 -0.00030
F7 0.00463 -0.00056 -0.00076
F8 -0.00066 0.00500 0.00254
F9 0.00499 0.00646 -0.00715
F10 0.00034 0.00162 0.00048
F11 -0.00062 -0.00155 0.00037
F12 0.00136 -0.00078 -0.00059
F13 0.00070 0.00372 0.00024
F14 -0.00011 0.00141 -0.00092
F15 0.00020 -0.00050 -0.00007
F16 -0.00027 -0.00086 0.00064
F17 0.00057 0.00035 -0.00016
F18 0.00071 -0.00064 0.00137
F19 -0.00022 -0.00002 -0.00097
F20 -0.00013 -0.00073 -0.00004
F21 0.00128 0.00235 -0.00084
F22 0.00008 -0.00182 0.00189
F23 0.00011 -0.00157 -0.00069
F24 0.03393 -0.00577 -0.00107
F25 0.00416 0.00268 -0.00060
F26 -0.00080 -0.00199 0.00070
F27 -0.11368 -0.07978 -0.00847
F28 0.00008 0.00175 0.00077
Mg1 -0.00083 0.00182 0.00008
Mg2 0.00022 0.00017 0.00032
Mg3 0.00055 -0.00257 -0.00117
Mg4 -0.00252 -0.00077 -0.00019
Mg5 0.00213 0.00161 -0.00275
Mg6 -0.00018 -0.00132 0.00047
Mg7 0.03276 0.02054 0.00873
Mg8 0.00127 -0.00250 0.00055
Mg9 0.00053 0.00277 0.00079
Mg10 -0.00109 -0.00030 -0.00051
Sn1 -0.00055 -0.00180 0.00336
Sn2 -0.00150 0.00126 0.00003
Sn3 0.03540 0.05369 -0.01421
Sn4 -0.00095 -0.00509 -0.00200
Sn5 0.00225 0.00798 0.00053
Sn6 0.00104 -0.00251 -0.00298
Sn7 -0.00173 -0.00242 0.00345
Sn8 -0.00132 -0.00121 0.00194

F27 moved by -0.01500 0.00002 -0.00004
O1 -0.00229 0.00241 -0.00490
O2 0.00047 -0.00299 -0.00671
O3 -0.00327 -0.00169 -0.00366
O4 0.00261 0.00351 -0.00099
F1 0.00074 -0.00048 -0.00039
F2 -0.00030 -0.00089 -0.00056
F3 -0.00577 -0.00083 -0.01124
F4 0.00031 -0.00179 0.00063
F5 0.00035 -0.00033 -0.00054
F6 0.00101 -0.00004 -0.00006
F7 -0.00346 0.00115 0.00109
F8 0.00179 -0.00610 -0.00244
F9 -0.00354 -0.00715 0.00710
F10 0.00102 0.00132 0.00105
F11 0.00072 0.00107 0.00088
F12 0.00125 -0.00116 -0.00102
F13 -0.00121 -0.00320 -0.00173
F14 -0.00009 -0.00034 0.00047
F15 0.00029 -0.00037 -0.00013
F16 -0.00034 -0.00047 0.00047
F17 0.00060 -0.00054 -0.00008
F18 -0.00034 0.00049 -0.00142
F19 -0.00014 -0.00004 0.00077
F20 -0.00008 0.00127 -0.00009
F21 0.00131 0.00202 -0.00108
F22 -0.00080 -0.00058 0.00077
F23 -0.00002 0.00058 -0.00005
F24 -0.03440 0.00567 0.00139
F25 0.00449 0.00274 -0.00123
F26 -0.00047 -0.00245 0.00037
F27 0.11554 0.07982 0.01120
F28 0.00097 -0.00251 0.00031
Mg1 0.00020 -0.00087 -0.00052
Mg2 -0.00035 0.00021 -0.00100
Mg3 -0.00026 0.00252 0.00162
Mg4 0.00243 0.00037 0.00152
Mg5 -0.00154 -0.00186 0.00293
Mg6 0.00011 0.00132 -0.00070
Mg7 -0.03656 -0.02488 -0.01053
Mg8 -0.00147 0.00447 -0.00134
Mg9 0.00058 0.00215 0.00173
Mg10 -0.00099 -0.00025 -0.00040
Sn1 -0.00067 -0.00169 0.00409
Sn2 -0.00179 0.00203 0.00097
Sn3 -0.03175 -0.04944 0.01243
Sn4 -0.00081 0.00304 0.00277
Sn5 -0.00014 -0.00406 -0.00116
Sn6 0.00202 0.00042 0.00328
Sn7 -0.00297 0.00387 -0.00212
Sn8 -0.00299 -0.00545 -0.00177

F27 moved by 0.00004 0.01500 0.00000
O1 -0.00124 0.00050 0.00532
O2 -0.00249 0.00570 0.01327
O3 -0.00325 -0.00042 -0.00510
O4 0.00281 0.00386 -0.00184
F1 -0.00022 -0.00041 0.00196
F2 0.00023 0.00190 0.00112
F3 0.00277 -0.00307 0.00572
F4 -0.00119 0.00313 0.00065
F5 0.00010 -0.00137 0.00000
F6 0.00100 0.00048 -0.00037
F7 -0.00188 0.00321 0.00292
F8 0.00195 0.01272 0.00723
F9 0.00651 0.00733 -0.00947
F10 -0.00130 0.00535 -0.00514
F11 -0.00015 -0.00033 0.00166
F12 0.00122 0.00000 -0.00040
F13 0.00323 0.00880 0.00169
F14 -0.00012 0.00296 -0.00200
F15 0.00023 -0.00046 0.00006
F16 -0.00032 -0.00101 0.00076
F17 0.00065 0.00098 -0.00009
F18 0.00049 -0.00101 0.00129
F19 -0.00028 0.00019 -0.00151
F20 -0.00011 -0.00098 -0.00052
F21 0.00155 0.00165 -0.00063
F22 -0.00046 -0.00228 0.00283
F23 -0.00078 -0.00386 -0.00009
F24 0.00512 -0.01312 0.00121
F25 0.00447 0.00209 -0.00155
F26 -0.00075 -0.00127 0.00106
F27 -0.08213 -0.12943 0.00053
F28 -0.00159 0.00538 0.00095
Mg1 -0.00046 0.00269 0.00038
Mg2 0.00014 -0.00044 0.00092
Mg3 0.00040 -0.00510 -0.00381
Mg4 -0.00022 0.00102 -0.00415
Mg5 0.00099 0.00321 -0.00277
Mg6 0.00008 -0.00297 0.00044
Mg7 0.01205 0.01929 0.00452
Mg8 0.00286 -0.01294 0.00098
Mg9 0.00074 0.00361 0.00046
Mg10 -0.00096 -0.00093 -0.00111
Sn1 -0.00098 -0.00011 0.00421
Sn2 -0.00197 0.00008 0.00072
Sn3 0.05183 0.10132 -0.02020
Sn4 0.00030 -0.01084 -0.00419
Sn5 0.00354 0.00915 -0.00471
Sn6 0.00019 -0.00582 -0.00610
Sn7 -0.00160 -0.00580 0.00464
Sn8 -0.00097 -0.00263 0.00824

F27 moved by -0.00004 -0.01500 0.00000
O1 -0.00221 0.00239 -0.00726
O2 -0.00273 -0.00950 -0.01324
O3 -0.00177 -0.00486 -0.00133
O4 0.00093 0.00272 -0.00040
F1 0.00044 -0.00002 -0.00153
F2 -0.00022 -0.00150 -0.00148
F3 -0.00310 0.00384 -0.00600
F4 0.00074 -0.00380 0.00019
F5 0.00038 -0.00001 -0.00068
F6 0.00107 -0.00033 0.00000
F7 0.00312 -0.00252 -0.00259
F8 -0.00095 -0.01411 -0.00735
F9 -0.00515 -0.00796 0.00943
F10 0.00274 -0.00251 0.00681
F11 0.00024 -0.00019 -0.00043
F12 0.00139 -0.00194 -0.00120
F13 -0.00371 -0.00823 -0.00314
F14 -0.00009 -0.00188 0.00152
F15 0.00026 -0.00042 -0.00026
F16 -0.00030 -0.00032 0.00036
F17 0.00052 -0.00117 -0.00016
F18 -0.00012 0.00086 -0.00132
F19 -0.00008 -0.00026 0.00130
F20 -0.00010 0.00150 0.00038
F21 0.00105 0.00274 -0.00129
F22 -0.00025 -0.00014 -0.00015
F23 0.00084 0.00284 -0.00063
F24 -0.00528 0.01243 -0.00096
F25 0.00418 0.00333 -0.00029
F26 -0.00052 -0.00317 0.00001
F27 0.07835 0.12450 0.00196
F28 0.00266 -0.00616 0.00013
Mg1 -0.00018 -0.00171 -0.00083
Mg2 -0.00027 0.00084 -0.00158
Mg3 -0.00010 0.00505 0.00433
Mg4 0.00009 -0.00148 0.00545
Mg5 -0.00037 -0.00346 0.00290
Mg6 -0.00016 0.00297 -0.00065
Mg7 -0.01397 -0.02177 -0.00570
Mg8 -0.00315 0.01497 -0.00174
Mg9 0.00037 0.00132 0.00206
Mg10 -0.00112 0.00039 0.00020
Sn1 -0.00024 -0.00341 0.00323
Sn2 -0.00132 0.00320 0.00028
Sn3 -0.04479 -0.09365 0.01771
Sn4 -0.00208 0.00882 0.00493
Sn5 -0.00141 -0.00506 0.00418
Sn6 0.00284 0.00372 0.00634
Sn7 -0.00307 0.00722 -0.00336
Sn8 -0.00341 -0.00414 -0.00816

F27 moved by 0.00138 0.00004 0.01494
O1 -0.00206 0.00280 -0.00744
O2 0.00385 0.00935 -0.00223
O3 -0.00104 -0.00680 -0.00011
O4 0.00043 0.00210 -0.00075
F1 -0.00018 0.00063 0.00175
F2 0.00020 0.00122 0.00089
F3 0.00896 0.00274 0.01111
F4 -0.00045 0.00014 0.00087
F5 0.00013 -0.00091 0.00184
F6 0.00100 0.00007 0.00108
F7 -0.00028 0.00269 -0.00136
F8 0.00091 0.00420 -0.00009
F9 -0.00133 -0.00298 -0.00115
F10 0.00115 -0.00069 -0.00068
F11 0.00083 0.00187 0.00189
F12 0.00148 -0.00138 -0.00016
F13 -0.00135 -0.00147 -0.00314
F14 -0.00005 0.00077 0.00038
F15 0.00028 -0.00038 0.00113
F16 -0.00030 -0.00063 0.00195
F17 0.00059 -0.00016 0.00138
F18 0.00048 -0.00037 0.00287
F19 -0.00010 -0.00041 0.00078
F20 -0.00011 -0.00066 0.00110
F21 0.00160 0.00111 0.00041
F22 -0.00086 -0.00013 0.00166
F23 -0.00058 -0.00259 0.00102
F24 0.00232 0.00224 -0.00454
F25 0.00442 0.00320 0.00083
F26 -0.00062 -0.00233 0.00095
F27 -0.02051 -0.00811 -0.03597
F28 0.00077 -0.00069 -0.00092
Mg1 -0.00038 0.00157 -0.00352
Mg2 -0.00004 0.00071 -0.00239
Mg3 0.00031 -0.00199 -0.00191
Mg4 -0.00089 -0.00229 -0.00278
Mg5 0.00098 0.00108 -0.00605
Mg6 -0.00011 -0.00032 -0.00190
Mg7 0.01396 0.00758 0.01532
Mg8 0.00050 0.00037 0.00388
Mg9 0.00050 0.00170 -0.00142
Mg10 -0.00107 -0.00019 -0.00248
Sn1 -0.00125 -0.00096 0.00147
Sn2 -0.00098 0.00258 -0.00227
Sn3 -0.00804 -0.01344 0.01928
Sn4 -0.00098 0.00039 0.00584
Sn5 0.00285 -0.00426 0.00035
Sn6 -0.00038 -0.00164 0.00209
Sn7 -0.00293 0.00245 0.00169
Sn8 -0.00159 0.00217 -0.00054

F27 moved by -0.00138 -0.00004 -0.01494
O1 -0.00142 0.00014 0.00534
O2 -0.00915 -0.01324 0.00208
O3 -0.00392 0.00137 -0.00629
O4 0.00328 0.00444 -0.00153
F1 0.00041 -0.00111 -0.00131
F2 -0.00018 -0.00085 -0.00124
F3 -0.00968 -0.00213 -0.01179
F4 -0.00001 -0.00082 0.00000
F5 0.00036 -0.00046 -0.00252
F6 0.00107 0.00009 -0.00144
F7 0.00146 -0.00204 0.00178
F8 0.00017 -0.00536 0.00019
F9 0.00280 0.00240 0.00096
F10 0.00024 0.00360 0.00220
F11 -0.00072 -0.00232 -0.00064
F12 0.00113 -0.00057 -0.00144
F13 0.00084 0.00198 0.00162
F14 -0.00015 0.00030 -0.00082
F15 0.00021 -0.00049 -0.00133
F16 -0.00032 -0.00070 -0.00083
F17 0.00058 -0.00003 -0.00160
F18 -0.00011 0.00022 -0.00292
F19 -0.00025 0.00035 -0.00096
F20 -0.00011 0.00121 -0.00123
F21 0.00100 0.00326 -0.00233
F22 0.00013 -0.00225 0.00100
F23 0.00071 0.00164 -0.00182
F24 -0.00255 -0.00275 0.00474
F25 0.00422 0.00222 -0.00265
F26 -0.00065 -0.00212 0.00011
F27 0.02043 0.00871 0.03684
F28 0.00029 -0.00010 0.00198
Mg1 -0.00025 -0.00065 0.00307
Mg2 -0.00009 -0.00034 0.00169
Mg3 -0.00001 0.00197 0.00234
Mg4 0.00078 0.00193 0.00408
Mg5 -0.00037 -0.00134 0.00627
Mg6 0.00003 0.00034 0.00163
Mg7 -0.01426 -0.00927 -0.01585
Mg8 -0.00073 0.00161 -0.00465
Mg9 0.00061 0.00321 0.00393
Mg10 -0.00101 -0.00036 0.00156
Sn1 0.00002 -0.00251 0.00598
Sn2 -0.00229 0.00073 0.00325
Sn3 0.00999 0.01454 -0.02035
Sn4 -0.00075 -0.00239 -0.00500
Sn5 -0.00071 0.00813 -0.00087
Sn6 0.00342 -0.00045 -0.00175
Sn7 -0.00176 -0.00101 -0.00028
Sn8 -0.00272 -0.00874 0.00075

F28 moved by 0.01500 -0.00002 0.00004
O1 -0.00489 0.00036 0.00574
O2 -0.00195 -0.00119 0.00425
O3 -0.00323 -0.00255 -0.00324
O4 0.00255 0.00371 -0.00132
F1 0.00040 -0.00127 0.00066
F2 -0.00064 -0.00004 0.00043
F3 -0.00074 -0.00107 -0.00035
F4 0.00565 -0.00144 0.01169
F5 0.00024 -0.00078 -0.00044
F6 0.00091 0.00041 0.00000
F7 -0.00064 -0.00517 0.00269
F8 0.00454 0.00018 -0.00080
F9 0.00031 -0.00026 -0.00029
F10 0.00476 -0.00566 -0.00637
F11 0.00045 0.00037 0.00118
F12 0.00113 -0.00097 -0.00078
F13 0.03424 0.00528 -0.00193
F14 -0.00003 0.00161 -0.00054
F15 0.00028 -0.00025 -0.00005
F16 -0.00034 -0.00057 0.00056
F17 0.00112 0.00038 0.00142
F18 0.00018 -0.00052 0.00000
F19 -0.00020 0.00094 -0.00007
F20 -0.00014 0.00026 -0.00090
F21 0.00141 0.00175 -0.00068
F22 -0.00105 0.00009 0.00118
F23 0.00003 -0.00138 -0.00102
F24 0.00083 -0.00384 0.00123
F25 0.00442 0.00261 -0.00099
F26 -0.00028 -0.00226 0.00067
F27 -0.00079 -0.00217 0.00092
F28 -0.11791 0.08545 -0.00929
Mg1 -0.00004 0.00047 0.00040
Mg2 -0.00056 -0.00111 -0.00003
Mg3 -0.00237 0.00053 -0.00067
Mg4 0.00035 0.00228 -0.00081
Mg5 0.00017 0.00116 0.00061
Mg6 0.00181 -0.00175 -0.00303
Mg7 0.00127 0.00274 0.00053
Mg8 0.03554 -0.02259 0.00959
Mg9 0.00055 0.00239 0.00126
Mg10 -0.00102 -0.00058 -0.00084
Sn1 -0.00071 -0.00091 0.00349
Sn2 -0.00164 0.00173 0.00012
Sn3 0.00094 0.00500 -0.00317
Sn4 0.03544 -0.05718 -0.01340
Sn5 0.00057 0.00361 -0.00347
Sn6 0.00262 -0.00700 0.00077
Sn7 -0.00193 -0.00096 0.00226
Sn8 -0.00158 0.00015 0.00279

F28 moved by -0.01500 0.00002 -0.00004
O1 0.00135 0.00259 -0.00775
O2 -0.00338 -0.00291 -0.00443
O3 -0.00177 -0.00277 -0.00319
O4 0.00117 0.00285 -0.00094
F1 -0.00017 0.00082 -0.00023
F2 0.00066 0.00043 -0.00079
F3 0.00032 0.00177 -0.00004
F4 -0.00612 0.00080 -0.01101
F5 0.00024 -0.00060 -0.00025
F6 0.00116 -0.00025 -0.00037
F7 0.00186 0.00580 -0.00228
F8 -0.00346 -0.00124 0.00082
F9 0.00116 -0.00032 0.00013
F10 -0.00341 0.00871 0.00802
F11 -0.00035 -0.00086 0.00005
F12 0.00148 -0.00097 -0.00082
F13 -0.03481 -0.00510 0.00052
F14 -0.00017 -0.00053 0.00008
F15 0.00021 -0.00062 -0.00016
F16 -0.00027 -0.00077 0.00055
F17 0.00004 -0.00057 -0.00167
F18 0.00019 0.00037 -0.00005
F19 -0.00015 -0.00101 -0.00013
F20 -0.00007 0.00028 0.00077
F21 0.00118 0.00263 -0.00124
F22 0.00033 -0.00251 0.00149
F23 0.00006 0.00038 0.00029
F24 -0.00118 0.00338 -0.00100
F25 0.00423 0.00281 -0.00084
F26 -0.00100 -0.00219 0.00040
F27 0.00011 0.00209 0.00035
F28 0.12152 -0.08634 0.01189
Mg1 -0.00060 0.00048 -0.00084
Mg2 0.00044 0.00150 -0.00065
Mg3 0.00269 -0.00058 0.00115
Mg4 -0.00047 -0.00268 0.00211
Mg5 0.00045 -0.00141 -0.00042
Mg6 -0.00190 0.00176 0.00280
Mg7 -0.00140 -0.00426 -0.00133
Mg8 -0.03954 0.02754 -0.01142
Mg9 0.00055 0.00253 0.00125
Mg10 -0.00106 0.00003 -0.00007
Sn1 -0.00051 -0.00259 0.00396
Sn2 -0.00165 0.00157 0.00088
Sn3 0.00131 -0.00329 0.00178
Sn4 -0.03573 0.05241 0.01379
Sn5 0.00159 0.00034 0.00289
Sn6 0.00040 0.00494 -0.00052
Sn7 -0.00272 0.00238 -0.00089
Sn8 -0.00278 -0.00683 -0.00267

F28 moved by 0.00004 0.01500 0.00000
O1 -0.00250 0.00969 -0.01361
O2 -0.00320 -0.00227 -0.00686
O3 -0.00312 -0.00148 -0.00247
O4 0.00197 0.00581 0.00043
F1 -0.00009 0.00140 -0.00112
F2 0.00034 -0.00003 -0.00196
F3 0.00075 0.00372 -0.00054
F4 -0.00322 -0.00398 -0.00533
F5 0.00031 -0.00033 -0.00021
F6 0.00113 -0.00058 -0.00053
F7 -0.00081 0.01366 -0.00709
F8 0.00291 0.00221 -0.00261
F9 0.00290 0.00444 0.00644
F10 -0.00504 0.00949 0.01046
F11 0.00017 -0.00101 -0.00085
F12 0.00121 -0.00164 -0.00079
F13 -0.00541 -0.01248 -0.00168
F14 0.00073 -0.00284 -0.00048
F15 0.00025 -0.00080 -0.00033
F16 -0.00029 -0.00069 0.00041
F17 0.00030 -0.00098 -0.00141
F18 0.00010 0.00094 -0.00029
F19 -0.00017 -0.00125 0.00034
F20 -0.00002 0.00048 0.00125
F21 0.00100 0.00326 -0.00146
F22 -0.00019 -0.00106 0.00026
F23 0.00006 0.00193 0.00125
F24 -0.00375 0.00839 -0.00246
F25 0.00437 0.00340 -0.00069
F26 -0.00010 -0.00302 0.00063
F27 0.00180 0.00573 0.00013
F28 0.08437 -0.13075 0.00138
Mg1 -0.00054 -0.00008 -0.00135
Mg2 0.00008 0.00240 -0.00094
Mg3 0.00023 0.00127 0.00509
Mg4 -0.00034 -0.00516 0.00487
Mg5 0.00021 -0.00301 -0.00028
Mg6 -0.00070 0.00337 0.00274
Mg7 -0.00312 -0.01463 -0.00162
Mg8 -0.01617 0.02313 -0.00653
Mg9 0.00048 0.00198 0.00194
Mg10 -0.00117 0.00098 0.00028
Sn1 -0.00001 -0.00444 0.00341
Sn2 -0.00166 0.00221 0.00055
Sn3 0.00034 -0.00912 0.00377
Sn4 -0.04985 0.09758 0.01877
Sn5 0.00219 -0.00333 0.00556
Sn6 -0.00053 0.00564 0.00466
Sn7 -0.00369 0.00185 -0.00711
Sn8 -0.00250 -0.01001 -0.00404

F28 moved by -0.00004 -0.01500 0.00000
O1 -0.00087 -0.00707 0.01180
O2 -0.00210 -0.00179 0.00676
O3 -0.00186 -0.00388 -0.00394
O4 0.00175 0.00071 -0.00268
F1 0.00031 -0.00187 0.00155
F2 -0.00032 0.00038 0.00160
F3 -0.00115 -0.00302 0.00013
F4 0.00285 0.00324 0.00632
F5 0.00017 -0.00104 -0.00048
F6 0.00095 0.00075 0.00017
F7 0.00191 -0.01274 0.00728
F8 -0.00177 -0.00337 0.00264
F9 -0.00135 -0.00491 -0.00645
F10 0.00630 -0.00650 -0.00881
F11 -0.00006 0.00054 0.00210
F12 0.00141 -0.00030 -0.00082
F13 0.00508 0.01322 0.00021
F14 -0.00095 0.00393 0.00005
F15 0.00024 -0.00006 0.00012
F16 -0.00032 -0.00063 0.00070
F17 0.00087 0.00079 0.00120
F18 0.00027 -0.00109 0.00024
F19 -0.00019 0.00120 -0.00054
F20 -0.00020 0.00007 -0.00139
F21 0.00160 0.00111 -0.00046
F22 -0.00055 -0.00131 0.00240
F23 0.00003 -0.00292 -0.00200
F24 0.00343 -0.00890 0.00273
F25 0.00428 0.00202 -0.00114
F26 -0.00117 -0.00144 0.00042
F27 -0.00247 -0.00579 0.00114
F28 -0.08655 0.13497 0.00088
Mg1 -0.00010 0.00102 0.00092
Mg2 -0.00020 -0.00204 0.00026
Mg3 0.00005 -0.00126 -0.00465
Mg4 0.00022 0.00478 -0.00350
Mg5 0.00041 0.00276 0.00049
Mg6 0.00063 -0.00337 -0.00304
Mg7 0.00290 0.01305 0.00086
Mg8 0.01409 -0.02018 0.00533
Mg9 0.00063 0.00294 0.00058
Mg10 -0.00091 -0.00154 -0.00119
Sn1 -0.00121 0.00096 0.00403
Sn2 -0.00162 0.00110 0.00044
Sn3 0.00187 0.01079 -0.00520
Sn4 0.05310 -0.10576 -0.01908
Sn5 -0.00006 0.00730 -0.00619
Sn6 0.00357 -0.00786 -0.00432
Sn7 -0.00101 -0.00032 0.00842
Sn8 -0.00184 0.00335 0.00413

F28 moved by 0.00138 0.00004 0.01494
O1 0.00513 -0.01071 -0.00253
O2 -0.00325 -0.00351 -0.00667
O3 -0.00426 -0.00109 -0.00169
O4 0.00302 0.00701 0.00068
F1 0.00028 -0.00118 0.00128
F2 -0.00029 -0.00063 0.00122
F3 -0.00044 -0.00014 0.00014
F4 0.00932 -0.00266 0.01186
F5 0.00014 -0.00071 0.00093
F6 0.00100 0.00032 0.00178
F7 0.00093 -0.00427 -0.00001
F8 -0.00024 -0.00282 -0.00157
F9 0.00134 0.00224 -0.00123
F10 -0.00164 0.00453 0.00028
F11 -0.00044 -0.00111 0.00098
F12 0.00118 -0.00100 0.00069
F13 0.00244 -0.00228 -0.00539
F14 -0.00074 0.00271 0.00099
F15 0.00024 -0.00029 0.00123
F16 -0.00026 -0.00057 0.00181
F17 0.00083 -0.00009 0.00293
F18 0.00023 -0.00030 0.00110
F19 -0.00016 0.00086 0.00100
F20 -0.00005 0.00060 0.00073
F21 0.00144 0.00171 0.00013
F22 0.00044 -0.00325 0.00257
F23 0.00012 -0.00076 0.00015
F24 -0.00122 0.00147 -0.00221
F25 0.00461 0.00307 -0.00025
F26 0.00010 -0.00196 0.00253
F27 -0.00014 0.00020 -0.00082
F28 -0.02037 0.00706 -0.03606
Mg1 -0.00034 0.00006 -0.00221
Mg2 -0.00009 -0.00090 -0.00338
Mg3 -0.00059 0.00201 -0.00306
Mg4 0.00005 0.00171 -0.00127
Mg5 0.00031 0.00027 -0.00148
Mg6 0.00056 -0.00124 -0.00610
Mg7 0.00052 -0.00019 0.00382
Mg8 0.01509 -0.00852 0.01531
Mg9 0.00066 0.00229 -0.00086
Mg10 -0.00108 0.00027 -0.00320
Sn1 -0.00035 -0.00214 0.00165
Sn2 -0.00173 0.00137 -0.00261
Sn3 0.00109 -0.00045 0.00455
Sn4 -0.01070 0.01440 0.02026
Sn5 -0.00104 0.00279 0.00171
Sn6 0.00344 0.00520 0.00010
Sn7 -0.00221 -0.00445 -0.00063
Sn8 -0.00283 -0.00496 0.00079

F28 moved by -0.00138 -0.00004 -0.01494
O1 -0.00857 0.01341 0.00055
O2 -0.00209 -0.00060 0.00640
O3 -0.00076 -0.00422 -0.00475
O4 0.00074 -0.00037 -0.00293
F1 -0.00005 0.00073 -0.00084
F2 0.00031 0.00103 -0.00157
F3 0.00003 0.00084 -0.00052
F4 -0.01011 0.00207 -0.01131
F5 0.00035 -0.00067 -0.00160
F6 0.00107 -0.00017 -0.00215
F7 0.00025 0.00496 0.00042
F8 0.00133 0.00170 0.00168
F9 0.00015 -0.00278 0.00106
F10 0.00300 -0.00158 0.00122
F11 0.00053 0.00060 0.00025
F12 0.00143 -0.00094 -0.00228
F13 -0.00283 0.00285 0.00385
F14 0.00058 -0.00167 -0.00151
F15 0.00025 -0.00059 -0.00143
F16 -0.00036 -0.00077 -0.00069
F17 0.00034 -0.00010 -0.00318
F18 0.00014 0.00015 -0.00113
F19 -0.00019 -0.00094 -0.00119
F20 -0.00016 -0.00008 -0.00085
F21 0.00116 0.00267 -0.00205
F22 -0.00115 0.00082 0.00011
F23 -0.00003 -0.00023 -0.00087
F24 0.00087 -0.00190 0.00242
F25 0.00404 0.00236 -0.00158
F26 -0.00136 -0.00248 -0.00144
F27 -0.00053 -0.00026 0.00207
F28 0.02207 -0.00855 0.03673
Mg1 -0.00030 0.00091 0.00174
Mg2 -0.00004 0.00131 0.00270
Mg3 0.00089 -0.00210 0.00351
Mg4 -0.00016 -0.00213 0.00255
Mg5 0.00030 -0.00053 0.00164
Mg6 -0.00063 0.00126 0.00590
Mg7 -0.00067 -0.00135 -0.00459
Mg8 -0.01544 0.01064 -0.01580
Mg9 0.00045 0.00264 0.00337
Mg10 -0.00100 -0.00080 0.00228
Sn1 -0.00086 -0.00138 0.00579
Sn2 -0.00156 0.00191 0.00360
Sn3 0.00119 0.00209 -0.00587
Sn4 0.00861 -0.01579 -0.01915
Sn5 0.00318 0.00116 -0.00225
Sn6 -0.00039 -0.00721 0.00024
Sn7 -0.00245 0.00579 0.00204
Sn8 -0.00153 -0.00171 -0.00060

Mg1 moved by 0.01500 -0.00002 0.00004
O1 -0.00132 0.00165 -0.00164
O2 -0.00331 -0.00189 0.00102
O3 -0.00230 -0.00252 -0.00314
O4 0.00163 0.00303 -0.00121
F1 -0.00151 -0.00322 0.00079
F2 0.00040 0.00154 -0.00069
F3 -0.00098 0.00332 -0.00460
F4 -0.00037 0.00067 0.00113
F5 0.02808 0.01136 0.01196
F6 0.00286 -0.00316 0.00074
F7 0.00149 0.00011 0.00027
F8 0.00003 -0.00030 -0.00007
F9 0.00077 -0.00030 -0.00015
F10 0.00067 0.00138 0.00072
F11 -0.00001 -0.00013 0.00082
F12 0.00173 -0.00126 -0.00071
F13 -0.00062 0.00011 -0.00080
F14 -0.00043 -0.00211 -0.00159
F15 -0.00593 0.00106 0.00075
F16 0.01355 0.00149 -0.00069
F17 -0.00104 0.00167 -0.00055
F18 0.02032 -0.01407 -0.00278
F19 0.01939 -0.01620 -0.00621
F20 0.03691 0.01053 0.01442
F21 0.00145 0.00213 0.00015
F22 -0.00014 -0.00087 0.00105
F23 0.01474 0.00071 -0.00378
F24 0.00035 -0.00055 -0.00008
F25 0.00246 0.00192 -0.00282
F26 -0.00096 -0.00245 0.00065
F27 -0.00086 -0.00018 0.00060
F28 0.00081 -0.00061 0.00049
Mg1 -0.18125 0.01087 -0.01894
Mg2 0.02357 0.00638 -0.00279
Mg3 0.00239 0.00037 -0.00004
Mg4 -0.01100 0.00091 0.00484
Mg5 0.04517 -0.00485 -0.00328
Mg6 -0.00611 -0.00339 0.00060
Mg7 -0.00018 -0.00130 0.00121
Mg8 -0.00004 0.00094 -0.00069
Mg9 0.00414 -0.00193 0.01821
Mg10 -0.00111 0.00119 -0.00375
Sn1 -0.00029 -0.00183 0.00134
Sn2 -0.00170 0.00199 0.00083
Sn3 0.00149 0.00037 -0.00392
Sn4 -0.00105 -0.00091 0.00170
Sn5 0.00134 0.00191 -0.00034
Sn6 0.00136 -0.00130 0.00010
Sn7 -0.00228 0.00078 0.00063
Sn8 -0.00229 -0.00309 0.00023

Mg1 moved by -0.01500 0.00002 -0.00004
O1 -0.00217 0.00126 -0.00036
O2 -0.00203 -0.00220 -0.00118
O3 -0.00271 -0.00281 -0.00329
O4 0.00211 0.00352 -0.00105
F1 0.00173 0.00277 -0.00037
F2 -0.00038 -0.00117 0.00034
F3 0.00059 -0.00258 0.00419
F4 -0.00010 -0.00133 -0.00027
F5 -0.03106 -0.01452 -0.01438
F6 -0.00073 0.00329 -0.00110
F7 -0.00031 0.00055 0.00011
F8 0.00106 -0.00083 0.00014
F9 0.00072 -0.00027 0.00001
F10 0.00071 0.00155 0.00083
F11 0.00012 -0.00035 0.00041
F12 0.00088 -0.00067 -0.00089
F13 0.00013 0.00043 -0.00069
F14 0.00023 0.00317 0.00112
F15 0.00643 -0.00200 -0.00086
F16 -0.01425 -0.00299 0.00219
F17 0.00219 -0.00184 0.00030
F18 -0.01956 0.01302 0.00273
F19 -0.02002 0.01712 0.00635
F20 -0.03192 -0.00862 -0.01272
F21 0.00114 0.00224 -0.00208
F22 -0.00060 -0.00153 0.00161
F23 -0.01500 -0.00204 0.00353
F24 -0.00068 0.00006 0.00033
F25 0.00620 0.00352 0.00101
F26 -0.00031 -0.00200 0.00043
F27 0.00017 0.00010 0.00066
F28 0.00025 -0.00016 0.00058
Mg1 0.17902 -0.00886 0.01707
Mg2 -0.02362 -0.00563 0.00217
Mg3 -0.00209 -0.00041 0.00050
Mg4 0.01088 -0.00120 -0.00359
Mg5 -0.04453 0.00401 0.00374
Mg6 0.00600 0.00334 -0.00084
Mg7 0.00002 -0.00024 -0.00198
Mg8 -0.00019 0.00104 -0.00009
Mg9 -0.00289 0.00685 -0.01589
Mg10 -0.00107 -0.00176 0.00284
Sn1 -0.00096 -0.00166 0.00613
Sn2 -0.00158 0.00131 0.00016
Sn3 0.00082 0.00133 0.00250
Sn4 -0.00066 -0.00114 -0.00092
Sn5 0.00081 0.00205 -0.00026
Sn6 0.00169 -0.00080 0.00017
Sn7 -0.00240 0.00065 0.00072
Sn8 -0.00206 -0.00357 -0.00008

Mg1 moved by 0.00004 0.01500 0.00000
O1 -0.00149 0.00271 -0.00265
O2 -0.00262 -0.00095 0.00059
O3 -0.00330 -0.00459 -0.00289
O4 0.00301 0.00128 -0.00257
F1 -0.00121 -0.00821 0.00219
F2 0.00032 -0.00905 -0.00012
F3 0.00206 -0.00045 0.00799
F4 0.00042 -0.00558 -0.00264
F5 0.01410 0.02309 0.00275
F6 -0.00271 -0.00817 0.00361
F7 0.00015 -0.00258 0.00282
F8 0.00122 -0.00329 0.00056
F9 0.00087 -0.00102 0.00079
F10 0.00059 0.00083 0.00085
F11 -0.00023 0.00100 0.00399
F12 0.00352 -0.00524 0.00122
F13 -0.00036 -0.00015 -0.00104
F14 -0.00110 -0.00453 -0.00464
F15 0.00010 0.00323 0.00505
F16 0.00284 0.01941 -0.01099
F17 0.00216 -0.00939 0.00068
F18 -0.01217 0.04203 0.00388
F19 -0.01800 0.04669 0.01477
F20 0.00876 0.02634 0.00249
F21 0.00078 0.00032 -0.00321
F22 -0.00005 -0.00056 0.00343
F23 0.00000 0.01800 -0.00260
F24 -0.00152 0.00168 0.00050
F25 0.00396 0.00321 -0.00326
F26 -0.00228 -0.00515 0.00163
F27 0.00100 0.00215 0.00162
F28 0.00052 -0.00093 0.00011
Mg1 0.00945 -0.18297 0.00517
Mg2 -0.00489 0.00852 -0.00224
Mg3 -0.00041 0.01259 0.00103
Mg4 0.00155 0.02523 -0.01835
Mg5 -0.00196 -0.00946 -0.00927
Mg6 0.00271 0.02528 0.00581
Mg7 -0.00045 0.00064 -0.00537
Mg8 0.00001 0.00462 0.00041
Mg9 -0.00283 -0.01306 0.00290
Mg10 0.00147 0.00488 -0.01334
Sn1 -0.00081 0.00116 0.01113
Sn2 -0.00151 0.00827 -0.00078
Sn3 0.00187 -0.00430 -0.00363
Sn4 -0.00135 -0.00142 0.00425
Sn5 0.00111 -0.00105 -0.00191
Sn6 0.00136 -0.00100 -0.00161
Sn7 -0.00222 0.00290 0.00037
Sn8 -0.00243 -0.00296 0.00052

Mg1 moved by -0.00004 -0.01500 0.00000
O1 -0.00200 0.00020 0.00066
O2 -0.00273 -0.00315 -0.00074
O3 -0.00171 -0.00075 -0.00352
O4 0.00072 0.00527 0.00032
F1 0.00147 0.00774 -0.00178
F2 -0.00031 0.00943 -0.00025
F3 -0.00250 0.00111 -0.00841
F4 -0.00088 0.00491 0.00348
F5 -0.01422 -0.02460 -0.00370
F6 0.00470 0.00823 -0.00391
F7 0.00103 0.00324 -0.00245
F8 -0.00013 0.00215 -0.00050
F9 0.00062 0.00045 -0.00093
F10 0.00078 0.00211 0.00070
F11 0.00033 -0.00148 -0.00278
F12 -0.00091 0.00332 -0.00280
F13 -0.00013 0.00071 -0.00044
F14 0.00086 0.00562 0.00415
F15 0.00039 -0.00402 -0.00524
F16 -0.00345 -0.02070 0.01158
F17 -0.00099 0.00921 -0.00093
F18 0.01500 -0.04662 -0.00410
F19 0.01517 -0.04261 -0.01324
F20 -0.00896 -0.02594 -0.00263
F21 0.00182 0.00403 0.00132
F22 -0.00068 -0.00184 -0.00079
F23 -0.00023 -0.01939 0.00246
F24 0.00120 -0.00217 -0.00025
F25 0.00467 0.00218 0.00140
F26 0.00101 0.00071 -0.00055
F27 -0.00169 -0.00224 -0.00035
F28 0.00053 0.00017 0.00096
Mg1 -0.00916 0.18493 -0.00742
Mg2 0.00482 -0.00826 0.00161
Mg3 0.00072 -0.01263 -0.00054
Mg4 -0.00165 -0.02590 0.01999
Mg5 0.00260 0.00947 0.00945
Mg6 -0.00284 -0.02509 -0.00594
Mg7 0.00029 -0.00215 0.00459
Mg8 -0.00024 -0.00264 -0.00116
Mg9 0.00403 0.01798 -0.00022
Mg10 -0.00356 -0.00553 0.01233
Sn1 -0.00039 -0.00461 -0.00369
Sn2 -0.00177 -0.00497 0.00174
Sn3 0.00044 0.00599 0.00218
Sn4 -0.00036 -0.00065 -0.00348
Sn5 0.00104 0.00503 0.00133
Sn6 0.00169 -0.00112 0.00189
Sn7 -0.00246 -0.00147 0.00097
Sn8 -0.00192 -0.00369 -0.00038

Mg1 moved by 0.00138 0.00004 0.01494
O1 -0.00083 0.00313 -0.00884
O2 0.00085 -0.00264 -0.01080
O3 -0.00354 -0.00458 -0.00597
O4 0.00429 0.00047 -0.00516
F1 0.00172 0.00357 0.00427
F2 0.00004 0.00106 0.00184
F3 -0.00147 0.00555 -0.00135
F4 -0.00002 -0.00100 0.00063
F5 0.01187 0.00350 0.02794
F6 0.00151 0.00369 0.00746
F7 0.00074 0.00273 -0.00238
F8 0.00028 0.00036 -0.00126
F9 0.00080 0.00097 -0.00344
F10 0.00068 -0.00002 -0.00255
F11 0.00122 -0.00130 -0.00643
F12 -0.00006 0.00304 -0.00249
F13 -0.00158 -0.00144 -0.00333
F14 -0.00051 -0.00189 0.00088
F15 -0.00093 0.00446 0.00327
F16 -0.00121 -0.01162 0.04178
F17 0.00117 -0.00158 0.00383
F18 -0.00090 0.00095 0.01740
F19 -0.00452 0.01093 0.01885
F20 0.01534 0.00369 0.02273
F21 0.00158 0.00120 0.00056
F22 -0.00125 0.00105 -0.00614
F23 -0.00247 -0.00460 0.02278
F24 -0.00123 0.00070 -0.00341
F25 0.00317 -0.00023 -0.00403
F26 -0.00020 -0.00092 -0.00098
F27 -0.00007 0.00057 -0.00269
F28 0.00118 -0.00155 -0.00150
Mg1 -0.03352 0.00665 -0.14409
Mg2 -0.00032 0.00335 -0.01809
Mg3 0.00011 -0.00072 -0.00222
Mg4 0.00274 -0.01876 -0.00401
Mg5 0.00144 -0.00912 -0.02318
Mg6 0.00119 0.00521 -0.00701
Mg7 0.00009 -0.00319 0.00657
Mg8 -0.00035 0.00066 0.00347
Mg9 0.01779 0.00624 0.02347
Mg10 -0.00749 -0.01537 0.00706
Sn1 -0.00110 0.00541 0.00758
Sn2 -0.00082 0.00042 -0.00071
Sn3 -0.00090 0.00190 0.01485
Sn4 -0.00098 0.00127 0.00821
Sn5 -0.00020 0.00059 0.00798
Sn6 0.00164 -0.00077 0.00780
Sn7 -0.00223 0.00148 0.00521
Sn8 -0.00272 -0.00351 0.00559

Mg1 moved by -0.00138 -0.00004 -0.01494
O1 -0.00266 -0.00022 0.00684
O2 -0.00618 -0.00146 0.01061
O3 -0.00144 -0.00072 -0.00048
O4 -0.00058 0.00611 0.00291
F1 -0.00149 -0.00404 -0.00381
F2 -0.00002 -0.00069 -0.00218
F3 0.00101 -0.00480 0.00101
F4 -0.00045 0.00034 0.00026
F5 -0.01229 -0.00529 -0.02897
F6 0.00056 -0.00351 -0.00789
F7 0.00044 -0.00206 0.00279
F8 0.00080 -0.00148 0.00136
F9 0.00068 -0.00154 0.00330
F10 0.00070 0.00295 0.00411
F11 -0.00112 0.00081 0.00766
F12 0.00267 -0.00499 0.00088
F13 0.00108 0.00197 0.00185
F14 0.00030 0.00298 -0.00130
F15 0.00144 -0.00534 -0.00355
F16 0.00078 0.01243 -0.04585
F17 -0.00001 0.00143 -0.00409
F18 0.00108 -0.00076 -0.01735
F19 0.00412 -0.01087 -0.01924
F20 -0.01482 -0.00296 -0.02286
F21 0.00101 0.00320 -0.00253
F22 0.00053 -0.00345 0.00880
F23 0.00143 0.00237 -0.02175
F24 0.00089 -0.00117 0.00366
F25 0.00547 0.00565 0.00217
F26 -0.00107 -0.00353 0.00203
F27 -0.00060 -0.00062 0.00396
F28 -0.00011 0.00076 0.00257
Mg1 0.03455 -0.00682 0.14814
Mg2 0.00021 -0.00311 0.01748
Mg3 0.00019 0.00067 0.00264
Mg4 -0.00287 0.01831 0.00515
Mg5 -0.00081 0.00898 0.02313
Mg6 -0.00129 -0.00530 0.00673
Mg7 -0.00025 0.00163 -0.00737
Mg8 0.00011 0.00132 -0.00429
Mg9 -0.01700 -0.00133 -0.02119
Mg10 0.00544 0.01490 -0.00795
Sn1 -0.00009 -0.00895 -0.00007
Sn2 -0.00248 0.00287 0.00177
Sn3 0.00319 -0.00023 -0.01623
Sn4 -0.00071 -0.00329 -0.00746
Sn5 0.00235 0.00337 -0.00857
Sn6 0.00141 -0.00131 -0.00751
Sn7 -0.00245 -0.00006 -0.00386
Sn8 -0.00162 -0.00316 -0.00544

Mg2 moved by 0.01500 -0.00002 0.00004
O1 -0.00231 0.00125 0.00018
O2 -0.00223 -0.00231 -0.00066
O3 -0.00329 -0.00274 -0.00200
O4 0.00210 0.00338 -0.00096
F1 0.00046 -0.00161 -0.00028
F2 -0.00155 0.00329 0.00045
F3 -0.00034 -0.00065 0.00054
F4 -0.00102 -0.00319 -0.00377
F5 0.00194 0.00264 0.00061
F6 0.02599 -0.01131 0.01065
F7 0.00008 0.00011 0.00017
F8 0.00142 -0.00036 0.00016
F9 0.00069 -0.00023 0.00001
F10 0.00071 0.00152 0.00080
F11 0.00021 -0.00060 0.00039
F12 -0.00114 -0.00079 -0.00124
F13 0.00025 0.00059 -0.00090
F14 0.01518 -0.00133 -0.00443
F15 0.01324 -0.00241 -0.00101
F16 -0.00622 -0.00217 0.00111
F17 0.02044 0.01391 -0.00144
F18 -0.00143 -0.00178 -0.00046
F19 0.03234 -0.00946 0.01237
F20 0.01943 0.01687 -0.00641
F21 0.00123 0.00334 -0.00178
F22 -0.00043 -0.00133 0.00153
F23 -0.00028 0.00211 -0.00167
F24 -0.00056 -0.00011 0.00011
F25 0.00457 0.00275 -0.00061
F26 0.00104 -0.00101 -0.00084
F27 -0.00005 0.00017 0.00062
F28 0.00003 -0.00025 0.00055
Mg1 0.02330 -0.00464 -0.00268
Mg2 -0.17259 -0.01190 -0.01181
Mg3 -0.01056 -0.00109 0.00422
Mg4 0.00219 -0.00072 0.00035
Mg5 -0.00574 0.00322 0.00091
Mg6 0.04458 0.00363 -0.00418
Mg7 -0.00001 -0.00072 -0.00082
Mg8 -0.00018 0.00147 0.00101
Mg9 0.00059 0.00049 -0.00285
Mg10 0.00198 0.00338 0.01553
Sn1 -0.00064 -0.00207 0.00422
Sn2 -0.00208 0.00202 -0.00349
Sn3 0.00094 0.00077 0.00055
Sn4 -0.00054 -0.00055 -0.00303
Sn5 0.00089 0.00231 -0.00037
Sn6 0.00173 -0.00094 0.00010
Sn7 -0.00206 0.00024 0.00069
Sn8 -0.00228 -0.00321 -0.00016

Mg2 moved by -0.01500 0.00002 -0.00004
O1 -0.00118 0.00166 -0.00217
O2 -0.00311 -0.00178 0.00049
O3 -0.00171 -0.00258 -0.00444
O4 0.00163 0.00318 -0.00130
F1 -0.00023 0.00116 0.00072
F2 0.00155 -0.00293 -0.00082
F3 -0.00008 0.00134 -0.00093
F4 0.00058 0.00248 0.00460
F5 -0.00139 -0.00400 -0.00128
F6 -0.02718 0.01321 -0.01264
F7 0.00109 0.00056 0.00021
F8 -0.00033 -0.00077 -0.00009
F9 0.00079 -0.00034 -0.00015
F10 0.00067 0.00141 0.00075
F11 -0.00012 0.00011 0.00085
F12 0.00376 -0.00117 -0.00034
F13 -0.00074 -0.00004 -0.00058
F14 -0.01570 0.00275 0.00446
F15 -0.01282 0.00173 0.00128
F16 0.00561 0.00090 0.00010
F17 -0.01886 -0.01314 0.00119
F18 0.00178 0.00161 0.00041
F19 -0.02771 0.00808 -0.01091
F20 -0.01988 -0.01730 0.00660
F21 0.00137 0.00103 -0.00014
F22 -0.00028 -0.00108 0.00113
F23 0.00037 -0.00308 0.00092
F24 0.00022 -0.00038 0.00013
F25 0.00407 0.00266 -0.00122
F26 -0.00232 -0.00342 0.00191
F27 -0.00063 -0.00025 0.00064
F28 0.00102 -0.00052 0.00052
Mg1 -0.02387 0.00522 0.00228
Mg2 0.17086 0.01111 0.00966
Mg3 0.01085 0.00094 -0.00382
Mg4 -0.00230 0.00032 0.00096
Mg5 0.00631 -0.00341 -0.00073
Mg6 -0.04465 -0.00303 0.00421
Mg7 -0.00015 -0.00081 0.00004
Mg8 -0.00005 0.00051 -0.00178
Mg9 0.00040 0.00446 0.00536
Mg10 -0.00392 -0.00392 -0.01660
Sn1 -0.00057 -0.00143 0.00323
Sn2 -0.00124 0.00126 0.00452
Sn3 0.00136 0.00093 -0.00194
Sn4 -0.00115 -0.00149 0.00377
Sn5 0.00126 0.00166 -0.00022
Sn6 0.00133 -0.00116 0.00018
Sn7 -0.00262 0.00119 0.00066
Sn8 -0.00207 -0.00344 0.00030

Mg2 moved by 0.00004 0.01500 0.00000
O1 -0.00138 0.00206 -0.00173
O2 -0.00328 -0.00137 0.00161
O3 -0.00538 -0.00508 0.00194
O4 0.00282 0.00134 -0.00071
F1 -0.00025 -0.00946 0.00015
F2 0.00137 -0.00763 -0.00229
F3 -0.00088 -0.00502 0.00296
F4 -0.00244 -0.00101 -0.00750
F5 0.00425 -0.00877 -0.00447
F6 -0.01182 0.02361 -0.00375
F7 -0.00007 -0.00238 -0.00024
F8 0.00096 -0.00343 -0.00245
F9 0.00077 -0.00095 0.00015
F10 0.00056 0.00089 0.00017
F11 -0.00036 0.00019 -0.00152
F12 0.00152 0.00087 0.00138
F13 0.00100 0.00221 -0.00119
F14 -0.00126 0.02006 0.00387
F15 -0.00275 0.01979 0.01387
F16 -0.00034 0.00229 -0.00498
F17 0.01591 0.04419 -0.00108
F18 -0.00156 -0.00910 -0.00025
F19 -0.00762 0.02561 -0.00202
F20 0.01607 0.04468 -0.01395
F21 0.00156 -0.00170 0.00109
F22 -0.00003 -0.00036 -0.00163
F23 0.00092 -0.00561 0.00386
F24 0.00001 -0.00074 0.00056
F25 0.00279 -0.00067 -0.00344
F26 -0.00047 -0.00006 0.00215
F27 -0.00037 -0.00069 0.00116
F28 -0.00078 0.00184 -0.00046
Mg1 0.00577 0.00890 0.00247
Mg2 -0.01180 -0.18844 -0.01240
Mg3 -0.00103 0.02489 0.01904
Mg4 0.00062 0.01251 -0.00022
Mg5 -0.00270 0.02519 -0.00528
Mg6 0.00090 -0.00953 0.00932
Mg7 -0.00018 0.00288 -0.00146
Mg8 0.00027 0.00228 0.00434
Mg9 -0.00302 0.00779 0.01506
Mg10 0.00188 -0.01531 -0.00347
Sn1 0.00069 0.00486 0.00432
Sn2 0.00065 0.00557 -0.01316
Sn3 0.00165 0.00058 -0.00465
Sn4 -0.00150 -0.00611 0.00344
Sn5 0.00137 0.00261 0.00093
Sn6 0.00136 -0.00363 0.00101
Sn7 -0.00164 0.00036 -0.00031
Sn8 -0.00276 -0.00103 -0.00026

Mg2 moved by -0.00004 -0.01500 0.00000
O1 -0.00211 0.00085 -0.00025
O2 -0.00206 -0.00273 -0.00177
O3 0.00036 -0.00024 -0.00834
O4 0.00091 0.00522 -0.00154
F1 0.00047 0.00900 0.00027
F2 -0.00132 0.00802 0.00191
F3 0.00047 0.00571 -0.00337
F4 0.00194 0.00038 0.00832
F5 -0.00386 0.00748 0.00387
F6 0.01326 -0.02328 0.00310
F7 0.00125 0.00305 0.00061
F8 0.00013 0.00230 0.00251
F9 0.00071 0.00038 -0.00030
F10 0.00082 0.00204 0.00138
F11 0.00045 -0.00069 0.00273
F12 0.00107 -0.00277 -0.00300
F13 -0.00149 -0.00165 -0.00030
F14 0.00073 -0.01859 -0.00370
F15 0.00325 -0.02066 -0.01460
F16 -0.00028 -0.00370 0.00610
F17 -0.01225 -0.04002 0.00074
F18 0.00194 0.00894 0.00019
F19 0.00729 -0.02556 0.00182
F20 -0.01882 -0.04848 0.01560
F21 0.00104 0.00607 -0.00299
F22 -0.00069 -0.00205 0.00427
F23 -0.00087 0.00460 -0.00464
F24 -0.00033 0.00024 -0.00031
F25 0.00586 0.00608 0.00163
F26 -0.00079 -0.00434 -0.00109
F27 -0.00032 0.00060 0.00010
F28 0.00183 -0.00260 0.00153
Mg1 -0.00637 -0.00782 -0.00287
Mg2 0.01266 0.18804 0.00985
Mg3 0.00134 -0.02468 -0.01826
Mg4 -0.00073 -0.01291 0.00156
Mg5 0.00326 -0.02563 0.00557
Mg6 -0.00096 0.00928 -0.00955
Mg7 0.00002 -0.00441 0.00070
Mg8 -0.00050 -0.00032 -0.00511
Mg9 0.00413 -0.00275 -0.01265
Mg10 -0.00388 0.01474 0.00272
Sn1 -0.00192 -0.00835 0.00312
Sn2 -0.00392 -0.00233 0.01409
Sn3 0.00065 0.00114 0.00325
Sn4 -0.00019 0.00407 -0.00273
Sn5 0.00079 0.00138 -0.00152
Sn6 0.00169 0.00152 -0.00072
Sn7 -0.00304 0.00104 0.00166
Sn8 -0.00159 -0.00562 0.00040

Mg2 moved by 0.00138 0.00004 0.01494
O1 0.00114 0.00275 -0.01145
O2 -0.00138 -0.00290 -0.00784
O3 -0.00173 -0.00201 -0.00724
O4 0.00230 0.00297 -0.00377
F1 0.00013 -0.00101 0.00251
F2 0.00169 -0.00366 0.00379
F3 -0.00003 0.00099 0.00010
F4 -0.00150 -0.00541 -0.00050
F5 0.00099 -0.00493 0.00727
F6 0.01072 -0.00409 0.02822
F7 0.00034 -0.00060 -0.00098
F8 0.00069 -0.00296 -0.00234
F9 0.00074 0.00109 -0.00341
F10 0.00072 0.00006 -0.00243
F11 -0.00089 -0.00289 -0.00731
F12 0.00036 0.00347 -0.00433
F13 -0.00119 -0.00066 -0.00397
F14 -0.00387 0.00606 0.02513
F15 -0.00067 0.01138 0.05025
F16 -0.00181 -0.00597 0.00321
F17 -0.00013 -0.00030 0.01717
F18 0.00075 0.00098 0.00347
F19 0.01297 -0.00276 0.02214
F20 -0.00471 -0.01119 0.01907
F21 0.00139 0.00412 -0.00087
F22 0.00073 -0.00027 -0.00562
F23 -0.00028 0.00181 0.00101
F24 -0.00161 0.00159 -0.00255
F25 0.00348 -0.00028 -0.00269
F26 0.00088 0.00356 -0.00481
F27 0.00036 0.00123 -0.00148
F28 0.00080 -0.00098 -0.00253
Mg1 -0.00054 -0.00180 -0.01796
Mg2 -0.02529 -0.01197 -0.15254
Mg3 0.00320 0.01843 -0.00455
Mg4 -0.00025 0.00047 -0.00196
Mg5 0.00171 -0.00492 -0.00708
Mg6 0.00038 0.00884 -0.02365
Mg7 -0.00033 -0.00041 0.00326
Mg8 0.00006 0.00356 0.00620
Mg9 -0.00739 0.01899 0.01021
Mg10 0.01564 -0.00482 0.02138
Sn1 0.00040 -0.00155 0.00534
Sn2 -0.00402 -0.00816 0.00353
Sn3 0.00108 -0.00174 0.00685
Sn4 -0.00281 -0.00212 0.01589
Sn5 0.00108 0.00149 0.00746
Sn6 0.00032 0.00006 0.00948
Sn7 -0.00231 0.00027 0.00630
Sn8 -0.00229 -0.00382 0.00460

Mg2 moved by -0.00138 -0.00004 -0.01494
O1 -0.00462 0.00018 0.00942
O2 -0.00396 -0.00119 0.00767
O3 -0.00327 -0.00333 0.00079
O4 0.00143 0.00357 0.00150
F1 0.00010 0.00056 -0.00206
F2 -0.00168 0.00406 -0.00412
F3 -0.00038 -0.00030 -0.00045
F4 0.00100 0.00469 0.00140
F5 -0.00050 0.00354 -0.00803
F6 -0.00948 0.00467 -0.02895
F7 0.00084 0.00126 0.00138
F8 0.00041 0.00182 0.00243
F9 0.00074 -0.00167 0.00328
F10 0.00066 0.00287 0.00398
F11 0.00099 0.00241 0.00855
F12 0.00224 -0.00544 0.00272
F13 0.00070 0.00120 0.00248
F14 0.00246 -0.00365 -0.02366
F15 0.00135 -0.01464 -0.05631
F16 0.00121 0.00466 -0.00216
F17 0.00110 -0.00022 -0.01736
F18 -0.00039 -0.00117 -0.00352
F19 -0.01269 0.00252 -0.02234
F20 0.00446 0.01163 -0.01942
F21 0.00120 0.00027 -0.00107
F22 -0.00146 -0.00212 0.00828
F23 0.00036 -0.00282 -0.00171
F24 0.00127 -0.00206 0.00280
F25 0.00516 0.00571 0.00085
F26 -0.00217 -0.00807 0.00591
F27 -0.00103 -0.00129 0.00274
F28 0.00026 0.00019 0.00360
Mg1 -0.00007 0.00289 0.01759
Mg2 0.02689 0.01356 0.15687
Mg3 -0.00292 -0.01841 0.00485
Mg4 0.00014 -0.00086 0.00323
Mg5 -0.00113 0.00476 0.00723
Mg6 -0.00043 -0.00894 0.02320
Mg7 0.00017 -0.00112 -0.00408
Mg8 -0.00029 -0.00155 -0.00699
Mg9 0.00854 -0.01417 -0.00770
Mg10 -0.01801 0.00430 -0.02251
Sn1 -0.00163 -0.00195 0.00215
Sn2 0.00077 0.01152 -0.00246
Sn3 0.00123 0.00340 -0.00826
Sn4 0.00109 0.00010 -0.01509
Sn5 0.00107 0.00244 -0.00805
Sn6 0.00273 -0.00216 -0.00920
Sn7 -0.00237 0.00118 -0.00495
Sn8 -0.00206 -0.00283 -0.00445

Mg3 moved by 0.01500 -0.00002 0.00004
O1 -0.00234 0.00153 0.00027
O2 -0.00242 -0.00196 -0.00002
O3 -0.00329 -0.00303 -0.00211
O4 0.00217 0.00309 -0.00116
F1 0.02008 0.01692 -0.00663
F2 0.03602 -0.01023 0.01366
F3 0.00154 0.00360 0.00068
F4 0.02614 -0.01234 0.01215
F5 0.00011 -0.00159 0.00031
F6 0.00024 -0.00264 -0.00430
F7 -0.00560 -0.00121 0.00082
F8 0.01410 -0.00310 -0.00184
F9 0.00067 -0.00043 0.00023
F10 0.00079 0.00113 0.00050
F11 0.00009 -0.00019 0.00067
F12 0.00077 -0.00079 -0.00077
F13 0.00165 0.00154 -0.00233
F14 0.01748 0.00953 -0.00122
F15 0.00111 -0.00021 0.00001
F16 -0.00079 -0.00088 0.00051
F17 0.01640 -0.00254 -0.00547
F18 -0.00021 0.00264 -0.00118
F19 -0.00178 0.00311 0.00056
F20 0.00027 -0.00104 -0.00064
F21 0.00095 0.00315 -0.00304
F22 -0.00044 -0.00115 0.00140
F23 -0.00155 -0.00225 -0.00091
F24 -0.00049 -0.00019 0.00030
F25 0.00442 0.00262 -0.00082
F26 -0.00008 -0.00178 0.00048
F27 0.00007 0.00021 0.00075
F28 -0.00202 -0.00026 0.00001
Mg1 0.00192 -0.00010 -0.00047
Mg2 -0.01076 -0.00089 0.00373
Mg3 -0.17716 -0.00451 -0.01132
Mg4 0.02369 -0.00600 -0.00167
Mg5 -0.00598 0.00305 0.00082
Mg6 0.04531 0.00361 -0.00413
Mg7 0.00009 -0.00252 -0.00408
Mg8 0.00303 0.00506 0.01655
Mg9 0.00069 0.00249 0.00087
Mg10 -0.00110 0.00016 0.00094
Sn1 -0.00057 -0.00225 0.00482
Sn2 -0.00144 0.00217 -0.00274
Sn3 0.00113 0.00077 -0.00039
Sn4 -0.00119 -0.00068 -0.00385
Sn5 0.00092 0.00208 -0.00055
Sn6 0.00186 -0.00148 0.00009
Sn7 -0.00222 0.00073 0.00056
Sn8 -0.00225 -0.00296 -0.00009

Mg3 moved by -0.01500 0.00002 -0.00004
O1 -0.00115 0.00138 -0.00227
O2 -0.00292 -0.00213 -0.00015
O3 -0.00171 -0.00230 -0.00433
O4 0.00155 0.00347 -0.00110
F1 -0.01959 -0.01638 0.00671
F2 -0.04164 0.01210 -0.01590
F3 -0.00200 -0.00293 -0.00108
F4 -0.02348 0.00996 -0.00975
F5 0.00038 0.00022 -0.00100
F6 0.00181 0.00285 0.00396
F7 0.00678 0.00181 -0.00054
F8 -0.01294 0.00178 0.00144
F9 0.00080 -0.00014 -0.00036
F10 0.00060 0.00181 0.00105
F11 0.00001 -0.00030 0.00056
F12 0.00185 -0.00116 -0.00084
F13 -0.00213 -0.00101 0.00085
F14 -0.01809 -0.00926 0.00078
F15 -0.00063 -0.00066 -0.00022
F16 0.00018 -0.00045 0.00061
F17 -0.01492 0.00201 0.00474
F18 0.00057 -0.00282 0.00115
F19 0.00144 -0.00316 -0.00074
F20 -0.00049 0.00156 0.00050
F21 0.00164 0.00122 0.00114
F22 -0.00029 -0.00125 0.00126
F23 0.00166 0.00126 0.00018
F24 0.00015 -0.00030 -0.00006
F25 0.00423 0.00280 -0.00101
F26 -0.00119 -0.00267 0.00059
F27 -0.00074 -0.00027 0.00052
F28 0.00305 -0.00048 0.00104
Mg1 -0.00256 0.00106 0.00003
Mg2 0.01065 0.00138 -0.00434
Mg3 0.17982 0.00527 0.01359
Mg4 -0.02388 0.00597 0.00292
Mg5 0.00663 -0.00336 -0.00063
Mg6 -0.04539 -0.00419 0.00360
Mg7 -0.00014 0.00097 0.00330
Mg8 -0.00341 -0.00309 -0.01715
Mg9 0.00042 0.00243 0.00165
Mg10 -0.00097 -0.00071 -0.00186
Sn1 -0.00065 -0.00124 0.00263
Sn2 -0.00186 0.00112 0.00376
Sn3 0.00117 0.00094 -0.00101
Sn4 -0.00048 -0.00137 0.00460
Sn5 0.00124 0.00188 -0.00005
Sn6 0.00120 -0.00062 0.00019
Sn7 -0.00246 0.00069 0.00079
Sn8 -0.00210 -0.00370 0.00024

Mg3 moved by 0.00004 0.01500 0.00000
O1 -0.00348 0.00026 0.00407
O2 -0.00227 -0.00307 0.00022
O3 -0.00206 -0.00191 -0.00403
O4 0.00173 0.00406 -0.00096
F1 0.01815 0.04624 -0.01517
F2 -0.00942 0.02612 -0.00275
F3 0.00343 -0.00818 -0.00420
F4 -0.01187 0.02297 -0.00258
F5 -0.00049 -0.00591 0.00275
F6 -0.00107 -0.00076 -0.00790
F7 0.00049 0.00367 -0.00528
F8 -0.00274 0.02019 0.01500
F9 0.00105 0.00064 -0.00327
F10 0.00037 0.00197 -0.00115
F11 -0.00008 -0.00088 0.00001
F12 0.00006 0.00107 -0.00178
F13 -0.00064 0.00150 0.00090
F14 0.00882 0.03373 -0.00070
F15 0.00066 -0.00330 -0.00256
F16 -0.00095 -0.00333 0.00013
F17 -0.00064 0.01914 0.00456
F18 0.00135 -0.00594 0.00356
F19 0.00116 -0.00791 -0.00207
F20 -0.00051 -0.00903 -0.00022
F21 0.00172 0.00252 0.00102
F22 -0.00031 -0.00189 0.00148
F23 -0.00146 -0.00999 -0.00165
F24 0.00187 -0.00402 -0.00075
F25 0.00443 0.00244 -0.00033
F26 0.00047 -0.00050 0.00027
F27 -0.00289 -0.00510 -0.00112
F28 0.00108 0.00086 0.00256
Mg1 0.00009 0.01309 -0.00101
Mg2 -0.00113 0.02485 0.01805
Mg3 -0.00612 -0.18016 -0.01072
Mg4 0.00503 0.00843 0.00284
Mg5 -0.00228 0.02580 -0.00597
Mg6 0.00068 -0.01040 0.00934
Mg7 -0.00286 0.00494 0.01310
Mg8 0.00302 -0.01481 -0.00261
Mg9 0.00042 0.00603 0.00035
Mg10 -0.00070 0.00084 0.00427
Sn1 -0.00089 -0.00149 0.00120
Sn2 -0.00201 -0.00323 0.00296
Sn3 0.00071 0.00856 0.00013
Sn4 0.00168 0.00307 -0.01232
Sn5 0.00068 0.00466 -0.00052
Sn6 0.00230 -0.00119 -0.00058
Sn7 -0.00236 -0.00164 0.00189
Sn8 -0.00220 -0.00302 0.00152

Mg3 moved by -0.00004 -0.01500 0.00000
O1 0.00000 0.00265 -0.00609
O2 -0.00306 -0.00103 -0.00041
O3 -0.00294 -0.00341 -0.00241
O4 0.00200 0.00250 -0.00130
F1 -0.01545 -0.04258 0.01384
F2 0.00946 -0.02590 0.00241
F3 -0.00375 0.00878 0.00374
F4 0.01206 -0.02385 0.00372
F5 0.00097 0.00453 -0.00341
F6 0.00317 0.00089 0.00757
F7 0.00070 -0.00293 0.00564
F8 0.00381 -0.02131 -0.01435
F9 0.00042 -0.00121 0.00314
F10 0.00101 0.00097 0.00272
F11 0.00018 0.00039 0.00123
F12 0.00256 -0.00302 0.00018
F13 0.00013 -0.00099 -0.00238
F14 -0.01120 -0.03658 0.00037
F15 -0.00017 0.00242 0.00237
F16 0.00034 0.00200 0.00100
F17 0.00216 -0.01975 -0.00547
F18 -0.00094 0.00579 -0.00358
F19 -0.00155 0.00784 0.00190
F20 0.00030 0.00956 0.00010
F21 0.00088 0.00188 -0.00295
F22 -0.00041 -0.00051 0.00119
F23 0.00154 0.00899 0.00092
F24 -0.00220 0.00354 0.00098
F25 0.00423 0.00299 -0.00149
F26 -0.00175 -0.00395 0.00080
F27 0.00220 0.00503 0.00236
F28 -0.00001 -0.00167 -0.00147
Mg1 -0.00074 -0.01213 0.00054
Mg2 0.00100 -0.02473 -0.01904
Mg3 0.00512 0.18077 0.01303
Mg4 -0.00520 -0.00896 -0.00156
Mg5 0.00295 -0.02586 0.00604
Mg6 -0.00079 0.01067 -0.00957
Mg7 0.00270 -0.00659 -0.01378
Mg8 -0.00335 0.01681 0.00167
Mg9 0.00069 -0.00111 0.00215
Mg10 -0.00139 -0.00136 -0.00519
Sn1 -0.00034 -0.00204 0.00625
Sn2 -0.00129 0.00652 -0.00191
Sn3 0.00159 -0.00686 -0.00150
Sn4 -0.00340 -0.00507 0.01315
Sn5 0.00147 -0.00071 -0.00007
Sn6 0.00075 -0.00089 0.00087
Sn7 -0.00232 0.00308 -0.00055
Sn8 -0.00215 -0.00366 -0.00138

Mg3 moved by 0.00138 0.00004 0.01494
O1 -0.00095 0.00302 -0.00550
O2 -0.00198 -0.00187 -0.00325
O3 0.00089 -0.00144 -0.01321
O4 0.00231 0.00252 -0.00615
F1 -0.00447 -0.01138 0.01949
F2 0.01628 -0.00324 0.02237
F3 0.00029 -0.00349 0.00746
F4 0.00902 -0.00408 0.02863
F5 0.00054 -0.00015 -0.00025
F6 -0.00022 -0.00482 -0.00114
F7 -0.00099 -0.00462 0.00349
F8 -0.00070 0.01411 0.05617
F9 0.00185 0.00081 -0.00756
F10 -0.00020 -0.00125 -0.00660
F11 0.00013 -0.00143 -0.00242
F12 0.00200 -0.00214 -0.00412
F13 0.00152 0.00679 -0.00579
F14 -0.00060 0.00033 0.01762
F15 0.00038 -0.00290 -0.00245
F16 -0.00058 -0.00187 -0.00061
F17 -0.00259 0.00490 0.02406
F18 -0.00036 0.00265 0.00127
F19 0.00153 -0.00386 0.00409
F20 -0.00008 -0.00055 0.00216
F21 0.00034 0.00643 -0.00569
F22 -0.00046 -0.00003 -0.00165
F23 0.00059 0.00094 0.00364
F24 0.00003 -0.00139 -0.00164
F25 0.00433 0.00295 -0.00271
F26 -0.00216 -0.00386 -0.00306
F27 -0.00170 -0.00409 -0.00135
F28 -0.00059 0.00449 -0.00271
Mg1 -0.00037 0.00124 -0.00263
Mg2 0.00299 0.01868 -0.00495
Mg3 -0.02906 -0.01350 -0.15757
Mg4 -0.00037 -0.00336 -0.01717
Mg5 0.00152 -0.00593 -0.00686
Mg6 0.00048 0.00939 -0.02301
Mg7 -0.00719 0.01538 0.00825
Mg8 0.01823 -0.00296 0.02306
Mg9 0.00024 0.00342 0.00464
Mg10 -0.00092 0.00234 0.00583
Sn1 -0.00064 -0.00536 0.00982
Sn2 -0.00375 0.00067 0.01631
Sn3 0.00196 0.00233 0.00028
Sn4 -0.00362 -0.01192 0.00450
Sn5 0.00098 0.00090 0.00375
Sn6 0.00133 -0.00127 0.00571
Sn7 -0.00329 0.00143 0.00971
Sn8 -0.00190 -0.00298 0.00770

Mg3 moved by -0.00138 -0.00004 -0.01494
O1 -0.00255 -0.00010 0.00353
O2 -0.00336 -0.00221 0.00312
O3 -0.00591 -0.00391 0.00682
O4 0.00142 0.00402 0.00389
F1 0.00476 0.01106 -0.01886
F2 -0.01694 0.00380 -0.02265
F3 -0.00071 0.00420 -0.00779
F4 -0.00870 0.00301 -0.02742
F5 -0.00005 -0.00121 -0.00047
F6 0.00233 0.00503 0.00072
F7 0.00216 0.00526 -0.00304
F8 0.00154 -0.01281 -0.05030
F9 -0.00037 -0.00139 0.00742
F10 0.00158 0.00418 0.00814
F11 -0.00003 0.00095 0.00365
F12 0.00060 0.00022 0.00252
F13 -0.00199 -0.00617 0.00427
F14 0.00057 0.00103 -0.01812
F15 0.00010 0.00204 0.00222
F16 -0.00003 0.00054 0.00170
F17 0.00497 -0.00647 -0.02620
F18 0.00074 -0.00279 -0.00135
F19 -0.00189 0.00378 -0.00432
F20 -0.00014 0.00108 -0.00232
F21 0.00227 -0.00208 0.00379
F22 -0.00027 -0.00237 0.00430
F23 -0.00050 -0.00190 -0.00435
F24 -0.00036 0.00090 0.00191
F25 0.00431 0.00245 0.00087
F26 0.00090 -0.00057 0.00414
F27 0.00102 0.00400 0.00262
F28 0.00165 -0.00523 0.00380
Mg1 -0.00027 -0.00029 0.00223
Mg2 -0.00310 -0.01836 0.00444
Mg3 0.02774 0.01226 0.15295
Mg4 0.00023 0.00282 0.01842
Mg5 -0.00088 0.00559 0.00710
Mg6 -0.00059 -0.00928 0.02300
Mg7 0.00699 -0.01683 -0.00903
Mg8 -0.01814 0.00493 -0.02359
Mg9 0.00086 0.00151 -0.00209
Mg10 -0.00116 -0.00292 -0.00673
Sn1 -0.00058 0.00191 -0.00237
Sn2 0.00048 0.00260 -0.01537
Sn3 0.00035 -0.00064 -0.00173
Sn4 0.00189 0.00979 -0.00380
Sn5 0.00117 0.00306 -0.00435
Sn6 0.00173 -0.00085 -0.00543
Sn7 -0.00139 -0.00001 -0.00836
Sn8 -0.00246 -0.00366 -0.00756

Mg4 moved by 0.01500 -0.00002 0.00004
O1 -0.00150 0.00130 -0.00103
O2 -0.00332 -0.00217 0.00109
O3 -0.00194 -0.00212 -0.00383
O4 0.00154 0.00357 -0.00102
F1 0.02985 0.00854 0.01195
F2 0.02120 -0.02036 -0.00733
F3 0.02593 0.01202 0.01115
F4 0.00144 -0.00341 0.00124
F5 -0.00045 0.00206 -0.00433
F6 0.00093 0.00095 0.00060
F7 0.01440 0.00278 -0.00194
F8 -0.00553 0.00109 0.00043
F9 0.00089 0.00010 -0.00046
F10 0.00064 0.00158 0.00094
F11 -0.00002 -0.00035 0.00064
F12 0.00171 -0.00133 -0.00085
F13 -0.00056 0.00021 -0.00063
F14 -0.00167 0.00236 -0.00074
F15 -0.00025 -0.00026 -0.00007
F16 0.00057 -0.00093 0.00079
F17 0.00015 -0.00272 -0.00129
F18 0.01614 0.00098 -0.00564
F19 0.00020 0.00126 -0.00062
F20 -0.00174 -0.00306 0.00058
F21 0.00171 0.00222 0.00046
F22 -0.00030 -0.00127 0.00136
F23 0.01876 -0.01164 -0.00161
F24 0.00170 -0.00149 -0.00148
F25 0.00406 0.00265 -0.00109
F26 -0.00116 -0.00266 0.00036
F27 -0.00283 -0.00021 0.00000
F28 0.00094 -0.00065 0.00060
Mg1 -0.01125 0.00197 0.00365
Mg2 0.00218 0.00084 -0.00075
Mg3 0.02391 0.00484 -0.00235
Mg4 -0.17413 0.01211 -0.01003
Mg5 0.04624 -0.00342 -0.00403
Mg6 -0.00632 -0.00313 0.00039
Mg7 0.00253 -0.00475 0.01651
Mg8 0.00017 0.00272 -0.00382
Mg9 0.00043 0.00201 0.00248
Mg10 -0.00096 -0.00017 -0.00096
Sn1 -0.00070 -0.00199 0.00181
Sn2 -0.00185 0.00199 0.00205
Sn3 0.00091 0.00055 -0.00469
Sn4 -0.00088 -0.00093 0.00079
Sn5 0.00143 0.00244 -0.00020
Sn6 0.00137 -0.00105 0.00003
Sn7 -0.00238 0.00052 0.00075
Sn8 -0.00217 -0.00360 0.00010

Mg4 moved by -0.01500 0.00002 -0.00004
O1 -0.00199 0.00161 -0.00097
O2 -0.00202 -0.00193 -0.00125
O3 -0.00307 -0.00322 -0.00259
O4 0.00219 0.00298 -0.00124
F1 -0.03475 -0.01035 -0.01323
F2 -0.02095 0.01967 0.00665
F3 -0.02323 -0.00965 -0.01000
F4 -0.00196 0.00277 -0.00040
F5 0.00091 -0.00348 0.00368
F6 0.00114 -0.00080 -0.00097
F7 -0.01314 -0.00196 0.00191
F8 0.00661 -0.00215 -0.00046
F9 0.00060 -0.00068 0.00031
F10 0.00073 0.00135 0.00061
F11 0.00012 -0.00013 0.00060
F12 0.00090 -0.00061 -0.00075
F13 0.00006 0.00035 -0.00086
F14 0.00149 -0.00129 0.00030
F15 0.00075 -0.00061 -0.00014
F16 -0.00119 -0.00040 0.00032
F17 0.00102 0.00256 0.00107
F18 -0.01544 -0.00079 0.00512
F19 -0.00056 -0.00132 0.00042
F20 0.00154 0.00359 -0.00071
F21 0.00090 0.00215 -0.00239
F22 -0.00043 -0.00113 0.00130
F23 -0.01910 0.01154 0.00089
F24 -0.00202 0.00102 0.00173
F25 0.00459 0.00277 -0.00074
F26 -0.00011 -0.00178 0.00071
F27 0.00213 0.00011 0.00124
F28 0.00012 -0.00013 0.00048
Mg1 0.01063 -0.00113 -0.00403
Mg2 -0.00231 -0.00046 0.00008
Mg3 -0.02369 -0.00526 0.00277
Mg4 0.17590 -0.01339 0.01291
Mg5 -0.04562 0.00377 0.00392
Mg6 0.00628 0.00319 -0.00062
Mg7 -0.00284 0.00322 -0.01713
Mg8 -0.00030 -0.00072 0.00304
Mg9 0.00068 0.00291 0.00003
Mg10 -0.00112 -0.00038 0.00005
Sn1 -0.00053 -0.00150 0.00566
Sn2 -0.00143 0.00130 -0.00106
Sn3 0.00143 0.00115 0.00327
Sn4 -0.00083 -0.00112 -0.00002
Sn5 0.00072 0.00152 -0.00040
Sn6 0.00169 -0.00105 0.00024
Sn7 -0.00230 0.00091 0.00060
Sn8 -0.00217 -0.00306 0.00004

Mg4 moved by 0.00004 0.01500 0.00000
O1 -0.00215 0.00059 -0.00122
O2 -0.00078 -0.00308 -0.00514
O3 -0.00148 -0.00095 -0.00500
O4 0.00134 0.00482 -0.00104
F1 0.00826 0.02575 0.00217
F2 -0.01874 0.04959 0.01493
F3 0.01186 0.02374 0.00280
F4 -0.00377 -0.00844 0.00441
F5 0.00215 -0.00183 0.00764
F6 0.00170 -0.00513 -0.00313
F7 0.00392 0.02013 -0.01142
F8 0.00066 0.00289 0.00541
F9 0.00105 0.00030 0.00175
F10 0.00049 0.00239 0.00369
F11 0.00004 -0.00090 0.00048
F12 0.00148 -0.00203 -0.00143
F13 -0.00221 -0.00340 0.00012
F14 0.00146 -0.00908 0.00109
F15 0.00091 -0.00329 0.00040
F16 -0.00072 -0.00332 0.00323
F17 -0.00041 -0.00533 -0.00419
F18 0.00128 0.01840 -0.00589
F19 0.00020 -0.00927 0.00003
F20 -0.00155 -0.00780 0.00186
F21 0.00122 0.00558 -0.00402
F22 -0.00026 -0.00179 0.00195
F23 -0.01290 0.04006 0.00049
F24 0.00023 0.00089 -0.00159
F25 0.00511 0.00402 0.00071
F26 -0.00102 -0.00333 -0.00011
F27 -0.00090 0.00123 -0.00143
F28 0.00300 -0.00537 0.00224
Mg1 0.00078 0.02618 -0.01916
Mg2 -0.00057 0.01290 0.00033
Mg3 -0.00578 0.00876 -0.00236
Mg4 0.01142 -0.19146 0.01007
Mg5 0.00010 -0.01080 -0.00932
Mg6 0.00304 0.02597 0.00567
Mg7 -0.00319 -0.01628 0.00220
Mg8 0.00253 0.00642 -0.01336
Mg9 0.00042 0.00401 -0.00350
Mg10 -0.00100 0.00354 0.00048
Sn1 -0.00101 -0.00703 0.00254
Sn2 -0.00194 0.00175 0.00541
Sn3 -0.00146 0.00492 0.01174
Sn4 -0.00048 0.00658 -0.00052
Sn5 0.00024 0.00172 0.00054
Sn6 0.00192 0.00149 0.00064
Sn7 -0.00256 0.00125 -0.00029
Sn8 -0.00195 -0.00596 -0.00092

Mg4 moved by -0.00004 -0.01500 0.00000
O1 -0.00133 0.00233 -0.00080
O2 -0.00455 -0.00101 0.00495
O3 -0.00353 -0.00439 -0.00143
O4 0.00239 0.00173 -0.00122
F1 -0.00806 -0.02609 -0.00173
F2 0.02153 -0.05394 -0.01706
F3 -0.01163 -0.02285 -0.00291
F4 0.00339 0.00786 -0.00363
F5 -0.00164 0.00048 -0.00829
F6 0.00036 0.00529 0.00278
F7 -0.00276 -0.01948 0.01227
F8 0.00043 -0.00410 -0.00535
F9 0.00044 -0.00088 -0.00187
F10 0.00088 0.00054 -0.00212
F11 0.00006 0.00042 0.00076
F12 0.00114 0.00008 -0.00017
F13 0.00173 0.00394 -0.00161
F14 -0.00167 0.01015 -0.00153
F15 -0.00042 0.00242 -0.00059
F16 0.00011 0.00199 -0.00211
F17 0.00162 0.00514 0.00399
F18 -0.00057 -0.01813 0.00520
F19 -0.00054 0.00921 -0.00022
F20 0.00130 0.00835 -0.00197
F21 0.00138 -0.00121 0.00209
F22 -0.00046 -0.00061 0.00072
F23 0.01068 -0.03695 -0.00107
F24 -0.00058 -0.00134 0.00185
F25 0.00354 0.00140 -0.00254
F26 -0.00026 -0.00112 0.00118
F27 0.00024 -0.00127 0.00271
F28 -0.00195 0.00459 -0.00119
Mg1 -0.00142 -0.02495 0.01839
Mg2 0.00044 -0.01253 -0.00103
Mg3 0.00604 -0.00868 0.00278
Mg4 -0.01295 0.19091 -0.00683
Mg5 0.00049 0.01028 0.00950
Mg6 -0.00306 -0.02616 -0.00601
Mg7 0.00294 0.01473 -0.00315
Mg8 -0.00277 -0.00433 0.01267
Mg9 0.00069 0.00090 0.00601
Mg10 -0.00108 -0.00408 -0.00141
Sn1 -0.00022 0.00354 0.00495
Sn2 -0.00134 0.00156 -0.00441
Sn3 0.00374 -0.00327 -0.01309
Sn4 -0.00122 -0.00863 0.00132
Sn5 0.00190 0.00222 -0.00113
Sn6 0.00113 -0.00358 -0.00035
Sn7 -0.00213 0.00020 0.00163
Sn8 -0.00240 -0.00071 0.00105

Mg4 moved by 0.00138 0.00004 0.01494
O1 -0.00173 0.00248 -0.00418
O2 -0.00107 -0.00249 -0.00449
O3 -0.00163 -0.00249 -0.00990
O4 0.00385 0.00179 -0.00665
F1 0.01365 0.00240 0.02259
F2 -0.00488 0.01237 0.01816
F3 0.00924 0.00423 0.02830
F4 0.00025 0.00350 0.00783
F5 -0.00071 0.00430 -0.00169
F6 0.00121 -0.00050 0.00016
F7 -0.00099 -0.01127 0.05052
F8 -0.00081 0.00434 0.00317
F9 -0.00007 0.00213 -0.00763
F10 0.00153 0.00014 -0.00615
F11 0.00008 -0.00136 -0.00231
F12 0.00203 -0.00206 -0.00281
F13 0.00009 0.00155 -0.00229
F14 0.00042 -0.00073 0.00369
F15 -0.00001 0.00051 -0.00126
F16 -0.00021 0.00131 -0.00196
F17 0.00017 -0.00237 0.00109
F18 -0.00242 -0.00213 0.02570
F19 -0.00016 0.00083 0.00214
F20 0.00168 0.00424 0.00426
F21 0.00094 0.00398 -0.00753
F22 -0.00040 -0.00006 -0.00166
F23 -0.00077 0.00013 0.01748
F24 0.00138 -0.00663 -0.00503
F25 0.00406 0.00229 -0.00407
F26 -0.00215 -0.00393 -0.00218
F27 -0.00142 -0.00484 -0.00277
F28 -0.00087 0.00375 -0.00124
Mg1 0.00287 -0.01837 -0.00476
Mg2 -0.00016 -0.00060 -0.00292
Mg3 0.00008 0.00273 -0.01764
Mg4 -0.02786 0.00932 -0.14802
Mg5 0.00027 -0.00982 -0.02321
Mg6 0.00110 0.00539 -0.00712
Mg7 0.01792 0.00354 0.02290
Mg8 -0.00712 -0.01489 0.00817
Mg9 0.00064 0.00045 0.00753
Mg10 -0.00126 -0.00058 0.00286
Sn1 -0.00050 -0.00280 0.01479
Sn2 -0.00171 0.00373 0.00777
Sn3 -0.00149 0.01123 0.00327
Sn4 -0.00012 -0.00287 0.00137
Sn5 0.00072 0.00165 0.00446
Sn6 0.00156 -0.00071 0.00440
Sn7 -0.00246 0.00047 0.00805
Sn8 -0.00276 -0.00328 0.00874

Mg4 moved by -0.00138 -0.00004 -0.01494
O1 -0.00176 0.00043 0.00221
O2 -0.00428 -0.00161 0.00435
O3 -0.00338 -0.00283 0.00347
O4 -0.00012 0.00477 0.00441
F1 -0.01408 -0.00303 -0.02214
F2 0.00488 -0.01199 -0.01825
F3 -0.00884 -0.00312 -0.02832
F4 -0.00072 -0.00419 -0.00691
F5 0.00123 -0.00573 0.00096
F6 0.00086 0.00065 -0.00056
F7 0.00187 0.00978 -0.04469
F8 0.00188 -0.00545 -0.00303
F9 0.00155 -0.00269 0.00747
F10 -0.00016 0.00280 0.00770
F11 0.00002 0.00087 0.00354
F12 0.00057 0.00014 0.00120
F13 -0.00058 -0.00100 0.00082
F14 -0.00061 0.00177 -0.00413
F15 0.00050 -0.00138 0.00103
F16 -0.00041 -0.00265 0.00305
F17 0.00100 0.00218 -0.00136
F18 0.00398 0.00331 -0.02764
F19 -0.00019 -0.00088 -0.00235
F20 -0.00190 -0.00369 -0.00442
F21 0.00165 0.00039 0.00566
F22 -0.00032 -0.00235 0.00432
F23 0.00104 -0.00143 -0.01827
F24 -0.00169 0.00607 0.00525
F25 0.00458 0.00312 0.00224
F26 0.00089 -0.00050 0.00325
F27 0.00075 0.00474 0.00404
F28 0.00192 -0.00451 0.00232
Mg1 -0.00349 0.01938 0.00448
Mg2 0.00003 0.00098 0.00229
Mg3 0.00020 -0.00263 0.01803
Mg4 0.02624 -0.00889 0.14453
Mg5 0.00031 0.00947 0.02362
Mg6 -0.00115 -0.00530 0.00694
Mg7 -0.01776 -0.00505 -0.02343
Mg8 0.00685 0.01677 -0.00895
Mg9 0.00046 0.00449 -0.00500
Mg10 -0.00081 0.00003 -0.00374
Sn1 -0.00071 -0.00065 -0.00737
Sn2 -0.00158 -0.00047 -0.00677
Sn3 0.00376 -0.00945 -0.00474
Sn4 -0.00157 0.00082 -0.00065
Sn5 0.00144 0.00233 -0.00505
Sn6 0.00150 -0.00139 -0.00413
Sn7 -0.00223 0.00094 -0.00671
Sn8 -0.00159 -0.00338 -0.00860

Mg5 moved by 0.01500 -0.00002 0.00004
O1 -0.00217 0.00149 -0.00092
O2 -0.00154 -0.00202 -0.00220
O3 -0.00290 -0.00311 -0.00310
O4 0.00225 0.00319 -0.00128
F1 0.01572 -0.00498 -0.00057
F2 -0.00147 -0.00398 0.00010
F3 0.02447 0.00798 -0.02451
F4 -0.00074 0.00018 -0.00015
F5 0.02620 0.00941 -0.02718
F6 0.00055 0.00065 -0.00090
F7 -0.00309 -0.00027 -0.00001
F8 0.00248 -0.00204 -0.00043
F9 0.00071 -0.00054 0.00040
F10 0.00070 0.00144 0.00085
F11 0.00014 -0.00021 0.00058
F12 0.00104 -0.00089 -0.00081
F13 -0.00005 0.00006 -0.00076
F14 0.00028 0.00167 0.00051
F15 0.00219 -0.00184 -0.00075
F16 -0.00403 -0.00119 0.00021
F17 0.00099 0.00111 0.00044
F18 0.02665 0.00870 0.01528
F19 -0.00154 -0.00383 0.00005
F20 0.01357 -0.00012 -0.00111
F21 0.00078 0.00183 -0.00283
F22 -0.00048 -0.00132 0.00162
F23 0.02164 0.00604 0.01096
F24 -0.00177 0.00112 0.00124
F25 0.00577 0.00354 0.00027
F26 -0.00031 -0.00211 0.00060
F27 0.00149 0.00063 0.00112
F28 0.00038 -0.00048 0.00055
Mg1 0.04453 -0.00167 -0.00343
Mg2 -0.00611 -0.00284 0.00165
Mg3 -0.00615 -0.00263 0.00201
Mg4 0.04586 -0.00079 -0.00351
Mg5 -0.20400 -0.02019 0.03559
Mg6 0.00269 0.00077 -0.00023
Mg7 -0.00014 0.00227 -0.00766
Mg8 -0.00013 0.00126 0.00001
Mg9 0.00049 0.00551 -0.00548
Mg10 -0.00108 -0.00018 0.00021
Sn1 -0.00055 -0.00183 0.00759
Sn2 -0.00147 0.00162 -0.00020
Sn3 0.00104 0.00092 0.00581
Sn4 -0.00071 -0.00066 -0.00024
Sn5 0.00059 0.00137 -0.00032
Sn6 0.00175 -0.00064 0.00030
Sn7 -0.00238 0.00105 0.00066
Sn8 -0.00210 -0.00346 -0.00006

Mg5 moved by -0.01500 0.00002 -0.00004
O1 -0.00132 0.00142 -0.00108
O2 -0.00379 -0.00207 0.00202
O3 -0.00210 -0.00221 -0.00333
O4 0.00148 0.00337 -0.00098
F1 -0.01517 0.00395 0.00109
F2 0.00147 0.00441 -0.00046
F3 -0.02562 -0.00788 0.02573
F4 0.00028 -0.00086 0.00101
F5 -0.02491 -0.01006 0.02481
F6 0.00152 -0.00048 0.00053
F7 0.00425 0.00095 0.00038
F8 -0.00139 0.00090 0.00051
F9 0.00077 -0.00003 -0.00054
F10 0.00068 0.00149 0.00070
F11 -0.00004 -0.00027 0.00065
F12 0.00158 -0.00105 -0.00079
F13 -0.00044 0.00048 -0.00073
F14 -0.00049 -0.00058 -0.00096
F15 -0.00170 0.00098 0.00053
F16 0.00344 -0.00015 0.00092
F17 0.00018 -0.00131 -0.00068
F18 -0.03078 -0.00979 -0.01733
F19 0.00120 0.00372 -0.00024
F20 -0.01409 0.00108 0.00091
F21 0.00181 0.00254 0.00092
F22 -0.00024 -0.00108 0.00104
F23 -0.01784 -0.00621 -0.01003
F24 0.00143 -0.00160 -0.00098
F25 0.00288 0.00187 -0.00211
F26 -0.00097 -0.00234 0.00047
F27 -0.00216 -0.00070 0.00014
F28 0.00067 -0.00029 0.00052
Mg1 -0.04517 0.00315 0.00269
Mg2 0.00596 0.00317 -0.00231
Mg3 0.00648 0.00265 -0.00156
Mg4 -0.04600 -0.00014 0.00514
Mg5 0.20534 0.02002 -0.03506
Mg6 -0.00276 -0.00077 -0.00001
Mg7 -0.00001 -0.00379 0.00685
Mg8 -0.00011 0.00071 -0.00079
Mg9 0.00060 -0.00060 0.00803
Mg10 -0.00099 -0.00036 -0.00111
Sn1 -0.00066 -0.00166 -0.00016
Sn2 -0.00182 0.00167 0.00121
Sn3 0.00125 0.00078 -0.00717
Sn4 -0.00099 -0.00139 0.00100
Sn5 0.00156 0.00259 -0.00027
Sn6 0.00131 -0.00145 -0.00002
Sn7 -0.00230 0.00038 0.00070
Sn8 -0.00225 -0.00319 0.00021

Mg5 moved by 0.00004 0.01500 0.00000
O1 -0.00141 0.00170 -0.00285
O2 -0.00186 -0.00191 -0.00225
O3 -0.00150 -0.00181 -0.00521
O4 0.00158 0.00387 -0.00150
F1 -0.00280 0.02460 0.00254
F2 -0.00193 -0.00837 -0.00001
F3 0.00797 0.01803 -0.01222
F4 0.00062 -0.00604 0.00146
F5 0.01019 0.01782 -0.01511
F6 0.00194 -0.00557 0.00073
F7 0.00134 -0.00005 0.00468
F8 0.00041 -0.00324 0.00541
F9 0.00070 -0.00054 0.00158
F10 0.00077 0.00164 0.00227
F11 0.00018 -0.00005 0.00210
F12 0.00277 -0.00413 -0.00071
F13 -0.00159 -0.00237 -0.00064
F14 -0.00005 -0.00787 -0.00202
F15 0.00015 -0.00348 0.00511
F16 0.00022 -0.00103 0.00506
F17 0.00057 -0.00848 -0.00201
F18 0.00545 0.02324 0.00137
F19 -0.00198 -0.00834 -0.00038
F20 -0.00152 0.02218 0.00267
F21 0.00039 0.00350 -0.00429
F22 -0.00044 -0.00139 0.00292
F23 0.00388 0.02154 0.00021
F24 -0.00200 0.00281 0.00074
F25 0.00552 0.00526 0.00043
F26 -0.00218 -0.00511 0.00031
F27 0.00141 0.00330 0.00170
F28 0.00180 -0.00327 0.00082
Mg1 -0.00464 -0.00915 -0.00890
Mg2 0.00326 0.02568 -0.00561
Mg3 0.00340 0.02569 -0.00587
Mg4 -0.00351 -0.01056 -0.00866
Mg5 -0.02074 -0.12765 0.04255
Mg6 -0.00079 0.01574 0.00195
Mg7 0.00071 -0.00353 -0.00872
Mg8 -0.00113 0.00548 -0.00506
Mg9 0.00180 0.00029 -0.00769
Mg10 -0.00208 0.00435 -0.00475
Sn1 -0.00073 -0.00587 0.00678
Sn2 -0.00207 0.00543 0.00497
Sn3 0.00130 -0.00341 0.00429
Sn4 -0.00104 0.00287 0.00327
Sn5 0.00084 0.00008 -0.00089
Sn6 0.00137 0.00060 -0.00021
Sn7 -0.00267 0.00223 0.00024
Sn8 -0.00189 -0.00473 -0.00061

Mg5 moved by -0.00004 -0.01500 0.00000
O1 -0.00207 0.00122 0.00083
O2 -0.00348 -0.00217 0.00209
O3 -0.00352 -0.00355 -0.00119
O4 0.00216 0.00267 -0.00076
F1 0.00479 -0.02865 -0.00174
F2 0.00203 0.00878 -0.00036
F3 -0.00839 -0.01717 0.01185
F4 -0.00108 0.00536 -0.00063
F5 -0.00955 -0.01934 0.01420
F6 0.00013 0.00573 -0.00107
F7 -0.00019 0.00066 -0.00429
F8 0.00068 0.00209 -0.00538
F9 0.00078 -0.00004 -0.00172
F10 0.00061 0.00129 -0.00073
F11 -0.00008 -0.00042 -0.00085
F12 -0.00017 0.00219 -0.00088
F13 0.00110 0.00293 -0.00085
F14 -0.00015 0.00896 0.00154
F15 0.00033 0.00263 -0.00527
F16 -0.00080 -0.00025 -0.00395
F17 0.00059 0.00830 0.00179
F18 -0.00496 -0.02324 -0.00134
F19 0.00156 0.00825 0.00019
F20 -0.00017 -0.01840 -0.00300
F21 0.00221 0.00084 0.00239
F22 -0.00029 -0.00100 -0.00026
F23 -0.00384 -0.02263 -0.00096
F24 0.00165 -0.00327 -0.00048
F25 0.00311 0.00014 -0.00230
F26 0.00091 0.00067 0.00077
F27 -0.00207 -0.00336 -0.00041
F28 -0.00076 0.00251 0.00024
Mg1 0.00397 0.00977 0.00842
Mg2 -0.00342 -0.02511 0.00485
Mg3 -0.00306 -0.02594 0.00643
Mg4 0.00342 0.01050 0.01001
Mg5 0.02085 0.12768 -0.04238
Mg6 0.00071 -0.01574 -0.00218
Mg7 -0.00088 0.00208 0.00787
Mg8 0.00090 -0.00349 0.00431
Mg9 -0.00068 0.00455 0.01026
Mg10 -0.00001 -0.00492 0.00382
Sn1 -0.00048 0.00244 0.00071
Sn2 -0.00121 -0.00212 -0.00402
Sn3 0.00101 0.00503 -0.00575
Sn4 -0.00067 -0.00493 -0.00248
Sn5 0.00132 0.00387 0.00029
Sn6 0.00168 -0.00271 0.00048
Sn7 -0.00200 -0.00080 0.00111
Sn8 -0.00246 -0.00191 0.00076

Mg5 moved by 0.00138 0.00004 0.01494
O1 -0.00146 0.00273 -0.00650
O2 0.00035 -0.00267 -0.00838
O3 -0.00257 -0.00346 -0.00786
O4 0.00366 0.00092 -0.00584
F1 0.00162 -0.00127 0.01589
F2 0.00056 0.00165 0.00437
F3 -0.02501 -0.01015 0.05573
F4 -0.00064 0.00114 0.00266
F5 -0.02142 -0.01163 0.04911
F6 0.00061 0.00150 0.00216
F7 0.00298 0.00538 -0.00291
F8 -0.00088 0.00426 -0.00137
F9 0.00098 0.00154 -0.00468
F10 0.00060 0.00000 -0.00317
F11 0.00009 -0.00121 -0.00319
F12 0.00198 -0.00147 -0.00241
F13 -0.00125 -0.00071 -0.00295
F14 -0.00003 0.00153 0.00252
F15 -0.00122 0.00454 -0.00123
F16 0.00218 0.00385 -0.00268
F17 0.00068 0.00095 0.00268
F18 0.01481 0.00239 0.03023
F19 0.00036 0.00125 0.00463
F20 0.00110 0.00052 0.01578
F21 0.00029 0.00200 -0.00305
F22 -0.00016 0.00065 -0.00308
F23 0.01127 0.00055 0.02630
F24 0.00073 -0.00133 -0.00461
F25 0.00218 0.00056 -0.00810
F26 -0.00167 -0.00293 -0.00169
F27 -0.00300 -0.00280 -0.00523
F28 0.00104 -0.00079 -0.00107
Mg1 0.00034 -0.00913 -0.02323
Mg2 0.00021 -0.00546 -0.00735
Mg3 0.00032 -0.00613 -0.00669
Mg4 0.00027 -0.00959 -0.02290
Mg5 0.01727 0.03972 -0.16483
Mg6 -0.00001 -0.00195 -0.00489
Mg7 -0.00247 -0.00722 0.01677
Mg8 0.00020 -0.00221 0.00301
Mg9 -0.00241 -0.00458 0.01771
Mg10 -0.00079 -0.00338 0.00242
Sn1 0.00264 0.00202 0.01278
Sn2 -0.00197 0.00362 0.00362
Sn3 0.00200 0.00767 0.01169
Sn4 -0.00103 0.00077 0.00465
Sn5 0.00003 0.00046 0.00605
Sn6 0.00172 -0.00007 0.00579
Sn7 -0.00230 0.00163 0.00608
Sn8 -0.00278 -0.00369 0.00722

Mg5 moved by -0.00138 -0.00004 -0.01494
O1 -0.00203 0.00017 0.00452
O2 -0.00569 -0.00143 0.00821
O3 -0.00243 -0.00186 0.00142
O4 0.00007 0.00565 0.00358
F1 -0.00148 0.00098 -0.01545
F2 -0.00055 -0.00131 -0.00472
F3 0.02178 0.00947 -0.05265
F4 0.00018 -0.00182 -0.00177
F5 0.02459 0.01176 -0.05287
F6 0.00146 -0.00133 -0.00256
F7 -0.00182 -0.00472 0.00334
F8 0.00196 -0.00536 0.00147
F9 0.00051 -0.00211 0.00454
F10 0.00078 0.00295 0.00473
F11 0.00001 0.00072 0.00442
F12 0.00062 -0.00046 0.00080
F13 0.00075 0.00124 0.00147
F14 -0.00017 -0.00045 -0.00295
F15 0.00171 -0.00544 0.00098
F16 -0.00277 -0.00517 0.00375
F17 0.00049 -0.00114 -0.00295
F18 -0.01568 -0.00277 -0.03058
F19 -0.00071 -0.00128 -0.00483
F20 -0.00124 -0.00014 -0.01595
F21 0.00232 0.00239 0.00111
F22 -0.00057 -0.00306 0.00574
F23 -0.01006 -0.00131 -0.02667
F24 -0.00107 0.00086 0.00487
F25 0.00647 0.00486 0.00633
F26 0.00041 -0.00151 0.00275
F27 0.00230 0.00269 0.00645
F28 0.00002 0.00001 0.00215
Mg1 -0.00100 0.01000 0.02299
Mg2 -0.00035 0.00576 0.00675
Mg3 -0.00001 0.00617 0.00707
Mg4 -0.00035 0.00926 0.02400
Mg5 -0.01640 -0.04017 0.16459
Mg6 -0.00006 0.00195 0.00466
Mg7 0.00222 0.00562 -0.01755
Mg8 -0.00043 0.00419 -0.00383
Mg9 0.00361 0.00958 -0.01520
Mg10 -0.00130 0.00283 -0.00328
Sn1 -0.00391 -0.00555 -0.00535
Sn2 -0.00132 -0.00036 -0.00259
Sn3 0.00036 -0.00592 -0.01307
Sn4 -0.00068 -0.00279 -0.00391
Sn5 0.00211 0.00351 -0.00664
Sn6 0.00134 -0.00201 -0.00551
Sn7 -0.00239 -0.00021 -0.00473
Sn8 -0.00156 -0.00298 -0.00708

Mg6 moved by 0.01500 -0.00002 0.00004
O1 -0.00073 0.00157 -0.00329
O2 -0.00306 -0.00191 -0.00015
O3 -0.00108 -0.00226 -0.00546
O4 0.00144 0.00344 -0.00141
F1 -0.00127 0.00389 0.00043
F2 0.01587 0.00556 -0.00081
F3 -0.00074 -0.00024 -0.00082
F4 0.02438 -0.00797 -0.02412
F5 -0.00025 -0.00127 -0.00097
F6 0.02863 -0.01063 -0.02988
F7 0.00252 0.00170 -0.00049
F8 -0.00314 0.00010 -0.00025
F9 0.00079 -0.00022 -0.00022
F10 0.00068 0.00164 0.00105
F11 -0.00001 -0.00005 0.00087
F12 0.00313 -0.00171 -0.00049
F13 -0.00184 -0.00110 0.00034
F14 0.02254 -0.00647 0.01101
F15 -0.00341 0.00019 -0.00031
F16 0.00154 0.00076 0.00008
F17 0.02628 -0.00732 0.01248
F18 0.00057 -0.00131 0.00058
F19 0.01322 0.00004 -0.00123
F20 -0.00143 0.00416 0.00018
F21 0.00149 0.00099 0.00056
F22 -0.00028 -0.00114 0.00124
F23 0.00042 -0.00164 0.00034
F24 0.00002 0.00003 0.00001
F25 0.00428 0.00303 -0.00102
F26 -0.00216 -0.00368 0.00138
F27 -0.00048 0.00008 0.00057
F28 0.00238 -0.00105 0.00095
Mg1 -0.00638 0.00329 0.00156
Mg2 0.04456 0.00077 -0.00428
Mg3 0.04549 0.00089 -0.00334
Mg4 -0.00634 0.00282 0.00233
Mg5 0.00303 -0.00089 -0.00014
Mg6 -0.20545 0.02264 0.03745
Mg7 -0.00006 -0.00102 0.00026
Mg8 -0.00032 -0.00208 -0.00735
Mg9 0.00051 0.00228 0.00190
Mg10 -0.00130 -0.00302 -0.00758
Sn1 -0.00068 -0.00173 0.00296
Sn2 -0.00144 0.00128 0.00742
Sn3 0.00132 0.00041 -0.00120
Sn4 -0.00091 -0.00107 0.00733
Sn5 0.00129 0.00136 0.00001
Sn6 0.00110 -0.00054 0.00028
Sn7 -0.00270 0.00132 0.00080
Sn8 -0.00200 -0.00392 0.00043

Mg6 moved by -0.01500 0.00002 -0.00004
O1 -0.00275 0.00134 0.00128
O2 -0.00228 -0.00218 -0.00002
O3 -0.00393 -0.00308 -0.00096
O4 0.00230 0.00312 -0.00085
F1 0.00148 -0.00441 -0.00001
F2 -0.01552 -0.00460 0.00055
F3 0.00034 0.00094 0.00043
F4 -0.02561 0.00790 0.02661
F5 0.00072 -0.00012 0.00028
F6 -0.02579 0.01008 0.02776
F7 -0.00135 -0.00102 0.00088
F8 0.00421 -0.00123 0.00030
F9 0.00069 -0.00035 0.00008
F10 0.00070 0.00130 0.00050
F11 0.00011 -0.00043 0.00037
F12 -0.00053 -0.00023 -0.00112
F13 0.00135 0.00165 -0.00181
F14 -0.01897 0.00668 -0.00977
F15 0.00392 -0.00106 0.00012
F16 -0.00216 -0.00211 0.00102
F17 -0.02954 0.00804 -0.01463
F18 -0.00020 0.00117 -0.00062
F19 -0.01388 -0.00053 0.00097
F20 0.00123 -0.00357 -0.00031
F21 0.00111 0.00339 -0.00250
F22 -0.00044 -0.00126 0.00142
F23 -0.00034 0.00063 -0.00108
F24 -0.00036 -0.00051 0.00024
F25 0.00437 0.00239 -0.00081
F26 0.00090 -0.00076 -0.00031
F27 -0.00020 -0.00016 0.00070
F28 -0.00132 0.00028 0.00012
Mg1 0.00572 -0.00228 -0.00199
Mg2 -0.04467 -0.00092 0.00330
Mg3 -0.04520 -0.00041 0.00412
Mg4 0.00625 -0.00328 -0.00103
Mg5 -0.00242 0.00065 0.00032
Mg6 0.20597 -0.02270 -0.03737
Mg7 -0.00011 -0.00051 -0.00105
Mg8 0.00010 0.00405 0.00655
Mg9 0.00061 0.00264 0.00062
Mg10 -0.00080 0.00249 0.00670
Sn1 -0.00054 -0.00177 0.00450
Sn2 -0.00182 0.00201 -0.00647
Sn3 0.00099 0.00128 -0.00020
Sn4 -0.00081 -0.00098 -0.00652
Sn5 0.00086 0.00259 -0.00061
Sn6 0.00195 -0.00155 0.00000
Sn7 -0.00198 0.00011 0.00055
Sn8 -0.00235 -0.00273 -0.00028

Mg6 moved by 0.00004 0.01500 0.00000
O1 -0.00234 0.00124 0.00120
O2 -0.00327 -0.00213 0.00196
O3 -0.00354 -0.00325 -0.00117
O4 0.00206 0.00282 -0.00030
F1 0.00222 -0.00872 0.00048
F2 0.00558 0.03040 -0.00189
F3 -0.00113 -0.00545 -0.00119
F4 -0.00821 0.01714 0.01233
F5 -0.00060 -0.00642 -0.00128
F6 -0.00934 0.01838 0.01518
F7 0.00079 -0.00245 -0.00525
F8 -0.00032 -0.00096 -0.00444
F9 0.00066 -0.00013 -0.00153
F10 0.00071 0.00122 -0.00084
F11 0.00005 -0.00061 -0.00106
F12 -0.00051 0.00261 -0.00189
F13 0.00154 0.00331 -0.00139
F14 -0.00414 0.02275 -0.00063
F15 -0.00035 -0.00105 -0.00447
F16 -0.00024 -0.00381 -0.00477
F17 -0.00419 0.02174 -0.00064
F18 0.00013 -0.00864 0.00184
F19 -0.00092 0.01690 -0.00306
F20 0.00161 -0.00813 0.00016
F21 0.00165 -0.00106 0.00402
F22 -0.00041 -0.00117 -0.00006
F23 -0.00002 -0.00893 0.00137
F24 0.00127 -0.00296 0.00013
F25 0.00364 0.00105 -0.00157
F26 0.00120 0.00107 0.00014
F27 -0.00166 -0.00301 0.00042
F28 -0.00121 0.00298 -0.00055
Mg1 -0.00370 0.02558 0.00526
Mg2 0.00334 -0.00906 0.00829
Mg3 0.00414 -0.01074 0.00929
Mg4 -0.00320 0.02599 0.00630
Mg5 0.00110 0.01561 -0.00198
Mg6 0.02167 -0.12614 -0.04402
Mg7 0.00096 0.00379 0.00423
Mg8 -0.00095 -0.00185 0.00790
Mg9 0.00123 0.00689 0.00586
Mg10 -0.00175 -0.00305 0.00819
Sn1 -0.00037 0.00281 0.00106
Sn2 -0.00215 -0.00264 -0.00558
Sn3 0.00134 0.00484 -0.00379
Sn4 -0.00097 -0.00530 -0.00476
Sn5 0.00133 0.00401 0.00013
Sn6 0.00170 -0.00264 0.00067
Sn7 -0.00207 -0.00104 0.00116
Sn8 -0.00232 -0.00184 0.00052

Mg6 moved by -0.00004 -0.01500 0.00000
O1 -0.00115 0.00166 -0.00318
O2 -0.00207 -0.00197 -0.00215
O3 -0.00145 -0.00206 -0.00527
O4 0.00166 0.00374 -0.00195
F1 -0.00190 0.00823 -0.00005
F2 -0.00372 -0.02634 0.00196
F3 0.00072 0.00615 0.00078
F4 0.00774 -0.01798 -0.01145
F5 0.00108 0.00504 0.00062
F6 0.01150 -0.01802 -0.01569
F7 0.00040 0.00314 0.00558
F8 0.00138 -0.00011 0.00451
F9 0.00082 -0.00044 0.00138
F10 0.00067 0.00172 0.00239
F11 0.00005 0.00012 0.00229
F12 0.00310 -0.00454 0.00027
F13 -0.00205 -0.00278 -0.00008
F14 0.00390 -0.02157 0.00016
F15 0.00087 0.00012 0.00426
F16 -0.00039 0.00246 0.00593
F17 0.00549 -0.02207 0.00046
F18 0.00024 0.00848 -0.00187
F19 -0.00086 -0.02007 0.00262
F20 -0.00190 0.00869 -0.00028
F21 0.00094 0.00544 -0.00589
F22 -0.00032 -0.00124 0.00273
F23 0.00011 0.00792 -0.00213
F24 -0.00160 0.00247 0.00011
F25 0.00502 0.00438 -0.00025
F26 -0.00245 -0.00550 0.00091
F27 0.00098 0.00292 0.00083
F28 0.00228 -0.00376 0.00165
Mg1 0.00304 -0.02483 -0.00579
Mg2 -0.00349 0.00977 -0.00901
Mg3 -0.00382 0.01036 -0.00879
Mg4 0.00313 -0.02618 -0.00489
Mg5 -0.00049 -0.01586 0.00217
Mg6 -0.02235 0.12558 0.04367
Mg7 -0.00111 -0.00534 -0.00498
Mg8 0.00071 0.00374 -0.00874
Mg9 -0.00014 -0.00195 -0.00338
Mg10 -0.00032 0.00258 -0.00903
Sn1 -0.00085 -0.00630 0.00637
Sn2 -0.00114 0.00586 0.00663
Sn3 0.00096 -0.00312 0.00242
Sn4 -0.00072 0.00332 0.00547
Sn5 0.00082 -0.00004 -0.00073
Sn6 0.00136 0.00056 -0.00039
Sn7 -0.00261 0.00246 0.00019
Sn8 -0.00203 -0.00482 -0.00037

Mg6 moved by 0.00138 0.00004 0.01494
O1 0.00051 0.00314 -0.00934
O2 -0.00181 -0.00223 -0.00573
O3 -0.00004 -0.00143 -0.01077
O4 0.00220 0.00299 -0.00536
F1 0.00059 -0.00151 0.00500
F2 0.00167 0.00154 0.01480
F3 -0.00066 -0.00120 0.00201
F4 -0.02483 0.01002 0.05550
F5 -0.00010 -0.00230 0.00190
F6 -0.02397 0.01226 0.05544
F7 -0.00084 -0.00451 -0.00119
F8 0.00296 -0.00572 -0.00305
F9 0.00075 0.00096 -0.00436
F10 0.00084 -0.00066 -0.00384
F11 0.00027 -0.00212 -0.00382
F12 -0.00103 0.00099 -0.00693
F13 0.00080 0.00135 -0.00528
F14 0.01191 -0.00050 0.02665
F15 0.00273 -0.00569 -0.00308
F16 -0.00174 -0.00579 -0.00079
F17 0.01487 -0.00117 0.02754
F18 0.00024 -0.00120 0.00241
F19 0.00088 -0.00008 0.01574
F20 0.00041 -0.00112 0.00464
F21 0.00102 0.00807 -0.00453
F22 -0.00041 -0.00014 -0.00254
F23 0.00015 -0.00157 0.00243
F24 -0.00134 0.00090 -0.00233
F25 0.00433 0.00273 -0.00212
F26 -0.00014 -0.00195 -0.00417
F27 0.00024 0.00051 -0.00119
F28 -0.00220 0.00246 -0.00519
Mg1 -0.00015 0.00669 -0.00695
Mg2 -0.00007 0.00968 -0.02363
Mg3 0.00057 0.00939 -0.02287
Mg4 -0.00011 0.00592 -0.00631
Mg5 0.00047 0.00190 -0.00471
Mg6 0.01877 -0.04190 -0.16895
Mg7 0.00021 0.00251 0.00312
Mg8 -0.00247 0.00787 0.01681
Mg9 0.00074 0.00620 0.00426
Mg10 -0.00356 0.00661 0.01659
Sn1 -0.00059 -0.00559 0.00805
Sn2 -0.00001 -0.00474 0.01264
Sn3 0.00107 -0.00131 0.00363
Sn4 0.00011 -0.00812 0.01302
Sn5 0.00110 0.00023 0.00528
Sn6 0.00067 0.00015 0.00758
Sn7 -0.00294 0.00164 0.00809
Sn8 -0.00204 -0.00416 0.00589

Mg6 moved by -0.00138 -0.00004 -0.01494
O1 -0.00399 -0.00022 0.00734
O2 -0.00354 -0.00185 0.00558
O3 -0.00497 -0.00391 0.00434
O4 0.00154 0.00355 0.00310
F1 -0.00036 0.00109 -0.00457
F2 -0.00174 -0.00133 -0.01515
F3 0.00025 0.00190 -0.00236
F4 0.02156 -0.00932 -0.05119
F5 0.00059 0.00091 -0.00262
F6 0.02898 -0.01369 -0.05928
F7 0.00202 0.00515 0.00161
F8 -0.00189 0.00460 0.00316
F9 0.00073 -0.00154 0.00423
F10 0.00054 0.00359 0.00539
F11 -0.00018 0.00164 0.00505
F12 0.00366 -0.00295 0.00538
F13 -0.00129 -0.00081 0.00380
F14 -0.01099 0.00133 -0.02674
F15 -0.00222 0.00481 0.00282
F16 0.00113 0.00447 0.00186
F17 -0.01486 0.00119 -0.02805
F18 0.00012 0.00106 -0.00247
F19 -0.00117 0.00015 -0.01597
F20 -0.00062 0.00162 -0.00478
F21 0.00158 -0.00375 0.00263
F22 -0.00031 -0.00226 0.00520
F23 -0.00006 0.00056 -0.00314
F24 0.00100 -0.00137 0.00258
F25 0.00431 0.00268 0.00028
F26 -0.00113 -0.00248 0.00523
F27 -0.00091 -0.00057 0.00246
F28 0.00324 -0.00320 0.00622
Mg1 -0.00050 -0.00565 0.00659
Mg2 -0.00009 -0.00922 0.02315
Mg3 -0.00024 -0.00950 0.02312
Mg4 0.00001 -0.00641 0.00754
Mg5 0.00015 -0.00215 0.00489
Mg6 -0.01894 0.04226 0.16872
Mg7 -0.00037 -0.00404 -0.00395
Mg8 0.00214 -0.00583 -0.01758
Mg9 0.00035 -0.00128 -0.00170
Mg10 0.00157 -0.00723 -0.01751
Sn1 -0.00063 0.00214 -0.00059
Sn2 -0.00334 0.00808 -0.01166
Sn3 0.00123 0.00298 -0.00506
Sn4 -0.00175 0.00603 -0.01224
Sn5 0.00105 0.00373 -0.00587
Sn6 0.00238 -0.00226 -0.00730
Sn7 -0.00174 -0.00021 -0.00674
Sn8 -0.00231 -0.00249 -0.00575

Mg7 moved by 0.01500 -0.00002 0.00004
O1 -0.00163 0.00214 -0.00077
O2 -0.00331 -0.00382 -0.00182
O3 -0.00280 -0.00233 -0.00370
O4 0.00147 0.00274 -0.00041
F1 -0.00228 -0.00074 0.00083
F2 0.00225 -0.00139 -0.00163
F3 0.01236 0.00212 -0.00097
F4 -0.00378 -0.00129 0.00032
F5 0.00021 -0.00067 -0.00050
F6 0.00109 -0.00004 -0.00013
F7 0.02217 0.00718 0.00625
F8 0.01849 -0.01668 -0.00561
F9 0.00920 0.00187 -0.00553
F10 -0.00405 0.00188 -0.00021
F11 0.00000 -0.00035 0.00048
F12 0.00125 -0.00104 -0.00082
F13 -0.00061 0.00131 -0.00168
F14 0.00044 0.00098 0.00041
F15 0.00025 -0.00043 -0.00013
F16 -0.00031 -0.00063 0.00050
F17 0.00037 -0.00005 0.00000
F18 0.00048 0.00028 -0.00002
F19 -0.00018 0.00004 -0.00003
F20 -0.00006 0.00043 0.00001
F21 0.00124 0.00229 -0.00106
F22 -0.00028 -0.00116 0.00112
F23 -0.00158 0.00054 -0.00083
F24 0.01322 -0.01338 -0.00906
F25 0.00430 0.00276 -0.00091
F26 -0.00051 -0.00231 0.00059
F27 0.03617 0.01433 0.01212
F28 0.00184 -0.00338 0.00103
Mg1 -0.00040 0.00009 -0.00002
Mg2 0.00000 0.00009 -0.00058
Mg3 0.00026 -0.00277 -0.00688
Mg4 0.00269 -0.00323 0.01829
Mg5 0.00019 0.00065 -0.00219
Mg6 -0.00001 0.00105 0.00017
Mg7 -0.15001 0.00054 0.00008
Mg8 0.02149 0.00501 -0.00272
Mg9 0.00054 0.00235 0.00142
Mg10 -0.00105 -0.00017 -0.00039
Sn1 -0.00037 -0.00202 0.00367
Sn2 -0.00175 0.00172 0.00057
Sn3 0.02640 0.00557 -0.00064
Sn4 -0.00305 -0.00084 0.00117
Sn5 -0.00195 0.00225 0.00017
Sn6 0.00230 -0.00060 0.00071
Sn7 -0.00332 0.00197 -0.00008
Sn8 0.00262 -0.00287 -0.00061

Mg7 moved by -0.01500 0.00002 -0.00004
O1 -0.00185 0.00077 -0.00122
O2 -0.00203 -0.00028 0.00165
O3 -0.00224 -0.00297 -0.00273
O4 0.00229 0.00383 -0.00185
F1 0.00253 0.00028 -0.00038
F2 -0.00226 0.00177 0.00128
F3 -0.01281 -0.00161 0.00100
F4 0.00334 0.00062 0.00054
F5 0.00028 -0.00071 -0.00019
F6 0.00098 0.00020 -0.00024
F7 -0.02417 -0.00797 -0.00741
F8 -0.01687 0.01436 0.00507
F9 -0.00755 -0.00224 0.00491
F10 0.00541 0.00109 0.00162
F11 0.00010 -0.00014 0.00075
F12 0.00136 -0.00090 -0.00078
F13 0.00013 -0.00075 0.00020
F14 -0.00065 0.00010 -0.00087
F15 0.00024 -0.00044 -0.00008
F16 -0.00031 -0.00071 0.00061
F17 0.00080 -0.00014 -0.00024
F18 -0.00013 -0.00043 -0.00005
F19 -0.00017 -0.00011 -0.00017
F20 -0.00016 0.00012 -0.00016
F21 0.00136 0.00209 -0.00086
F22 -0.00045 -0.00125 0.00155
F23 0.00166 -0.00157 0.00012
F24 -0.01426 0.01436 0.00987
F25 0.00436 0.00265 -0.00093
F26 -0.00076 -0.00213 0.00048
F27 -0.03312 -0.01155 -0.00984
F28 -0.00082 0.00263 0.00004
Mg1 -0.00021 0.00086 -0.00042
Mg2 -0.00013 0.00029 -0.00009
Mg3 0.00001 0.00274 0.00737
Mg4 -0.00268 0.00285 -0.01717
Mg5 0.00035 -0.00090 0.00240
Mg6 -0.00006 -0.00105 -0.00041
Mg7 0.14927 -0.00381 -0.00002
Mg8 -0.02178 -0.00335 0.00189
Mg9 0.00057 0.00257 0.00110
Mg10 -0.00103 -0.00037 -0.00051
Sn1 -0.00085 -0.00147 0.00379
Sn2 -0.00154 0.00157 0.00043
Sn3 -0.02401 -0.00367 -0.00071
Sn4 0.00135 -0.00121 -0.00041
Sn5 0.00408 0.00171 -0.00078
Sn6 0.00076 -0.00149 -0.00043
Sn7 -0.00141 -0.00048 0.00134
Sn8 -0.00693 -0.00378 0.00090

Mg7 moved by 0.00004 0.01500 0.00000
O1 -0.00173 -0.00191 -0.00299
O2 -0.00095 -0.00635 -0.00759
O3 -0.00439 0.00033 -0.00159
O4 0.00323 0.00622 0.00106
F1 -0.00049 0.00500 -0.00307
F2 -0.00077 0.00067 -0.00415
F3 0.00166 0.02061 -0.01179
F4 0.00252 -0.00608 -0.00326
F5 0.00026 -0.00053 0.00049
F6 0.00114 -0.00100 -0.00097
F7 0.01045 0.02024 0.00026
F8 -0.01408 0.03146 0.00909
F9 0.00332 0.01782 -0.02031
F10 0.00161 0.00422 0.00886
F11 -0.00050 -0.00309 -0.00165
F12 0.00119 -0.00162 -0.00071
F13 -0.00361 -0.00932 -0.00036
F14 -0.00055 -0.00396 -0.00026
F15 0.00029 -0.00118 -0.00032
F16 -0.00031 -0.00108 0.00063
F17 0.00055 -0.00141 -0.00194
F18 0.00095 0.00095 0.00237
F19 -0.00009 -0.00222 0.00023
F20 -0.00008 -0.00156 0.00142
F21 0.00090 0.00391 -0.00171
F22 0.00031 -0.00212 0.00081
F23 0.00015 0.00104 0.00173
F24 -0.01588 0.03211 0.01449
F25 0.00451 0.00345 -0.00084
F26 -0.00016 -0.00294 0.00091
F27 0.02326 0.02085 0.00716
F28 0.00403 -0.01419 0.00083
Mg1 -0.00084 0.00186 -0.00259
Mg2 -0.00001 0.00383 0.00000
Mg3 -0.00161 0.00576 0.01650
Mg4 -0.00404 -0.01569 0.00549
Mg5 0.00334 -0.00296 -0.00662
Mg6 -0.00030 0.00458 0.00317
Mg7 0.00117 -0.16955 0.00067
Mg8 -0.00418 0.01653 -0.00674
Mg9 0.00050 0.00252 0.00154
Mg10 -0.00119 0.00156 0.00036
Sn1 0.00008 -0.00560 0.00284
Sn2 -0.00180 0.00193 0.00070
Sn3 -0.00626 0.02502 -0.00069
Sn4 -0.00040 0.01705 0.00198
Sn5 0.00124 0.00645 0.00917
Sn6 0.00196 0.00542 0.00236
Sn7 -0.00361 0.00757 -0.01251
Sn8 -0.00078 -0.01461 -0.00248

Mg7 moved by -0.00004 -0.01500 0.00000
O1 -0.00174 0.00485 0.00095
O2 -0.00439 0.00228 0.00740
O3 -0.00062 -0.00567 -0.00482
O4 0.00050 0.00032 -0.00331
F1 0.00071 -0.00548 0.00350
F2 0.00080 -0.00033 0.00380
F3 -0.00203 -0.01986 0.01084
F4 -0.00296 0.00538 0.00413
F5 0.00023 -0.00084 -0.00118
F6 0.00093 0.00116 0.00060
F7 -0.00974 -0.01969 -0.00007
F8 0.01723 -0.03527 -0.01065
F9 -0.00195 -0.01849 0.02128
F10 -0.00024 -0.00133 -0.00733
F11 0.00060 0.00260 0.00288
F12 0.00142 -0.00033 -0.00089
F13 0.00311 0.00989 -0.00114
F14 0.00034 0.00504 -0.00017
F15 0.00020 0.00031 0.00011
F16 -0.00030 -0.00025 0.00047
F17 0.00062 0.00122 0.00171
F18 -0.00059 -0.00109 -0.00244
F19 -0.00026 0.00216 -0.00042
F20 -0.00013 0.00211 -0.00155
F21 0.00169 0.00047 -0.00022
F22 -0.00103 -0.00027 0.00185
F23 -0.00007 -0.00201 -0.00247
F24 0.01317 -0.02967 -0.01284
F25 0.00414 0.00197 -0.00099
F26 -0.00111 -0.00151 0.00015
F27 -0.02229 -0.02016 -0.00552
F28 -0.00295 0.01353 0.00023
Mg1 0.00020 -0.00093 0.00215
Mg2 -0.00011 -0.00346 -0.00068
Mg3 0.00195 -0.00577 -0.01610
Mg4 0.00399 0.01531 -0.00404
Mg5 -0.00275 0.00266 0.00684
Mg6 0.00022 -0.00456 -0.00343
Mg7 -0.00220 0.16698 -0.00200
Mg8 0.00392 -0.01448 0.00591
Mg9 0.00060 0.00240 0.00099
Mg10 -0.00090 -0.00210 -0.00127
Sn1 -0.00130 0.00209 0.00461
Sn2 -0.00149 0.00137 0.00030
Sn3 0.00853 -0.02332 -0.00065
Sn4 -0.00128 -0.01917 -0.00119
Sn5 0.00093 -0.00250 -0.00971
Sn6 0.00109 -0.00752 -0.00205
Sn7 -0.00110 -0.00604 0.01386
Sn8 -0.00354 0.00796 0.00257

Mg7 moved by 0.00138 0.00004 0.01494
O1 -0.00247 -0.00017 0.00498
O2 -0.00420 -0.00281 0.00550
O3 -0.00026 -0.00156 -0.01131
O4 0.00286 0.00299 -0.00766
F1 0.00247 -0.00237 -0.00500
F2 -0.00115 -0.00616 -0.00537
F3 0.00094 -0.00981 0.03438
F4 0.00044 -0.00509 0.00004
F5 0.00093 0.00064 -0.00559
F6 0.00116 -0.00027 -0.00327
F7 0.00960 0.00085 0.02272
F8 -0.00446 0.00816 0.02110
F9 -0.00570 -0.02310 0.06417
F10 -0.00043 0.00385 0.00362
F11 -0.00071 -0.00232 -0.00219
F12 0.00153 -0.00028 -0.00308
F13 -0.00040 -0.00121 0.00282
F14 -0.00003 -0.00248 0.00051
F15 0.00018 -0.00023 -0.00315
F16 -0.00034 -0.00031 -0.00294
F17 0.00050 -0.00095 -0.00403
F18 -0.00177 0.00219 -0.00937
F19 -0.00026 0.00067 -0.00083
F20 0.00002 0.00475 -0.00286
F21 0.00086 0.00412 -0.00503
F22 0.00012 -0.00175 -0.00042
F23 -0.00116 0.00518 -0.00115
F24 -0.00492 0.00890 0.01641
F25 0.00360 0.00138 -0.00410
F26 -0.00204 -0.00206 -0.00220
F27 0.01250 0.00633 0.01623
F28 0.00157 -0.00194 0.00472
Mg1 0.00123 -0.00450 0.00663
Mg2 -0.00050 -0.00088 0.00336
Mg3 -0.00350 0.01308 0.00859
Mg4 0.01671 0.00208 0.02378
Mg5 -0.00694 -0.00826 0.01766
Mg6 0.00060 0.00468 0.00340
Mg7 -0.01245 0.00127 -0.20217
Mg8 -0.00040 0.00762 -0.02016
Mg9 0.00050 0.00325 0.00779
Mg10 -0.00096 -0.00136 0.00532
Sn1 -0.00056 -0.00069 0.01218
Sn2 -0.00224 0.00022 0.00866
Sn3 0.00146 0.00433 -0.01337
Sn4 0.00009 0.00210 -0.00702
Sn5 0.00208 0.01059 0.00103
Sn6 0.00173 -0.00249 -0.00133
Sn7 0.00092 -0.01296 0.01742
Sn8 -0.00672 -0.00325 0.01054

Mg7 moved by -0.00138 -0.00004 -0.01494
O1 -0.00100 0.00306 -0.00690
O2 -0.00117 -0.00126 -0.00557
O3 -0.00476 -0.00376 0.00490
O4 0.00088 0.00359 0.00539
F1 -0.00228 0.00194 0.00543
F2 0.00118 0.00661 0.00503
F3 -0.00123 0.01254 -0.03945
F4 -0.00088 0.00440 0.00077
F5 -0.00045 -0.00203 0.00491
F6 0.00091 0.00044 0.00289
F7 -0.00916 -0.00049 -0.02267
F8 0.00576 -0.00964 -0.02107
F9 0.00631 0.01922 -0.05813
F10 0.00179 -0.00088 -0.00202
F11 0.00080 0.00181 0.00342
F12 0.00108 -0.00165 0.00148
F13 -0.00008 0.00176 -0.00427
F14 -0.00018 0.00357 -0.00100
F15 0.00031 -0.00064 0.00294
F16 -0.00028 -0.00103 0.00405
F17 0.00067 0.00077 0.00378
F18 0.00214 -0.00236 0.00933
F19 -0.00009 -0.00074 0.00062
F20 -0.00024 -0.00424 0.00272
F21 0.00174 0.00026 0.00311
F22 -0.00083 -0.00067 0.00310
F23 0.00126 -0.00620 0.00039
F24 0.00450 -0.00929 -0.01635
F25 0.00504 0.00403 0.00227
F26 0.00078 -0.00238 0.00328
F27 -0.01309 -0.00629 -0.01519
F28 -0.00052 0.00116 -0.00362
Mg1 -0.00188 0.00548 -0.00707
Mg2 0.00037 0.00127 -0.00401
Mg3 0.00386 -0.01323 -0.00807
Mg4 -0.01715 -0.00252 -0.02273
Mg5 0.00760 0.00808 -0.01758
Mg6 -0.00069 -0.00470 -0.00360
Mg7 0.01385 -0.00096 0.20082
Mg8 0.00015 -0.00556 0.01932
Mg9 0.00061 0.00169 -0.00528
Mg10 -0.00112 0.00082 -0.00624
Sn1 -0.00067 -0.00280 -0.00472
Sn2 -0.00105 0.00306 -0.00766
Sn3 0.00087 -0.00283 0.01197
Sn4 -0.00179 -0.00415 0.00775
Sn5 0.00009 -0.00653 -0.00169
Sn6 0.00132 0.00039 0.00157
Sn7 -0.00563 0.01430 -0.01602
Sn8 0.00236 -0.00342 -0.01036

Mg8 moved by 0.01500 -0.00002 0.00004
O1 -0.00249 0.00334 -0.00262
O2 -0.00260 -0.00273 0.00009
O3 -0.00269 -0.00206 -0.00262
O4 0.00164 0.00297 -0.00161
F1 0.00223 0.00127 -0.00124
F2 -0.00250 0.00071 0.00046
F3 -0.00375 0.00143 -0.00040
F4 0.01237 -0.00210 -0.00011
F5 0.00031 -0.00058 -0.00029
F6 0.00100 0.00006 -0.00033
F7 0.01808 0.01551 -0.00518
F8 0.02289 -0.00799 0.00649
F9 -0.00446 -0.00080 -0.00128
F10 0.00855 -0.00031 -0.00416
F11 0.00013 -0.00025 0.00041
F12 0.00133 -0.00107 -0.00082
F13 0.01358 0.01332 -0.01057
F14 -0.00170 -0.00042 -0.00061
F15 0.00024 -0.00048 -0.00017
F16 -0.00030 -0.00068 0.00052
F17 0.00085 -0.00045 -0.00018
F18 -0.00004 -0.00013 0.00006
F19 -0.00013 -0.00022 -0.00004
F20 -0.00011 0.00020 -0.00001
F21 0.00127 0.00231 -0.00101
F22 -0.00041 -0.00110 0.00121
F23 0.00059 -0.00098 0.00030
F24 -0.00060 -0.00119 -0.00080
F25 0.00428 0.00276 -0.00085
F26 -0.00070 -0.00234 0.00032
F27 0.00102 0.00297 0.00113
F28 0.04001 -0.01719 0.01305
Mg1 -0.00024 0.00060 -0.00045
Mg2 -0.00011 0.00058 -0.00014
Mg3 0.00342 0.00316 0.01815
Mg4 0.00017 0.00240 -0.00634
Mg5 0.00030 -0.00115 0.00042
Mg6 -0.00029 -0.00080 -0.00236
Mg7 0.02152 -0.00475 -0.00275
Mg8 -0.15272 0.00333 -0.00253
Mg9 0.00053 0.00240 0.00134
Mg10 -0.00109 -0.00017 -0.00027
Sn1 -0.00073 -0.00196 0.00384
Sn2 -0.00151 0.00181 0.00058
Sn3 -0.00092 0.00062 0.00008
Sn4 0.02492 -0.00579 0.00067
Sn5 0.00186 0.00150 0.00020
Sn6 -0.00136 -0.00130 0.00063
Sn7 0.00155 0.00024 0.00012
Sn8 -0.00319 -0.00451 -0.00035

Mg8 moved by -0.01500 0.00002 -0.00004
O1 -0.00099 -0.00042 0.00061
O2 -0.00273 -0.00136 -0.00025
O3 -0.00229 -0.00329 -0.00381
O4 0.00206 0.00357 -0.00065
F1 -0.00202 -0.00173 0.00168
F2 0.00254 -0.00033 -0.00081
F3 0.00336 -0.00073 0.00001
F4 -0.01286 0.00163 0.00140
F5 0.00017 -0.00080 -0.00039
F6 0.00107 0.00010 -0.00004
F7 -0.01639 -0.01371 0.00497
F8 -0.02500 0.00835 -0.00799
F9 0.00594 0.00019 0.00098
F10 -0.00702 0.00305 0.00522
F11 -0.00003 -0.00023 0.00082
F12 0.00128 -0.00087 -0.00078
F13 -0.01485 -0.01429 0.00970
F14 0.00149 0.00154 0.00018
F15 0.00025 -0.00039 -0.00003
F16 -0.00031 -0.00065 0.00059
F17 0.00030 0.00026 -0.00009
F18 0.00041 -0.00003 -0.00011
F19 -0.00023 0.00015 -0.00017
F20 -0.00010 0.00034 -0.00012
F21 0.00132 0.00207 -0.00091
F22 -0.00031 -0.00130 0.00145
F23 -0.00051 -0.00002 -0.00104
F24 0.00029 0.00070 0.00106
F25 0.00437 0.00266 -0.00098
F26 -0.00058 -0.00210 0.00074
F27 -0.00173 -0.00307 0.00013
F28 -0.03509 0.01339 -0.01090
Mg1 -0.00040 0.00036 0.00001
Mg2 0.00001 -0.00020 -0.00053
Mg3 -0.00300 -0.00323 -0.01788
Mg4 -0.00032 -0.00281 0.00768
Mg5 0.00032 0.00091 -0.00024
Mg6 0.00014 0.00081 0.00215
Mg7 -0.02174 0.00354 0.00191
Mg8 0.15190 0.00064 0.00254
Mg9 0.00058 0.00252 0.00117
Mg10 -0.00099 -0.00038 -0.00063
Sn1 -0.00049 -0.00153 0.00362
Sn2 -0.00178 0.00148 0.00042
Sn3 0.00323 0.00108 -0.00148
Sn4 -0.02655 0.00354 0.00015
Sn5 0.00030 0.00246 -0.00080
Sn6 0.00439 -0.00079 -0.00037
Sn7 -0.00619 0.00118 0.00137
Sn8 -0.00121 -0.00222 0.00041

Mg8 moved by 0.00004 0.01500 0.00000
O1 -0.00296 -0.00345 0.00645
O2 -0.00281 -0.00613 0.00193
O3 -0.00415 -0.00031 -0.00536
O4 0.00424 0.00508 -0.00294
F1 0.00084 0.00042 0.00408
F2 0.00064 0.00569 0.00303
F3 -0.00296 -0.00522 0.00354
F4 -0.00192 0.02041 0.01198
F5 0.00010 -0.00181 0.00043
F6 0.00105 0.00032 -0.00109
F7 0.01648 0.03436 -0.01025
F8 -0.01009 0.01967 -0.00045
F9 -0.00027 0.00243 -0.00842
F10 -0.00188 0.01790 0.02103
F11 -0.00064 -0.00131 0.00115
F12 0.00106 0.00021 -0.00020
F13 0.01342 0.02885 -0.01418
F14 -0.00019 0.00195 -0.00249
F15 0.00026 -0.00085 -0.00012
F16 -0.00035 -0.00140 0.00078
F17 -0.00025 0.00107 -0.00311
F18 0.00023 -0.00147 0.00171
F19 -0.00022 -0.00187 -0.00163
F20 -0.00020 -0.00196 -0.00041
F21 0.00153 0.00214 -0.00074
F22 0.00030 -0.00438 0.00357
F23 0.00049 -0.00504 -0.00023
F24 0.00321 -0.00985 -0.00018
F25 0.00444 0.00204 -0.00149
F26 -0.00046 -0.00097 0.00156
F27 -0.00382 -0.01404 0.00036
F28 -0.02350 0.02090 -0.00661
Mg1 -0.00036 0.00411 -0.00057
Mg2 0.00041 0.00150 0.00218
Mg3 0.00425 -0.01584 -0.00395
Mg4 0.00173 0.00516 -0.01547
Mg5 0.00059 0.00435 -0.00317
Mg6 -0.00313 -0.00276 0.00706
Mg7 0.00414 0.01469 0.00577
Mg8 0.00010 -0.16612 -0.00118
Mg9 0.00072 0.00422 0.00026
Mg10 -0.00093 -0.00045 -0.00082
Sn1 -0.00091 -0.00048 0.00414
Sn2 -0.00207 -0.00082 0.00112
Sn3 0.00063 0.01907 -0.00229
Sn4 0.00607 0.02347 0.00045
Sn5 0.00067 0.00902 -0.00246
Sn6 0.00135 0.00338 -0.00944
Sn7 -0.00340 -0.01014 0.00334
Sn8 -0.00146 0.00426 0.01331

Mg8 moved by -0.00004 -0.01500 0.00000
O1 -0.00053 0.00635 -0.00846
O2 -0.00251 0.00202 -0.00214
O3 -0.00086 -0.00500 -0.00106
O4 -0.00051 0.00151 0.00070
F1 -0.00061 -0.00085 -0.00364
F2 -0.00062 -0.00529 -0.00340
F3 0.00256 0.00595 -0.00393
F4 0.00150 -0.02117 -0.01176
F5 0.00039 0.00043 -0.00111
F6 0.00103 -0.00017 0.00071
F7 -0.01329 -0.03103 0.00900
F8 0.01070 -0.02069 0.00032
F9 0.00174 -0.00296 0.00825
F10 0.00317 -0.01492 -0.01850
F11 0.00074 0.00082 0.00008
F12 0.00156 -0.00215 -0.00140
F13 -0.01628 -0.03108 0.01409
F14 -0.00002 -0.00090 0.00204
F15 0.00024 -0.00002 -0.00010
F16 -0.00026 0.00007 0.00033
F17 0.00141 -0.00127 0.00284
F18 0.00014 0.00133 -0.00175
F19 -0.00014 0.00179 0.00143
F20 -0.00002 0.00249 0.00028
F21 0.00106 0.00225 -0.00118
F22 -0.00102 0.00199 -0.00092
F23 -0.00041 0.00404 -0.00048
F24 -0.00356 0.00934 0.00041
F25 0.00421 0.00338 -0.00034
F26 -0.00081 -0.00348 -0.00050
F27 0.00317 0.01384 0.00088
F28 0.02629 -0.02246 0.00808
Mg1 -0.00027 -0.00315 0.00011
Mg2 -0.00054 -0.00110 -0.00285
Mg3 -0.00389 0.01578 0.00456
Mg4 -0.00180 -0.00559 0.01672
Mg5 0.00001 -0.00461 0.00334
Mg6 0.00304 0.00282 -0.00727
Mg7 -0.00433 -0.01629 -0.00661
Mg8 -0.00128 0.16910 0.00005
Mg9 0.00039 0.00070 0.00227
Mg10 -0.00115 -0.00008 -0.00008
Sn1 -0.00031 -0.00304 0.00331
Sn2 -0.00122 0.00412 -0.00012
Sn3 0.00170 -0.01731 0.00091
Sn4 -0.00781 -0.02551 0.00037
Sn5 0.00147 -0.00506 0.00189
Sn6 0.00172 -0.00547 0.00978
Sn7 -0.00126 0.01156 -0.00205
Sn8 -0.00291 -0.01103 -0.01314

Mg8 moved by 0.00138 0.00004 0.01494
O1 -0.00378 0.00260 0.00455
O2 -0.00307 0.00013 0.00629
O3 -0.00112 -0.00365 -0.01223
O4 0.00419 0.00056 -0.00732
F1 -0.00092 0.00568 -0.00521
F2 0.00243 0.00208 -0.00513
F3 0.00052 0.00507 -0.00057
F4 0.00116 0.01047 0.03572
F5 0.00053 -0.00030 -0.00367
F6 0.00150 -0.00122 -0.00508
F7 -0.00405 -0.00795 0.02134
F8 0.00988 -0.00122 0.02257
F9 -0.00079 -0.00291 0.00277
F10 -0.00565 0.02197 0.06524
F11 0.00054 -0.00004 -0.00118
F12 0.00120 -0.00041 -0.00374
F13 -0.00527 -0.00876 0.01593
F14 -0.00121 -0.00511 -0.00083
F15 0.00025 -0.00130 -0.00346
F16 -0.00040 -0.00126 -0.00263
F17 -0.00124 -0.00133 -0.01047
F18 0.00000 0.00156 -0.00315
F19 -0.00011 -0.00430 -0.00286
F20 -0.00014 -0.00030 -0.00078
F21 0.00101 0.00419 -0.00473
F22 -0.00124 0.00072 -0.00146
F23 0.00003 0.00259 0.00030
F24 -0.00031 0.00132 0.00366
F25 0.00399 0.00156 -0.00388
F26 -0.00143 -0.00239 -0.00251
F27 0.00070 0.00156 0.00486
F28 0.01434 -0.00771 0.01610
Mg1 -0.00062 0.00128 0.00367
Mg2 0.00131 0.00492 0.00615
Mg3 0.01700 -0.00192 0.02353
Mg4 -0.00345 -0.01284 0.00891
Mg5 0.00069 -0.00486 0.00352
Mg6 -0.00700 0.00819 0.01746
Mg7 -0.00034 -0.00744 -0.02013
Mg8 -0.01531 -0.00099 -0.20325
Mg9 0.00047 0.00386 0.00716
Mg10 -0.00086 -0.00063 0.00615
Sn1 -0.00069 -0.00087 0.01059
Sn2 -0.00256 -0.00011 0.01075
Sn3 0.00221 -0.00236 -0.00826
Sn4 -0.00059 -0.00448 -0.01247
Sn5 0.00129 0.00321 -0.00201
Sn6 0.00258 -0.00979 0.00195
Sn7 -0.00675 0.00097 0.01121
Sn8 0.00112 0.01196 0.01662

Mg8 moved by -0.00138 -0.00004 -0.01494
O1 0.00026 0.00029 -0.00645
O2 -0.00226 -0.00420 -0.00639
O3 -0.00388 -0.00171 0.00580
O4 -0.00047 0.00598 0.00507
F1 0.00116 -0.00621 0.00567
F2 -0.00245 -0.00173 0.00477
F3 -0.00091 -0.00435 0.00014
F4 -0.00155 -0.01327 -0.03954
F5 -0.00004 -0.00108 0.00298
F6 0.00057 0.00139 0.00471
F7 0.00544 0.00898 -0.02101
F8 -0.00953 0.00039 -0.02283
F9 0.00225 0.00231 -0.00286
F10 0.00624 -0.01584 -0.05740
F11 -0.00043 -0.00043 0.00243
F12 0.00141 -0.00153 0.00213
F13 0.00469 0.00921 -0.01760
F14 0.00102 0.00622 0.00036
F15 0.00024 0.00043 0.00325
F16 -0.00021 -0.00007 0.00374
F17 0.00240 0.00116 0.01024
F18 0.00037 -0.00172 0.00310
F19 -0.00025 0.00425 0.00266
F20 -0.00007 0.00084 0.00064
F21 0.00159 0.00018 0.00282
F22 0.00050 -0.00310 0.00412
F23 0.00005 -0.00360 -0.00107
F24 -0.00001 -0.00180 -0.00339
F25 0.00466 0.00386 0.00205
F26 0.00016 -0.00205 0.00357
F27 -0.00139 -0.00163 -0.00358
F28 -0.01322 0.00682 -0.01528
Mg1 -0.00002 -0.00033 -0.00409
Mg2 -0.00144 -0.00457 -0.00682
Mg3 -0.01704 0.00191 -0.02332
Mg4 0.00340 0.01254 -0.00753
Mg5 -0.00009 0.00464 -0.00331
Mg6 0.00697 -0.00826 -0.01779
Mg7 0.00016 0.00582 0.01929
Mg8 0.01665 0.00130 0.20182
Mg9 0.00064 0.00106 -0.00464
Mg10 -0.00122 0.00007 -0.00706
Sn1 -0.00053 -0.00260 -0.00313
Sn2 -0.00073 0.00340 -0.00975
Sn3 0.00010 0.00406 0.00682
Sn4 -0.00109 0.00263 0.01323
Sn5 0.00086 0.00077 0.00137
Sn6 0.00049 0.00759 -0.00173
Sn7 0.00206 0.00046 -0.00982
Sn8 -0.00549 -0.01852 -0.01641

Mg9 moved by 0.01500 -0.00002 0.00004
O1 -0.00188 0.00121 -0.00111
O2 -0.00301 -0.00240 0.00054
O3 -0.00096 -0.00155 -0.00249
O4 -0.00285 0.00466 0.00087
F1 0.00020 -0.00021 0.00036
F2 -0.00002 0.00027 -0.00023
F3 -0.00028 0.00029 -0.00021
F4 -0.00016 -0.00043 0.00059
F5 0.01248 0.00086 0.00054
F6 -0.00276 -0.00039 -0.00029
F7 0.00060 0.00034 0.00021
F8 0.00054 -0.00058 0.00009
F9 0.00092 -0.00045 -0.00005
F10 0.00042 0.00064 0.00061
F11 -0.00640 0.00078 -0.00288
F12 0.00298 -0.00448 -0.00061
F13 -0.00018 0.00021 -0.00057
F14 -0.00034 0.00068 0.00005
F15 0.02700 -0.02803 -0.01247
F16 0.03454 0.01303 0.01312
F17 0.00109 0.00056 0.00060
F18 -0.00153 0.00060 -0.00057
F19 0.00201 -0.00136 -0.00138
F20 -0.00253 -0.00033 0.00102
F21 0.00038 0.00546 -0.00303
F22 0.00899 0.00319 -0.01110
F23 0.00037 -0.00024 -0.00011
F24 -0.00011 -0.00008 0.00009
F25 0.02934 0.03475 0.00973
F26 -0.00080 -0.00006 -0.00055
F27 -0.00037 0.00014 0.00058
F28 0.00053 -0.00045 0.00064
Mg1 0.00313 -0.00294 0.01708
Mg2 0.00006 -0.00337 -0.00836
Mg3 0.00029 -0.00017 -0.00009
Mg4 -0.00019 -0.00034 0.00077
Mg5 0.00028 0.00110 -0.00289
Mg6 -0.00009 0.00069 0.00008
Mg7 -0.00010 -0.00082 -0.00043
Mg8 -0.00014 0.00115 -0.00046
Mg9 -0.13646 -0.02981 -0.00371
Mg10 0.02046 0.00276 -0.00235
Sn1 0.01903 -0.00060 0.00440
Sn2 -0.00412 0.00204 0.00171
Sn3 0.00123 0.00053 -0.00088
Sn4 -0.00087 -0.00101 0.00011
Sn5 0.00532 0.00348 0.00031
Sn6 -0.00063 0.00012 -0.00020
Sn7 -0.00234 0.00055 0.00039
Sn8 -0.00301 -0.00003 0.00254

Mg9 moved by -0.01500 0.00002 -0.00004
O1 -0.00158 0.00168 -0.00088
O2 -0.00236 -0.00171 -0.00070
O3 -0.00401 -0.00373 -0.00391
O4 0.00652 0.00190 -0.00312
F1 0.00003 -0.00027 0.00008
F2 0.00004 0.00011 -0.00012
F3 -0.00014 0.00041 -0.00018
F4 -0.00030 -0.00024 0.00027
F5 -0.01198 -0.00200 -0.00167
F6 0.00479 0.00056 -0.00007
F7 0.00058 0.00033 0.00018
F8 0.00055 -0.00056 -0.00002
F9 0.00057 -0.00012 -0.00008
F10 0.00096 0.00229 0.00095
F11 0.00653 -0.00132 0.00431
F12 -0.00033 0.00253 -0.00100
F13 -0.00032 0.00034 -0.00092
F14 0.00013 0.00040 -0.00051
F15 -0.02722 0.02900 0.01326
F16 -0.03116 -0.01261 -0.01012
F17 0.00008 -0.00073 -0.00084
F18 0.00190 -0.00073 0.00050
F19 -0.00234 0.00131 0.00119
F20 0.00229 0.00087 -0.00116
F21 0.00219 -0.00104 0.00108
F22 -0.01000 -0.00567 0.01410
F23 -0.00026 -0.00077 -0.00059
F24 -0.00022 -0.00041 0.00017
F25 -0.02200 -0.03200 -0.01249
F26 -0.00048 -0.00439 0.00161
F27 -0.00031 -0.00022 0.00069
F28 0.00053 -0.00032 0.00044
Mg1 -0.00389 0.00388 -0.01734
Mg2 -0.00015 0.00373 0.00763
Mg3 0.00002 0.00012 0.00054
Mg4 0.00006 -0.00005 0.00054
Mg5 0.00042 -0.00134 0.00304
Mg6 0.00001 -0.00069 -0.00032
Mg7 -0.00006 -0.00072 -0.00036
Mg8 -0.00009 0.00082 -0.00032
Mg9 0.13571 0.03361 0.00408
Mg10 -0.02248 -0.00302 0.00152
Sn1 -0.02009 -0.00305 0.00303
Sn2 0.00082 0.00124 -0.00068
Sn3 0.00107 0.00117 -0.00053
Sn4 -0.00082 -0.00104 0.00065
Sn5 -0.00323 0.00046 -0.00103
Sn6 0.00375 -0.00230 0.00057
Sn7 -0.00233 0.00086 0.00095
Sn8 -0.00135 -0.00659 -0.00239

Mg9 moved by 0.00004 0.01500 0.00000
O1 -0.00415 0.00465 -0.00032
O2 -0.00057 0.00118 0.00143
O3 -0.00443 -0.00920 -0.00399
O4 0.00442 -0.00588 -0.00872
F1 0.00014 -0.00219 0.00145
F2 0.00008 -0.00196 -0.00025
F3 -0.00020 0.00056 0.00048
F4 -0.00013 -0.00143 -0.00067
F5 0.00239 0.02134 -0.01638
F6 0.00355 -0.00515 -0.00420
F7 0.00058 -0.00010 -0.00003
F8 0.00060 -0.00131 -0.00042
F9 0.00135 -0.00149 -0.00051
F10 0.00024 -0.00178 -0.00160
F11 0.00162 0.00374 0.01032
F12 0.00399 -0.01414 0.00055
F13 0.00007 -0.00027 -0.00051
F14 -0.00010 -0.00059 -0.00239
F15 -0.03034 0.05190 0.02126
F16 0.01226 0.01922 0.00145
F17 0.00025 -0.00439 -0.00069
F18 0.00010 0.00130 0.00244
F19 -0.00096 0.00090 -0.00420
F20 -0.00072 0.00564 -0.00327
F21 0.00108 -0.00440 0.00187
F22 0.00438 0.01538 -0.01991
F23 0.00083 0.00056 0.00241
F24 -0.00064 0.00094 -0.00108
F25 0.04166 0.06018 0.01493
F26 -0.00336 -0.01082 0.00204
F27 -0.00003 0.00110 -0.00016
F28 0.00045 -0.00086 0.00037
Mg1 -0.00477 -0.01504 0.00399
Mg2 -0.00211 0.00543 0.01649
Mg3 0.00018 0.00355 0.00118
Mg4 -0.00050 0.00137 -0.00134
Mg5 0.00340 -0.00223 -0.00732
Mg6 -0.00022 0.00442 0.00365
Mg7 -0.00019 -0.00070 0.00039
Mg8 -0.00017 0.00275 0.00101
Mg9 -0.02847 -0.17472 -0.00442
Mg10 -0.00417 0.01459 -0.00711
Sn1 0.00663 0.01706 0.00983
Sn2 -0.00199 0.01909 -0.00058
Sn3 0.00161 -0.00164 -0.00060
Sn4 -0.00107 -0.00082 0.00112
Sn5 0.00231 -0.00911 -0.00536
Sn6 0.00077 0.00450 -0.01334
Sn7 -0.00154 0.00805 0.00192
Sn8 -0.00405 0.00082 0.00876

Mg9 moved by -0.00004 -0.01500 0.00000
O1 0.00067 -0.00173 -0.00169
O2 -0.00478 -0.00527 -0.00160
O3 -0.00059 0.00383 -0.00241
O4 -0.00071 0.01244 0.00649
F1 0.00008 0.00171 -0.00102
F2 -0.00006 0.00233 -0.00011
F3 -0.00022 0.00013 -0.00086
F4 -0.00033 0.00076 0.00152
F5 -0.00197 -0.02284 0.01651
F6 -0.00151 0.00536 0.00383
F7 0.00060 0.00077 0.00042
F8 0.00049 0.00018 0.00049
F9 0.00013 0.00091 0.00038
F10 0.00114 0.00473 0.00316
F11 -0.00151 -0.00418 -0.00908
F12 -0.00142 0.01209 -0.00212
F13 -0.00056 0.00083 -0.00097
F14 -0.00010 0.00168 0.00193
F15 0.02795 -0.04948 -0.01924
F16 -0.01246 -0.02053 -0.00018
F17 0.00092 0.00421 0.00042
F18 0.00028 -0.00149 -0.00249
F19 0.00059 -0.00092 0.00400
F20 0.00050 -0.00509 0.00316
F21 0.00154 0.00877 -0.00379
F22 -0.00500 -0.01790 0.02182
F23 -0.00074 -0.00158 -0.00311
F24 0.00032 -0.00143 0.00134
F25 -0.03693 -0.05868 -0.01848
F26 0.00211 0.00636 -0.00095
F27 -0.00065 -0.00118 0.00143
F28 0.00060 0.00010 0.00070
Mg1 0.00406 0.01600 -0.00459
Mg2 0.00193 -0.00511 -0.01712
Mg3 0.00012 -0.00359 -0.00071
Mg4 0.00039 -0.00174 0.00265
Mg5 -0.00276 0.00204 0.00748
Mg6 0.00015 -0.00443 -0.00387
Mg7 0.00003 -0.00082 -0.00119
Mg8 -0.00006 -0.00077 -0.00180
Mg9 0.03595 0.18070 0.00623
Mg10 0.00213 -0.01524 0.00627
Sn1 -0.00774 -0.02060 -0.00245
Sn2 -0.00132 -0.01574 0.00156
Sn3 0.00069 0.00335 -0.00081
Sn4 -0.00063 -0.00124 -0.00036
Sn5 -0.00019 0.01310 0.00485
Sn6 0.00232 -0.00672 0.01362
Sn7 -0.00315 -0.00664 -0.00061
Sn8 -0.00029 -0.00746 -0.00866

Mg9 moved by 0.00138 0.00004 0.01494
O1 0.00095 0.00271 -0.00933
O2 -0.00177 -0.00259 -0.00928
O3 -0.00344 -0.00405 0.00206
O4 0.00025 0.00220 0.00126
F1 0.00016 0.00391 -0.00227
F2 -0.00006 0.00089 -0.00086
F3 0.00023 0.00165 -0.00496
F4 -0.00007 -0.00076 -0.00249
F5 0.00129 -0.01655 0.04606
F6 0.00168 -0.00444 -0.00039
F7 0.00060 0.00116 -0.00309
F8 0.00045 -0.00037 -0.00290
F9 0.00117 -0.00048 -0.00206
F10 0.00008 -0.00061 -0.00218
F11 -0.00250 0.00258 0.00207
F12 0.00206 -0.00171 0.00368
F13 -0.00123 0.00039 -0.00341
F14 -0.00013 -0.00039 -0.00396
F15 -0.01127 0.01702 0.02472
F16 0.01362 0.00254 0.02520
F17 0.00071 -0.00324 0.00070
F18 -0.00047 0.00463 -0.00140
F19 -0.00147 -0.00614 -0.00570
F20 0.00236 -0.00177 -0.00528
F21 0.00200 -0.00223 0.00330
F22 -0.01226 -0.02034 0.06894
F23 -0.00150 0.00072 -0.01039
F24 -0.00037 -0.00038 -0.00247
F25 0.02065 0.02457 0.01764
F26 -0.00047 -0.00306 0.00433
F27 -0.00081 -0.00082 -0.00201
F28 0.00054 0.00028 -0.00157
Mg1 0.01708 0.00163 0.02226
Mg2 -0.00419 0.01375 0.00824
Mg3 -0.00024 -0.00093 0.00360
Mg4 0.00113 -0.00496 0.00682
Mg5 -0.00649 -0.00897 0.01694
Mg6 0.00060 0.00469 0.00280
Mg7 0.00006 -0.00050 0.00613
Mg8 -0.00005 0.00001 0.00551
Mg9 -0.01639 -0.00674 -0.21574
Mg10 -0.00167 0.00564 -0.01995
Sn1 0.00402 0.00385 -0.00288
Sn2 -0.00086 0.00465 -0.00683
Sn3 0.00012 0.00272 0.00930
Sn4 -0.00136 -0.00213 0.00855
Sn5 -0.00410 0.00339 0.01218
Sn6 0.00560 -0.01506 0.01770
Sn7 -0.00189 -0.00037 -0.00033
Sn8 -0.00230 0.00399 0.00173

Mg9 moved by -0.00138 -0.00004 -0.01494
O1 -0.00442 0.00021 0.00730
O2 -0.00356 -0.00151 0.00912
O3 -0.00158 -0.00129 -0.00855
O4 0.00352 0.00433 -0.00359
F1 0.00006 -0.00436 0.00271
F2 0.00007 -0.00050 0.00051
F3 -0.00064 -0.00095 0.00456
F4 -0.00039 0.00009 0.00335
F5 -0.00083 0.01276 -0.04179
F6 0.00036 0.00463 0.00007
F7 0.00058 -0.00048 0.00347
F8 0.00063 -0.00076 0.00297
F9 0.00031 -0.00008 0.00191
F10 0.00131 0.00356 0.00373
F11 0.00266 -0.00310 -0.00087
F12 0.00056 -0.00020 -0.00530
F13 0.00074 0.00016 0.00192
F14 -0.00008 0.00147 0.00351
F15 0.01146 -0.01744 -0.02500
F16 -0.01347 -0.00361 -0.02385
F17 0.00047 0.00305 -0.00091
F18 0.00083 -0.00477 0.00137
F19 0.00110 0.00601 0.00547
F20 -0.00254 0.00228 0.00515
F21 0.00059 0.00659 -0.00521
F22 0.01311 0.02111 -0.07328
F23 0.00159 -0.00170 0.00965
F24 0.00004 -0.00011 0.00272
F25 -0.01227 -0.01954 -0.01916
F26 -0.00080 -0.00137 -0.00329
F27 0.00013 0.00074 0.00327
F28 0.00051 -0.00106 0.00264
Mg1 -0.01738 -0.00068 -0.02245
Mg2 0.00399 -0.01325 -0.00897
Mg3 0.00053 0.00087 -0.00316
Mg4 -0.00124 0.00453 -0.00551
Mg5 0.00707 0.00865 -0.01667
Mg6 -0.00066 -0.00466 -0.00307
Mg7 -0.00023 -0.00104 -0.00691
Mg8 -0.00018 0.00197 -0.00628
Mg9 0.01539 0.01055 0.21962
Mg10 -0.00040 -0.00628 0.01911
Sn1 -0.00521 -0.00721 0.01043
Sn2 -0.00243 -0.00137 0.00784
Sn3 0.00219 -0.00102 -0.01070
Sn4 -0.00034 0.00010 -0.00777
Sn5 0.00625 0.00057 -0.01284
Sn6 -0.00251 0.01305 -0.01748
Sn7 -0.00279 0.00180 0.00172
Sn8 -0.00206 -0.01073 -0.00153

Mg10 moved by 0.01500 -0.00002 0.00004
O1 -0.00223 0.00205 -0.00041
O2 -0.00299 -0.00231 -0.00052
O3 -0.00330 -0.00106 -0.00449
O4 0.00235 0.00218 -0.00119
F1 0.00013 -0.00026 0.00027
F2 0.00006 0.00005 -0.00007
F3 -0.00015 0.00049 -0.00015
F4 -0.00027 -0.00036 0.00030
F5 -0.00329 0.00035 -0.00052
F6 0.01355 -0.00152 -0.00044
F7 0.00060 0.00034 0.00016
F8 0.00054 -0.00060 -0.00003
F9 0.00060 -0.00005 -0.00025
F10 0.00086 0.00149 0.00056
F11 0.00960 -0.00354 -0.00433
F12 0.04461 -0.01966 0.01207
F13 -0.00029 0.00012 -0.00094
F14 0.00015 0.00019 -0.00023
F15 0.01615 -0.00540 0.00391
F16 0.01296 0.00697 -0.00158
F17 -0.00101 -0.00101 -0.00044
F18 0.00060 -0.00043 0.00060
F19 -0.00236 0.00037 0.00051
F20 0.00183 0.00168 -0.00151
F21 0.00048 0.00249 -0.00096
F22 -0.00502 -0.00217 -0.00077
F23 -0.00016 -0.00052 -0.00029
F24 -0.00005 -0.00014 0.00019
F25 0.00462 0.00498 -0.00031
F26 0.02282 0.02037 -0.01558
F27 -0.00039 0.00004 0.00059
F28 0.00055 -0.00052 0.00049
Mg1 -0.00031 0.00296 -0.00670
Mg2 0.00283 0.00309 0.01643
Mg3 0.00008 0.00033 0.00037
Mg4 0.00003 -0.00016 0.00043
Mg5 0.00026 -0.00118 0.00037
Mg6 -0.00026 -0.00069 -0.00265
Mg7 -0.00009 -0.00091 -0.00029
Mg8 -0.00017 0.00110 -0.00019
Mg9 0.02204 -0.00095 -0.00139
Mg10 -0.15877 0.00031 0.00428
Sn1 -0.00185 -0.00210 0.00439
Sn2 0.02503 -0.00136 0.00091
Sn3 0.00107 0.00076 -0.00058
Sn4 -0.00073 -0.00074 0.00044
Sn5 -0.00057 0.00043 -0.00165
Sn6 0.00737 -0.00199 -0.00056
Sn7 -0.00592 0.00028 0.00127
Sn8 -0.00157 -0.00383 0.00051

Mg10 moved by -0.01500 0.00002 -0.00004
O1 -0.00129 0.00088 -0.00159
O2 -0.00232 -0.00176 0.00035
O3 -0.00170 -0.00427 -0.00193
O4 0.00139 0.00438 -0.00107
F1 0.00010 -0.00020 0.00017
F2 -0.00004 0.00035 -0.00027
F3 -0.00027 0.00021 -0.00024
F4 -0.00020 -0.00031 0.00055
F5 0.00375 -0.00173 -0.00017
F6 -0.01146 0.00150 -0.00037
F7 0.00058 0.00032 0.00023
F8 0.00055 -0.00053 0.00011
F9 0.00088 -0.00052 0.00011
F10 0.00052 0.00144 0.00099
F11 -0.00967 0.00320 0.00581
F12 -0.04647 0.02111 -0.01497
F13 -0.00019 0.00043 -0.00053
F14 -0.00034 0.00089 -0.00020
F15 -0.01317 0.00334 -0.00292
F16 -0.01399 -0.00916 0.00311
F17 0.00218 0.00079 0.00018
F18 -0.00023 0.00028 -0.00064
F19 0.00197 -0.00043 -0.00072
F20 -0.00203 -0.00115 0.00137
F21 0.00211 0.00190 -0.00097
F22 0.00431 -0.00017 0.00358
F23 0.00025 -0.00048 -0.00045
F24 -0.00029 -0.00035 0.00006
F25 0.00404 0.00046 -0.00151
F26 -0.02292 -0.02280 0.01560
F27 -0.00029 -0.00012 0.00067
F28 0.00050 -0.00025 0.00058
Mg1 -0.00030 -0.00199 0.00623
Mg2 -0.00307 -0.00268 -0.01692
Mg3 0.00020 -0.00038 0.00009
Mg4 -0.00014 -0.00024 0.00088
Mg5 0.00035 0.00092 -0.00018
Mg6 0.00026 0.00069 0.00238
Mg7 -0.00007 -0.00062 -0.00049
Mg8 -0.00007 0.00088 -0.00059
Mg9 -0.02088 0.00554 0.00395
Mg10 0.15809 -0.00419 -0.00446
Sn1 0.00061 -0.00140 0.00307
Sn2 -0.02837 0.00483 0.00002
Sn3 0.00123 0.00093 -0.00082
Sn4 -0.00097 -0.00131 0.00033
Sn5 0.00278 0.00358 0.00112
Sn6 -0.00436 -0.00011 0.00070
Sn7 0.00126 0.00114 0.00010
Sn8 -0.00278 -0.00283 -0.00036

Mg10 moved by 0.00004 0.01500 0.00000
O1 -0.00341 0.00386 -0.00310
O2 -0.00057 -0.00004 -0.00149
O3 -0.00485 -0.00969 0.00264
O4 0.00302 -0.00285 0.00013
F1 0.00003 -0.00246 -0.00025
F2 -0.00006 -0.00148 -0.00173
F3 -0.00027 -0.00080 0.00067
F4 -0.00024 -0.00002 -0.00047
F5 -0.00247 -0.00636 0.00336
F6 -0.00067 0.01918 0.01096
F7 0.00054 -0.00037 0.00042
F8 0.00053 -0.00094 0.00003
F9 0.00131 -0.00381 0.00253
F10 0.00006 0.00049 0.00113
F11 -0.00449 0.01897 0.01571
F12 -0.02861 0.02508 -0.00895
F13 0.00009 0.00152 0.00012
F14 -0.00081 0.00179 -0.00296
F15 -0.00614 0.01791 0.00119
F16 0.00837 0.02255 -0.00562
F17 0.00063 0.00164 -0.00234
F18 0.00049 -0.00397 0.00136
F19 0.00046 0.00503 0.00299
F20 0.00049 0.00091 0.00362
F21 0.00185 -0.00905 0.00204
F22 -0.00169 0.00112 -0.00703
F23 -0.00001 -0.00177 0.00139
F24 -0.00039 -0.00094 -0.00011
F25 0.00249 -0.00470 -0.00284
F26 0.02438 0.03437 -0.01811
F27 -0.00037 -0.00071 0.00073
F28 0.00022 0.00088 0.00110
Mg1 0.00119 0.00570 -0.01556
Mg2 0.00355 -0.01482 -0.00524
Mg3 0.00057 0.00106 0.00282
Mg4 0.00005 0.00361 0.00033
Mg5 0.00042 0.00451 -0.00304
Mg6 -0.00280 -0.00283 0.00707
Mg7 0.00003 0.00107 -0.00151
Mg8 -0.00001 0.00080 -0.00076
Mg9 0.00350 0.01738 0.00696
Mg10 0.00062 -0.16625 0.00528
Sn1 0.00113 0.01484 0.00233
Sn2 0.00489 0.02494 0.00009
Sn3 0.00126 0.00141 -0.00083
Sn4 -0.00131 -0.00364 0.00088
Sn5 0.00307 0.01055 0.01396
Sn6 0.00009 -0.01332 0.00226
Sn7 -0.00328 0.00721 -0.01021
Sn8 -0.00285 0.00241 -0.00199

Mg10 moved by -0.00004 -0.01500 0.00000
O1 -0.00007 -0.00097 0.00110
O2 -0.00477 -0.00408 0.00131
O3 -0.00014 0.00439 -0.00904
O4 0.00069 0.00943 -0.00235
F1 0.00020 0.00200 0.00068
F2 0.00008 0.00189 0.00137
F3 -0.00015 0.00149 -0.00107
F4 -0.00022 -0.00065 0.00134
F5 0.00294 0.00495 -0.00405
F6 0.00272 -0.01905 -0.01089
F7 0.00064 0.00104 -0.00003
F8 0.00056 -0.00019 0.00005
F9 0.00017 0.00323 -0.00265
F10 0.00132 0.00245 0.00043
F11 0.00486 -0.01999 -0.01597
F12 0.02940 -0.02628 0.00689
F13 -0.00058 -0.00096 -0.00160
F14 0.00061 -0.00070 0.00255
F15 0.00708 -0.01898 -0.00121
F16 -0.01062 -0.02633 0.00810
F17 0.00054 -0.00179 0.00211
F18 -0.00011 0.00381 -0.00142
F19 -0.00082 -0.00512 -0.00317
F20 -0.00072 -0.00041 -0.00376
F21 0.00075 0.01330 -0.00394
F22 0.00099 -0.00356 0.00972
F23 0.00010 0.00077 -0.00214
F24 0.00006 0.00045 0.00036
F25 0.00615 0.01015 0.00103
F26 -0.02304 -0.03637 0.01752
F27 -0.00031 0.00062 0.00054
F28 0.00083 -0.00164 -0.00003
Mg1 -0.00186 -0.00472 0.01519
Mg2 -0.00374 0.01523 0.00444
Mg3 -0.00028 -0.00114 -0.00237
Mg4 -0.00017 -0.00401 0.00099
Mg5 0.00021 -0.00475 0.00324
Mg6 0.00275 0.00278 -0.00734
Mg7 -0.00019 -0.00259 0.00071
Mg8 -0.00023 0.00117 -0.00003
Mg9 -0.00238 -0.01242 -0.00440
Mg10 -0.00252 0.16578 -0.00451
Sn1 -0.00237 -0.01831 0.00507
Sn2 -0.00814 -0.02170 0.00083
Sn3 0.00104 0.00030 -0.00057
Sn4 -0.00038 0.00159 -0.00012
Sn5 -0.00088 -0.00652 -0.01457
Sn6 0.00294 0.01124 -0.00192
Sn7 -0.00141 -0.00580 0.01149
Sn8 -0.00149 -0.00906 0.00210

Mg10 moved by 0.00138 0.00004 0.01494
O1 0.00022 0.00057 -0.01000
O2 -0.00105 -0.00465 -0.00819
O3 -0.00438 -0.00060 0.00241
O4 0.00141 0.00635 0.00295
F1 0.00004 -0.00090 -0.00026
F2 0.00003 -0.00399 -0.00282
F3 -0.00008 0.00074 -0.00306
F4 0.00024 -0.00161 -0.00433
F5 0.00060 0.00405 -0.00042
F6 0.00229 0.01341 0.04346
F7 0.00052 0.00016 -0.00276
F8 0.00052 -0.00137 -0.00322
F9 0.00004 0.00234 -0.00335
F10 0.00111 0.00181 -0.00114
F11 -0.00641 0.01578 0.03943
F12 0.01778 -0.00950 0.01719
F13 -0.00061 0.00036 -0.00358
F14 -0.00185 -0.00058 -0.01058
F15 0.00559 0.00057 0.02022
F16 -0.00248 -0.00474 0.02002
F17 -0.00045 -0.00582 -0.00074
F18 0.00046 0.00224 0.00022
F19 0.00228 0.00227 -0.00522
F20 -0.00114 0.00613 -0.00510
F21 0.00205 -0.00085 0.00326
F22 -0.00193 -0.00393 0.00391
F23 0.00007 0.00037 -0.00391
F24 -0.00098 -0.00033 -0.00228
F25 0.00546 0.00416 0.00266
F26 -0.01001 -0.01478 0.02078
F27 -0.00039 -0.00069 -0.00139
F28 0.00015 0.00034 -0.00217
Mg1 -0.00366 -0.01210 0.00696
Mg2 0.01630 -0.00273 0.02177
Mg3 0.00154 0.00473 0.00639
Mg4 -0.00056 0.00077 0.00397
Mg5 0.00095 -0.00448 0.00289
Mg6 -0.00724 0.00856 0.01741
Mg7 -0.00004 0.00004 0.00539
Mg8 0.00004 0.00064 0.00622
Mg9 0.00066 -0.00441 -0.01828
Mg10 -0.01163 0.00471 -0.18676
Sn1 -0.00098 -0.00211 -0.00309
Sn2 -0.00159 -0.00298 -0.01331
Sn3 0.00056 0.00201 0.00714
Sn4 -0.00177 -0.00269 0.01045
Sn5 0.00505 0.01462 0.01658
Sn6 -0.00338 0.00019 0.01151
Sn7 -0.00092 -0.00957 0.00356
Sn8 -0.00241 -0.00254 -0.00079

Mg10 moved by -0.00138 -0.00004 -0.01494
O1 -0.00371 0.00237 0.00801
O2 -0.00427 0.00057 0.00800
O3 -0.00059 -0.00472 -0.00892
O4 0.00231 0.00018 -0.00527
F1 0.00019 0.00043 0.00071
F2 -0.00002 0.00435 0.00247
F3 -0.00033 -0.00004 0.00267
F4 -0.00070 0.00093 0.00519
F5 -0.00014 -0.00545 -0.00022
F6 -0.00026 -0.01123 -0.03865
F7 0.00066 0.00051 0.00314
F8 0.00056 0.00023 0.00329
F9 0.00145 -0.00294 0.00322
F10 0.00026 0.00110 0.00267
F11 0.00745 -0.01915 -0.04235
F12 -0.01532 0.00773 -0.01850
F13 0.00012 0.00019 0.00210
F14 0.00164 0.00164 0.01012
F15 -0.00451 -0.00171 -0.02008
F16 0.00172 0.00310 -0.01883
F17 0.00161 0.00560 0.00052
F18 -0.00008 -0.00239 -0.00024
F19 -0.00260 -0.00231 0.00502
F20 0.00091 -0.00553 0.00495
F21 0.00055 0.00525 -0.00517
F22 0.00124 0.00156 -0.00129
F23 0.00002 -0.00136 0.00318
F24 0.00065 -0.00015 0.00252
F25 0.00319 0.00125 -0.00450
F26 0.00902 0.01063 -0.01953
F27 -0.00029 0.00061 0.00264
F28 0.00090 -0.00111 0.00324
Mg1 0.00297 0.01295 -0.00746
Mg2 -0.01613 0.00306 -0.02222
Mg3 -0.00123 -0.00475 -0.00593
Mg4 0.00044 -0.00116 -0.00268
Mg5 -0.00033 0.00421 -0.00274
Mg6 0.00712 -0.00849 -0.01753
Mg7 -0.00013 -0.00157 -0.00617
Mg8 -0.00028 0.00135 -0.00700
Mg9 0.00046 0.00943 0.02084
Mg10 0.00778 -0.00417 0.18374
Sn1 -0.00024 -0.00139 0.01058
Sn2 -0.00171 0.00606 0.01429
Sn3 0.00175 -0.00032 -0.00854
Sn4 0.00007 0.00064 -0.00969
Sn5 -0.00287 -0.01076 -0.01721
Sn6 0.00644 -0.00230 -0.01126
Sn7 -0.00377 0.01112 -0.00214
Sn8 -0.00194 -0.00412 0.00098

Sn1 moved by 0.01500 -0.00002 0.00004
O1 -0.00242 0.00407 -0.00143
O2 0.00007 0.00066 -0.00097
O3 -0.01319 -0.01469 -0.01651
O4 0.05184 -0.03011 -0.03442
F1 -0.00022 0.00020 0.00006
F2 0.00006 0.00034 -0.00014
F3 -0.00018 0.00039 -0.00054
F4 -0.00021 -0.00028 0.00039
F5 -0.00336 -0.00133 -0.00432
F6 0.00133 -0.00039 -0.00017
F7 0.00061 0.00029 0.00017
F8 0.00052 -0.00053 0.00000
F9 0.00158 0.00017 0.00110
F10 -0.00036 0.00315 0.00160
F11 0.00106 -0.00030 0.00228
F12 0.00138 -0.00128 0.00033
F13 -0.00012 0.00052 -0.00082
F14 -0.00012 0.00049 -0.00046
F15 0.00043 -0.00332 -0.00147
F16 -0.00108 0.00094 0.00140
F17 0.00072 -0.00057 0.00036
F18 0.00271 0.00001 0.00064
F19 -0.00036 -0.00044 -0.00036
F20 0.00017 0.00002 -0.00060
F21 0.01521 -0.02028 0.01428
F22 -0.00239 -0.00476 0.00458
F23 -0.00007 -0.00049 -0.00132
F24 -0.00073 -0.00079 -0.00038
F25 0.05565 0.00922 0.00593
F26 -0.00308 -0.00400 -0.00100
F27 -0.00027 -0.00042 -0.00001
F28 0.00042 0.00022 0.00079
Mg1 0.00004 0.00026 -0.00077
Mg2 -0.00011 0.00148 0.00070
Mg3 0.00018 -0.00029 0.00022
Mg4 -0.00013 -0.00059 0.00077
Mg5 0.00033 -0.00025 0.00340
Mg6 -0.00009 0.00024 -0.00007
Mg7 0.00016 -0.00007 -0.00035
Mg8 -0.00023 0.00069 -0.00045
Mg9 0.02017 0.00977 0.00410
Mg10 -0.00227 0.00145 -0.00072
Sn1 -0.15599 0.05970 0.04112
Sn2 0.02313 0.00804 -0.00794
Sn3 0.00087 0.00120 0.00043
Sn4 -0.00082 -0.00185 0.00094
Sn5 -0.00161 -0.00111 -0.00449
Sn6 0.00113 -0.00067 -0.00225
Sn7 -0.02135 -0.00280 0.00235
Sn8 0.03101 -0.01194 -0.00600

Sn1 moved by -0.01500 0.00002 -0.00004
O1 -0.00110 -0.00108 -0.00058
O2 -0.00536 -0.00474 0.00082
O3 0.00787 0.00931 0.01005
O4 -0.04667 0.03464 0.02969
F1 0.00044 -0.00066 0.00037
F2 -0.00004 0.00002 -0.00018
F3 -0.00023 0.00030 0.00017
F4 -0.00026 -0.00039 0.00046
F5 0.00381 -0.00007 0.00357
F6 0.00075 0.00054 -0.00020
F7 0.00057 0.00037 0.00022
F8 0.00057 -0.00060 0.00008
F9 -0.00012 -0.00074 -0.00124
F10 0.00178 -0.00015 -0.00006
F11 -0.00094 -0.00015 -0.00104
F12 0.00112 -0.00057 -0.00190
F13 -0.00036 0.00004 -0.00065
F14 -0.00007 0.00059 0.00000
F15 0.00007 0.00243 0.00125
F16 0.00042 -0.00224 -0.00028
F17 0.00044 0.00041 -0.00066
F18 -0.00234 -0.00013 -0.00057
F19 0.00000 0.00038 0.00016
F20 -0.00037 0.00053 0.00047
F21 -0.01302 0.02514 -0.01666
F22 0.00163 0.00233 -0.00188
F23 0.00014 -0.00050 0.00058
F24 0.00038 0.00029 0.00063
F25 -0.04215 -0.00185 -0.00730
F26 0.00191 -0.00041 0.00212
F27 -0.00039 0.00033 0.00128
F28 0.00062 -0.00098 0.00028
Mg1 -0.00062 0.00064 0.00030
Mg2 -0.00004 -0.00111 -0.00135
Mg3 0.00010 0.00027 0.00024
Mg4 0.00005 0.00020 0.00049
Mg5 0.00022 -0.00002 -0.00320
Mg6 0.00005 -0.00021 -0.00016
Mg7 -0.00032 -0.00145 -0.00045
Mg8 0.00000 0.00129 -0.00035
Mg9 -0.01896 -0.00449 -0.00147
Mg10 0.00018 -0.00202 -0.00016
Sn1 0.14918 -0.06361 -0.03111
Sn2 -0.02642 -0.00508 0.00897
Sn3 0.00143 0.00051 -0.00185
Sn4 -0.00089 -0.00021 -0.00017
Sn5 0.00372 0.00491 0.00400
Sn6 0.00193 -0.00143 0.00249
Sn7 0.01680 0.00436 -0.00090
Sn8 -0.03547 0.00507 0.00568

Sn1 moved by 0.00004 0.01500 0.00000
O1 0.00188 -0.00913 0.00355
O2 -0.00980 -0.00844 0.00241
O3 -0.00961 0.01368 -0.01245
O4 -0.03289 0.06760 0.03255
F1 0.00018 0.00243 0.00127
F2 0.00026 0.00072 0.00293
F3 -0.00027 0.00169 -0.00076
F4 -0.00020 -0.00090 0.00168
F5 -0.00002 -0.00088 -0.00619
F6 0.00166 -0.00456 0.00102
F7 0.00065 0.00134 0.00009
F8 0.00059 -0.00028 0.00009
F9 -0.00021 0.00330 -0.00525
F10 0.00265 0.00420 -0.00220
F11 -0.00036 -0.00595 0.00103
F12 0.00316 -0.01031 -0.00249
F13 -0.00087 -0.00195 -0.00165
F14 -0.00022 -0.00123 0.00136
F15 0.00069 -0.00676 -0.00200
F16 0.00052 -0.00366 0.00041
F17 0.00034 -0.00293 0.00319
F18 0.00005 0.00494 -0.00397
F19 -0.00009 -0.00299 -0.00070
F20 -0.00004 -0.00109 -0.00120
F21 -0.02150 0.12482 -0.07974
F22 -0.00006 -0.00695 0.00531
F23 0.00003 0.00071 -0.00153
F24 0.00119 0.00124 0.00190
F25 0.00425 0.01261 0.00420
F26 -0.00237 -0.01120 -0.00242
F27 -0.00039 0.00162 0.00141
F28 0.00137 -0.00310 0.00009
Mg1 -0.00042 0.00332 0.00701
Mg2 -0.00037 0.00680 -0.00012
Mg3 -0.00035 0.00027 -0.00340
Mg4 -0.00030 -0.00549 -0.00042
Mg5 0.00020 -0.00430 0.00389
Mg6 -0.00001 0.00458 -0.00402
Mg7 -0.00036 -0.00463 0.00069
Mg8 -0.00033 0.00228 0.00049
Mg9 0.00176 0.02127 0.00669
Mg10 -0.00137 0.01635 -0.00081
Sn1 0.05860 -0.24375 0.02632
Sn2 0.00759 0.02255 -0.00096
Sn3 0.00103 -0.00046 -0.00271
Sn4 0.00033 0.00342 -0.00212
Sn5 0.00340 0.01651 -0.01239
Sn6 -0.00002 0.00999 0.00217
Sn7 -0.00387 0.02408 0.02876
Sn8 -0.00602 -0.03140 0.00896

Sn1 moved by -0.00004 -0.01500 0.00000
O1 -0.00534 0.01194 -0.00547
O2 0.00436 0.00428 -0.00252
O3 0.00442 -0.01974 0.00566
O4 0.03879 -0.06257 -0.03736
F1 0.00005 -0.00290 -0.00081
F2 -0.00025 -0.00036 -0.00326
F3 -0.00014 -0.00099 0.00040
F4 -0.00026 0.00022 -0.00081
F5 0.00051 -0.00043 0.00552
F6 0.00041 0.00470 -0.00140
F7 0.00053 -0.00066 0.00030
F8 0.00050 -0.00086 -0.00001
F9 0.00170 -0.00388 0.00510
F10 -0.00125 -0.00132 0.00366
F11 0.00046 0.00545 0.00023
F12 -0.00049 0.00831 0.00086
F13 0.00037 0.00248 0.00017
F14 0.00002 0.00230 -0.00181
F15 -0.00021 0.00588 0.00177
F16 -0.00109 0.00240 0.00070
F17 0.00083 0.00272 -0.00340
F18 0.00033 -0.00504 0.00398
F19 -0.00026 0.00293 0.00050
F20 -0.00018 0.00165 0.00106
F21 0.02532 -0.12759 0.08451
F22 -0.00065 0.00459 -0.00266
F23 0.00004 -0.00169 0.00082
F24 -0.00150 -0.00170 -0.00163
F25 0.00497 -0.00678 -0.00600
F26 0.00102 0.00669 0.00344
F27 -0.00029 -0.00167 -0.00014
F28 -0.00030 0.00231 0.00099
Mg1 -0.00022 -0.00245 -0.00740
Mg2 0.00025 -0.00641 -0.00054
Mg3 0.00065 -0.00028 0.00383
Mg4 0.00019 0.00509 0.00167
Mg5 0.00040 0.00401 -0.00377
Mg6 -0.00007 -0.00454 0.00377
Mg7 0.00020 0.00306 -0.00149
Mg8 0.00010 -0.00028 -0.00127
Mg9 -0.00081 -0.01642 -0.00411
Mg10 -0.00070 -0.01681 -0.00006
Sn1 -0.06334 0.24927 -0.02283
Sn2 -0.01104 -0.01918 0.00212
Sn3 0.00128 0.00213 0.00125
Sn4 -0.00202 -0.00542 0.00283
Sn5 -0.00120 -0.01246 0.01170
Sn6 0.00307 -0.01201 -0.00186
Sn7 -0.00074 -0.02275 -0.02775
Sn8 0.00161 0.02478 -0.00851

Sn1 moved by 0.00138 0.00004 0.01494
O1 -0.00189 0.00345 -0.00658
O2 -0.00189 -0.00183 -0.00492
O3 -0.00960 -0.00735 0.01632
O4 -0.03388 0.03850 0.05470
F1 0.00000 0.00098 -0.00292
F2 -0.00032 0.00230 -0.00409
F3 -0.00057 0.00053 -0.00591
F4 0.00003 0.00003 -0.00265
F5 -0.00155 -0.00288 0.00018
F6 0.00069 0.00162 -0.00061
F7 0.00063 0.00096 -0.00406
F8 0.00037 -0.00065 -0.00382
F9 0.00062 -0.00112 -0.00482
F10 0.00109 -0.00089 -0.00431
F11 0.00117 0.00382 0.00713
F12 0.00036 0.00210 0.00455
F13 -0.00027 -0.00034 -0.00251
F14 -0.00027 0.00150 -0.00325
F15 0.00027 -0.00167 0.00173
F16 0.00003 -0.00028 0.00405
F17 0.00075 0.00028 -0.00041
F18 0.00159 -0.00418 -0.00736
F19 -0.00011 -0.00077 -0.00148
F20 -0.00086 -0.00249 -0.00197
F21 0.02182 -0.07941 0.07403
F22 -0.00177 -0.00293 0.00785
F23 0.00119 -0.00202 -0.00508
F24 -0.00009 0.00072 -0.00233
F25 0.00967 0.00329 0.01266
F26 0.00200 0.00081 0.00872
F27 -0.00070 0.00041 -0.00166
F28 0.00029 -0.00064 -0.00149
Mg1 -0.00270 0.00791 0.00377
Mg2 0.00042 0.00094 0.00129
Mg3 0.00123 -0.00258 0.00623
Mg4 -0.00203 -0.00146 0.01198
Mg5 0.00419 0.00289 0.00913
Mg6 -0.00083 -0.00261 0.00427
Mg7 -0.00014 -0.00158 0.00808
Mg8 -0.00004 0.00138 0.00647
Mg9 0.00302 0.00924 -0.00525
Mg10 -0.00048 -0.00142 -0.00738
Sn1 0.02046 0.03130 -0.16599
Sn2 -0.00384 -0.00338 -0.03371
Sn3 0.00099 0.00077 0.00559
Sn4 -0.00150 -0.00102 0.00625
Sn5 -0.00090 -0.01096 0.00662
Sn6 0.00159 0.00110 -0.00239
Sn7 0.00071 0.02671 0.01250
Sn8 -0.00894 -0.00908 0.01282

Sn1 moved by -0.00138 -0.00004 -0.01494
O1 -0.00162 -0.00050 0.00458
O2 -0.00339 -0.00223 0.00472
O3 0.00451 0.00183 -0.02296
O4 0.04008 -0.03437 -0.05901
F1 0.00022 -0.00142 0.00334
F2 0.00033 -0.00188 0.00372
F3 0.00014 0.00017 0.00547
F4 -0.00050 -0.00069 0.00351
F5 0.00202 0.00149 -0.00080
F6 0.00138 -0.00147 0.00027
F7 0.00055 -0.00029 0.00442
F8 0.00072 -0.00048 0.00388
F9 0.00086 0.00060 0.00468
F10 0.00031 0.00382 0.00580
F11 -0.00110 -0.00436 -0.00593
F12 0.00226 -0.00408 -0.00615
F13 -0.00022 0.00090 0.00102
F14 0.00007 -0.00041 0.00279
F15 0.00022 0.00080 -0.00192
F16 -0.00066 -0.00106 -0.00292
F17 0.00042 -0.00046 0.00019
F18 -0.00117 0.00395 0.00731
F19 -0.00024 0.00070 0.00128
F20 0.00063 0.00298 0.00183
F21 -0.01874 0.07886 -0.07355
F22 0.00110 0.00051 -0.00521
F23 -0.00109 0.00100 0.00432
F24 -0.00025 -0.00122 0.00255
F25 -0.00097 0.00219 -0.01458
F26 -0.00330 -0.00529 -0.00766
F27 0.00001 -0.00051 0.00290
F28 0.00076 -0.00012 0.00256
Mg1 0.00201 -0.00684 -0.00421
Mg2 -0.00055 -0.00053 -0.00199
Mg3 -0.00092 0.00250 -0.00576
Mg4 0.00188 0.00102 -0.01057
Mg5 -0.00350 -0.00309 -0.00889
Mg6 0.00075 0.00260 -0.00452
Mg7 -0.00002 0.00006 -0.00884
Mg8 -0.00019 0.00059 -0.00722
Mg9 -0.00201 -0.00439 0.00768
Mg10 -0.00160 0.00090 0.00646
Sn1 -0.02465 -0.02724 0.17377
Sn2 0.00059 0.00683 0.03466
Sn3 0.00131 0.00094 -0.00695
Sn4 -0.00020 -0.00103 -0.00545
Sn5 0.00312 0.01515 -0.00748
Sn6 0.00146 -0.00318 0.00268
Sn7 -0.00529 -0.02562 -0.01118
Sn8 0.00449 0.00237 -0.01265

Sn2 moved by 0.01500 -0.00002 0.00004
O1 -0.00052 -0.00014 -0.00124
O2 -0.00272 -0.00296 0.00028
O3 0.01723 -0.00439 -0.01895
O4 -0.00582 0.01213 -0.01167
F1 0.00048 0.00024 0.00077
F2 -0.00069 0.00047 -0.00011
F3 -0.00026 0.00041 0.00000
F4 -0.00010 -0.00026 0.00115
F5 0.00080 -0.00066 -0.00049
F6 -0.00418 -0.00037 0.00048
F7 0.00060 0.00042 0.00053
F8 0.00054 -0.00040 0.00048
F9 -0.00034 0.00006 0.00000
F10 0.00137 0.00192 0.00195
F11 -0.00232 -0.00313 -0.00131
F12 0.02325 -0.02572 -0.00918
F13 -0.00030 0.00043 -0.00054
F14 -0.00032 0.00040 0.00025
F15 0.00220 -0.00368 0.00124
F16 -0.00101 0.00065 -0.00085
F17 0.00239 -0.00172 0.00273
F18 -0.00013 -0.00004 -0.00046
F19 0.00008 -0.00057 -0.00016
F20 -0.00030 -0.00008 0.00006
F21 -0.00724 -0.00229 -0.00100
F22 0.00043 -0.00080 0.00215
F23 0.00013 -0.00040 -0.00024
F24 -0.00024 -0.00043 0.00047
F25 0.00208 0.00312 -0.00118
F26 0.03075 0.02822 0.01840
F27 -0.00020 -0.00036 0.00127
F28 0.00053 -0.00041 0.00044
Mg1 -0.00039 0.00061 0.00062
Mg2 -0.00044 0.00246 -0.00269
Mg3 0.00039 -0.00039 -0.00189
Mg4 -0.00028 -0.00049 0.00064
Mg5 0.00050 -0.00054 -0.00024
Mg6 0.00011 -0.00052 0.00158
Mg7 -0.00019 -0.00092 -0.00096
Mg8 0.00002 0.00056 -0.00129
Mg9 -0.00192 0.00214 0.00226
Mg10 0.02564 0.00605 -0.00295
Sn1 0.02410 0.00789 -0.00115
Sn2 -0.10756 -0.01947 0.02255
Sn3 0.00126 0.00148 -0.00142
Sn4 -0.00098 -0.00092 0.00014
Sn5 0.00135 0.00379 -0.00001
Sn6 -0.00224 0.00141 0.00120
Sn7 0.01989 -0.00145 -0.00188
Sn8 -0.01540 -0.00137 0.00020

Sn2 moved by -0.01500 0.00002 -0.00004
O1 -0.00294 0.00302 -0.00076
O2 -0.00265 -0.00117 -0.00045
O3 -0.02175 -0.00047 0.01134
O4 0.00950 -0.00566 0.00968
F1 -0.00026 -0.00068 -0.00031
F2 0.00071 -0.00008 -0.00028
F3 -0.00016 0.00029 -0.00040
F4 -0.00035 -0.00041 -0.00027
F5 -0.00031 -0.00072 -0.00020
F6 0.00625 0.00059 -0.00090
F7 0.00058 0.00025 -0.00015
F8 0.00054 -0.00073 -0.00041
F9 0.00185 -0.00063 -0.00016
F10 -0.00001 0.00103 -0.00039
F11 0.00243 0.00260 0.00253
F12 -0.01931 0.02157 0.00701
F13 -0.00019 0.00011 -0.00095
F14 0.00009 0.00067 -0.00070
F15 -0.00173 0.00280 -0.00145
F16 0.00040 -0.00202 0.00197
F17 -0.00128 0.00150 -0.00286
F18 0.00050 -0.00014 0.00039
F19 -0.00042 0.00048 -0.00003
F20 0.00008 0.00060 -0.00020
F21 0.01011 0.00609 -0.00083
F22 -0.00115 -0.00163 0.00051
F23 -0.00003 -0.00060 -0.00050
F24 -0.00009 -0.00006 -0.00021
F25 0.00652 0.00230 -0.00066
F26 -0.03464 -0.03568 -0.01882
F27 -0.00048 0.00029 -0.00001
F28 0.00053 -0.00036 0.00063
Mg1 -0.00027 0.00037 -0.00105
Mg2 0.00040 -0.00203 0.00201
Mg3 -0.00003 0.00031 0.00231
Mg4 0.00013 0.00008 0.00070
Mg5 0.00015 0.00030 0.00043
Mg6 -0.00029 0.00052 -0.00180
Mg7 0.00003 -0.00062 0.00018
Mg8 -0.00025 0.00141 0.00051
Mg9 0.00301 0.00283 0.00027
Mg10 -0.02779 -0.00680 0.00197
Sn1 -0.02542 -0.01055 0.00810
Sn2 0.10512 0.02767 -0.01799
Sn3 0.00104 0.00022 0.00002
Sn4 -0.00071 -0.00112 0.00062
Sn5 0.00081 0.00022 -0.00058
Sn6 0.00529 -0.00345 -0.00087
Sn7 -0.02476 0.00285 0.00299
Sn8 0.01123 -0.00539 0.00002

Sn2 moved by 0.00004 0.01500 0.00000
O1 0.00212 -0.00338 -0.00106
O2 -0.00567 -0.00873 -0.00147
O3 -0.00163 0.01446 -0.00906
O4 0.00744 0.00717 0.01116
F1 0.00010 0.00046 -0.00141
F2 -0.00012 0.00274 -0.00066
F3 -0.00024 -0.00006 -0.00050
F4 -0.00020 0.00079 0.00185
F5 -0.00024 -0.00500 -0.00132
F6 0.00163 0.00016 0.00801
F7 0.00059 0.00066 0.00059
F8 0.00048 0.00030 0.00062
F9 -0.00092 0.00352 0.00137
F10 0.00144 0.00475 0.00454
F11 -0.00001 -0.00879 -0.00700
F12 -0.02836 0.05901 0.01333
F13 -0.00089 0.00095 -0.00141
F14 -0.00002 0.00144 0.00239
F15 -0.00004 -0.00918 0.00230
F16 -0.00081 -0.00914 0.00189
F17 0.00031 0.00873 -0.00470
F18 0.00029 -0.00227 -0.00190
F19 -0.00023 -0.00162 0.00189
F20 -0.00020 -0.00274 0.00124
F21 -0.00055 0.00128 0.00038
F22 -0.00019 -0.00580 -0.00132
F23 0.00011 -0.00185 -0.00073
F24 0.00030 -0.00162 0.00148
F25 0.00212 -0.00363 -0.00116
F26 0.04165 0.05353 0.02394
F27 -0.00073 -0.00159 0.00160
F28 0.00061 0.00017 0.00026
Mg1 0.00004 0.00710 -0.00148
Mg2 0.00035 0.00419 -0.01024
Mg3 0.00068 -0.00491 -0.00081
Mg4 0.00028 -0.00013 0.00273
Mg5 0.00028 0.00364 0.00210
Mg6 -0.00041 -0.00421 -0.00653
Mg7 0.00000 -0.00050 -0.00183
Mg8 0.00005 -0.00148 -0.00217
Mg9 0.00098 0.01988 0.00420
Mg10 -0.00404 0.02306 -0.00478
Sn1 0.00607 0.01906 -0.00211
Sn2 -0.02589 -0.16405 -0.02258
Sn3 0.00060 0.00369 -0.00116
Sn4 -0.00062 -0.00097 -0.00016
Sn5 0.00244 0.01196 0.00185
Sn6 0.00024 0.00837 0.01386
Sn7 0.00420 -0.02585 0.00313
Sn8 -0.00335 0.00645 -0.01920

Sn2 moved by -0.00004 -0.01500 0.00000
O1 -0.00562 0.00629 -0.00091
O2 0.00032 0.00465 0.00133
O3 -0.00318 -0.01968 0.00219
O4 -0.00367 -0.00044 -0.01335
F1 0.00013 -0.00089 0.00184
F2 0.00013 -0.00234 0.00032
F3 -0.00017 0.00076 0.00010
F4 -0.00026 -0.00146 -0.00097
F5 0.00071 0.00362 0.00060
F6 0.00044 -0.00006 -0.00841
F7 0.00059 0.00002 -0.00021
F8 0.00061 -0.00143 -0.00055
F9 0.00241 -0.00406 -0.00155
F10 -0.00006 -0.00181 -0.00299
F11 0.00012 0.00829 0.00826
F12 0.03435 -0.06517 -0.01618
F13 0.00040 -0.00041 -0.00006
F14 -0.00020 -0.00038 -0.00283
F15 0.00056 0.00834 -0.00256
F16 0.00019 0.00781 -0.00079
F17 0.00085 -0.00896 0.00474
F18 0.00008 0.00214 0.00184
F19 -0.00013 0.00151 -0.00210
F20 -0.00001 0.00327 -0.00139
F21 0.00313 0.00328 -0.00233
F22 -0.00054 0.00338 0.00403
F23 -0.00003 0.00086 -0.00002
F24 -0.00063 0.00115 -0.00123
F25 0.00654 0.00905 -0.00065
F26 -0.04596 -0.06010 -0.02452
F27 0.00005 0.00152 -0.00034
F28 0.00045 -0.00095 0.00082
Mg1 -0.00066 -0.00614 0.00108
Mg2 -0.00047 -0.00372 0.00964
Mg3 -0.00037 0.00485 0.00122
Mg4 -0.00040 -0.00031 -0.00142
Mg5 0.00033 -0.00391 -0.00188
Mg6 0.00030 0.00428 0.00626
Mg7 -0.00016 -0.00105 0.00105
Mg8 -0.00028 0.00347 0.00138
Mg9 0.00017 -0.01495 -0.00168
Mg10 0.00194 -0.02363 0.00386
Sn1 -0.00726 -0.02269 0.00949
Sn2 0.02199 0.17339 0.02671
Sn3 0.00171 -0.00200 -0.00025
Sn4 -0.00108 -0.00106 0.00091
Sn5 -0.00028 -0.00801 -0.00245
Sn6 0.00282 -0.01045 -0.01363
Sn7 -0.00895 0.02729 -0.00161
Sn8 -0.00093 -0.01319 0.01920

Sn2 moved by 0.00138 0.00004 0.01494
O1 0.00136 -0.00057 -0.00682
O2 -0.00414 -0.00530 -0.00585
O3 -0.02491 -0.00441 0.07166
O4 -0.00329 0.01543 0.00574
F1 -0.00019 -0.00421 -0.00401
F2 -0.00032 -0.00152 -0.00460
F3 0.00013 -0.00054 -0.00360
F4 -0.00090 -0.00043 -0.00753
F5 -0.00057 -0.00209 0.00164
F6 0.00071 0.00506 0.00220
F7 0.00029 0.00011 -0.00449
F8 0.00066 -0.00150 -0.00521
F9 0.00085 0.00210 -0.00592
F10 0.00074 0.00071 -0.00443
F11 -0.00053 -0.00061 0.00311
F12 -0.00974 0.01448 0.02156
F13 -0.00051 -0.00036 -0.00426
F14 0.00185 0.00319 -0.00617
F15 0.00097 0.00237 0.00551
F16 -0.00029 0.00092 0.00431
F17 0.00147 0.00054 -0.00538
F18 0.00063 -0.00258 0.00052
F19 -0.00138 0.00485 -0.00167
F20 -0.00008 0.00137 -0.00092
F21 0.00219 -0.01339 0.01433
F22 0.00001 -0.00274 0.00513
F23 -0.00012 -0.00210 -0.00321
F24 -0.00006 0.00044 -0.00218
F25 0.00722 0.00201 0.00407
F26 0.03036 0.03079 0.03737
F27 -0.00079 0.00014 -0.00204
F28 0.00015 -0.00033 -0.00256
Mg1 0.00002 -0.00075 -0.00145
Mg2 -0.00416 -0.01326 0.00279
Mg3 -0.00315 0.00240 0.01628
Mg4 0.00148 0.00470 0.00779
Mg5 -0.00039 0.00436 0.00321
Mg6 0.00695 -0.00622 0.01160
Mg7 -0.00004 -0.00057 0.00774
Mg8 -0.00005 0.00156 0.00981
Mg9 0.00153 0.00142 -0.00611
Mg10 0.00188 0.00011 -0.01463
Sn1 -0.00667 -0.00245 -0.03005
Sn2 0.00836 -0.02607 -0.15799
Sn3 0.00057 0.00077 0.00610
Sn4 -0.00113 -0.00144 0.00834
Sn5 0.00122 0.00083 0.00055
Sn6 -0.00031 0.00856 0.00443
Sn7 -0.01009 0.00653 0.01744
Sn8 0.00227 -0.02234 0.01783

Sn2 moved by -0.00138 -0.00004 -0.01494
O1 -0.00484 0.00351 0.00476
O2 -0.00117 0.00123 0.00564
O3 0.02259 0.00093 -0.08295
O4 0.00698 -0.00891 -0.00830
F1 0.00041 0.00367 0.00441
F2 0.00032 0.00188 0.00421
F3 -0.00053 0.00121 0.00319
F4 0.00042 -0.00024 0.00829
F5 0.00105 0.00069 -0.00228
F6 0.00135 -0.00485 -0.00243
F7 0.00088 0.00055 0.00483
F8 0.00043 0.00036 0.00523
F9 0.00065 -0.00264 0.00569
F10 0.00064 0.00220 0.00595
F11 0.00064 0.00005 -0.00195
F12 0.01230 -0.01626 -0.02288
F13 0.00003 0.00091 0.00274
F14 -0.00200 -0.00206 0.00567
F15 -0.00048 -0.00325 -0.00562
F16 -0.00032 -0.00229 -0.00313
F17 -0.00029 -0.00076 0.00518
F18 -0.00026 0.00240 -0.00053
F19 0.00100 -0.00482 0.00147
F20 -0.00014 -0.00083 0.00080
F21 0.00034 0.01780 -0.01608
F22 -0.00075 0.00036 -0.00252
F23 0.00021 0.00107 0.00246
F24 -0.00028 -0.00092 0.00240
F25 0.00142 0.00348 -0.00590
F26 -0.03270 -0.03636 -0.03632
F27 0.00011 -0.00023 0.00327
F28 0.00089 -0.00043 0.00360
Mg1 -0.00065 0.00170 0.00094
Mg2 0.00394 0.01340 -0.00353
Mg3 0.00336 -0.00239 -0.01559
Mg4 -0.00156 -0.00502 -0.00644
Mg5 0.00099 -0.00454 -0.00305
Mg6 -0.00684 0.00609 -0.01173
Mg7 -0.00012 -0.00095 -0.00845
Mg8 -0.00018 0.00042 -0.01050
Mg9 -0.00043 0.00353 0.00858
Mg10 -0.00398 -0.00045 0.01354
Sn1 0.00540 -0.00123 0.03763
Sn2 -0.01312 0.02840 0.16367
Sn3 0.00174 0.00093 -0.00744
Sn4 -0.00057 -0.00063 -0.00749
Sn5 0.00094 0.00312 -0.00107
Sn6 0.00337 -0.01067 -0.00405
Sn7 0.00545 -0.00513 -0.01611
Sn8 -0.00659 0.01596 -0.01784

Sn3 moved by 0.01500 -0.00002 0.00004
O1 -0.00651 -0.00422 -0.00626
O2 0.01738 -0.00358 -0.02774
O3 -0.00240 -0.00220 -0.00272
O4 0.00282 0.00467 -0.00150
F1 0.00038 0.00044 0.00021
F2 -0.00020 0.00070 -0.00003
F3 -0.00551 0.00104 0.00082
F4 0.00032 -0.00013 0.00015
F5 0.00035 -0.00084 0.00052
F6 0.00098 0.00001 -0.00004
F7 0.00274 0.00407 0.00144
F8 -0.00027 -0.00184 -0.00133
F9 -0.00166 0.00216 -0.00194
F10 0.00135 0.00147 0.00147
F11 -0.00095 -0.00062 0.00089
F12 0.00141 -0.00069 -0.00025
F13 0.00020 0.00149 -0.00079
F14 -0.00065 0.00077 -0.00094
F15 0.00026 -0.00054 0.00026
F16 -0.00031 -0.00086 0.00105
F17 0.00067 -0.00015 -0.00005
F18 -0.00004 0.00001 0.00051
F19 0.00004 -0.00059 0.00025
F20 -0.00062 -0.00017 0.00010
F21 0.00135 0.00228 -0.00089
F22 0.00050 -0.00163 0.00269
F23 0.00157 0.00075 0.00231
F24 0.05614 -0.05086 0.02518
F25 0.00440 0.00267 -0.00090
F26 -0.00074 -0.00201 0.00088
F27 0.03255 0.04646 -0.01130
F28 0.00034 -0.00114 0.00051
Mg1 0.00000 0.00117 -0.00226
Mg2 -0.00026 0.00068 -0.00039
Mg3 0.00013 -0.00045 0.00104
Mg4 -0.00035 -0.00275 -0.00195
Mg5 0.00025 0.00004 0.00095
Mg6 0.00012 0.00018 -0.00021
Mg7 0.02519 -0.00835 -0.00242
Mg8 -0.00220 0.00046 0.00085
Mg9 0.00064 0.00292 0.00023
Mg10 -0.00112 -0.00017 -0.00103
Sn1 -0.00089 -0.00188 0.00361
Sn2 -0.00153 0.00108 -0.00009
Sn3 -0.15740 0.01426 0.02493
Sn4 0.02660 0.00225 -0.00337
Sn5 0.02170 0.00342 -0.00347
Sn6 -0.00922 -0.00374 -0.00007
Sn7 -0.00218 -0.00089 0.00080
Sn8 -0.00535 -0.00517 0.00026

Sn3 moved by -0.01500 0.00002 -0.00004
O1 0.00301 0.00705 0.00410
O2 -0.02258 -0.00025 0.02840
O3 -0.00259 -0.00315 -0.00369
O4 0.00090 0.00189 -0.00076
F1 -0.00016 -0.00091 0.00023
F2 0.00022 -0.00033 -0.00032
F3 0.00507 -0.00030 -0.00116
F4 -0.00078 -0.00055 0.00071
F5 0.00013 -0.00054 -0.00121
F6 0.00109 0.00015 -0.00031
F7 -0.00153 -0.00339 -0.00105
F8 0.00134 0.00069 0.00138
F9 0.00313 -0.00275 0.00180
F10 0.00003 0.00144 0.00007
F11 0.00102 0.00013 0.00037
F12 0.00120 -0.00125 -0.00135
F13 -0.00075 -0.00098 -0.00075
F14 0.00044 0.00027 0.00053
F15 0.00022 -0.00033 -0.00045
F16 -0.00030 -0.00048 0.00007
F17 0.00049 -0.00004 -0.00018
F18 0.00043 -0.00017 -0.00055
F19 -0.00039 0.00054 -0.00045
F20 0.00040 0.00071 -0.00021
F21 0.00125 0.00209 -0.00103
F22 -0.00121 -0.00076 -0.00001
F23 -0.00143 -0.00173 -0.00307
F24 -0.05214 0.04626 -0.02322
F25 0.00424 0.00275 -0.00092
F26 -0.00054 -0.00244 0.00019
F27 -0.03459 -0.04960 0.01315
F28 0.00074 0.00034 0.00054
Mg1 -0.00067 -0.00024 0.00183
Mg2 0.00015 -0.00030 -0.00032
Mg3 0.00018 0.00043 -0.00059
Mg4 0.00018 0.00238 0.00326
Mg5 0.00043 -0.00028 -0.00077
Mg6 -0.00021 -0.00017 -0.00005
Mg7 -0.02521 0.00662 0.00169
Mg8 0.00195 0.00156 -0.00162
Mg9 0.00047 0.00200 0.00228
Mg10 -0.00096 -0.00038 0.00011
Sn1 -0.00033 -0.00162 0.00384
Sn2 -0.00175 0.00221 0.00107
Sn3 0.15641 -0.00595 -0.02961
Sn4 -0.02821 -0.00360 0.00424
Sn5 -0.01934 0.00054 0.00310
Sn6 0.01209 0.00153 0.00027
Sn7 -0.00251 0.00232 0.00056
Sn8 0.00099 -0.00144 -0.00016

Sn3 moved by 0.00004 0.01500 0.00000
O1 -0.00477 0.00577 -0.01290
O2 -0.00227 0.01871 0.01133
O3 -0.00019 -0.00836 -0.00108
O4 -0.00150 -0.00034 -0.00030
F1 0.00020 -0.00190 -0.00189
F2 0.00017 -0.00337 -0.00155
F3 -0.00100 0.00018 -0.00910
F4 0.00025 -0.00498 0.00143
F5 0.00029 0.00055 -0.00184
F6 0.00114 -0.00028 0.00049
F7 0.00113 -0.00901 -0.00226
F8 0.00112 -0.00892 -0.00192
F9 0.00021 -0.00820 0.00790
F10 0.00089 -0.00233 0.00354
F11 0.00209 0.00270 -0.00077
F12 0.00161 -0.00256 -0.00161
F13 -0.00142 -0.00505 -0.00119
F14 -0.00044 -0.00297 0.00422
F15 0.00022 -0.00009 -0.00044
F16 -0.00025 0.00024 -0.00006
F17 0.00033 -0.00160 0.00048
F18 0.00001 0.00109 -0.00265
F19 -0.00016 0.00076 0.00174
F20 0.00006 0.00328 0.00056
F21 0.00105 0.00227 -0.00121
F22 -0.00136 0.00180 -0.00257
F23 -0.00021 0.00882 0.00299
F24 -0.05290 0.05836 -0.02070
F25 0.00405 0.00360 0.00020
F26 -0.00074 -0.00375 -0.00071
F27 0.04901 0.09425 -0.01780
F28 0.00465 -0.01033 -0.00110
Mg1 -0.00081 -0.00468 0.00092
Mg2 -0.00014 -0.00010 -0.00292
Mg3 0.00007 0.00769 0.00168
Mg4 -0.00037 0.00393 0.01101
Mg5 0.00037 -0.00432 0.00694
Mg6 -0.00046 0.00398 -0.00227
Mg7 0.00462 0.02339 0.00273
Mg8 -0.00033 0.01919 -0.00363
Mg9 0.00023 -0.00003 0.00317
Mg10 -0.00113 0.00027 0.00071
Sn1 -0.00027 -0.00303 0.00362
Sn2 -0.00101 0.00448 0.00035
Sn3 0.01142 -0.19595 0.01855
Sn4 -0.00518 0.01230 0.00310
Sn5 -0.00676 -0.02099 -0.00174
Sn6 0.00320 0.01035 0.01975
Sn7 -0.00341 0.01004 -0.00060
Sn8 -0.00127 0.00513 -0.01263

Sn3 moved by -0.00004 -0.01500 0.00000
O1 0.00129 -0.00273 0.01080
O2 -0.00318 -0.02285 -0.01124
O3 -0.00482 0.00305 -0.00538
O4 0.00525 0.00690 -0.00197
F1 0.00002 0.00140 0.00234
F2 -0.00016 0.00375 0.00121
F3 0.00059 0.00044 0.00873
F4 -0.00071 0.00431 -0.00053
F5 0.00018 -0.00193 0.00113
F6 0.00093 0.00046 -0.00085
F7 0.00000 0.00972 0.00269
F8 -0.00002 0.00778 0.00201
F9 0.00127 0.00761 -0.00806
F10 0.00049 0.00525 -0.00205
F11 -0.00200 -0.00315 0.00207
F12 0.00100 0.00063 0.00001
F13 0.00102 0.00570 -0.00027
F14 0.00023 0.00406 -0.00465
F15 0.00027 -0.00078 0.00024
F16 -0.00036 -0.00157 0.00117
F17 0.00084 0.00142 -0.00071
F18 0.00037 -0.00125 0.00259
F19 -0.00020 -0.00079 -0.00193
F20 -0.00028 -0.00272 -0.00071
F21 0.00155 0.00209 -0.00071
F22 0.00064 -0.00418 0.00524
F23 0.00031 -0.00986 -0.00398
F24 0.05582 -0.06051 0.02213
F25 0.00460 0.00181 -0.00204
F26 -0.00053 -0.00069 0.00178
F27 -0.05470 -0.10069 0.02051
F28 -0.00362 0.00960 0.00216
Mg1 0.00016 0.00560 -0.00131
Mg2 0.00001 0.00045 0.00223
Mg3 0.00023 -0.00772 -0.00127
Mg4 0.00027 -0.00424 -0.00978
Mg5 0.00028 0.00412 -0.00672
Mg6 0.00039 -0.00399 0.00199
Mg7 -0.00479 -0.02489 -0.00347
Mg8 0.00009 -0.01719 0.00287
Mg9 0.00088 0.00496 -0.00065
Mg10 -0.00095 -0.00084 -0.00164
Sn1 -0.00095 -0.00043 0.00385
Sn2 -0.00228 -0.00120 0.00065
Sn3 -0.00729 0.20564 -0.02265
Sn4 0.00343 -0.01452 -0.00226
Sn5 0.00902 0.02495 0.00095
Sn6 -0.00021 -0.01254 -0.01931
Sn7 -0.00128 -0.00864 0.00197
Sn8 -0.00308 -0.01176 0.01281

Sn3 moved by 0.00138 0.00004 0.01494
O1 -0.00696 -0.00966 0.01803
O2 -0.03438 0.01415 0.11926
O3 -0.00342 0.00047 -0.00860
O4 0.00445 0.00469 -0.00451
F1 -0.00102 -0.00460 -0.00185
F2 0.00003 -0.00084 -0.00149
F3 -0.00084 -0.00390 0.00155
F4 -0.00056 0.00114 0.00053
F5 -0.00008 -0.00035 -0.00871
F6 0.00128 0.00074 -0.00408
F7 0.00137 -0.00214 0.00508
F8 0.00057 -0.00074 0.00302
F9 -0.00002 -0.00066 0.00430
F10 0.00115 0.00458 0.00651
F11 0.00057 -0.00274 -0.00498
F12 0.00093 -0.00109 -0.00351
F13 0.00487 0.00538 0.00881
F14 -0.00013 0.00188 -0.00157
F15 -0.00003 -0.00032 -0.00471
F16 -0.00021 -0.00032 -0.00472
F17 0.00043 0.00129 -0.00372
F18 0.00186 -0.00161 -0.00550
F19 -0.00038 0.00338 -0.00426
F20 -0.00048 0.00205 -0.00429
F21 0.00058 0.00488 -0.00440
F22 -0.00063 -0.00125 -0.00325
F23 0.00071 -0.00140 -0.00779
F24 0.03501 -0.03169 0.03206
F25 0.00362 0.00209 -0.00402
F26 -0.00066 -0.00282 -0.00187
F27 -0.01031 -0.01392 0.02039
F28 -0.00196 0.00403 0.00596
Mg1 -0.00349 -0.00232 0.01534
Mg2 0.00112 -0.00366 0.00710
Mg3 0.00045 0.00076 0.00132
Mg4 -0.00399 0.01184 0.00482
Mg5 0.00665 0.00481 0.01192
Mg6 -0.00053 -0.00303 0.00428
Mg7 0.00234 -0.00129 -0.01316
Mg8 0.00048 -0.00060 -0.00788
Mg9 0.00036 0.00261 0.01115
Mg10 -0.00095 -0.00038 0.00730
Sn1 0.00048 -0.00373 0.00987
Sn2 -0.00237 0.00115 0.00727
Sn3 0.01579 0.02024 -0.19135
Sn4 -0.00252 -0.00302 -0.03852
Sn5 -0.01378 -0.00207 0.01620
Sn6 0.01021 0.01990 0.01590
Sn7 -0.00237 0.00204 -0.00167
Sn8 -0.00324 -0.01392 0.00241

Sn3 moved by -0.00138 -0.00004 -0.01494
O1 0.00353 0.01252 -0.01976
O2 0.02543 -0.01546 -0.11107
O3 -0.00160 -0.00577 0.00219
O4 -0.00071 0.00190 0.00227
F1 0.00127 0.00423 0.00227
F2 -0.00002 0.00124 0.00112
F3 0.00043 0.00464 -0.00209
F4 0.00010 -0.00182 0.00028
F5 0.00058 -0.00103 0.00812
F6 0.00078 -0.00060 0.00372
F7 -0.00020 0.00279 -0.00479
F8 0.00052 -0.00043 -0.00301
F9 0.00148 0.00000 -0.00433
F10 0.00024 -0.00162 -0.00489
F11 -0.00048 0.00228 0.00630
F12 0.00168 -0.00086 0.00192
F13 -0.00534 -0.00475 -0.01024
F14 -0.00007 -0.00080 0.00106
F15 0.00053 -0.00056 0.00453
F16 -0.00041 -0.00103 0.00588
F17 0.00075 -0.00150 0.00347
F18 -0.00153 0.00150 0.00548
F19 0.00003 -0.00351 0.00408
F20 0.00027 -0.00155 0.00417
F21 0.00202 -0.00051 0.00250
F22 -0.00010 -0.00116 0.00593
F23 -0.00064 0.00039 0.00704
F24 -0.03456 0.03053 -0.03206
F25 0.00504 0.00333 0.00221
F26 -0.00060 -0.00163 0.00295
F27 0.00987 0.01431 -0.01943
F28 0.00300 -0.00473 -0.00488
Mg1 0.00294 0.00334 -0.01598
Mg2 -0.00128 0.00412 -0.00779
Mg3 -0.00016 -0.00082 -0.00079
Mg4 0.00398 -0.01246 -0.00343
Mg5 -0.00621 -0.00517 -0.01181
Mg6 0.00047 0.00309 -0.00448
Mg7 -0.00247 0.00000 0.01255
Mg8 -0.00072 0.00259 0.00713
Mg9 0.00074 0.00232 -0.00870
Mg10 -0.00113 -0.00015 -0.00826
Sn1 -0.00171 0.00024 -0.00245
Sn2 -0.00092 0.00214 -0.00630
Sn3 -0.01081 -0.02111 0.18180
Sn4 0.00076 0.00061 0.03921
Sn5 0.01584 0.00600 -0.01674
Sn6 -0.00717 -0.02171 -0.01546
Sn7 -0.00232 -0.00061 0.00292
Sn8 -0.00112 0.00721 -0.00238

Sn4 moved by 0.01500 -0.00002 0.00004
O1 0.01891 0.00237 -0.02943
O2 -0.00741 0.00409 -0.00553
O3 -0.00189 -0.00400 -0.00358
O4 0.00202 0.00278 -0.00084
F1 -0.00009 -0.00069 0.00040
F2 0.00027 -0.00042 -0.00021
F3 0.00037 0.00016 -0.00039
F4 -0.00574 -0.00098 0.00146
F5 0.00015 -0.00059 -0.00017
F6 0.00116 0.00018 0.00061
F7 -0.00023 0.00169 -0.00115
F8 0.00265 -0.00426 0.00144
F9 0.00147 -0.00010 0.00065
F10 -0.00185 -0.00092 -0.00101
F11 0.00098 0.00005 0.00195
F12 0.00127 -0.00097 -0.00094
F13 0.05768 0.05304 0.02557
F14 0.00137 -0.00066 0.00235
F15 0.00025 -0.00024 0.00034
F16 -0.00029 -0.00052 0.00088
F17 0.00036 -0.00024 0.00046
F18 0.00029 -0.00002 0.00011
F19 -0.00067 0.00037 0.00007
F20 0.00011 0.00079 0.00028
F21 0.00144 0.00156 -0.00061
F22 -0.00143 -0.00082 0.00154
F23 -0.00052 -0.00069 -0.00097
F24 0.00057 -0.00148 0.00021
F25 0.00440 0.00257 -0.00075
F26 -0.00063 -0.00210 0.00073
F27 -0.00040 0.00116 0.00052
F28 0.03539 -0.05036 -0.01199
Mg1 -0.00050 0.00000 -0.00034
Mg2 0.00022 -0.00044 -0.00227
Mg3 -0.00024 0.00247 -0.00249
Mg4 -0.00007 0.00015 0.00139
Mg5 0.00044 -0.00031 -0.00010
Mg6 -0.00004 -0.00014 0.00085
Mg7 -0.00229 -0.00035 0.00074
Mg8 0.02571 0.00794 -0.00254
Mg9 0.00053 0.00224 0.00077
Mg10 -0.00092 -0.00073 -0.00136
Sn1 -0.00056 -0.00058 0.00307
Sn2 -0.00178 0.00187 0.00025
Sn3 0.02862 -0.00388 -0.00494
Sn4 -0.16254 -0.01179 0.02542
Sn5 -0.01071 0.00466 0.00062
Sn6 0.02123 -0.00232 -0.00266
Sn7 -0.00484 0.00249 0.00115
Sn8 -0.00217 -0.00202 0.00041

Sn4 moved by -0.01500 0.00002 -0.00004
O1 -0.02225 0.00029 0.02827
O2 0.00208 -0.00808 0.00521
O3 -0.00313 -0.00132 -0.00284
O4 0.00173 0.00379 -0.00141
F1 0.00032 0.00024 0.00004
F2 -0.00027 0.00082 -0.00015
F3 -0.00078 0.00055 0.00000
F4 0.00525 0.00026 -0.00055
F5 0.00033 -0.00079 -0.00050
F6 0.00091 -0.00002 -0.00099
F7 0.00140 -0.00100 0.00151
F8 -0.00153 0.00312 -0.00136
F9 0.00001 -0.00045 -0.00079
F10 0.00322 0.00387 0.00256
F11 -0.00087 -0.00054 -0.00069
F12 0.00134 -0.00098 -0.00066
F13 -0.05385 -0.04828 -0.02531
F14 -0.00151 0.00172 -0.00283
F15 0.00025 -0.00063 -0.00054
F16 -0.00032 -0.00081 0.00024
F17 0.00082 0.00005 -0.00069
F18 0.00008 -0.00012 -0.00014
F19 0.00031 -0.00044 -0.00025
F20 -0.00032 -0.00027 -0.00041
F21 0.00116 0.00281 -0.00131
F22 0.00068 -0.00158 0.00114
F23 0.00061 -0.00027 0.00027
F24 -0.00095 0.00102 -0.00001
F25 0.00425 0.00284 -0.00108
F26 -0.00063 -0.00235 0.00034
F27 -0.00027 -0.00122 0.00072
F28 -0.03578 0.05282 0.01364
Mg1 -0.00012 0.00096 -0.00013
Mg2 -0.00038 0.00085 0.00161
Mg3 0.00048 -0.00254 0.00294
Mg4 -0.00003 -0.00057 -0.00008
Mg5 0.00016 0.00005 0.00026
Mg6 0.00003 0.00013 -0.00110
Mg7 0.00211 -0.00122 -0.00151
Mg8 -0.02580 -0.00575 0.00182
Mg9 0.00058 0.00268 0.00173
Mg10 -0.00116 0.00019 0.00044
Sn1 -0.00065 -0.00291 0.00437
Sn2 -0.00151 0.00142 0.00074
Sn3 -0.02618 0.00489 0.00359
Sn4 0.15758 0.00286 -0.02792
Sn5 0.01265 -0.00058 -0.00129
Sn6 -0.01797 0.00023 0.00315
Sn7 0.00015 -0.00110 0.00017
Sn8 -0.00218 -0.00464 -0.00025

Sn4 moved by 0.00004 0.01500 0.00000
O1 -0.00180 0.02110 -0.01134
O2 0.00076 0.00122 0.01183
O3 0.00026 -0.00721 -0.00406
O4 0.00032 -0.00250 -0.00266
F1 -0.00006 -0.00367 0.00175
F2 -0.00007 -0.00143 0.00207
F3 -0.00067 -0.00426 -0.00090
F4 0.00061 -0.00026 0.00966
F5 0.00009 -0.00096 -0.00088
F6 0.00104 0.00123 0.00131
F7 -0.00001 -0.00800 0.00226
F8 -0.00005 -0.00997 0.00265
F9 0.00062 -0.00423 -0.00345
F10 0.00100 -0.00667 -0.00754
F11 0.00102 0.00221 0.00454
F12 0.00151 -0.00019 -0.00131
F13 0.05781 0.06352 0.02291
F14 0.00015 0.01009 -0.00422
F15 0.00020 0.00050 0.00051
F16 -0.00030 -0.00031 0.00086
F17 0.00078 0.00094 0.00274
F18 0.00046 -0.00147 -0.00012
F19 -0.00032 0.00289 -0.00069
F20 -0.00014 0.00102 -0.00180
F21 0.00176 0.00014 0.00000
F22 -0.00243 0.00146 0.00287
F23 0.00035 -0.00399 -0.00442
F24 0.00121 -0.00539 0.00063
F25 0.00413 0.00168 -0.00097
F26 -0.00157 -0.00126 -0.00006
F27 -0.00443 -0.00988 0.00242
F28 -0.05676 0.10455 0.02116
Mg1 -0.00021 0.00011 0.00205
Mg2 0.00040 -0.00489 -0.00147
Mg3 0.00053 0.00401 -0.01076
Mg4 0.00005 0.00740 -0.00125
Mg5 0.00068 0.00378 0.00181
Mg6 -0.00005 -0.00434 -0.00719
Mg7 0.00010 0.01734 0.00269
Mg8 -0.00468 0.02549 -0.00359
Mg9 0.00057 0.00268 0.00013
Mg10 -0.00076 -0.00290 -0.00215
Sn1 -0.00143 0.00270 0.00379
Sn2 -0.00154 0.00169 0.00009
Sn3 0.00415 0.01432 -0.00280
Sn4 -0.00781 -0.21440 -0.02166
Sn5 -0.00057 0.01520 -0.02069
Sn6 0.00897 -0.02314 0.00059
Sn7 -0.00230 0.00823 0.01290
Sn8 -0.00156 0.00584 0.00174

Sn4 moved by -0.00004 -0.01500 0.00000
O1 -0.00178 -0.01814 0.00955
O2 -0.00610 -0.00544 -0.01210
O3 -0.00525 0.00187 -0.00239
O4 0.00341 0.00903 0.00038
F1 0.00029 0.00322 -0.00130
F2 0.00009 0.00186 -0.00242
F3 0.00026 0.00496 0.00054
F4 -0.00107 -0.00034 -0.00879
F5 0.00039 -0.00043 0.00021
F6 0.00102 -0.00107 -0.00171
F7 0.00121 0.00868 -0.00186
F8 0.00109 0.00881 -0.00253
F9 0.00086 0.00367 0.00325
F10 0.00037 0.00963 0.00908
F11 -0.00091 -0.00272 -0.00329
F12 0.00110 -0.00174 -0.00030
F13 -0.05486 -0.06115 -0.02311
F14 -0.00034 -0.00897 0.00350
F15 0.00029 -0.00137 -0.00072
F16 -0.00031 -0.00103 0.00025
F17 0.00040 -0.00111 -0.00299
F18 -0.00009 0.00131 0.00009
F19 -0.00003 -0.00298 0.00048
F20 -0.00008 -0.00052 0.00167
F21 0.00084 0.00423 -0.00192
F22 0.00169 -0.00390 -0.00015
F23 -0.00027 0.00299 0.00371
F24 -0.00145 0.00481 -0.00036
F25 0.00452 0.00373 -0.00086
F26 0.00029 -0.00318 0.00113
F27 0.00373 0.00976 -0.00117
F28 0.05260 -0.09880 -0.01867
Mg1 -0.00042 0.00088 -0.00251
Mg2 -0.00054 0.00530 0.00084
Mg3 -0.00022 -0.00415 0.01115
Mg4 -0.00017 -0.00781 0.00252
Mg5 -0.00006 -0.00402 -0.00167
Mg6 0.00001 0.00429 0.00700
Mg7 -0.00027 -0.01889 -0.00346
Mg8 0.00444 -0.02355 0.00284
Mg9 0.00054 0.00226 0.00237
Mg10 -0.00132 0.00234 0.00125
Sn1 0.00020 -0.00616 0.00366
Sn2 -0.00175 0.00159 0.00092
Sn3 -0.00188 -0.01246 0.00147
Sn4 0.00790 0.20406 0.01968
Sn5 0.00265 -0.01114 0.02030
Sn6 -0.00581 0.02104 -0.00051
Sn7 -0.00238 -0.00683 -0.01151
Sn8 -0.00280 -0.01248 -0.00157

Sn4 moved by 0.00138 0.00004 0.01494
O1 -0.03500 -0.01224 0.11827
O2 -0.00795 0.01056 0.02013
O3 0.00076 -0.00481 -0.00858
O4 0.00038 0.00000 -0.00444
F1 0.00016 0.00074 -0.00126
F2 -0.00117 0.00464 -0.00210
F3 -0.00050 -0.00103 -0.00007
F4 -0.00085 0.00398 0.00223
F5 0.00077 -0.00134 -0.00451
F6 0.00036 -0.00020 -0.00834
F7 0.00061 0.00051 0.00319
F8 0.00137 0.00185 0.00494
F9 0.00102 -0.00320 0.00565
F10 0.00011 0.00195 0.00497
F11 -0.00023 -0.00018 -0.00404
F12 0.00112 -0.00101 -0.00410
F13 0.03560 0.03295 0.03227
F14 0.00057 0.00107 -0.00755
F15 0.00037 -0.00136 -0.00532
F16 -0.00061 -0.00128 -0.00421
F17 0.00250 0.00228 -0.00635
F18 -0.00013 -0.00080 -0.00312
F19 -0.00056 -0.00186 -0.00432
F20 -0.00030 -0.00320 -0.00419
F21 0.00060 0.00495 -0.00427
F22 0.00013 0.00154 -0.00441
F23 -0.00001 -0.00182 -0.00180
F24 0.00477 -0.00555 0.00967
F25 0.00353 0.00246 -0.00297
F26 -0.00115 -0.00316 -0.00341
F27 -0.00275 -0.00452 0.00629
F28 -0.00978 0.01376 0.02015
Mg1 0.00093 0.00424 0.00747
Mg2 -0.00341 0.00317 0.01517
Mg3 -0.00406 -0.01233 0.00457
Mg4 0.00034 -0.00105 0.00173
Mg5 -0.00029 0.00271 0.00443
Mg6 0.00673 -0.00507 0.01192
Mg7 0.00052 0.00089 -0.00773
Mg8 0.00256 0.00160 -0.01339
Mg9 0.00027 0.00317 0.00937
Mg10 -0.00100 0.00017 0.00949
Sn1 -0.00008 -0.00408 0.00946
Sn2 -0.00191 0.00115 0.00839
Sn3 -0.00004 0.00333 -0.03965
Sn4 0.01279 -0.02166 -0.19272
Sn5 0.01047 -0.02148 0.01523
Sn6 -0.01256 0.00294 0.01742
Sn7 -0.00352 0.01125 0.00301
Sn8 -0.00143 -0.00465 -0.00258

Sn4 moved by -0.00138 -0.00004 -0.01494
O1 0.02788 0.01247 -0.11190
O2 0.00268 -0.01460 -0.02000
O3 -0.00576 -0.00055 0.00219
O4 0.00333 0.00653 0.00220
F1 0.00007 -0.00121 0.00167
F2 0.00122 -0.00435 0.00173
F3 0.00009 0.00174 -0.00038
F4 0.00039 -0.00469 -0.00152
F5 -0.00029 -0.00002 0.00384
F6 0.00173 0.00036 0.00806
F7 0.00057 0.00019 -0.00287
F8 -0.00029 -0.00296 -0.00497
F9 0.00047 0.00261 -0.00572
F10 0.00125 0.00107 -0.00331
F11 0.00033 -0.00029 0.00530
F12 0.00150 -0.00094 0.00252
F13 -0.03528 -0.03169 -0.03402
F14 -0.00078 0.00004 0.00708
F15 0.00012 0.00051 0.00515
F16 0.00001 -0.00004 0.00535
F17 -0.00138 -0.00250 0.00614
F18 0.00050 0.00066 0.00308
F19 0.00021 0.00183 0.00414
F20 0.00008 0.00381 0.00407
F21 0.00200 -0.00059 0.00237
F22 -0.00087 -0.00397 0.00716
F23 0.00010 0.00083 0.00101
F24 -0.00509 0.00498 -0.00937
F25 0.00512 0.00296 0.00115
F26 -0.00012 -0.00129 0.00450
F27 0.00207 0.00438 -0.00501
F28 0.01110 -0.01504 -0.01940
Mg1 -0.00160 -0.00336 -0.00793
Mg2 0.00337 -0.00285 -0.01605
Mg3 0.00447 0.01251 -0.00402
Mg4 -0.00046 0.00067 -0.00034
Mg5 0.00093 -0.00301 -0.00421
Mg6 -0.00698 0.00519 -0.01224
Mg7 -0.00069 -0.00244 0.00697
Mg8 -0.00275 0.00013 0.01278
Mg9 0.00085 0.00173 -0.00690
Mg10 -0.00108 -0.00072 -0.01046
Sn1 -0.00115 0.00060 -0.00204
Sn2 -0.00137 0.00216 -0.00744
Sn3 0.00227 -0.00127 0.03820
Sn4 -0.01186 0.02213 0.18529
Sn5 -0.00833 0.02511 -0.01565
Sn6 0.01554 -0.00501 -0.01711
Sn7 -0.00117 -0.00978 -0.00177
Sn8 -0.00292 -0.00202 0.00263

Sn5 moved by 0.01500 -0.00002 0.00004
O1 0.02569 -0.02936 0.01077
O2 0.05357 0.02591 -0.02614
O3 -0.00377 -0.00335 -0.00372
O4 0.00311 0.00025 -0.00101
F1 0.00019 0.00011 0.00041
F2 -0.00001 0.00036 -0.00008
F3 0.00023 0.00056 -0.00011
F4 -0.00031 -0.00036 0.00037
F5 0.00013 -0.00069 0.00046
F6 0.00101 -0.00002 -0.00041
F7 0.00026 0.00045 -0.00021
F8 0.00071 -0.00014 0.00015
F9 0.00116 -0.00086 -0.00031
F10 0.00049 0.00155 0.00069
F11 0.01237 0.01193 0.01033
F12 0.00184 -0.00137 -0.00146
F13 0.00149 -0.00112 0.00026
F14 -0.00017 0.00087 -0.00101
F15 -0.00090 -0.00012 -0.00010
F16 0.00096 0.00007 0.00098
F17 0.00065 -0.00019 -0.00005
F18 0.00010 0.00004 0.00058
F19 -0.00016 -0.00034 0.00031
F20 -0.00008 0.00010 0.00008
F21 0.00155 0.00058 -0.00012
F22 -0.01079 0.00240 0.00266
F23 -0.00006 0.00048 0.00170
F24 -0.00540 0.00074 -0.00337
F25 0.00481 0.00321 -0.00074
F26 -0.00136 -0.00381 0.00022
F27 0.00087 0.00241 0.00232
F28 0.00001 0.00078 -0.00155
Mg1 -0.00005 0.00051 -0.00151
Mg2 -0.00025 0.00048 -0.00030
Mg3 -0.00001 -0.00043 0.00016
Mg4 0.00030 -0.00103 0.00027
Mg5 -0.00018 -0.00036 -0.00089
Mg6 0.00018 0.00026 -0.00010
Mg7 -0.00309 -0.00059 0.00089
Mg8 0.00067 0.00057 -0.00026
Mg9 0.00484 0.00368 -0.00420
Mg10 -0.00271 0.00170 0.00364
Sn1 -0.00329 0.00056 0.00196
Sn2 -0.00138 0.00299 0.00063
Sn3 0.02173 -0.00704 -0.01756
Sn4 -0.01260 -0.00270 0.01104
Sn5 -0.14199 -0.00920 0.00321
Sn6 0.04944 0.00206 0.00881
Sn7 -0.00204 0.00214 0.00079
Sn8 0.00227 -0.00470 0.00151

Sn5 moved by -0.01500 0.00002 -0.00004
O1 -0.02990 0.03417 -0.01398
O2 -0.05372 -0.02727 0.02261
O3 -0.00127 -0.00196 -0.00276
O4 0.00069 0.00633 -0.00128
F1 0.00004 -0.00057 0.00003
F2 0.00002 0.00003 -0.00027
F3 -0.00064 0.00013 -0.00027
F4 -0.00016 -0.00031 0.00049
F5 0.00035 -0.00068 -0.00115
F6 0.00106 0.00018 0.00005
F7 0.00092 0.00022 0.00060
F8 0.00038 -0.00099 -0.00008
F9 0.00030 0.00031 0.00017
F10 0.00089 0.00143 0.00089
F11 -0.01234 -0.01213 -0.00881
F12 0.00075 -0.00057 -0.00015
F13 -0.00196 0.00168 -0.00172
F14 -0.00004 0.00021 0.00055
F15 0.00142 -0.00076 -0.00010
F16 -0.00161 -0.00141 0.00013
F17 0.00052 0.00000 -0.00019
F18 0.00027 -0.00019 -0.00062
F19 -0.00020 0.00028 -0.00051
F20 -0.00013 0.00044 -0.00022
F21 0.00106 0.00378 -0.00179
F22 0.00995 -0.00490 -0.00005
F23 0.00014 -0.00149 -0.00244
F24 0.00503 -0.00122 0.00364
F25 0.00390 0.00222 -0.00110
F26 0.00012 -0.00058 0.00086
F27 -0.00151 -0.00249 -0.00104
F28 0.00103 -0.00151 0.00260
Mg1 -0.00058 0.00044 0.00106
Mg2 0.00012 -0.00010 -0.00038
Mg3 0.00031 0.00038 0.00029
Mg4 -0.00041 0.00063 0.00103
Mg5 0.00079 0.00012 0.00107
Mg6 -0.00025 -0.00026 -0.00014
Mg7 0.00295 -0.00095 -0.00166
Mg8 -0.00089 0.00140 -0.00054
Mg9 -0.00375 0.00120 0.00693
Mg10 0.00067 -0.00231 -0.00468
Sn1 0.00204 -0.00395 0.00544
Sn2 -0.00192 0.00029 0.00039
Sn3 -0.01936 0.00882 0.01585
Sn4 0.01082 0.00058 -0.01015
Sn5 0.13979 0.00757 0.00088
Sn6 -0.04637 -0.00333 -0.00874
Sn7 -0.00263 -0.00075 0.00056
Sn8 -0.00668 -0.00215 -0.00132

Sn5 moved by 0.00004 0.01500 0.00000
O1 -0.03809 0.08896 -0.03698
O2 0.03744 0.04223 -0.01593
O3 0.00037 -0.01534 -0.00040
O4 -0.00282 -0.00614 -0.00121
F1 0.00022 -0.00038 0.00070
F2 0.00014 -0.00106 0.00037
F3 -0.00010 0.00082 -0.00108
F4 -0.00006 -0.00169 0.00136
F5 0.00021 0.00115 0.00133
F6 0.00131 -0.00093 -0.00029
F7 0.00033 -0.00102 -0.00107
F8 0.00079 -0.00270 -0.00095
F9 0.00221 -0.00839 0.00074
F10 -0.00102 -0.00771 -0.00405
F11 0.01519 0.05538 0.03638
F12 0.00426 -0.00729 -0.00295
F13 -0.00221 -0.00350 -0.00037
F14 -0.00026 -0.00118 0.00243
F15 -0.00110 -0.00012 -0.00308
F16 0.00096 0.00295 -0.00186
F17 0.00041 -0.00149 0.00142
F18 0.00021 0.00082 0.00180
F19 -0.00010 0.00003 0.00046
F20 -0.00004 0.00165 0.00055
F21 0.00262 -0.00484 0.00274
F22 -0.00615 0.01211 0.00158
F23 -0.00007 0.00136 0.00170
F24 -0.01011 0.00817 -0.00868
F25 0.00657 0.00568 0.00196
F26 -0.00327 -0.00919 -0.00226
F27 0.00568 0.00699 -0.00613
F28 0.00214 -0.00565 0.00121
Mg1 -0.00038 -0.00255 -0.00159
Mg2 0.00027 0.00079 -0.00084
Mg3 0.00026 0.00265 -0.00087
Mg4 0.00040 -0.00044 0.00028
Mg5 -0.00030 -0.00201 -0.00137
Mg6 -0.00064 0.00202 -0.00181
Mg7 0.00016 0.00373 0.00811
Mg8 -0.00058 0.00800 0.00084
Mg9 0.00205 -0.00858 0.00250
Mg10 -0.00263 0.00823 0.01242
Sn1 -0.00355 0.01275 -0.00906
Sn2 0.00015 0.01158 -0.00082
Sn3 0.00260 -0.02205 -0.00478
Sn4 0.00178 0.01209 -0.02336
Sn5 -0.00727 -0.23121 0.04693
Sn6 -0.00175 0.01842 0.00390
Sn7 -0.00363 0.01998 0.00401
Sn8 -0.00256 0.01691 -0.00392

Sn5 moved by -0.00004 -0.01500 0.00000
O1 0.03111 -0.08122 0.03150
O2 -0.04161 -0.04620 0.01505
O3 -0.00536 0.01009 -0.00608
O4 0.00659 0.01268 -0.00107
F1 0.00000 -0.00009 -0.00028
F2 -0.00013 0.00145 -0.00074
F3 -0.00031 -0.00015 0.00068
F4 -0.00041 0.00104 -0.00051
F5 0.00028 -0.00255 -0.00203
F6 0.00075 0.00111 -0.00008
F7 0.00085 0.00168 0.00147
F8 0.00030 0.00157 0.00105
F9 -0.00072 0.00786 -0.00086
F10 0.00240 0.01072 0.00565
F11 -0.01400 -0.05355 -0.03220
F12 -0.00166 0.00541 0.00135
F13 0.00174 0.00413 -0.00108
F14 0.00005 0.00228 -0.00291
F15 0.00159 -0.00074 0.00291
F16 -0.00157 -0.00431 0.00300
F17 0.00076 0.00132 -0.00168
F18 0.00016 -0.00098 -0.00187
F19 -0.00026 -0.00009 -0.00068
F20 -0.00017 -0.00112 -0.00070
F21 -0.00003 0.00927 -0.00470
F22 0.00520 -0.01437 0.00125
F23 0.00016 -0.00239 -0.00249
F24 0.00985 -0.00880 0.00900
F25 0.00204 -0.00037 -0.00379
F26 0.00201 0.00482 0.00334
F27 -0.00642 -0.00720 0.00746
F28 -0.00112 0.00499 -0.00015
Mg1 -0.00025 0.00353 0.00118
Mg2 -0.00039 -0.00044 0.00018
Mg3 0.00004 -0.00271 0.00134
Mg4 -0.00052 0.00007 0.00105
Mg5 0.00092 0.00179 0.00158
Mg6 0.00057 -0.00204 0.00160
Mg7 -0.00033 -0.00522 -0.00902
Mg8 0.00036 -0.00608 -0.00166
Mg9 -0.00096 0.01363 -0.00009
Mg10 0.00057 -0.00886 -0.01333
Sn1 0.00239 -0.01625 0.01670
Sn2 -0.00345 -0.00838 0.00187
Sn3 -0.00036 0.02395 0.00355
Sn4 -0.00355 -0.01423 0.02396
Sn5 0.01086 0.22798 -0.04645
Sn6 0.00483 -0.02071 -0.00370
Sn7 -0.00105 -0.01872 -0.00266
Sn8 -0.00176 -0.02362 0.00408

Sn5 moved by 0.00138 0.00004 0.01494
O1 0.01558 -0.03750 0.04734
O2 -0.03201 -0.01338 0.04069
O3 -0.00227 0.00062 -0.00059
O4 0.00123 0.00715 0.00170
F1 0.00003 -0.00037 -0.00168
F2 -0.00014 0.00003 -0.00194
F3 -0.00024 -0.00031 -0.00383
F4 -0.00031 -0.00007 -0.00190
F5 0.00041 0.00081 -0.00447
F6 0.00130 -0.00138 -0.00421
F7 0.00032 -0.00107 -0.00077
F8 0.00063 -0.00103 -0.00061
F9 0.00046 -0.00196 0.00569
F10 0.00119 0.00553 0.00603
F11 0.01028 0.03217 0.04521
F12 0.00420 -0.00554 -0.00062
F13 0.00330 0.00472 0.00197
F14 0.00006 0.00147 -0.00487
F15 -0.00112 -0.00221 -0.00666
F16 0.00115 0.00098 -0.00664
F17 0.00072 -0.00048 -0.00289
F18 0.00031 0.00063 -0.00277
F19 -0.00028 -0.00036 -0.00340
F20 -0.00025 0.00070 -0.00341
F21 0.00176 0.00108 -0.00134
F22 0.00501 -0.00962 0.01213
F23 0.00016 -0.00088 -0.00452
F24 -0.00282 -0.00354 0.00183
F25 0.00524 0.00808 -0.00129
F26 -0.00393 -0.00725 0.00224
F27 0.00062 -0.00424 0.00126
F28 -0.00267 0.00557 0.00257
Mg1 -0.00036 -0.00115 0.00797
Mg2 -0.00017 0.00145 0.00744
Mg3 -0.00012 -0.00027 0.00430
Mg4 0.00006 0.00056 0.00537
Mg5 0.00022 -0.00074 0.00635
Mg6 0.00027 0.00046 0.00543
Mg7 0.00013 0.00862 0.00105
Mg8 0.00045 -0.00121 -0.00209
Mg9 0.00158 -0.00255 0.01325
Mg10 -0.00259 0.01423 0.01699
Sn1 -0.00517 -0.01363 0.01111
Sn2 -0.00133 0.00394 0.00127
Sn3 -0.00025 -0.00117 0.01454
Sn4 -0.00107 -0.02140 0.01670
Sn5 -0.01086 0.04391 -0.16161
Sn6 0.01446 -0.00123 -0.04379
Sn7 -0.00278 -0.00138 -0.00660
Sn8 -0.00037 -0.00680 -0.00798

Sn5 moved by -0.00138 -0.00004 -0.01494
O1 -0.02040 0.04284 -0.05012
O2 0.02793 0.00989 -0.04114
O3 -0.00271 -0.00596 -0.00577
O4 0.00246 -0.00051 -0.00390
F1 0.00019 -0.00009 0.00211
F2 0.00015 0.00035 0.00158
F3 -0.00018 0.00101 0.00344
F4 -0.00015 -0.00060 0.00275
F5 0.00007 -0.00217 0.00376
F6 0.00077 0.00153 0.00383
F7 0.00086 0.00175 0.00115
F8 0.00045 -0.00010 0.00067
F9 0.00102 0.00135 -0.00585
F10 0.00018 -0.00259 -0.00449
F11 -0.00904 -0.02952 -0.04113
F12 -0.00156 0.00357 -0.00096
F13 -0.00380 -0.00415 -0.00348
F14 -0.00027 -0.00039 0.00440
F15 0.00160 0.00132 0.00644
F16 -0.00174 -0.00232 0.00768
F17 0.00045 0.00028 0.00265
F18 0.00007 -0.00077 0.00273
F19 -0.00008 0.00029 0.00318
F20 0.00003 -0.00016 0.00326
F21 0.00086 0.00326 -0.00056
F22 -0.00566 0.00712 -0.00930
F23 -0.00007 -0.00013 0.00375
F24 0.00243 0.00298 -0.00182
F25 0.00342 -0.00260 -0.00051
F26 0.00265 0.00280 -0.00114
F27 -0.00130 0.00412 -0.00009
F28 0.00374 -0.00633 -0.00155
Mg1 -0.00028 0.00209 -0.00836
Mg2 0.00005 -0.00105 -0.00808
Mg3 0.00043 0.00022 -0.00383
Mg4 -0.00018 -0.00096 -0.00405
Mg5 0.00040 0.00049 -0.00615
Mg6 -0.00035 -0.00045 -0.00565
Mg7 -0.00027 -0.01023 -0.00182
Mg8 -0.00069 0.00317 0.00133
Mg9 -0.00048 0.00745 -0.01065
Mg10 0.00054 -0.01461 -0.01781
Sn1 0.00385 0.00982 -0.00345
Sn2 -0.00195 -0.00064 -0.00029
Sn3 0.00258 0.00307 -0.01591
Sn4 -0.00070 0.01963 -0.01594
Sn5 0.01201 -0.04605 0.15929
Sn6 -0.01141 -0.00104 0.04384
Sn7 -0.00192 0.00275 0.00791
Sn8 -0.00396 0.00025 0.00805

Sn6 moved by 0.01500 -0.00002 0.00004
O1 0.04519 -0.02213 -0.02252
O2 0.01741 0.01882 0.00695
O3 -0.00163 -0.00116 -0.00267
O4 0.00099 0.00384 -0.00103
F1 0.00009 -0.00039 0.00026
F2 0.00009 -0.00012 -0.00005
F3 -0.00029 0.00035 -0.00031
F4 0.00018 -0.00052 0.00043
F5 0.00023 -0.00068 -0.00064
F6 0.00083 0.00012 0.00061
F7 0.00075 -0.00006 0.00027
F8 0.00023 -0.00067 -0.00039
F9 0.00046 -0.00037 -0.00008
F10 0.00109 0.00228 0.00066
F11 -0.01145 -0.00511 0.00108
F12 0.00215 -0.00294 -0.00086
F13 -0.00548 -0.00084 -0.00426
F14 -0.00016 -0.00034 0.00172
F15 0.00142 -0.00109 0.00065
F16 -0.00158 -0.00100 0.00063
F17 0.00047 -0.00023 0.00029
F18 0.00024 -0.00004 -0.00013
F19 -0.00016 0.00016 -0.00002
F20 -0.00010 0.00052 0.00027
F21 0.00129 0.00315 -0.00118
F22 0.01057 -0.01140 0.00742
F23 0.00001 -0.00087 -0.00119
F24 0.00133 0.00109 0.00112
F25 0.00517 0.00351 -0.00120
F26 0.00068 0.00095 0.00096
F27 -0.00084 -0.00140 -0.00124
F28 0.00166 -0.00243 0.00236
Mg1 -0.00049 0.00031 -0.00007
Mg2 0.00014 0.00003 -0.00155
Mg3 0.00048 0.00075 0.00000
Mg4 -0.00022 0.00019 0.00071
Mg5 0.00053 -0.00028 0.00027
Mg6 -0.00046 0.00017 -0.00092
Mg7 0.00070 -0.00033 -0.00027
Mg8 -0.00298 0.00078 0.00095
Mg9 -0.00163 0.00168 0.00553
Mg10 0.00483 -0.00166 -0.00579
Sn1 -0.00102 -0.00329 0.00384
Sn2 -0.00540 0.00037 -0.00101
Sn3 -0.00956 0.00265 0.00908
Sn4 0.01883 0.00630 -0.01568
Sn5 0.04898 -0.00185 0.00803
Sn6 -0.12502 0.01652 0.00748
Sn7 0.00334 0.00110 0.00196
Sn8 -0.00185 -0.00447 -0.00051

Sn6 moved by -0.01500 0.00002 -0.00004
O1 -0.04412 0.02264 0.01756
O2 -0.02341 -0.02441 -0.00813
O3 -0.00331 -0.00420 -0.00380
O4 0.00272 0.00268 -0.00124
F1 0.00014 -0.00008 0.00018
F2 -0.00007 0.00050 -0.00031
F3 -0.00012 0.00034 -0.00008
F4 -0.00064 -0.00015 0.00043
F5 0.00025 -0.00070 -0.00004
F6 0.00124 0.00004 -0.00098
F7 0.00043 0.00073 0.00012
F8 0.00085 -0.00047 0.00046
F9 0.00103 -0.00025 -0.00003
F10 0.00028 0.00065 0.00089
F11 0.01147 0.00477 0.00011
F12 0.00054 0.00101 -0.00070
F13 0.00494 0.00138 0.00279
F14 -0.00004 0.00142 -0.00218
F15 -0.00096 0.00022 -0.00086
F16 0.00100 -0.00032 0.00048
F17 0.00070 0.00005 -0.00053
F18 0.00013 -0.00011 0.00009
F19 -0.00020 -0.00022 -0.00018
F20 -0.00011 0.00002 -0.00041
F21 0.00131 0.00122 -0.00075
F22 -0.01130 0.00867 -0.00449
F23 0.00008 -0.00013 0.00045
F24 -0.00164 -0.00158 -0.00085
F25 0.00345 0.00189 -0.00063
F26 -0.00202 -0.00541 0.00013
F27 0.00015 0.00128 0.00248
F28 -0.00056 0.00166 -0.00128
Mg1 -0.00015 0.00065 -0.00037
Mg2 -0.00027 0.00035 0.00087
Mg3 -0.00018 -0.00079 0.00045
Mg4 0.00010 -0.00059 0.00060
Mg5 0.00009 0.00003 -0.00009
Mg6 0.00038 -0.00017 0.00068
Mg7 -0.00085 -0.00119 -0.00053
Mg8 0.00277 0.00119 -0.00171
Mg9 0.00278 0.00330 -0.00315
Mg10 -0.00693 0.00118 0.00508
Sn1 -0.00020 -0.00019 0.00364
Sn2 0.00212 0.00288 0.00198
Sn3 0.01179 -0.00089 -0.01037
Sn4 -0.02046 -0.00842 0.01613
Sn5 -0.04681 0.00499 -0.00888
Sn6 0.12418 -0.01383 -0.00314
Sn7 -0.00805 0.00051 -0.00057
Sn8 -0.00249 -0.00217 0.00064

Sn6 moved by 0.00004 0.01500 0.00000
O1 -0.03603 0.04195 0.01224
O2 0.02048 0.06484 0.02613
O3 0.00141 -0.01523 -0.00586
O4 -0.00117 -0.01057 -0.00512
F1 0.00001 -0.00146 -0.00012
F2 -0.00011 -0.00005 -0.00041
F3 -0.00035 -0.00093 -0.00068
F4 -0.00032 0.00012 0.00156
F5 0.00006 -0.00134 -0.00007
F6 0.00069 0.00151 -0.00196
F7 0.00036 -0.00169 0.00138
F8 0.00080 -0.00185 0.00144
F9 0.00252 -0.00913 0.00472
F10 -0.00083 -0.00712 -0.00036
F11 0.00428 0.01172 0.00058
F12 -0.00055 -0.00007 -0.00699
F13 0.00945 0.00833 0.00809
F14 -0.00003 0.00224 -0.00211
F15 -0.00086 0.00282 0.00183
F16 0.00110 -0.00010 0.00308
F17 0.00082 0.00085 -0.00138
F18 0.00037 -0.00090 -0.00034
F19 -0.00020 0.00124 -0.00062
F20 -0.00016 0.00050 -0.00050
F21 0.00185 -0.00249 -0.00025
F22 -0.01266 0.04689 -0.02281
F23 0.00013 -0.00199 -0.00241
F24 0.00174 -0.00366 -0.00003
F25 0.00157 -0.00269 -0.00054
F26 -0.00042 -0.00491 -0.00629
F27 -0.00182 -0.00486 0.00017
F28 -0.00548 0.00644 0.00734
Mg1 -0.00057 0.00054 0.00008
Mg2 0.00004 -0.00240 0.00078
Mg3 -0.00028 -0.00018 0.00006
Mg4 -0.00006 0.00235 0.00099
Mg5 0.00071 0.00154 0.00103
Mg6 0.00047 -0.00161 0.00106
Mg7 0.00038 0.00573 -0.00192
Mg8 -0.00035 0.00539 -0.00918
Mg9 0.00181 0.00809 -0.01297
Mg10 -0.00198 -0.01262 0.00085
Sn1 -0.00023 0.00931 0.00584
Sn2 0.00077 0.01105 0.00998
Sn3 -0.00158 0.01235 0.02035
Sn4 -0.00214 -0.02319 0.00458
Sn5 0.00392 0.02161 -0.00069
Sn6 0.01663 -0.19533 -0.03319
Sn7 -0.00299 0.02428 0.00489
Sn8 -0.00117 0.01465 -0.00227

Sn6 moved by -0.00004 -0.01500 0.00000
O1 0.03351 -0.03915 -0.01486
O2 -0.02849 -0.07278 -0.02923
O3 -0.00640 0.00981 -0.00065
O4 0.00492 0.01700 0.00279
F1 0.00022 0.00099 0.00055
F2 0.00012 0.00044 0.00005
F3 -0.00007 0.00161 0.00029
F4 -0.00015 -0.00078 -0.00070
F5 0.00042 -0.00005 -0.00062
F6 0.00138 -0.00133 0.00157
F7 0.00082 0.00235 -0.00097
F8 0.00029 0.00073 -0.00135
F9 -0.00103 0.00849 -0.00481
F10 0.00221 0.01000 0.00193
F11 -0.00442 -0.01237 0.00083
F12 0.00312 -0.00178 0.00536
F13 -0.00986 -0.00764 -0.00949
F14 -0.00017 -0.00113 0.00162
F15 0.00135 -0.00368 -0.00201
F16 -0.00171 -0.00124 -0.00195
F17 0.00035 -0.00101 0.00112
F18 0.00000 0.00074 0.00028
F19 -0.00015 -0.00130 0.00041
F20 -0.00005 0.00003 0.00035
F21 0.00075 0.00683 -0.00168
F22 0.01306 -0.05189 0.02811
F23 -0.00005 0.00097 0.00166
F24 -0.00205 0.00310 0.00030
F25 0.00706 0.00806 -0.00131
F26 -0.00081 0.00050 0.00725
F27 0.00111 0.00467 0.00108
F28 0.00647 -0.00708 -0.00620
Mg1 -0.00007 0.00043 -0.00050
Mg2 -0.00016 0.00275 -0.00143
Mg3 0.00057 0.00011 0.00041
Mg4 -0.00006 -0.00273 0.00032
Mg5 -0.00010 -0.00176 -0.00083
Mg6 -0.00053 0.00159 -0.00127
Mg7 -0.00053 -0.00721 0.00109
Mg8 0.00011 -0.00345 0.00825
Mg9 -0.00069 -0.00311 0.01551
Mg10 -0.00010 0.01194 -0.00185
Sn1 -0.00101 -0.01267 0.00167
Sn2 -0.00404 -0.00776 -0.00882
Sn3 0.00383 -0.01057 -0.02191
Sn4 0.00038 0.02095 -0.00367
Sn5 -0.00176 -0.01749 0.00004
Sn6 -0.01274 0.19976 0.03434
Sn7 -0.00170 -0.02276 -0.00350
Sn8 -0.00318 -0.02115 0.00243

Sn6 moved by 0.00138 0.00004 0.01494
O1 -0.02529 0.00908 0.03568
O2 0.00757 0.02497 0.04055
O3 -0.00252 -0.00603 0.00084
O4 0.00059 0.00182 0.00221
F1 -0.00005 -0.00033 -0.00189
F2 -0.00009 0.00013 -0.00223
F3 -0.00025 0.00004 -0.00263
F4 -0.00031 0.00033 -0.00367
F5 0.00031 0.00102 -0.00423
F6 0.00123 -0.00095 -0.00533
F7 0.00069 0.00079 -0.00062
F8 0.00027 0.00082 -0.00115
F9 0.00116 -0.00395 0.00549
F10 0.00051 0.00344 0.00659
F11 0.00503 0.00943 0.01353
F12 0.00263 -0.00963 -0.00289
F13 -0.00255 0.00358 0.00076
F14 0.00007 0.00107 -0.00513
F15 0.00144 -0.00073 -0.00730
F16 -0.00154 0.00187 -0.00544
F17 0.00070 -0.00061 -0.00376
F18 0.00039 0.00042 -0.00237
F19 -0.00037 -0.00015 -0.00372
F20 -0.00016 0.00084 -0.00353
F21 0.00162 -0.00094 -0.00074
F22 0.00549 -0.02458 0.03535
F23 0.00015 -0.00151 -0.00509
F24 0.00345 -0.00491 0.00301
F25 0.00680 0.00710 -0.00074
F26 -0.00378 -0.00776 0.00334
F27 -0.00351 -0.00637 0.00266
F28 0.00125 0.00394 0.00054
Mg1 -0.00039 -0.00129 0.00748
Mg2 -0.00011 0.00103 0.00893
Mg3 0.00011 -0.00067 0.00580
Mg4 -0.00019 0.00034 0.00495
Mg5 0.00047 -0.00048 0.00576
Mg6 0.00004 0.00054 0.00725
Mg7 0.00057 0.00149 -0.00188
Mg8 0.00011 -0.00854 0.00154
Mg9 -0.00007 -0.01111 0.01932
Mg10 -0.00117 0.00162 0.01052
Sn1 -0.00301 0.00018 0.00139
Sn2 -0.00094 0.01537 0.00450
Sn3 -0.00006 0.02038 0.01589
Sn4 -0.00197 0.00005 0.01648
Sn5 0.01434 0.00555 -0.04424
Sn6 -0.00470 -0.03119 -0.13429
Sn7 -0.00188 0.00541 -0.00961
Sn8 -0.00208 -0.00094 -0.00791

Sn6 moved by -0.00138 -0.00004 -0.01494
O1 0.02298 -0.00675 -0.03804
O2 -0.01411 -0.03128 -0.04169
O3 -0.00252 0.00068 -0.00718
O4 0.00315 0.00477 -0.00440
F1 0.00027 -0.00014 0.00232
F2 0.00011 0.00024 0.00187
F3 -0.00016 0.00065 0.00222
F4 -0.00015 -0.00101 0.00452
F5 0.00017 -0.00238 0.00354
F6 0.00084 0.00110 0.00492
F7 0.00049 -0.00013 0.00099
F8 0.00081 -0.00197 0.00121
F9 0.00032 0.00339 -0.00564
F10 0.00086 -0.00047 -0.00507
F11 -0.00490 -0.00983 -0.01211
F12 0.00001 0.00756 0.00134
F13 0.00202 -0.00296 -0.00247
F14 -0.00027 0.00002 0.00464
F15 -0.00093 -0.00012 0.00702
F16 0.00092 -0.00316 0.00653
F17 0.00047 0.00042 0.00351
F18 -0.00002 -0.00057 0.00232
F19 0.00001 0.00009 0.00350
F20 -0.00005 -0.00029 0.00337
F21 0.00099 0.00525 -0.00116
F22 -0.00538 0.01975 -0.03082
F23 -0.00007 0.00051 0.00434
F24 -0.00379 0.00441 -0.00279
F25 0.00186 -0.00166 -0.00106
F26 0.00242 0.00327 -0.00217
F27 0.00285 0.00628 -0.00145
F28 -0.00021 -0.00467 0.00045
Mg1 -0.00024 0.00222 -0.00789
Mg2 -0.00002 -0.00065 -0.00954
Mg3 0.00018 0.00063 -0.00532
Mg4 0.00007 -0.00074 -0.00362
Mg5 0.00014 0.00023 -0.00556
Mg6 -0.00012 -0.00053 -0.00745
Mg7 -0.00073 -0.00300 0.00112
Mg8 -0.00033 0.01060 -0.00230
Mg9 0.00122 0.01583 -0.01673
Mg10 -0.00093 -0.00221 -0.01136
Sn1 0.00177 -0.00362 0.00601
Sn2 -0.00233 -0.01182 -0.00348
Sn3 0.00229 -0.01892 -0.01729
Sn4 0.00029 -0.00230 -0.01568
Sn5 -0.01221 -0.00142 0.04348
Sn6 0.00707 0.03443 0.13415
Sn7 -0.00281 -0.00409 0.01085
Sn8 -0.00228 -0.00568 0.00802

Sn7 moved by 0.01500 -0.00002 0.00004
O1 -0.00152 0.00336 0.00003
O2 -0.00325 -0.00108 0.00073
O3 0.03356 -0.02095 -0.02084
O4 0.03542 0.03539 0.01849
F1 0.00017 0.00001 0.00050
F2 -0.00001 0.00024 -0.00003
F3 -0.00022 0.00042 -0.00033
F4 -0.00036 -0.00035 0.00102
F5 0.00032 -0.00069 -0.00072
F6 0.00142 -0.00014 -0.00039
F7 -0.00030 0.00009 0.00036
F8 0.00150 -0.00113 0.00040
F9 0.00992 -0.00764 0.00519
F10 -0.00983 -0.00216 0.00214
F11 0.00068 0.00047 0.00048
F12 0.00200 -0.00290 0.00066
F13 0.00113 0.00213 -0.00075
F14 -0.00019 0.00036 0.00008
F15 -0.00008 -0.00027 -0.00072
F16 -0.00031 -0.00101 0.00048
F17 0.00066 -0.00088 0.00145
F18 0.00008 0.00002 -0.00010
F19 -0.00012 -0.00031 -0.00002
F20 -0.00008 0.00024 -0.00007
F21 0.00246 0.00338 -0.00263
F22 -0.00063 -0.00162 0.00144
F23 0.00003 -0.00036 -0.00030
F24 -0.00079 0.00087 0.00002
F25 0.00635 0.00122 -0.00264
F26 -0.00459 -0.00257 -0.00312
F27 0.00031 0.00072 -0.00002
F28 0.00090 -0.00175 0.00061
Mg1 -0.00026 0.00060 -0.00010
Mg2 0.00022 0.00089 -0.00031
Mg3 0.00027 -0.00004 -0.00071
Mg4 -0.00009 -0.00042 0.00057
Mg5 0.00027 -0.00046 0.00016
Mg6 -0.00039 0.00028 -0.00067
Mg7 -0.00106 -0.00209 0.00312
Mg8 0.00377 -0.00011 -0.00524
Mg9 0.00054 0.00326 0.00171
Mg10 -0.00465 -0.00123 0.00133
Sn1 -0.01963 -0.00327 0.00846
Sn2 0.02070 0.00825 -0.00921
Sn3 0.00133 -0.00024 -0.00075
Sn4 -0.00334 -0.00094 -0.00056
Sn5 0.00136 0.00067 -0.00077
Sn6 0.00725 -0.00181 0.00003
Sn7 -0.12307 -0.00261 -0.00477
Sn8 0.04218 -0.00386 0.00628

Sn7 moved by -0.01500 0.00002 -0.00004
O1 -0.00202 -0.00043 -0.00201
O2 -0.00207 -0.00299 -0.00088
O3 -0.04189 0.01804 0.01692
O4 -0.03067 -0.02666 -0.01943
F1 0.00006 -0.00047 -0.00007
F2 0.00003 0.00014 -0.00033
F3 -0.00020 0.00028 -0.00008
F4 -0.00011 -0.00032 -0.00016
F5 0.00017 -0.00068 0.00003
F6 0.00066 0.00030 0.00001
F7 0.00144 0.00057 0.00003
F8 -0.00038 -0.00002 -0.00034
F9 -0.00837 0.00718 -0.00543
F10 0.01127 0.00494 -0.00051
F11 -0.00057 -0.00094 0.00077
F12 0.00057 0.00095 -0.00226
F13 -0.00157 -0.00157 -0.00074
F14 -0.00001 0.00072 -0.00054
F15 0.00057 -0.00059 0.00051
F16 -0.00030 -0.00033 0.00063
F17 0.00050 0.00069 -0.00168
F18 0.00029 -0.00017 0.00005
F19 -0.00024 0.00025 -0.00018
F20 -0.00014 0.00030 -0.00007
F21 0.00013 0.00100 0.00071
F22 -0.00010 -0.00075 0.00121
F23 0.00005 -0.00063 -0.00044
F24 0.00043 -0.00130 0.00022
F25 0.00230 0.00425 0.00084
F26 0.00336 -0.00187 0.00419
F27 -0.00096 -0.00078 0.00128
F28 0.00010 0.00098 0.00043
Mg1 -0.00038 0.00036 -0.00033
Mg2 -0.00034 -0.00051 -0.00035
Mg3 0.00003 -0.00001 0.00117
Mg4 -0.00002 0.00002 0.00075
Mg5 0.00035 0.00021 0.00003
Mg6 0.00032 -0.00027 0.00043
Mg7 0.00087 0.00050 -0.00376
Mg8 -0.00399 0.00203 0.00427
Mg9 0.00056 0.00165 0.00082
Mg10 0.00254 0.00069 -0.00225
Sn1 0.01853 -0.00033 -0.00111
Sn2 -0.02401 -0.00485 0.01049
Sn3 0.00100 0.00192 -0.00066
Sn4 0.00164 -0.00107 0.00135
Sn5 0.00078 0.00327 0.00017
Sn6 -0.00415 -0.00046 0.00021
Sn7 0.12049 -0.00121 0.00198
Sn8 -0.04652 -0.00200 -0.00592

Sn7 moved by 0.00004 0.01500 0.00000
O1 0.00383 -0.01003 -0.00296
O2 -0.00733 -0.01516 -0.00478
O3 -0.03628 0.04614 0.01178
O4 0.04051 0.08212 0.03525
F1 0.00006 -0.00025 -0.00006
F2 -0.00003 0.00125 -0.00043
F3 -0.00040 -0.00046 0.00040
F4 -0.00061 0.00113 -0.00106
F5 0.00020 -0.00193 -0.00133
F6 0.00102 0.00054 0.00128
F7 0.00183 0.00104 0.00286
F8 -0.00063 0.00240 0.00236
F9 -0.00936 0.05353 -0.02976
F10 0.00450 0.01341 0.00231
F11 -0.00181 -0.00908 -0.00062
F12 -0.00566 0.00534 0.00809
F13 0.00004 -0.00145 -0.00638
F14 0.00018 0.00148 -0.00137
F15 0.00057 -0.00206 0.00143
F16 -0.00053 -0.00355 0.00136
F17 0.00060 0.00182 -0.00228
F18 0.00022 -0.00076 -0.00101
F19 -0.00032 -0.00014 -0.00036
F20 -0.00016 -0.00077 -0.00035
F21 0.00259 0.00470 -0.00485
F22 0.00216 -0.01075 0.00601
F23 0.00013 -0.00168 -0.00143
F24 0.00254 -0.00681 0.00257
F25 0.00229 -0.00228 -0.00338
F26 0.01050 0.00525 0.01173
F27 -0.00349 -0.00652 0.00268
F28 -0.00111 0.00066 -0.00445
Mg1 -0.00026 0.00266 0.00054
Mg2 -0.00054 -0.00014 -0.00075
Mg3 0.00017 -0.00237 0.00095
Mg4 -0.00025 0.00032 0.00044
Mg5 0.00064 0.00138 0.00097
Mg6 0.00056 -0.00174 0.00075
Mg7 0.00118 0.00601 -0.01421
Mg8 -0.00060 -0.00981 -0.00002
Mg9 0.00041 0.00978 0.00018
Mg10 -0.00144 0.00624 -0.01074
Sn1 -0.00427 0.02173 0.03045
Sn2 -0.00376 -0.02483 0.00653
Sn3 -0.00044 0.01015 0.00072
Sn4 0.00091 0.00652 0.01066
Sn5 0.00255 0.02123 -0.00256
Sn6 0.00183 0.02243 0.00481
Sn7 -0.00410 -0.23316 -0.04686
Sn8 0.00137 0.01648 -0.00511

Sn7 moved by -0.00004 -0.01500 0.00000
O1 -0.00735 0.01302 0.00104
O2 0.00200 0.01117 0.00470
O3 0.02975 -0.05076 -0.01710
O4 -0.03340 -0.07131 -0.03443
F1 0.00017 -0.00020 0.00050
F2 0.00004 -0.00087 0.00008
F3 -0.00001 0.00117 -0.00079
F4 0.00015 -0.00181 0.00192
F5 0.00029 0.00056 0.00065
F6 0.00105 -0.00039 -0.00165
F7 -0.00065 -0.00036 -0.00251
F8 0.00172 -0.00354 -0.00232
F9 0.00999 -0.05154 0.02682
F10 -0.00294 -0.01033 -0.00088
F11 0.00191 0.00865 0.00184
F12 0.00834 -0.00740 -0.00978
F13 -0.00056 0.00194 0.00495
F14 -0.00038 -0.00042 0.00093
F15 -0.00008 0.00119 -0.00166
F16 -0.00008 0.00224 -0.00026
F17 0.00057 -0.00203 0.00207
F18 0.00015 0.00062 0.00098
F19 -0.00004 0.00007 0.00017
F20 -0.00006 0.00131 0.00022
F21 0.00000 -0.00028 0.00294
F22 -0.00289 0.00842 -0.00339
F23 -0.00005 0.00069 0.00071
F24 -0.00289 0.00639 -0.00233
F25 0.00639 0.00778 0.00158
F26 -0.01186 -0.00984 -0.01076
F27 0.00283 0.00649 -0.00142
F28 0.00220 -0.00152 0.00553
Mg1 -0.00038 -0.00172 -0.00098
Mg2 0.00041 0.00054 0.00008
Mg3 0.00014 0.00235 -0.00049
Mg4 0.00014 -0.00074 0.00088
Mg5 -0.00003 -0.00165 -0.00080
Mg6 -0.00064 0.00176 -0.00100
Mg7 -0.00135 -0.00759 0.01343
Mg8 0.00035 0.01190 -0.00065
Mg9 0.00070 -0.00491 0.00237
Mg10 -0.00063 -0.00677 0.00999
Sn1 0.00307 -0.02511 -0.02267
Sn2 0.00052 0.02826 -0.00567
Sn3 0.00276 -0.00853 -0.00219
Sn4 -0.00262 -0.00853 -0.01008
Sn5 -0.00039 -0.01746 0.00196
Sn6 0.00118 -0.02460 -0.00456
Sn7 -0.00175 0.22693 0.04670
Sn8 -0.00572 -0.02326 0.00529

Sn7 moved by 0.00138 0.00004 0.01494
O1 -0.00167 -0.00263 0.00353
O2 -0.00477 -0.00476 0.00378
O3 -0.02553 0.01028 0.03495
O4 0.02330 0.03792 0.04543
F1 0.00005 0.00000 -0.00315
F2 -0.00020 -0.00030 -0.00358
F3 0.00007 0.00172 -0.00389
F4 -0.00003 -0.00143 -0.00434
F5 0.00037 -0.00068 -0.00292
F6 0.00091 0.00077 -0.00437
F7 -0.00062 0.00205 -0.00551
F8 0.00181 -0.00124 -0.00697
F9 0.00492 -0.02349 0.03431
F10 0.00478 0.01179 0.01224
F11 -0.00039 0.00143 0.00614
F12 0.00239 0.00334 0.00019
F13 -0.00256 -0.00473 0.00075
F14 0.00001 0.00000 -0.00377
F15 0.00001 0.00128 -0.00146
F16 -0.00020 -0.00031 -0.00070
F17 0.00071 0.00045 -0.00493
F18 0.00015 -0.00023 -0.00308
F19 -0.00027 0.00014 -0.00228
F20 -0.00020 0.00057 -0.00213
F21 0.00164 -0.00397 -0.00380
F22 0.00053 -0.00477 0.00668
F23 0.00007 -0.00010 -0.00309
F24 -0.00251 0.00356 0.00211
F25 0.00161 -0.00060 0.00008
F26 -0.00275 0.00138 0.00386
F27 0.00248 0.00398 0.00128
F28 0.00210 -0.00819 -0.00096
Mg1 -0.00037 0.00019 0.00432
Mg2 -0.00004 -0.00073 0.00528
Mg3 0.00003 0.00118 0.00916
Mg4 -0.00001 -0.00116 0.00801
Mg5 0.00027 -0.00057 0.00550
Mg6 0.00003 0.00050 0.00722
Mg7 -0.00095 -0.01390 0.01667
Mg8 -0.00040 0.00356 0.00971
Mg9 0.00028 0.00380 0.00028
Mg10 -0.00082 -0.01120 0.00250
Sn1 -0.00076 0.02648 0.01579
Sn2 -0.00205 0.00464 0.01659
Sn3 0.00129 -0.00051 -0.00297
Sn4 -0.00058 0.01104 0.00263
Sn5 0.00125 0.00521 -0.00759
Sn6 0.00335 0.00317 -0.01017
Sn7 -0.01639 -0.04947 -0.13533
Sn8 0.00967 -0.00548 -0.04203

Sn7 moved by -0.00138 -0.00004 -0.01494
O1 -0.00178 0.00557 -0.00561
O2 -0.00057 0.00064 -0.00402
O3 0.01932 -0.01477 -0.04086
O4 -0.01830 -0.02924 -0.04705
F1 0.00017 -0.00047 0.00360
F2 0.00021 0.00068 0.00323
F3 -0.00048 -0.00104 0.00351
F4 -0.00044 0.00077 0.00522
F5 0.00011 -0.00069 0.00226
F6 0.00116 -0.00060 0.00400
F7 0.00181 -0.00141 0.00591
F8 -0.00074 0.00009 0.00710
F9 -0.00416 0.02561 -0.03669
F10 -0.00343 -0.00894 -0.01087
F11 0.00049 -0.00193 -0.00488
F12 0.00021 -0.00531 -0.00166
F13 0.00213 0.00532 -0.00231
F14 -0.00022 0.00110 0.00332
F15 0.00048 -0.00213 0.00126
F16 -0.00041 -0.00100 0.00183
F17 0.00046 -0.00064 0.00473
F18 0.00022 0.00006 0.00305
F19 -0.00008 -0.00019 0.00209
F20 -0.00001 -0.00003 0.00200
F21 0.00097 0.00821 0.00187
F22 -0.00125 0.00238 -0.00401
F23 0.00002 -0.00090 0.00236
F24 0.00218 -0.00402 -0.00190
F25 0.00706 0.00607 -0.00186
F26 0.00159 -0.00589 -0.00253
F27 -0.00317 -0.00407 -0.00005
F28 -0.00110 0.00753 0.00197
Mg1 -0.00027 0.00075 -0.00478
Mg2 -0.00008 0.00110 -0.00597
Mg3 0.00027 -0.00124 -0.00876
Mg4 -0.00011 0.00078 -0.00673
Mg5 0.00035 0.00034 -0.00534
Mg6 -0.00011 -0.00051 -0.00749
Mg7 0.00076 0.01254 -0.01752
Mg8 0.00018 -0.00156 -0.01055
Mg9 0.00083 0.00109 0.00221
Mg10 -0.00128 0.01054 -0.00342
Sn1 -0.00046 -0.02964 -0.00846
Sn2 -0.00123 -0.00115 -0.01561
Sn3 0.00102 0.00220 0.00163
Sn4 -0.00112 -0.01331 -0.00187
Sn5 0.00091 -0.00129 0.00705
Sn6 -0.00029 -0.00517 0.01054
Sn7 0.01223 0.04512 0.13766
Sn8 -0.01402 -0.00132 0.04236

Sn8 moved by 0.01500 -0.00002 0.00004
O1 -0.00246 0.00160 -0.00169
O2 -0.00131 -0.00460 -0.00015
O3 0.02165 -0.03293 0.01203
O4 0.05441 0.03678 -0.03489
F1 0.00008 -0.00046 0.00019
F2 0.00004 0.00016 -0.00009
F3 -0.00042 0.00025 0.00022
F4 -0.00027 -0.00028 0.00012
F5 0.00031 -0.00053 0.00051
F6 0.00101 0.00027 -0.00015
F7 0.00157 0.00090 0.00069
F8 -0.00038 -0.00026 0.00020
F9 -0.01139 0.00361 -0.00008
F10 0.01208 0.01530 0.00893
F11 -0.00017 0.00048 0.00112
F12 0.00099 0.00036 -0.00220
F13 -0.00083 -0.00050 -0.00099
F14 -0.00005 0.00064 -0.00031
F15 0.00028 0.00004 0.00020
F16 -0.00021 -0.00022 0.00069
F17 0.00040 0.00041 -0.00095
F18 0.00024 -0.00016 0.00030
F19 -0.00020 0.00022 -0.00002
F20 -0.00013 0.00036 0.00007
F21 -0.00029 0.00160 0.00195
F22 -0.00010 -0.00119 0.00095
F23 0.00009 -0.00058 -0.00013
F24 0.00098 -0.00286 0.00009
F25 0.00283 0.00497 0.00075
F26 0.00062 -0.00315 0.00208
F27 0.00047 0.00120 0.00109
F28 0.00114 -0.00073 -0.00017
Mg1 -0.00043 0.00023 -0.00074
Mg2 -0.00017 -0.00040 -0.00043
Mg3 0.00008 -0.00005 0.00054
Mg4 -0.00006 0.00003 0.00010
Mg5 0.00039 0.00016 -0.00051
Mg6 0.00014 -0.00014 0.00002
Mg7 0.00471 0.00064 -0.00549
Mg8 -0.00113 0.00177 0.00312
Mg9 -0.00029 0.00060 0.00120
Mg10 -0.00043 -0.00096 -0.00074
Sn1 0.03263 -0.00562 -0.00584
Sn2 -0.01495 0.00044 0.00620
Sn3 -0.00202 0.00170 -0.00144
Sn4 -0.00084 -0.00041 0.00113
Sn5 0.00559 0.00161 0.00108
Sn6 0.00184 -0.00007 0.00018
Sn7 0.04201 0.00374 0.00852
Sn8 -0.14803 -0.02399 0.00273

Sn8 moved by -0.01500 0.00002 -0.00004
O1 -0.00101 0.00130 -0.00031
O2 -0.00408 0.00052 0.00000
O3 -0.02564 0.02579 -0.01700
O4 -0.05544 -0.03320 0.03618
F1 0.00015 0.00000 0.00024
F2 -0.00003 0.00022 -0.00027
F3 0.00001 0.00045 -0.00061
F4 -0.00020 -0.00039 0.00072
F5 0.00019 -0.00085 -0.00120
F6 0.00106 -0.00011 -0.00022
F7 -0.00036 -0.00022 -0.00031
F8 0.00143 -0.00085 -0.00012
F9 0.01292 -0.00402 0.00001
F10 -0.01052 -0.01244 -0.00743
F11 0.00026 -0.00100 0.00010
F12 0.00163 -0.00233 0.00061
F13 0.00030 0.00100 -0.00051
F14 -0.00016 0.00045 -0.00015
F15 0.00020 -0.00091 -0.00040
F16 -0.00040 -0.00113 0.00042
F17 0.00077 -0.00060 0.00070
F18 0.00012 0.00000 -0.00035
F19 -0.00015 -0.00028 -0.00018
F20 -0.00008 0.00018 -0.00021
F21 0.00288 0.00283 -0.00384
F22 -0.00061 -0.00122 0.00171
F23 0.00000 -0.00042 -0.00061
F24 -0.00126 0.00234 0.00016
F25 0.00574 0.00044 -0.00252
F26 -0.00191 -0.00130 -0.00102
F27 -0.00121 -0.00127 0.00012
F28 -0.00006 -0.00005 0.00124
Mg1 -0.00021 0.00073 0.00031
Mg2 0.00004 0.00078 -0.00024
Mg3 0.00023 0.00000 -0.00008
Mg4 -0.00006 -0.00043 0.00122
Mg5 0.00023 -0.00041 0.00069
Mg6 -0.00022 0.00015 -0.00025
Mg7 -0.00485 -0.00210 0.00448
Mg8 0.00087 0.00026 -0.00375
Mg9 0.00137 0.00432 0.00129
Mg10 -0.00165 0.00042 -0.00016
Sn1 -0.03388 0.00207 0.01370
Sn2 0.01172 0.00291 -0.00531
Sn3 0.00431 -0.00004 0.00008
Sn4 -0.00084 -0.00162 -0.00036
Sn5 -0.00337 0.00250 -0.00167
Sn6 0.00120 -0.00202 0.00009
Sn7 -0.04668 -0.00306 -0.00684
Sn8 0.14727 0.02260 -0.00818

Sn8 moved by 0.00004 0.01500 0.00000
O1 0.00152 -0.00902 0.00274
O2 -0.00590 -0.01128 0.00096
O3 -0.02887 0.06459 -0.02919
O4 0.04326 0.05660 -0.02181
F1 0.00014 0.00105 0.00039
F2 0.00005 0.00040 -0.00010
F3 0.00015 0.00191 0.00092
F4 0.00000 -0.00119 -0.00020
F5 -0.00032 -0.00065 -0.00137
F6 0.00119 -0.00092 0.00039
F7 0.00185 0.00352 -0.00254
F8 -0.00081 0.00017 -0.00289
F9 -0.00381 0.01131 -0.00041
F10 0.01395 0.06668 0.03456
F11 -0.00169 -0.00811 -0.00368
F12 0.00217 -0.00474 -0.00033
F13 -0.00325 -0.00662 -0.00276
F14 -0.00028 -0.00065 0.00082
F15 0.00044 -0.00245 -0.00114
F16 -0.00054 -0.00085 0.00008
F17 0.00051 -0.00144 0.00169
F18 0.00024 0.00063 0.00004
F19 -0.00012 -0.00114 0.00024
F20 -0.00001 -0.00010 0.00018
F21 0.00080 0.00835 -0.00053
F22 0.00101 -0.00865 0.00185
F23 -0.00008 0.00034 0.00053
F24 -0.00067 -0.00229 0.00531
F25 0.01149 0.00558 -0.00914
F26 -0.00131 -0.00527 0.00110
F27 0.00179 0.00077 0.00592
F28 0.00402 -0.00710 -0.00140
Mg1 -0.00007 0.00084 -0.00043
Mg2 0.00006 0.00250 -0.00086
Mg3 0.00052 0.00030 0.00053
Mg4 -0.00033 -0.00284 0.00073
Mg5 0.00017 -0.00155 -0.00025
Mg6 -0.00063 0.00150 -0.00092
Mg7 0.00036 -0.01210 -0.00027
Mg8 -0.00131 0.00867 0.01500
Mg9 0.00382 0.00658 0.00839
Mg10 -0.00154 0.00549 0.00039
Sn1 -0.00906 -0.02996 -0.00132
Sn2 0.00043 0.01151 -0.01890
Sn3 -0.00069 0.00929 -0.01127
Sn4 0.00048 0.00818 -0.00111
Sn5 -0.00018 0.02228 -0.00377
Sn6 0.00039 0.01694 0.00259
Sn7 -0.00316 0.02069 -0.00131
Sn8 -0.02614 -0.21776 0.03252

Sn8 moved by -0.00004 -0.01500 0.00000
O1 -0.00501 0.01185 -0.00466
O2 0.00056 0.00715 -0.00107
O3 0.02625 -0.07258 0.02541
O4 -0.04092 -0.05025 0.02046
F1 0.00009 -0.00151 0.00005
F2 -0.00003 -0.00003 -0.00025
F3 -0.00056 -0.00120 -0.00131
F4 -0.00046 0.00051 0.00106
F5 0.00081 -0.00072 0.00069
F6 0.00088 0.00107 -0.00076
F7 -0.00068 -0.00284 0.00289
F8 0.00190 -0.00132 0.00293
F9 0.00552 -0.01204 0.00011
F10 -0.01376 -0.06741 -0.03660
F11 0.00179 0.00757 0.00487
F12 0.00046 0.00271 -0.00128
F13 0.00274 0.00711 0.00127
F14 0.00008 0.00171 -0.00125
F15 0.00005 0.00157 0.00091
F16 -0.00008 -0.00047 0.00102
F17 0.00066 0.00123 -0.00190
F18 0.00012 -0.00077 -0.00008
F19 -0.00023 0.00107 -0.00043
F20 -0.00020 0.00064 -0.00031
F21 0.00178 -0.00394 -0.00133
F22 -0.00174 0.00623 0.00078
F23 0.00017 -0.00132 -0.00125
F24 0.00030 0.00186 -0.00499
F25 -0.00278 -0.00003 0.00724
F26 0.00003 0.00075 -0.00006
F27 -0.00243 -0.00074 -0.00464
F28 -0.00296 0.00628 0.00247
Mg1 -0.00056 0.00011 -0.00002
Mg2 -0.00018 -0.00209 0.00018
Mg3 -0.00021 -0.00033 -0.00008
Mg4 0.00022 0.00241 0.00058
Mg5 0.00044 0.00128 0.00043
Mg6 0.00055 -0.00148 0.00066
Mg7 -0.00054 0.01046 -0.00039
Mg8 0.00106 -0.00664 -0.01580
Mg9 -0.00270 -0.00168 -0.00576
Mg10 -0.00055 -0.00598 -0.00126
Sn1 0.00781 0.02621 0.00851
Sn2 -0.00365 -0.00811 0.01999
Sn3 0.00298 -0.00761 0.00967
Sn4 -0.00217 -0.01014 0.00181
Sn5 0.00228 -0.01826 0.00317
Sn6 0.00267 -0.01887 -0.00230
Sn7 -0.00157 -0.01907 0.00275
Sn8 0.02180 0.21765 -0.03216

Sn8 moved by 0.00138 0.00004 0.01494
O1 -0.00241 0.00186 0.00356
O2 -0.00378 0.00023 0.00430
O3 0.01820 -0.03924 0.04273
O4 -0.03097 -0.01286 0.04195
F1 -0.00008 -0.00005 -0.00323
F2 -0.00006 -0.00042 -0.00334
F3 0.00002 0.00139 -0.00481
F4 -0.00004 -0.00178 -0.00347
F5 -0.00013 -0.00126 -0.00466
F6 0.00104 0.00029 -0.00270
F7 0.00187 0.00085 -0.00685
F8 -0.00059 -0.00238 -0.00551
F9 0.00521 -0.00944 0.01261
F10 0.00804 0.03681 0.04173
F11 0.00045 0.00289 0.00580
F12 -0.00152 0.00439 0.00120
F13 -0.00278 -0.00354 0.00079
F14 0.00007 0.00017 -0.00308
F15 0.00038 -0.00108 -0.00108
F16 -0.00045 -0.00221 -0.00070
F17 0.00061 0.00091 -0.00496
F18 0.00026 0.00012 -0.00394
F19 -0.00035 -0.00005 -0.00219
F20 -0.00015 0.00034 -0.00220
F21 0.00112 0.00196 -0.00304
F22 -0.00059 -0.00272 0.00709
F23 0.00007 0.00012 -0.00381
F24 -0.00277 0.00432 0.00301
F25 0.00446 -0.00342 0.00042
F26 0.00249 0.00193 0.00355
F27 0.00157 0.00818 -0.00019
F28 0.00330 -0.00450 0.00091
Mg1 -0.00018 0.00091 0.00522
Mg2 -0.00031 -0.00018 0.00419
Mg3 -0.00004 0.00141 0.00788
Mg4 -0.00005 -0.00116 0.00924
Mg5 0.00016 -0.00078 0.00718
Mg6 0.00032 0.00043 0.00566
Mg7 -0.00042 -0.00320 0.00965
Mg8 -0.00063 0.01417 0.01646
Mg9 0.00297 0.01099 0.00264
Mg10 -0.00056 -0.00235 -0.00141
Sn1 -0.00345 0.00650 0.01600
Sn2 -0.00280 -0.01767 0.01888
Sn3 0.00105 -0.01160 0.00160
Sn4 -0.00051 0.00071 -0.00216
Sn5 0.00290 -0.00205 -0.00824
Sn6 0.00100 -0.00322 -0.00773
Sn7 0.00793 -0.00403 -0.04130
Sn8 -0.00985 0.02929 -0.15368

Sn8 moved by -0.00138 -0.00004 -0.01494
O1 -0.00108 0.00107 -0.00563
O2 -0.00152 -0.00437 -0.00455
O3 -0.02146 0.03131 -0.04770
O4 0.03336 0.01878 -0.04391
F1 0.00031 -0.00041 0.00368
F2 0.00007 0.00081 0.00300
F3 -0.00044 -0.00070 0.00445
F4 -0.00042 0.00112 0.00434
F5 0.00060 -0.00012 0.00398
F6 0.00103 -0.00013 0.00235
F7 -0.00070 -0.00016 0.00730
F8 0.00168 0.00128 0.00560
F9 -0.00375 0.00894 -0.01293
F10 -0.00743 -0.03698 -0.04230
F11 -0.00035 -0.00337 -0.00456
F12 0.00411 -0.00634 -0.00276
F13 0.00229 0.00407 -0.00232
F14 -0.00027 0.00092 0.00263
F15 0.00011 0.00020 0.00089
F16 -0.00017 0.00087 0.00183
F17 0.00056 -0.00109 0.00473
F18 0.00011 -0.00028 0.00392
F19 -0.00001 -0.00002 0.00200
F20 -0.00007 0.00019 0.00208
F21 0.00147 0.00240 0.00118
F22 -0.00013 0.00036 -0.00441
F23 0.00001 -0.00113 0.00309
F24 0.00252 -0.00483 -0.00285
F25 0.00418 0.00884 -0.00199
F26 -0.00374 -0.00639 -0.00245
F27 -0.00232 -0.00837 0.00138
F28 -0.00225 0.00375 0.00014
Mg1 -0.00045 0.00006 -0.00569
Mg2 0.00019 0.00056 -0.00489
Mg3 0.00034 -0.00148 -0.00746
Mg4 -0.00007 0.00077 -0.00799
Mg5 0.00045 0.00054 -0.00703
Mg6 -0.00039 -0.00044 -0.00592
Mg7 0.00027 0.00163 -0.01049
Mg8 0.00037 -0.01236 -0.01728
Mg9 -0.00181 -0.00601 -0.00015
Mg10 -0.00153 0.00182 0.00048
Sn1 0.00214 -0.01005 -0.00866
Sn2 -0.00040 0.02072 -0.01784
Sn3 0.00126 0.01353 -0.00301
Sn4 -0.00119 -0.00274 0.00299
Sn5 -0.00076 0.00589 0.00779
Sn6 0.00206 0.00117 0.00806
Sn7 -0.01258 0.00563 0.04278
Sn8 0.00585 -0.02948 0.15411
```

### The modes' shifts

Each relaxed mode's eigenvector was applied to the two cells' dynamical matrices, which gives its frequency in each to first order and keeps the modes paired. The bulk modulus from the two cells is 1.1408/0.02400 = 47.5 GPa. For the highest mode the slope is (602.20 − 594.84)/1.1408 = 6.45 cm⁻¹ per GPa, and its Grüneisen parameter, the modulus times the slope over the frequency, is 47.5 × 6.45/598.7 = 0.51. An error bar is half the difference between the slopes from squeezing and from stretching, so it holds both the noise and the curvature.

| cm⁻¹ | Symmetry | Squeezed | Stretched | Slope (cm⁻¹ per GPa) | Grüneisen parameter | Kinetic energy and motion |
| --- | --- | --- | --- | --- | --- | --- |
| 38.27 | A | 38.62 | 38.32 | 0.26 ± 0.35 | 0.33 | Sn 46%, F 37% |
| 42.06 | A | 42.41 | 42.31 | 0.09 ± 0.53 | 0.10 | Sn 61%, F 27% |
| 50.13 | A | 50.69 | 49.85 | 0.73 ± 0.23 | 0.70 | Sn 68%, F 19% |
| 52.69 | A | 53.53 | 52.03 | 1.32 ± 0.11 | 1.19 | Sn 70%, F 24% |
| 55.84 | A | 56.75 | 55.25 | 1.31 ± 0.24 | 1.12 | Sn 43%, F 37%, Mg 16% |
| 61.65 | A | 63.07 | 62.41 | 0.58 ± 1.91 | 0.45 | F 45%, Sn 37% |
| 64.63 | A | 69.11 | 61.13 | 6.99 ± 0.66 | 5.14 | Sn 59%, F 38% |
| 67.29 | A | 68.02 | 66.72 | 1.13 ± 0.11 | 0.80 | Sn 75%, F 16% |
| 68.67 | A | 70.12 | 67.51 | 2.29 ± 0.19 | 1.58 | Sn 72%, F 24% |
| 71.92 | A | 72.97 | 71.10 | 1.64 ± 0.16 | 1.08 | Sn 64%, F 27% |
| 75.30 | A | 76.21 | 74.60 | 1.41 ± 0.15 | 0.89 | Sn 63%, F 29% |
| 78.11 | A | 79.12 | 77.31 | 1.59 ± 0.14 | 0.97 | Sn 50%, F 41% |
| 82.59 | A | 83.94 | 81.52 | 2.12 ± 0.18 | 1.22 | Sn 68%, F 20% |
| 86.73 | A | 87.03 | 86.63 | 0.35 ± 0.18 | 0.19 | F 49%, Sn 41% |
| 88.32 | A | 90.95 | 86.68 | 3.75 ± 0.76 | 2.02 | Sn 64%, F 30% |
| 93.61 | A | 94.99 | 92.42 | 2.25 ± 0.12 | 1.14 | F 53%, Sn 40% |
| 95.28 | A | 96.77 | 94.00 | 2.43 ± 0.12 | 1.21 | Sn 54%, F 39% |
| 95.67 | A | 97.33 | 94.26 | 2.69 ± 0.14 | 1.34 | Sn 51%, F 41% |
| 97.56 | A | 98.83 | 96.44 | 2.10 ± 0.07 | 1.02 | F 45%, Sn 43% |
| 103.87 | A | 103.93 | 103.95 | -0.02 ± 0.13 | -0.01 | F 55%, Sn 34% |
| 106.54 | A | 107.88 | 105.37 | 2.20 ± 0.09 | 0.98 | F 51%, Sn 36% |
| 110.11 | A | 113.36 | 107.39 | 5.23 ± 0.32 | 2.26 | Sn 65%, F 26% |
| 110.77 | A | 110.80 | 110.82 | -0.01 ± 0.07 | -0.01 | Sn 50%, F 46% |
| 118.44 | A | 119.38 | 117.65 | 1.51 ± 0.09 | 0.61 | F 56%, Sn 34% |
| 119.48 | A | 120.91 | 118.23 | 2.35 ± 0.09 | 0.93 | F 50%, Sn 43% |
| 123.60 | A | 123.81 | 123.48 | 0.28 ± 0.07 | 0.11 | F 65%, Mg 23% |
| 125.53 | A | 126.22 | 124.96 | 1.11 ± 0.08 | 0.42 | F 56%, Mg 22%, Sn 22% |
| 127.52 | A | 128.28 | 126.90 | 1.21 ± 0.09 | 0.45 | F 50%, Sn 40% |
| 130.81 | A | 131.77 | 130.11 | 1.46 ± 0.19 | 0.53 | F 60%, Sn 27% |
| 132.30 | A | 133.12 | 131.55 | 1.38 ± 0.03 | 0.50 | F 64%, Sn 27% |
| 135.19 | A | 135.65 | 134.89 | 0.67 ± 0.12 | 0.24 | F 67%, Sn 19% |
| 138.84 | A | 139.22 | 138.65 | 0.50 ± 0.17 | 0.17 | F 68%, Sn 18% |
| 139.35 | A | 140.69 | 138.47 | 1.95 ± 0.35 | 0.67 | F 73% |
| 146.53 | A | 146.98 | 146.16 | 0.72 ± 0.05 | 0.23 | F 69%, Sn 19% |
| 147.16 | A | 147.88 | 146.58 | 1.14 ± 0.09 | 0.37 | F 63%, Sn 21% |
| 150.12 | A | 149.93 | 150.34 | -0.36 ± 0.05 | -0.11 | F 76%, Mg 18% |
| 152.97 | A | 154.99 | 151.31 | 3.23 ± 0.23 | 1.00 | F 68%, Sn 17% |
| 155.94 | A | 156.38 | 155.64 | 0.65 ± 0.11 | 0.20 | F 71% |
| 158.25 | A | 159.08 | 157.50 | 1.39 ± 0.03 | 0.42 | F 58%, Sn 29% |
| 161.81 | A | 162.58 | 161.15 | 1.25 ± 0.07 | 0.37 | F 62%, Sn 22%, Mg 16% |
| 167.54 | A | 168.33 | 166.81 | 1.33 ± 0.02 | 0.38 | F 71%, Sn 17% |
| 169.95 | A | 171.27 | 168.82 | 2.14 ± 0.10 | 0.60 | F 56%, O 27% |
| 172.73 | A | 173.13 | 172.35 | 0.68 ± 0.01 | 0.19 | F 75% |
| 177.37 | A | 178.60 | 176.27 | 2.05 ± 0.05 | 0.55 | F 47%, Sn 22%, O 21% |
| 178.69 | A | 179.69 | 177.80 | 1.65 ± 0.06 | 0.44 | F 62%, Sn 24% |
| 180.92 | A | 182.06 | 179.88 | 1.91 ± 0.04 | 0.50 | F 72%, Sn 22% |
| 183.47 | A | 184.55 | 182.53 | 1.77 ± 0.08 | 0.46 | F 53%, Sn 28% |
| 184.77 | A | 185.12 | 184.45 | 0.59 ± 0.01 | 0.15 | F 66%, Mg 18%, Sn 16% |
| 188.29 | A | 189.14 | 187.53 | 1.41 ± 0.04 | 0.36 | F 62%, Mg 31% |
| 191.26 | A | 193.15 | 189.56 | 3.14 ± 0.08 | 0.78 | F 75% |
| 196.32 | A | 197.57 | 195.15 | 2.13 ± 0.01 | 0.51 | F 67%, Sn 20% |
| 200.75 | A | 201.23 | 200.42 | 0.71 ± 0.11 | 0.17 | F 52%, Mg 25%, Sn 20% |
| 202.54 | A | 204.94 | 200.37 | 4.01 ± 0.08 | 0.94 | F 69%, Mg 20% |
| 206.30 | A | 208.23 | 204.51 | 3.26 ± 0.02 | 0.75 | F 72%, Mg 22% |
| 207.65 | A | 209.12 | 206.38 | 2.40 ± 0.13 | 0.55 | F 56%, Sn 23%, Mg 17% |
| 213.26 | A | 214.78 | 211.86 | 2.57 ± 0.04 | 0.57 | F 64%, Mg 17% |
| 217.33 | A | 218.27 | 216.43 | 1.62 ± 0.01 | 0.35 | F 76% |
| 219.65 | A | 220.98 | 218.53 | 2.15 ± 0.12 | 0.46 | Sn 51%, F 34% |
| 222.06 | A | 223.70 | 220.50 | 2.80 ± 0.01 | 0.60 | F 63%, Sn 24% |
| 225.94 | A | 227.99 | 224.07 | 3.44 ± 0.08 | 0.72 | F 59%, Sn 26% |
| 227.67 | A | 229.79 | 225.69 | 3.60 ± 0.02 | 0.75 | F 80% |
| 229.05 | A | 231.59 | 226.74 | 4.24 ± 0.09 | 0.88 | F 73% |
| 233.92 | A | 234.97 | 232.90 | 1.82 ± 0.03 | 0.37 | F 79% |
| 238.57 | A | 240.74 | 236.53 | 3.69 ± 0.01 | 0.74 | F 74% |
| 243.70 | A | 245.41 | 242.11 | 2.89 ± 0.04 | 0.56 | F 73%, Mg 16% |
| 244.93 | A | 246.62 | 243.34 | 2.87 ± 0.01 | 0.56 | F 79%, Mg 16% |
| 248.98 | A | 250.96 | 247.12 | 3.36 ± 0.01 | 0.64 | F 67%, Mg 20% |
| 250.17 | A | 253.33 | 247.10 | 5.46 ± 0.09 | 1.04 | F 81% |
| 251.03 | A | 254.09 | 248.16 | 5.20 ± 0.02 | 0.99 | F 75% |
| 255.09 | A | 257.07 | 253.24 | 3.35 ± 0.03 | 0.63 | F 73%, Mg 19% |
| 261.79 | A | 263.55 | 260.19 | 2.94 ± 0.06 | 0.53 | F 67%, Mg 15% |
| 265.76 | A | 267.76 | 263.82 | 3.46 ± 0.04 | 0.62 | F 71%, Mg 22% |
| 266.04 | A | 269.03 | 263.12 | 5.19 ± 0.09 | 0.93 | F 76%, Mg 17% |
| 272.41 | A | 274.84 | 270.06 | 4.19 ± 0.06 | 0.73 | F 86% |
| 274.17 | A | 276.25 | 272.11 | 3.62 ± 0.08 | 0.63 | F 67%, Mg 23% |
| 281.05 | A | 284.01 | 278.13 | 5.16 ± 0.12 | 0.87 | F 60%, Mg 37% |
| 283.83 | A | 286.74 | 281.04 | 5.00 ± 0.04 | 0.84 | F 77% |
| 286.20 | A | 289.30 | 283.15 | 5.39 ± 0.12 | 0.90 | F 82% |
| 290.64 | A | 293.15 | 288.23 | 4.32 ± 0.04 | 0.71 | F 49%, Mg 36% |
| 293.00 | A | 295.34 | 290.75 | 4.02 ± 0.05 | 0.65 | F 51%, Mg 24%, O 19% |
| 296.04 | A | 299.38 | 292.76 | 5.80 ± 0.12 | 0.93 | F 62%, Mg 34% |
| 300.67 | A | 304.17 | 297.48 | 5.87 ± 0.12 | 0.93 | F 41%, Mg 28%, O 24% |
| 304.26 | A | 306.32 | 302.27 | 3.55 ± 0.03 | 0.55 | F 66%, Mg 28% |
| 307.28 | A | 309.55 | 305.16 | 3.85 ± 0.01 | 0.60 | F 56%, Mg 34% |
| 311.10 | A | 314.04 | 308.52 | 4.83 ± 0.17 | 0.74 | F 48%, O 24%, Mg 22% |
| 312.79 | A | 315.95 | 309.69 | 5.49 ± 0.12 | 0.83 | F 71%, Mg 25%; stretches Mg–F |
| 313.47 | A | 316.47 | 310.51 | 5.23 ± 0.12 | 0.79 | F 74%, Mg 21%; stretches Mg–F |
| 315.66 | A | 318.81 | 312.54 | 5.50 ± 0.13 | 0.83 | F 65%, Mg 32%; stretches Mg–F |
| 316.59 | A | 319.76 | 313.46 | 5.52 ± 0.13 | 0.83 | F 73%, Mg 25% |
| 324.02 | A | 326.51 | 321.56 | 4.34 ± 0.11 | 0.64 | F 61%, Mg 32% |
| 325.83 | A | 328.00 | 323.69 | 3.78 ± 0.09 | 0.55 | F 63%, Mg 30% |
| 330.95 | A | 333.66 | 328.28 | 4.72 ± 0.11 | 0.68 | F 78%, Mg 20%; stretches Mg–F |
| 335.92 | A | 337.75 | 334.07 | 3.22 ± 0.12 | 0.46 | F 50%, Mg 46% |
| 338.52 | A | 340.91 | 336.21 | 4.12 ± 0.05 | 0.58 | F 61%, Mg 30% |
| 343.42 | A | 346.21 | 340.67 | 4.86 ± 0.11 | 0.67 | F 68%, Mg 29%; stretches Mg–F |
| 355.17 | A | 358.16 | 352.28 | 5.15 ± 0.07 | 0.69 | F 50%, Mg 36% |
| 358.34 | A | 362.12 | 354.59 | 6.60 ± 0.16 | 0.88 | F 59%, Mg 38%; stretches Mg–F |
| 359.38 | A | 362.45 | 356.34 | 5.35 ± 0.14 | 0.71 | Mg 49%, F 47%; stretches Mg–F |
| 363.74 | A | 367.00 | 360.52 | 5.68 ± 0.14 | 0.74 | F 68%, Mg 31%; stretches Mg–F |
| 365.58 | A | 369.62 | 361.58 | 7.04 ± 0.17 | 0.92 | F 64%, Mg 34%; stretches Mg–F |
| 367.31 | A | 370.84 | 363.82 | 6.15 ± 0.16 | 0.80 | F 71%, Mg 27%; stretches Mg–F |
| 370.68 | A | 374.76 | 366.63 | 7.12 ± 0.19 | 0.91 | F 55%, Mg 44%; stretches Mg–F |
| 373.39 | A | 375.96 | 370.88 | 4.45 ± 0.08 | 0.57 | F 66%, Mg 32%; stretches Mg–F |
| 381.65 | A | 386.59 | 376.77 | 8.61 ± 0.21 | 1.07 | F 57%, Mg 41%; stretches Mg–F |
| 386.91 | A | 391.30 | 382.52 | 7.70 ± 0.23 | 0.95 | F 56%, Mg 42%; stretches Mg–F |
| 390.50 | A | 394.26 | 386.76 | 6.57 ± 0.19 | 0.80 | Mg 52%, F 45%; stretches Mg–F |
| 392.57 | A | 397.05 | 388.14 | 7.80 ± 0.20 | 0.94 | F 61%, Mg 36%; stretches Mg–F |
| 402.33 | A | 406.80 | 397.88 | 7.82 ± 0.21 | 0.92 | F 65%, Mg 34%; stretches Mg–F |
| 405.14 | A | 408.56 | 401.73 | 5.99 ± 0.17 | 0.70 | F 57%, Mg 38%; stretches Mg–F |
| 409.20 | A | 412.26 | 406.12 | 5.38 ± 0.19 | 0.63 | F 67%, Mg 22%; stretches Mg–F |
| 412.21 | A | 416.10 | 408.33 | 6.81 ± 0.21 | 0.79 | F 52%, Mg 42%; stretches Mg–F |
| 414.07 | A | 417.78 | 410.35 | 6.52 ± 0.22 | 0.75 | F 63%, Mg 32%; stretches Mg–F |
| 418.46 | A | 423.49 | 413.48 | 8.77 ± 0.23 | 1.00 | F 49%, Mg 45%; stretches Mg–F |
| 424.22 | A | 428.22 | 420.22 | 7.01 ± 0.22 | 0.79 | F 49%, Mg 45%; stretches Mg–F |
| 425.60 | A | 430.17 | 421.05 | 7.99 ± 0.22 | 0.89 | F 49%, Mg 43%; stretches Mg–F |
| 429.03 | A | 431.23 | 426.76 | 3.91 ± 0.18 | 0.43 | F 49%, Mg 31%, O 18%; stretches Mg–F |
| 430.04 | A | 432.97 | 427.04 | 5.20 ± 0.22 | 0.57 | F 42%, Mg 33%, O 23%; stretches Mg–F |
| 432.23 | A | 436.65 | 427.80 | 7.76 ± 0.24 | 0.85 | F 53%, Mg 28%, O 18%; stretches Mg–F |
| 435.26 | A | 438.20 | 432.16 | 5.29 ± 0.30 | 0.58 | O 52%, F 33%; stretches Mg–F |
| 441.59 | A | 444.50 | 438.45 | 5.31 ± 0.36 | 0.57 | O 40%, F 38%, Mg 19%; stretches Mg–F |
| 443.83 | A | 447.06 | 440.57 | 5.68 ± 0.20 | 0.61 | F 58%, Mg 25%; stretches Mg–F |
| 445.88 | A | 450.32 | 441.30 | 7.91 ± 0.36 | 0.84 | F 53%, O 22%, Mg 22%; stretches Mg–F |
| 448.80 | A | 450.60 | 446.87 | 3.26 ± 0.21 | 0.35 | F 69%, Mg 15%; stretches Mg–F and Sn–F |
| 453.82 | A | 459.25 | 448.43 | 9.49 ± 0.24 | 0.99 | F 72%, Mg 22%; stretches Mg–F |
| 458.38 | A | 463.01 | 453.67 | 8.19 ± 0.31 | 0.85 | F 63%, Mg 24%; stretches Mg–F |
| 462.26 | A | 468.20 | 456.34 | 10.40 ± 0.29 | 1.07 | F 72%, Mg 25%; stretches Mg–F |
| 462.76 | A | 467.35 | 458.09 | 8.12 ± 0.30 | 0.83 | F 56%, Mg 26%, O 16%; stretches Mg–F |
| 466.12 | A | 471.28 | 460.99 | 9.02 ± 0.24 | 0.92 | F 60%, Mg 37%; stretches Mg–F |
| 472.94 | A | 479.44 | 466.49 | 11.35 ± 0.30 | 1.14 | F 59%, Mg 36%; stretches Mg–F |
| 476.95 | A | 480.98 | 472.88 | 7.10 ± 0.24 | 0.71 | F 52%, Mg 33%; stretches Mg–F |
| 478.91 | A | 485.17 | 472.71 | 10.92 ± 0.27 | 1.08 | F 59%, Mg 38%; stretches Mg–F |
| 484.82 | A | 490.93 | 478.67 | 10.75 ± 0.35 | 1.05 | F 53%, Mg 34%; stretches Mg–F |
| 489.77 | A | 493.82 | 485.74 | 7.08 ± 0.20 | 0.69 | F 63%, Mg 30%; stretches Mg–F |
| 494.49 | A | 499.61 | 489.32 | 9.02 ± 0.30 | 0.87 | F 60%, Mg 31%; stretches Mg–F |
| 498.11 | A | 501.55 | 494.59 | 6.10 ± 0.26 | 0.58 | O 42%, F 42%; stretches Mg–F |
| 503.83 | A | 507.61 | 499.95 | 6.72 ± 0.29 | 0.63 | F 52%, O 31%; stretches Mg–F |
| 511.85 | A | 516.94 | 506.80 | 8.89 ± 0.24 | 0.83 | F 76%; stretches Mg–F |
| 514.04 | A | 520.62 | 507.48 | 11.52 ± 0.33 | 1.07 | F 62%, Mg 31%; stretches Mg–F |
| 528.43 | A | 531.91 | 524.86 | 6.18 ± 0.26 | 0.56 | F 53%, O 22%, Mg 22%; stretches Mg–F |
| 536.43 | A | 541.56 | 531.35 | 8.94 ± 0.23 | 0.79 | F 60%, Mg 35%; stretches Mg–F |
| 545.03 | A | 550.42 | 539.55 | 9.53 ± 0.36 | 0.83 | F 39%, Mg 30%, O 28%; stretches Mg–F |
| 548.07 | A | 552.18 | 543.81 | 7.34 ± 0.35 | 0.64 | O 58%, F 24% |
| 556.34 | A | 563.16 | 549.55 | 11.93 ± 0.33 | 1.02 | F 62%, Mg 34%; stretches Mg–F |
| 575.05 | A | 580.73 | 569.30 | 10.02 ± 0.37 | 0.83 | F 45%, Mg 31%, O 22%; stretches Mg–F |
| 577.00 | A | 580.34 | 573.48 | 6.01 ± 0.35 | 0.50 | O 54%, F 23%, Mg 19%; stretches Mg–F |
| 596.18 | A | 600.57 | 591.31 | 8.12 ± 0.66 | 0.65 | O 77% |
| 598.72 | A | 602.20 | 594.84 | 6.45 ± 0.55 | 0.51 | O 71%, F 16% |

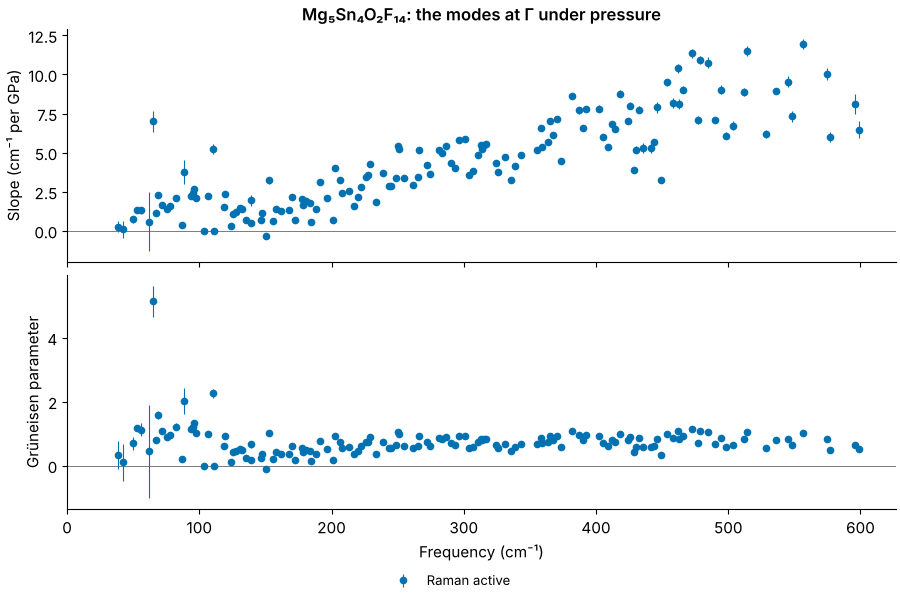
The slope with pressure (top) and the Grüneisen parameter (bottom) of each mode at Γ of ordering F1-1 (P1). An error bar is half the difference between the slopes from squeezing and from stretching.

The error bars are numerical, and rounded up. They leave out the functional's own error, which is usually the larger, and all effects of temperature.


```
Our DFT code, r²SCAN+rVV10, the forces in the squeezed cell: 50 atoms (P1 at rest), 4×3×2 k-points, 500 eV, 4 s (median of 301 runs) on one NVIDIA H100 GPU
Our DFT code, r²SCAN+rVV10, the forces in the stretched cell: 50 atoms (P1 at rest), 4×3×2 k-points, 500 eV, 4 s (median of 301 runs) on one NVIDIA H100 GPU
```

## Thermal expansion and heat capacity of polymorph F1

The phonons here are calculated in the learned interatomic potential that was used for the structure search.

A harmonic crystal doesn't expand. A real one does because its frequencies change with strain, so that straining it can lower the phonons' free energy at the cost of some elastic energy. Two routes are taken. The first expands to first order about the static structure, which gives every direction. The second finds the least of the free energy over several volumes, which also gives the bulk modulus against temperature, but it keeps the static shape of the cell at each volume. Neither includes the change of frequency that the phonons' own amplitudes bring.

Polymorph F1 is an ensemble of orderings. The values are for ordering F1-1 (P1, 50 atoms) and ordering F1-4 (P1, 50 atoms), which stand for 87% and 13% of its weight at 300 K, each for itself and for any uncalculated orderings that are assigned to it. Its values are their averages with those weights, scaled to add up to one, at every temperature, and a spread is their weighted standard deviation. Each is a periodic ordering, so disorder within a crystal isn't included.

### Ordering F1-1

The ordering (P1, 50 atoms) was taken from DFT and relaxed again in the learned potential, since phonons need a structure at rest in the forces that are used. Its volume went from 13.688 to 13.846 Å³ per atom, a change of 1.2%, and the furthest that an atom moved within the cell was 0.136 Å. The conventional cell is then a = 5.430, b = 9.799 and c = 13.066 Å, with α = 89.8°, β = 84.8° and γ = 90.0°.

The force constants come from moving each of the 50 atoms of the primitive cell by ±0.02 Å along three axes, in a supercell of 3100 atoms whose shortest repeat is 37.3 Å. On a mesh of 12×6×4 wave vectors, which avoids Γ, the frequencies reach 18.91 THz and average 8.48 THz. The lowest is 0.16 THz, so none is imaginary.

The mesh's modes are spread as follows, per atom of the crystal. Each mode is divided among the elements by their shares of its kinetic energy.

| Frequency (THz) | All | O | F | Mg | Sn |
| --- | --- | --- | --- | --- | --- |
| 0.00 to 0.63 | 0.0021 | 0.0001 | 0.0006 | 0.0002 | 0.0012 |
| 0.63 to 1.26 | 0.0238 | 0.0010 | 0.0060 | 0.0016 | 0.0152 |
| 1.26 to 1.89 | 0.1119 | 0.0048 | 0.0224 | 0.0048 | 0.0799 |
| 1.89 to 2.52 | 0.1329 | 0.0054 | 0.0310 | 0.0059 | 0.0906 |
| 2.52 to 3.15 | 0.1363 | 0.0045 | 0.0496 | 0.0100 | 0.0721 |
| 3.15 to 3.78 | 0.1382 | 0.0039 | 0.0681 | 0.0145 | 0.0516 |
| 3.78 to 4.41 | 0.1487 | 0.0041 | 0.0999 | 0.0199 | 0.0248 |
| 4.41 to 5.04 | 0.1582 | 0.0055 | 0.1096 | 0.0196 | 0.0235 |
| 5.04 to 5.67 | 0.1606 | 0.0090 | 0.1031 | 0.0221 | 0.0264 |
| 5.67 to 6.30 | 0.1343 | 0.0038 | 0.0912 | 0.0209 | 0.0183 |
| 6.30 to 6.94 | 0.1499 | 0.0058 | 0.0997 | 0.0214 | 0.0229 |
| 6.94 to 7.57 | 0.1294 | 0.0090 | 0.0911 | 0.0189 | 0.0105 |
| 7.57 to 8.20 | 0.1340 | 0.0090 | 0.0975 | 0.0210 | 0.0066 |
| 8.20 to 8.83 | 0.1065 | 0.0093 | 0.0688 | 0.0242 | 0.0042 |
| 8.83 to 9.46 | 0.1153 | 0.0107 | 0.0668 | 0.0324 | 0.0054 |
| 9.46 to 10.09 | 0.1146 | 0.0025 | 0.0724 | 0.0362 | 0.0035 |
| 10.09 to 10.72 | 0.0933 | 0.0015 | 0.0563 | 0.0329 | 0.0026 |
| 10.72 to 11.35 | 0.1015 | 0.0009 | 0.0618 | 0.0369 | 0.0019 |
| 11.35 to 11.98 | 0.0947 | 0.0011 | 0.0568 | 0.0356 | 0.0013 |
| 11.98 to 12.61 | 0.1018 | 0.0030 | 0.0605 | 0.0370 | 0.0013 |
| 12.61 to 13.24 | 0.1232 | 0.0117 | 0.0698 | 0.0398 | 0.0018 |
| 13.24 to 13.87 | 0.1329 | 0.0200 | 0.0758 | 0.0348 | 0.0024 |
| 13.87 to 14.50 | 0.1008 | 0.0121 | 0.0603 | 0.0260 | 0.0024 |
| 14.50 to 15.13 | 0.0871 | 0.0138 | 0.0499 | 0.0217 | 0.0017 |
| 15.13 to 15.76 | 0.0839 | 0.0173 | 0.0455 | 0.0193 | 0.0017 |
| 15.76 to 16.39 | 0.0524 | 0.0094 | 0.0264 | 0.0156 | 0.0010 |
| 16.39 to 17.02 | 0.0529 | 0.0188 | 0.0193 | 0.0132 | 0.0015 |
| 17.02 to 17.65 | 0.0417 | 0.0171 | 0.0134 | 0.0097 | 0.0015 |
| 17.65 to 18.28 | 0.0296 | 0.0201 | 0.0051 | 0.0028 | 0.0016 |
| 18.28 to 18.91 | 0.0075 | 0.0048 | 0.0014 | 0.0009 | 0.0004 |

#### Heat capacity and entropy

With x = hν/kT, a mode adds k·x²eˣ/(eˣ − 1)² to the heat capacity, k[x/(eˣ − 1) − ln(1 − e⁻ˣ)] to the entropy, and hν/2 + kT ln(1 − e⁻ˣ) to the free energy. These are averaged over the mesh, and given per atom. The mean square frequency is 92.46 THz², which corresponds to a Debye temperature of (h/k)·√(5⟨ν²⟩/3) = 596 K.

| T (K) | Free energy (meV) | Energy (meV) | Entropy (k) | Cv (k) | Cv (J/(g K)) |
| --- | --- | --- | --- | --- | --- |
| 0 | 52.59 | 52.59 | 0.0000 | 0.0000 | 0.0000 |
| 30 | 52.53 | 52.75 | 0.0836 | 0.2046 | 0.0476 |
| 40 | 52.43 | 52.98 | 0.1615 | 0.3451 | 0.0802 |
| 50 | 52.25 | 53.34 | 0.2542 | 0.4923 | 0.1144 |
| 75 | 51.42 | 54.80 | 0.5235 | 0.8572 | 0.1992 |
| 100 | 49.98 | 57.02 | 0.8169 | 1.1927 | 0.2772 |
| 125 | 47.89 | 59.91 | 1.1155 | 1.4867 | 0.3455 |
| 150 | 45.17 | 63.39 | 1.4092 | 1.7351 | 0.4033 |
| 200 | 37.89 | 71.72 | 1.9629 | 2.1067 | 0.4896 |
| 250 | 28.34 | 81.36 | 2.4612 | 2.3515 | 0.5465 |
| 300 | 16.76 | 91.87 | 2.9053 | 2.5142 | 0.5843 |
| 350 | 3.37 | 102.95 | 3.3017 | 2.6253 | 0.6102 |
| 400 | −11.63 | 114.44 | 3.6576 | 2.7035 | 0.6283 |
| 450 | −28.10 | 126.22 | 3.9795 | 2.7603 | 0.6415 |
| 500 | −45.89 | 138.21 | 4.2726 | 2.8025 | 0.6514 |
| 600 | −84.99 | 162.62 | 4.7891 | 2.8597 | 0.6647 |
| 700 | −128.22 | 187.43 | 5.2328 | 2.8955 | 0.6730 |
| 800 | −175.02 | 212.49 | 5.6211 | 2.9193 | 0.6785 |
| 900 | −224.97 | 237.73 | 5.9659 | 2.9358 | 0.6823 |
| 1000 | −277.74 | 263.08 | 6.2759 | 2.9478 | 0.6851 |

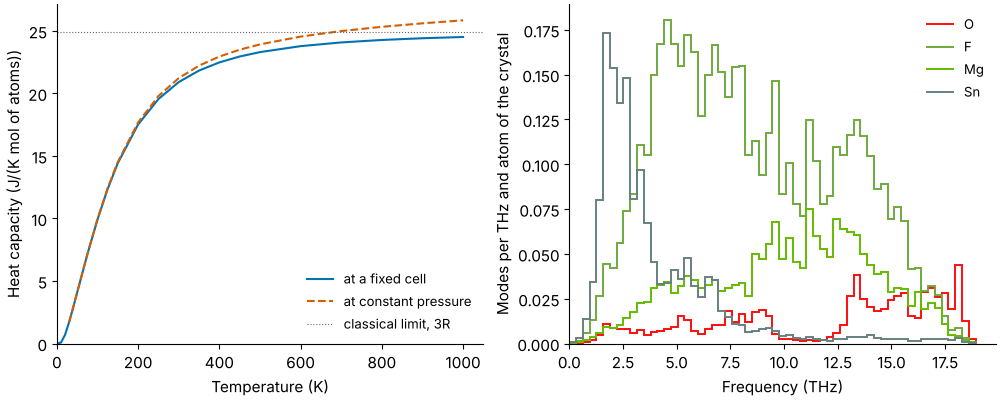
The lattice's heat capacity in ordering F1-1 (left), and the density of the phonons from which it comes, divided among the elements by their shares of each mode's kinetic energy (right).

#### Stiffness

The cell was strained by ±0.6% in each of the six Voigt directions, with shears as engineering strains, and its atoms were relaxed each time. x, y and z are the Cartesian axes in which the conventional cell's unit vectors are a = (1.000, 0.000, 0.000), b = (0.000, 1.000, 0.000), c = (0.091, 0.003, 0.996). Stresses are in GPa, and positive in tension.

| Strain | xx | yy | zz | yz | xz | xy | Energy (meV/atom) | Largest shift (Å) |
| --- | --- | --- | --- | --- | --- | --- | --- | --- |
| +xx | 0.628 | 0.161 | 0.080 | 0.003 | −0.025 | 0.042 | 0.167 | 0.048 |
| −xx | −0.656 | −0.180 | −0.103 | −0.001 | 0.025 | −0.036 | 0.172 | 0.030 |
| +yy | 0.160 | 0.470 | 0.130 | −0.005 | 0.013 | 0.037 | 0.127 | 0.062 |
| −yy | −0.178 | −0.507 | −0.163 | 0.006 | −0.011 | −0.030 | 0.130 | 0.037 |
| +zz | 0.087 | 0.139 | 0.470 | −0.007 | −0.015 | 0.036 | 0.125 | 0.067 |
| −zz | −0.101 | −0.159 | −0.504 | 0.008 | 0.015 | −0.034 | 0.134 | 0.059 |
| +yz | 0.001 | −0.008 | −0.012 | 0.189 | 0.013 | −0.010 | 0.049 | 0.014 |
| −yz | −0.006 | 0.001 | −0.002 | −0.186 | −0.012 | 0.014 | 0.049 | 0.013 |
| +xz | −0.028 | 0.008 | −0.025 | 0.013 | 0.106 | 0.005 | 0.028 | 0.026 |
| −xz | 0.024 | −0.013 | 0.015 | −0.011 | −0.104 | −0.002 | 0.030 | 0.031 |
| +xy | 0.035 | 0.029 | 0.033 | −0.010 | 0.003 | 0.234 | 0.064 | 0.016 |
| −xy | −0.043 | −0.037 | −0.043 | 0.012 | −0.002 | −0.230 | 0.060 | 0.022 |

Each column of the stiffness is the difference between two such stresses over 0.012. So C₁₁ = (0.628 − (−0.656))/0.012 = 107.0 GPa. Making the matrix symmetric and giving it the relaxed structure's symmetry changes no entry by more than 0.4 GPa.

| C (GPa) | xx | yy | zz | yz | xz | xy |
| --- | --- | --- | --- | --- | --- | --- |
| xx | 107.0 | 28.3 | 15.4 | 0.5 | −4.2 | 6.5 |
| yy | 28.3 | 81.5 | 24.6 | −0.8 | 1.9 | 5.6 |
| zz | 15.4 | 24.6 | 81.1 | −1.1 | −2.9 | 6.1 |
| yz | 0.5 | −0.8 | −1.1 | 31.2 | 2.0 | −1.9 |
| xz | −4.2 | 1.9 | −2.9 | 2.0 | 17.4 | 0.6 |
| xy | 6.5 | 5.6 | 6.1 | −1.9 | 0.6 | 38.7 |

Its least eigenvalue is 16.5 GPa, so it resists every strain. Its inverse is the compliance S, and one over the sum of S's upper left nine entries is the static bulk modulus under even pressure, 43.4 GPa.

#### Grüneisen parameters

The force constants were calculated again in each of the twelve strained cells. A mode with eigenvector e and angular frequency ω then has γᵢ = −⟨e|∂D/∂εᵢ|e⟩/(2ω²) = −∂ln ω/∂εᵢ, where D is the dynamical matrix, and its volume parameter is the mean of γ along x, y and z. The optical modes at Γ are these. Modes within 0.005 THz share their mean. No separate long-range electric term is added to the phonons, so the splitting of longitudinal from transverse optical modes is missing at Γ and rough near it.

| Mode | THz | Mostly | γ xx | γ yy | γ zz | γ volume |
| --- | --- | --- | --- | --- | --- | --- |
| 4 | 1.12 | Sn 47% | 13.41 | 15.92 | 15.06 | 14.80 |
| 5 | 1.33 | Sn 43% | −0.85 | 0.05 | −1.95 | −0.92 |
| 6 | 1.55 | Sn 62% | 2.10 | 3.29 | 2.98 | 2.79 |
| 7 | 1.57 | Sn 62% | 0.64 | 0.79 | 1.97 | 1.13 |
| 8 | 1.69 | Sn 56% | −0.17 | 1.44 | 1.53 | 0.93 |
| 9 | 1.74 | Sn 45% | 9.23 | 9.64 | 10.83 | 9.90 |
| 10 | 1.96 | Sn 77% | 1.11 | 1.65 | 1.88 | 1.55 |
| 11 | 2.04 | Sn 71% | 1.51 | 0.45 | 1.39 | 1.11 |
| 12 | 2.13 | Sn 68% | −0.16 | 0.30 | −0.33 | −0.06 |
| 13 | 2.18 | Sn 68% | 1.03 | 1.19 | 1.01 | 1.08 |
| 14 | 2.28 | Sn 61% | 1.61 | 1.32 | 0.65 | 1.20 |
| 15 | 2.35 | Sn 50% | 0.55 | 0.69 | 0.54 | 0.60 |
| 16 | 2.52 | Sn 70% | 0.62 | 1.27 | 2.03 | 1.31 |
| 17 | 2.62 | Sn 62% | 1.86 | 2.25 | 2.18 | 2.10 |
| 18 | 2.68 | F 47% | 1.14 | 0.69 | 0.06 | 0.63 |
| 19 | 2.76 | F 52% | 2.45 | 2.66 | 1.47 | 2.19 |
| 20 | 2.83 | F 47% | 1.77 | 1.89 | 1.94 | 1.87 |
| 21 | 2.90 | Sn 60% | 0.18 | 0.60 | 0.29 | 0.36 |
| 22 | 3.01 | F 48% | 0.80 | 0.54 | 1.97 | 1.10 |
| 23 | 3.17 | Sn 47% | 0.66 | 0.97 | 1.25 | 0.96 |
| 24 | 3.20 | Sn 51% | 0.57 | 1.28 | 1.75 | 1.20 |
| 25 | 3.27 | Sn 44% | 1.46 | 1.03 | 1.68 | 1.39 |
| 26 | 3.45 | F 57% | −0.30 | −0.09 | −0.51 | −0.30 |
| 27 | 3.55 | F 51% | 1.26 | 1.34 | 0.70 | 1.10 |
| 28 | 3.60 | F 47% | 1.32 | 0.13 | 0.27 | 0.57 |
| 29 | 3.80 | F 67% | 1.09 | −0.21 | −0.10 | 0.26 |
| 30 | 3.83 | F 57% | 0.36 | 0.46 | −0.05 | 0.26 |
| 31 | 3.87 | F 56% | 0.32 | 0.61 | 0.43 | 0.45 |
| 32 | 3.97 | F 61% | 0.33 | 0.36 | 0.37 | 0.35 |
| 33 | 4.00 | F 63% | 0.41 | 0.51 | 0.33 | 0.41 |
| 34 | 4.14 | F 72% | 0.69 | 0.29 | −0.29 | 0.23 |
| 35 | 4.20 | F 72% | 0.68 | 0.84 | 0.92 | 0.81 |
| 36 | 4.26 | F 69% | 0.03 | −0.01 | −0.19 | −0.06 |
| 37 | 4.46 | F 62% | 0.94 | 0.11 | −0.34 | 0.24 |
| 38 | 4.50 | F 71% | 0.32 | 0.36 | −0.34 | 0.11 |
| 39 | 4.54 | F 67% | 0.88 | 0.93 | 0.45 | 0.75 |
| 40 | 4.65 | F 72% | −0.37 | 0.27 | −0.24 | −0.11 |
| 41 | 4.76 | F 65% | 0.40 | 0.33 | −0.22 | 0.17 |
| 42 | 4.81 | F 62% | 0.28 | 0.36 | 0.14 | 0.26 |
| 43 | 4.95 | F 61% | 0.35 | 0.24 | 0.02 | 0.20 |
| 44 | 5.11 | F 69% | 0.32 | 0.24 | 0.01 | 0.19 |
| 45 | 5.15 | F 56% | 0.58 | 1.16 | 0.42 | 0.72 |
| 46 | 5.30 | F 74% | 0.21 | 0.45 | −0.41 | 0.08 |
| 47 | 5.38 | F 50% | 0.50 | 0.60 | 0.66 | 0.59 |
| 48 | 5.43 | F 61% | 0.15 | 0.49 | 0.38 | 0.34 |
| 49 | 5.50 | F 77% | 0.57 | 0.41 | 0.40 | 0.46 |
| 50 | 5.57 | F 55% | 0.47 | 0.48 | 0.55 | 0.50 |
| 51 | 5.66 | F 67% | −0.03 | 0.26 | 0.32 | 0.18 |
| 52 | 5.75 | F 51% | 0.02 | 0.57 | 0.03 | 0.21 |
| 53 | 5.82 | F 80% | 0.51 | 0.61 | 0.41 | 0.51 |
| 54 | 5.97 | F 68% | 0.24 | 0.54 | 0.51 | 0.43 |
| 55 | 6.09 | F 74% | 0.86 | 1.62 | 0.84 | 1.11 |
| 56 | 6.18 | F 55% | 0.14 | −0.04 | −0.25 | −0.05 |
| 57 | 6.22 | F 69% | 1.08 | 1.06 | 0.28 | 0.81 |
| 58 | 6.33 | F 53% | 0.35 | 0.11 | 0.11 | 0.19 |
| 59 | 6.47 | F 69% | 1.05 | 0.76 | 0.11 | 0.64 |
| 60 | 6.64 | F 47% | 0.86 | 0.33 | 0.23 | 0.47 |
| 61 | 6.65 | F 62% | 1.08 | 0.32 | 0.54 | 0.65 |
| 62 | 6.73 | F 46% | 0.88 | 0.60 | 0.53 | 0.67 |
| 63 | 6.83 | F 58% | 0.85 | 0.52 | 0.47 | 0.61 |
| 64 | 6.90 | F 80% | 1.33 | 0.45 | 0.37 | 0.72 |
| 65 | 6.92 | F 82% | 1.20 | 0.66 | 0.57 | 0.81 |
| 66 | 7.13 | F 78% | 1.43 | 0.22 | −0.33 | 0.44 |
| 67 | 7.21 | F 72% | 1.03 | 0.77 | 0.38 | 0.73 |
| 68 | 7.36 | F 82% | 1.62 | 1.76 | 0.58 | 1.32 |
| 69 | 7.41 | F 78% | 1.30 | 1.05 | 0.36 | 0.91 |
| 70 | 7.49 | F 82% | 0.98 | 0.60 | 0.05 | 0.54 |
| 71 | 7.53 | F 72% | 1.31 | 0.73 | 0.34 | 0.79 |
| 72 | 7.59 | F 68% | 1.48 | 0.44 | 0.04 | 0.65 |
| 73 | 7.72 | F 72% | 1.15 | 0.87 | −0.08 | 0.64 |
| 74 | 7.92 | F 67% | 0.93 | 0.50 | 0.08 | 0.50 |
| 75 | 7.99 | F 78% | 1.34 | 1.35 | 0.43 | 1.04 |
| 76 | 8.07 | F 71% | 0.84 | 0.88 | 0.11 | 0.61 |
| 77 | 8.24 | F 88% | 1.14 | 0.78 | 0.44 | 0.78 |
| 78 | 8.30 | F 74% | 1.03 | 0.66 | 0.46 | 0.72 |
| 79 | 8.41 | F 51% | 1.34 | 1.64 | 0.53 | 1.17 |
| 80 | 8.56 | F 75% | 1.37 | 0.82 | 0.57 | 0.92 |
| 81 | 8.62 | F 77% | 1.13 | 1.21 | 0.78 | 1.04 |
| 82 | 8.72 | F 53% | 1.11 | 1.94 | 0.24 | 1.09 |
| 83 | 8.84 | F 60% | 0.87 | 1.20 | 0.47 | 0.85 |
| 84 | 8.90 | F 57% | 1.00 | 1.23 | 0.30 | 0.84 |
| 85 | 9.03 | O 38% | 1.11 | 1.25 | 1.44 | 1.27 |
| 86 | 9.11 | F 66% | 1.04 | 1.11 | 0.77 | 0.98 |
| 87 | 9.32 | F 66% | 0.61 | 0.33 | −0.24 | 0.23 |
| 88 | 9.40 | F 61% | 0.98 | 0.96 | 0.63 | 0.86 |
| 89 | 9.47 | F 69% | 1.11 | 0.59 | 0.32 | 0.67 |
| 90 | 9.47 | F 66% | 1.11 | 0.59 | 0.32 | 0.67 |
| 91 | 9.50 | F 62% | 1.25 | 0.35 | 0.36 | 0.65 |
| 92 | 9.55 | F 75% | 0.93 | 0.88 | 0.46 | 0.75 |
| 93 | 9.78 | F 63% | 0.87 | 0.87 | 0.57 | 0.77 |
| 94 | 9.88 | F 65% | 1.06 | 0.61 | 0.24 | 0.64 |
| 95 | 10.02 | F 76% | 1.26 | 0.79 | 0.07 | 0.71 |
| 96 | 10.20 | Mg 51% | 0.79 | 0.62 | 0.17 | 0.52 |
| 97 | 10.26 | F 58% | 1.14 | 0.73 | 0.16 | 0.68 |
| 98 | 10.41 | F 67% | 0.54 | 0.78 | 0.02 | 0.45 |
| 99 | 10.69 | F 61% | 1.20 | 1.80 | 0.54 | 1.18 |
| 100 | 10.74 | F 49% | 0.89 | 1.09 | 0.61 | 0.86 |
| 101 | 10.85 | F 51% | 1.16 | 1.42 | 0.40 | 0.99 |
| 102 | 10.97 | F 54% | 1.79 | 0.89 | 0.05 | 0.91 |
| 103 | 11.06 | F 58% | 1.15 | 0.98 | 0.20 | 0.78 |
| 104 | 11.13 | F 72% | 1.23 | 0.51 | 0.29 | 0.68 |
| 105 | 11.17 | F 55% | 1.62 | 0.76 | 0.39 | 0.92 |
| 106 | 11.36 | F 69% | 0.62 | 0.53 | 0.32 | 0.49 |
| 107 | 11.44 | F 50% | 0.69 | 1.48 | 1.01 | 1.06 |
| 108 | 11.61 | F 57% | 0.63 | 1.20 | 0.92 | 0.92 |
| 109 | 11.75 | F 54% | 1.02 | 0.82 | 0.67 | 0.84 |
| 110 | 11.77 | F 61% | 0.84 | 0.82 | 0.59 | 0.75 |
| 111 | 12.09 | F 58% | 1.98 | 0.69 | 0.60 | 1.09 |
| 112 | 12.23 | F 60% | 1.06 | 0.68 | 0.63 | 0.79 |
| 113 | 12.40 | F 50% | 0.96 | 0.44 | 0.76 | 0.72 |
| 114 | 12.41 | F 59% | 0.95 | 0.74 | 0.63 | 0.77 |
| 115 | 12.51 | F 61% | 1.43 | 0.87 | 0.52 | 0.94 |
| 116 | 12.54 | F 61% | 1.48 | 0.59 | 0.68 | 0.92 |
| 117 | 12.74 | F 57% | 1.33 | 0.67 | 0.87 | 0.96 |
| 118 | 12.82 | F 47% | 1.03 | 0.78 | 0.48 | 0.76 |
| 119 | 12.86 | F 55% | 1.45 | 1.13 | 0.88 | 1.15 |
| 120 | 13.01 | F 44% | 1.01 | 0.75 | 0.39 | 0.71 |
| 121 | 13.09 | F 47% | 0.67 | 0.88 | 0.39 | 0.65 |
| 122 | 13.14 | O 54% | 0.35 | 0.23 | −0.11 | 0.15 |
| 123 | 13.27 | F 63% | 0.90 | 1.31 | 0.63 | 0.95 |
| 124 | 13.38 | F 54% | 1.03 | 1.03 | 0.50 | 0.86 |
| 125 | 13.45 | F 42% | 0.48 | 0.53 | 0.39 | 0.46 |
| 126 | 13.59 | F 71% | 1.29 | 1.44 | 0.27 | 1.00 |
| 127 | 13.72 | F 65% | 0.44 | 0.56 | 0.78 | 0.59 |
| 128 | 13.78 | F 73% | 0.96 | 1.65 | 0.64 | 1.08 |
| 129 | 13.88 | F 61% | 0.89 | 1.12 | 0.36 | 0.79 |
| 130 | 13.95 | F 67% | 0.80 | 1.36 | 0.89 | 1.01 |
| 131 | 13.99 | F 66% | 0.31 | 0.49 | 0.24 | 0.35 |
| 132 | 14.19 | F 51% | 0.68 | 1.23 | 0.35 | 0.75 |
| 133 | 14.32 | F 69% | 0.91 | 1.45 | 0.97 | 1.11 |
| 134 | 14.44 | F 47% | 0.33 | 0.65 | 0.71 | 0.56 |
| 135 | 14.57 | F 52% | 0.45 | 0.70 | 1.06 | 0.74 |
| 136 | 14.83 | F 60% | 0.33 | 0.49 | 0.90 | 0.57 |
| 137 | 14.91 | F 65% | 0.70 | 0.60 | 1.24 | 0.84 |
| 138 | 15.05 | F 63% | 0.28 | 0.24 | 1.50 | 0.68 |
| 139 | 15.24 | O 54% | 0.28 | 0.25 | 0.76 | 0.43 |
| 140 | 15.37 | F 61% | 0.65 | 0.44 | 1.98 | 1.03 |
| 141 | 15.44 | F 81% | 0.44 | 0.52 | 0.87 | 0.61 |
| 142 | 16.02 | F 52% | 0.36 | 0.51 | 0.92 | 0.60 |
| 143 | 16.23 | F 59% | 0.67 | 0.52 | 0.70 | 0.63 |
| 144 | 16.47 | O 41% | 0.78 | 0.70 | 1.01 | 0.83 |
| 145 | 16.58 | F 45% | 0.85 | 0.46 | 1.38 | 0.90 |
| 146 | 16.79 | F 45% | 0.44 | 0.25 | 0.68 | 0.46 |
| 147 | 17.32 | F 55% | 0.67 | 0.47 | 1.11 | 0.75 |
| 148 | 17.67 | O 76% | 0.40 | −0.13 | −0.05 | 0.08 |
| 149 | 18.04 | O 81% | 1.18 | 0.71 | 0.77 | 0.88 |
| 150 | 18.28 | O 64% | 0.55 | 0.30 | 0.57 | 0.47 |

Over the whole mesh, with the branches numbered by frequency at each wave vector:

| Branch | Range (THz) | Mean γ | Its standard deviation | Heat capacity at 300 K (k) | Mostly |
| --- | --- | --- | --- | --- | --- |
| 1 | 0.16 to 1.62 | 5.31 | 6.96 | 0.997 | Sn 71% |
| 2 | 0.38 to 1.70 | 2.99 | 1.97 | 0.996 | Sn 71% |
| 3 | 0.58 to 1.79 | 4.27 | 2.70 | 0.995 | Sn 72% |
| 4 | 1.10 to 1.82 | 3.97 | 2.71 | 0.995 | Sn 73% |
| 5 | 1.31 to 1.87 | 2.99 | 1.87 | 0.994 | Sn 68% |
| 6 | 1.44 to 1.93 | 2.01 | 1.18 | 0.993 | Sn 72% |
| 7 | 1.54 to 2.01 | 1.96 | 1.03 | 0.993 | Sn 72% |
| 8 | 1.65 to 2.16 | 1.94 | 1.07 | 0.992 | Sn 71% |
| 9 | 1.75 to 2.24 | 1.78 | 1.14 | 0.991 | Sn 71% |
| 10 | 1.87 to 2.32 | 1.59 | 0.74 | 0.990 | Sn 71% |
| 11 | 1.95 to 2.44 | 1.54 | 0.90 | 0.990 | Sn 69% |
| 12 | 2.05 to 2.54 | 1.36 | 0.55 | 0.988 | Sn 68% |
| 13 | 2.20 to 2.60 | 1.21 | 0.52 | 0.987 | Sn 64% |
| 14 | 2.26 to 2.66 | 1.30 | 0.44 | 0.987 | Sn 64% |
| 15 | 2.35 to 2.73 | 1.31 | 0.42 | 0.986 | Sn 63% |
| 16 | 2.45 to 2.83 | 1.32 | 0.34 | 0.985 | Sn 62% |
| 17 | 2.51 to 3.06 | 1.40 | 0.40 | 0.984 | Sn 51% |
| 18 | 2.60 to 3.22 | 1.16 | 0.36 | 0.982 | Sn 44% |
| 19 | 2.72 to 3.29 | 1.27 | 0.50 | 0.981 | F 44% |
| 20 | 2.81 to 3.35 | 1.14 | 0.44 | 0.980 | F 48% |
| 21 | 2.88 to 3.42 | 0.86 | 0.43 | 0.979 | F 46% |
| 22 | 3.01 to 3.50 | 0.80 | 0.30 | 0.978 | F 49% |
| 23 | 3.08 to 3.60 | 0.92 | 0.31 | 0.976 | F 47% |
| 24 | 3.13 to 3.67 | 1.06 | 0.32 | 0.976 | Sn 45% |
| 25 | 3.16 to 3.77 | 0.82 | 0.31 | 0.974 | F 52% |
| 26 | 3.24 to 3.84 | 0.84 | 0.39 | 0.973 | F 55% |
| 27 | 3.38 to 3.94 | 0.74 | 0.26 | 0.972 | F 58% |
| 28 | 3.44 to 4.04 | 0.63 | 0.29 | 0.970 | F 59% |
| 29 | 3.60 to 4.08 | 0.47 | 0.25 | 0.969 | F 61% |
| 30 | 3.72 to 4.18 | 0.43 | 0.20 | 0.967 | F 65% |
| 31 | 3.86 to 4.27 | 0.30 | 0.21 | 0.966 | F 68% |
| 32 | 3.96 to 4.34 | 0.32 | 0.17 | 0.964 | F 68% |
| 33 | 4.05 to 4.41 | 0.25 | 0.21 | 0.963 | F 70% |
| 34 | 4.11 to 4.52 | 0.25 | 0.19 | 0.961 | F 70% |
| 35 | 4.17 to 4.59 | 0.30 | 0.21 | 0.960 | F 70% |
| 36 | 4.28 to 4.69 | 0.25 | 0.22 | 0.958 | F 69% |
| 37 | 4.39 to 4.75 | 0.31 | 0.18 | 0.957 | F 70% |
| 38 | 4.44 to 4.81 | 0.36 | 0.19 | 0.955 | F 71% |
| 39 | 4.50 to 4.88 | 0.33 | 0.20 | 0.954 | F 71% |
| 40 | 4.64 to 4.93 | 0.31 | 0.20 | 0.953 | F 68% |
| 41 | 4.72 to 5.01 | 0.33 | 0.16 | 0.951 | F 68% |
| 42 | 4.84 to 5.06 | 0.36 | 0.20 | 0.949 | F 67% |
| 43 | 4.92 to 5.16 | 0.40 | 0.15 | 0.948 | F 67% |
| 44 | 5.01 to 5.23 | 0.43 | 0.14 | 0.946 | F 65% |
| 45 | 5.14 to 5.34 | 0.45 | 0.13 | 0.944 | F 64% |
| 46 | 5.20 to 5.39 | 0.47 | 0.16 | 0.942 | F 63% |
| 47 | 5.28 to 5.46 | 0.54 | 0.16 | 0.941 | F 63% |
| 48 | 5.33 to 5.55 | 0.57 | 0.14 | 0.939 | F 63% |
| 49 | 5.41 to 5.63 | 0.54 | 0.13 | 0.938 | F 65% |
| 50 | 5.49 to 5.73 | 0.58 | 0.15 | 0.936 | F 63% |
| 51 | 5.58 to 5.80 | 0.59 | 0.12 | 0.934 | F 66% |
| 52 | 5.66 to 5.87 | 0.57 | 0.11 | 0.932 | F 67% |
| 53 | 5.73 to 5.94 | 0.59 | 0.12 | 0.931 | F 69% |
| 54 | 5.82 to 5.99 | 0.56 | 0.12 | 0.929 | F 69% |
| 55 | 5.91 to 6.09 | 0.62 | 0.14 | 0.926 | F 69% |
| 56 | 5.98 to 6.21 | 0.53 | 0.13 | 0.924 | F 67% |
| 57 | 6.10 to 6.42 | 0.54 | 0.15 | 0.921 | F 64% |
| 58 | 6.22 to 6.48 | 0.59 | 0.13 | 0.919 | F 65% |
| 59 | 6.27 to 6.60 | 0.61 | 0.11 | 0.916 | F 64% |
| 60 | 6.34 to 6.68 | 0.58 | 0.10 | 0.914 | F 62% |
| 61 | 6.42 to 6.72 | 0.61 | 0.09 | 0.913 | F 65% |
| 62 | 6.49 to 6.80 | 0.66 | 0.11 | 0.910 | F 67% |
| 63 | 6.57 to 6.91 | 0.61 | 0.12 | 0.908 | F 69% |
| 64 | 6.64 to 6.99 | 0.59 | 0.10 | 0.906 | F 70% |
| 65 | 6.70 to 7.08 | 0.60 | 0.12 | 0.904 | F 72% |
| 66 | 6.77 to 7.15 | 0.62 | 0.10 | 0.902 | F 73% |
| 67 | 6.89 to 7.27 | 0.66 | 0.11 | 0.900 | F 73% |
| 68 | 6.95 to 7.34 | 0.72 | 0.12 | 0.897 | F 73% |
| 69 | 7.10 to 7.44 | 0.74 | 0.13 | 0.894 | F 70% |
| 70 | 7.24 to 7.53 | 0.76 | 0.12 | 0.891 | F 69% |
| 71 | 7.36 to 7.61 | 0.82 | 0.15 | 0.889 | F 66% |
| 72 | 7.44 to 7.74 | 0.79 | 0.12 | 0.886 | F 72% |
| 73 | 7.52 to 7.82 | 0.77 | 0.11 | 0.883 | F 72% |
| 74 | 7.60 to 7.98 | 0.77 | 0.08 | 0.880 | F 73% |
| 75 | 7.70 to 8.13 | 0.80 | 0.09 | 0.877 | F 74% |
| 76 | 7.79 to 8.17 | 0.84 | 0.10 | 0.875 | F 74% |
| 77 | 7.86 to 8.24 | 0.84 | 0.11 | 0.872 | F 71% |
| 78 | 7.92 to 8.33 | 0.87 | 0.12 | 0.870 | F 71% |
| 79 | 8.02 to 8.43 | 0.96 | 0.19 | 0.867 | F 72% |
| 80 | 8.15 to 8.59 | 1.00 | 0.18 | 0.863 | F 71% |
| 81 | 8.29 to 8.69 | 0.93 | 0.10 | 0.859 | F 60% |
| 82 | 8.46 to 8.74 | 0.85 | 0.14 | 0.855 | F 62% |
| 83 | 8.59 to 8.85 | 0.89 | 0.15 | 0.852 | F 58% |
| 84 | 8.75 to 9.07 | 0.94 | 0.15 | 0.848 | F 60% |
| 85 | 8.79 to 9.15 | 0.92 | 0.20 | 0.845 | F 56% |
| 86 | 8.92 to 9.25 | 0.99 | 0.18 | 0.841 | F 53% |
| 87 | 9.04 to 9.35 | 0.89 | 0.23 | 0.838 | F 58% |
| 88 | 9.16 to 9.44 | 0.88 | 0.18 | 0.835 | F 59% |
| 89 | 9.27 to 9.52 | 0.85 | 0.14 | 0.831 | F 63% |
| 90 | 9.42 to 9.58 | 0.87 | 0.12 | 0.828 | F 65% |
| 91 | 9.48 to 9.66 | 0.88 | 0.12 | 0.826 | F 65% |
| 92 | 9.58 to 9.76 | 0.89 | 0.18 | 0.823 | F 65% |
| 93 | 9.67 to 9.86 | 0.80 | 0.10 | 0.819 | F 61% |
| 94 | 9.81 to 10.01 | 0.77 | 0.12 | 0.815 | F 61% |
| 95 | 9.89 to 10.28 | 0.70 | 0.09 | 0.810 | F 61% |
| 96 | 10.03 to 10.35 | 0.73 | 0.10 | 0.806 | F 62% |
| 97 | 10.13 to 10.47 | 0.70 | 0.09 | 0.802 | F 60% |
| 98 | 10.25 to 10.55 | 0.70 | 0.11 | 0.798 | F 60% |
| 99 | 10.45 to 10.72 | 0.69 | 0.12 | 0.792 | F 60% |
| 100 | 10.60 to 10.90 | 0.72 | 0.16 | 0.787 | F 60% |
| 101 | 10.73 to 11.02 | 0.68 | 0.20 | 0.780 | F 63% |
| 102 | 10.91 to 11.15 | 0.77 | 0.11 | 0.776 | F 60% |
| 103 | 11.05 to 11.26 | 0.80 | 0.10 | 0.772 | F 60% |
| 104 | 11.10 to 11.37 | 0.83 | 0.08 | 0.769 | F 62% |
| 105 | 11.18 to 11.45 | 0.92 | 0.07 | 0.765 | F 62% |
| 106 | 11.31 to 11.55 | 0.85 | 0.11 | 0.761 | F 59% |
| 107 | 11.43 to 11.67 | 0.85 | 0.11 | 0.757 | F 62% |
| 108 | 11.63 to 11.75 | 0.88 | 0.09 | 0.753 | F 60% |
| 109 | 11.72 to 11.98 | 0.83 | 0.05 | 0.747 | F 58% |
| 110 | 11.81 to 12.11 | 0.87 | 0.08 | 0.742 | F 60% |
| 111 | 12.01 to 12.24 | 0.89 | 0.07 | 0.737 | F 60% |
| 112 | 12.15 to 12.48 | 0.80 | 0.10 | 0.731 | F 59% |
| 113 | 12.36 to 12.57 | 0.77 | 0.07 | 0.726 | F 57% |
| 114 | 12.42 to 12.66 | 0.83 | 0.07 | 0.723 | F 60% |
| 115 | 12.51 to 12.76 | 0.94 | 0.10 | 0.719 | F 60% |
| 116 | 12.62 to 12.90 | 0.89 | 0.08 | 0.715 | F 59% |
| 117 | 12.73 to 12.96 | 0.92 | 0.11 | 0.711 | F 58% |
| 118 | 12.82 to 13.05 | 0.90 | 0.11 | 0.708 | F 57% |
| 119 | 12.87 to 13.15 | 0.76 | 0.16 | 0.705 | F 55% |
| 120 | 13.03 to 13.27 | 0.83 | 0.18 | 0.701 | F 55% |
| 121 | 13.09 to 13.34 | 0.81 | 0.18 | 0.697 | F 54% |
| 122 | 13.17 to 13.43 | 0.89 | 0.14 | 0.694 | F 56% |
| 123 | 13.29 to 13.51 | 0.84 | 0.15 | 0.691 | F 54% |
| 124 | 13.36 to 13.58 | 0.83 | 0.13 | 0.688 | F 53% |
| 125 | 13.45 to 13.69 | 0.83 | 0.14 | 0.685 | F 58% |
| 126 | 13.56 to 13.82 | 0.76 | 0.15 | 0.680 | F 60% |
| 127 | 13.67 to 13.94 | 0.79 | 0.11 | 0.676 | F 59% |
| 128 | 13.78 to 14.04 | 0.69 | 0.20 | 0.673 | F 60% |
| 129 | 13.89 to 14.10 | 0.49 | 0.31 | 0.670 | F 62% |
| 130 | 13.95 to 14.29 | 0.67 | 0.20 | 0.665 | F 61% |
| 131 | 14.06 to 14.40 | 0.71 | 0.17 | 0.660 | F 57% |
| 132 | 14.19 to 14.60 | 0.69 | 0.10 | 0.654 | F 57% |
| 133 | 14.28 to 14.69 | 0.70 | 0.11 | 0.649 | F 59% |
| 134 | 14.44 to 14.89 | 0.70 | 0.14 | 0.644 | F 60% |
| 135 | 14.54 to 14.97 | 0.68 | 0.14 | 0.640 | F 59% |
| 136 | 14.65 to 15.12 | 0.64 | 0.14 | 0.635 | F 55% |
| 137 | 14.91 to 15.29 | 0.62 | 0.13 | 0.628 | F 56% |
| 138 | 15.09 to 15.44 | 0.66 | 0.11 | 0.623 | F 56% |
| 139 | 15.25 to 15.56 | 0.58 | 0.13 | 0.617 | F 56% |
| 140 | 15.37 to 15.67 | 0.61 | 0.11 | 0.612 | F 54% |
| 141 | 15.49 to 16.04 | 0.63 | 0.08 | 0.605 | F 51% |
| 142 | 15.79 to 16.27 | 0.63 | 0.10 | 0.597 | F 52% |
| 143 | 15.96 to 16.42 | 0.67 | 0.09 | 0.589 | F 51% |
| 144 | 16.22 to 16.67 | 0.60 | 0.09 | 0.580 | F 43% |
| 145 | 16.49 to 17.06 | 0.69 | 0.09 | 0.569 | F 38% |
| 146 | 16.64 to 17.29 | 0.67 | 0.08 | 0.562 | F 38% |
| 147 | 16.83 to 17.67 | 0.53 | 0.18 | 0.552 | O 45% |
| 148 | 16.97 to 17.97 | 0.49 | 0.18 | 0.543 | O 57% |
| 149 | 17.20 to 18.34 | 0.63 | 0.10 | 0.532 | O 49% |
| 150 | 18.03 to 18.91 | 0.42 | 0.12 | 0.513 | O 72% |

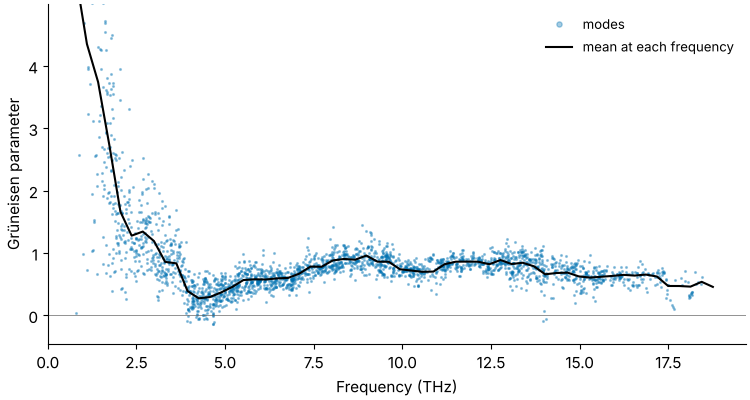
The volume Grüneisen parameters of 2,500 modes of ordering F1-1 picked at random from the mesh, of which 23 lie outside the plot. A positive one softens as the crystal swells. Modes with a negative one hold 0.8% of the heat capacity at 300 K.

#### Expansion to first order

Warming at a fixed cell builds up a thermal pressure, positive in compression, whose slope with temperature is Σ c·γᵢ/V over the modes, where c is a mode's heat capacity. Letting the cell yield turns that into α = S·Σ c·γ/V. At 300 K, Cv = 2.5142 k per atom and V = 13.846 Å³ per atom, so Cv/V = 2.5070 MPa/K.

| Direction | γ, weighted by heat capacity | Thermal pressure's slope (MPa/K) | α (10⁻⁶/K) |
| --- | --- | --- | --- |
| xx | 1.044 | 2.619 | 18.74 |
| yy | 0.934 | 2.343 | 17.92 |
| zz | 0.735 | 1.842 | 14.60 |
| yz | −0.177 | −0.443 | −14.92 |
| xz | 0.047 | 0.118 | 13.85 |
| xy | 0.013 | 0.033 | −8.11 |

The first three add up to a volume coefficient of 51.3×10⁻⁶/K, and the shears are engineering strains. The tensor's principal values are 7.6, 14.3, 29.4×10⁻⁶/K. Zero-point motion alone swells the static cell by 1.00% in volume. The heat capacity at constant pressure adds T·V·α·C·α, which is 0.0379 k per atom at 300 K.

| T (K) | γ = αBV/Cv | α along a (10⁻⁶/K) | along b | along c | α volume | Volume over the static one (%) | Cp (J/(K mol of atoms)) |
| --- | --- | --- | --- | --- | --- | --- | --- |
| 30 | 2.287 | 2.75 | 3.07 | 4.97 | 10.75 | 1.016 | 1.703 |
| 40 | 1.853 | 3.99 | 4.27 | 6.58 | 14.69 | 1.029 | 2.873 |
| 50 | 1.580 | 5.14 | 5.29 | 7.69 | 17.87 | 1.045 | 4.101 |
| 75 | 1.234 | 7.84 | 7.55 | 9.43 | 24.30 | 1.098 | 7.147 |
| 100 | 1.088 | 10.25 | 9.65 | 10.66 | 29.81 | 1.166 | 9.955 |
| 125 | 1.013 | 12.28 | 11.53 | 11.71 | 34.60 | 1.247 | 12.424 |
| 150 | 0.970 | 13.94 | 13.12 | 12.63 | 38.66 | 1.338 | 14.519 |
| 200 | 0.924 | 16.30 | 15.45 | 14.10 | 44.69 | 1.548 | 17.678 |
| 250 | 0.901 | 17.78 | 16.94 | 15.13 | 48.64 | 1.782 | 19.789 |
| 300 | 0.888 | 18.74 | 17.92 | 15.83 | 51.25 | 2.032 | 21.219 |
| 350 | 0.879 | 19.38 | 18.57 | 16.32 | 53.03 | 2.293 | 22.220 |
| 400 | 0.874 | 19.83 | 19.02 | 16.67 | 54.28 | 2.561 | 22.946 |
| 450 | 0.870 | 20.15 | 19.35 | 16.93 | 55.18 | 2.835 | 23.493 |
| 500 | 0.868 | 20.39 | 19.59 | 17.12 | 55.85 | 3.113 | 23.918 |
| 600 | 0.864 | 20.71 | 19.92 | 17.38 | 56.76 | 3.676 | 24.541 |
| 700 | 0.862 | 20.91 | 20.12 | 17.54 | 57.33 | 4.247 | 24.982 |
| 800 | 0.861 | 21.04 | 20.26 | 17.65 | 57.70 | 4.822 | 25.323 |
| 900 | 0.860 | 21.13 | 20.35 | 17.73 | 57.96 | 5.401 | 25.601 |
| 1000 | 0.859 | 21.20 | 20.42 | 17.79 | 58.15 | 5.981 | 25.841 |

Under 30 K the mesh is too coarse for the few modes that count.

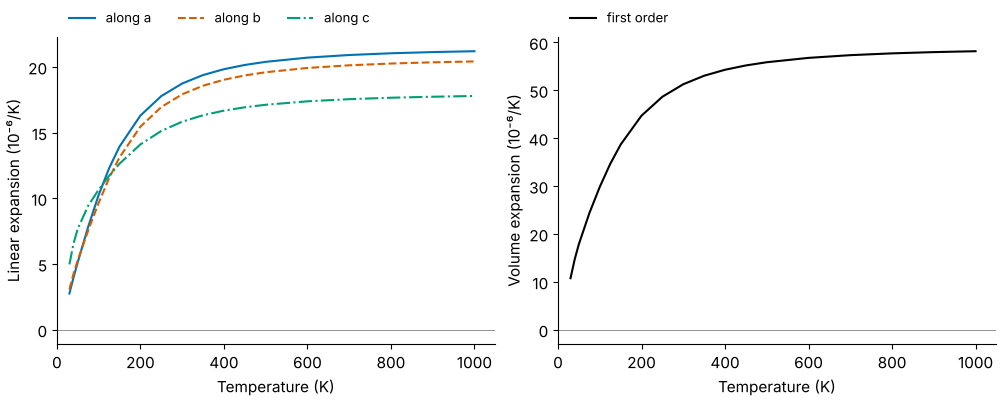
The coefficients of thermal expansion of ordering F1-1, along the conventional cell's axes to first order (left) and of its volume (right).

#### The quasi-harmonic approximation over volume

At each of these volumes the cell's shape and the atoms were relaxed in the static potential, and the phonons were calculated again. Energies are in meV per atom, the static one being measured from the static minimum.

| Change (%) | Volume (Å³/atom) | Static energy | Static pressure (GPa) | Lowest mode (THz) | Mean (THz) | Phonons' free energy at 0 K | 300 K | 600 K | 900 K | In the fit |
| --- | --- | --- | --- | --- | --- | --- | --- | --- | --- | --- |
| −3.5 | 13.361 | 2.56 | 1.768 | 0.24 | 8.698 | 53.96 | 19.15 | −80.76 | −218.79 | yes |
| −2.0 | 13.569 | 0.81 | 0.955 | 0.26 | 8.598 | 53.34 | 18.08 | −82.65 | −221.55 | yes |
| −1.0 | 13.707 | 0.20 | 0.468 | 0.25 | 8.540 | 52.98 | 17.51 | −83.65 | −223.01 | yes |
| 0.0 | 13.846 | 0.00 | 0.000 | 0.25 | 8.478 | 52.59 | 16.81 | −84.89 | −224.82 | yes |
| 1.0 | 13.984 | 0.18 | −0.409 | 0.25 | 8.417 | 52.22 | 15.99 | −86.38 | −227.01 | yes |
| 2.0 | 14.123 | 0.53 | −0.606 | 0.24 | 8.394 | 52.07 | 15.66 | −86.99 | −227.90 | no |
| 3.5 | 14.330 | 1.72 | −1.221 | 0.25 | 8.300 | 51.49 | 14.69 | −88.68 | −230.38 | no |
| 5.0 | 14.538 | 3.68 | −1.790 | 0.23 | 8.209 | 50.92 | 13.72 | −90.40 | −232.88 | no |
| 7.0 | 14.815 | 7.38 | −2.474 | 0.22 | 8.090 | 50.19 | 12.44 | −92.67 | −236.21 | no |
| 9.5 | 15.161 | 13.56 | −3.229 | 0.21 | 7.947 | 49.30 | 10.86 | −95.50 | −240.36 | no |

Modes that are imaginary or under 0.1 THz are left out of the sums, and take their entropy with them. So the fit uses the longest run of volumes round the static one in which a real lowest mode keeps a third of its frequency, the share that is left out changes by under 0.05%, the cell relaxed, and the results lie on smooth curves.

Fewer than five volumes remain, or the least free energy lies outside them even at 0 K, so this route gives no value.

#### Error bars

The first-order calculation was repeated with a supercell of 1400 atoms, a mesh of 8×4×4 and strains of ±1.0%. Its lowest mode is 0.36 THz. At 300 K the two runs give the following.

| Run | α along a (10⁻⁶/K) | along b | along c | α volume | γ = αBV/Cv | Static B (GPa) | Cp (J/(K mol of atoms)) | Entropy (J/(K mol of atoms)) |
| --- | --- | --- | --- | --- | --- | --- | --- | --- |
| Main | 18.74 | 17.92 | 15.83 | 51.25 | 0.89 | 43.42 | 21.22 | 24.16 |
| Repeated | 15.81 | 20.59 | 8.44 | 45.58 | 0.79 | 43.42 | 21.16 | 24.14 |

The potential was tested against r²SCAN+rVV10 in a cell of 50 atoms of ordering F1-1, at rest and with every atom moved at random by about 0.06 Å along each axis, one way and then the opposite way. The part of the forces that changes sign is harmonic, and the part that keeps its sign is anharmonic.

| Part | DFT's rms force (eV/Å) | The potential's over DFT's, by least squares | Rms miss |
| --- | --- | --- | --- |
| Harmonic | 0.6083 | 0.99 | 4% |
| Anharmonic | 0.1475 | 0.98 | 3% |

Scaling each set of constants to match DFT gives a further row. The expansion goes as the cubic constants over the square of the harmonic ones, γ as their plain ratio, B as the harmonic ones, and the entropy as −1.5R times their logarithm.

| Value | Source | Arithmetic | Change |
| --- | --- | --- | --- |
| Volume expansion, first order (10⁻⁶/K) | supercell, mesh and strain | 45.58 − 51.25 | −5.67 |
| Volume expansion, first order (10⁻⁶/K) | the potential against DFT | 51.25 × (0.99²/0.98 − 1) | 0.01 |
| Grüneisen parameter, αBV/Cv | supercell, mesh and strain | 0.79 − 0.89 | −0.10 |
| Grüneisen parameter, αBV/Cv | the potential against DFT | 0.89 × (0.99/0.98 − 1) | 0.01 |
| Cp (J/(K mol of atoms)) | supercell, mesh and strain | 21.16 − 21.22 | −0.06 |
| Cp (J/(K mol of atoms)) | the expansion's bar | 2 × 5.67/51.25 × 0.31, which is Cp − Cv | 0.07 |
| Vibrational entropy (J/(K mol of atoms)) | supercell, mesh and strain | 24.14 − 24.16 | −0.02 |
| Vibrational entropy (J/(K mol of atoms)) | the potential against DFT | 1.5R × ln 0.99 | −0.13 |
| Static bulk modulus (GPa) | supercell, mesh and strain | 43.42 − 43.42 | 0.00 |
| Static bulk modulus (GPa) | the potential against DFT | 43.42 × (1/0.99 − 1) | 0.44 |

A value's bar is the root of the sum of the squares of its changes, and at least one in the last place that is printed.

### Ordering F1-4

The ordering (P1, 50 atoms) was taken from DFT and relaxed again in the learned potential, since phonons need a structure at rest in the forces that are used. Its volume went from 13.699 to 13.901 Å³ per atom, a change of 1.5%, and the furthest that an atom moved within the cell was 0.165 Å. The conventional cell is then a = 5.416, b = 9.878 and c = 13.043 Å, with α = 89.2°, β = 85.0° and γ = 89.7°.

The force constants come from moving each of the 50 atoms of the primitive cell by ±0.02 Å along three axes, in a supercell of 3100 atoms whose shortest repeat is 37.3 Å. On a mesh of 12×6×4 wave vectors, which avoids Γ, the frequencies reach 20.27 THz and average 8.51 THz. The lowest is 0.09 THz, so none is imaginary.

The mesh's modes are spread as follows, per atom of the crystal. Each mode is divided among the elements by their shares of its kinetic energy.

| Frequency (THz) | All | O | F | Mg | Sn |
| --- | --- | --- | --- | --- | --- |
| 0.00 to 0.68 | 0.0032 | 0.0001 | 0.0009 | 0.0003 | 0.0019 |
| 0.68 to 1.35 | 0.0479 | 0.0015 | 0.0119 | 0.0024 | 0.0320 |
| 1.35 to 2.03 | 0.1283 | 0.0042 | 0.0251 | 0.0053 | 0.0937 |
| 2.03 to 2.70 | 0.1460 | 0.0046 | 0.0409 | 0.0070 | 0.0934 |
| 2.70 to 3.38 | 0.1224 | 0.0031 | 0.0493 | 0.0104 | 0.0596 |
| 3.38 to 4.06 | 0.1425 | 0.0039 | 0.0783 | 0.0160 | 0.0442 |
| 4.06 to 4.73 | 0.1600 | 0.0052 | 0.1079 | 0.0205 | 0.0264 |
| 4.73 to 5.41 | 0.1656 | 0.0067 | 0.1129 | 0.0197 | 0.0264 |
| 5.41 to 6.08 | 0.1624 | 0.0047 | 0.1123 | 0.0259 | 0.0194 |
| 6.08 to 6.76 | 0.1526 | 0.0040 | 0.1000 | 0.0241 | 0.0245 |
| 6.76 to 7.43 | 0.1439 | 0.0063 | 0.1049 | 0.0230 | 0.0096 |
| 7.43 to 8.11 | 0.1526 | 0.0107 | 0.1084 | 0.0248 | 0.0087 |
| 8.11 to 8.79 | 0.1151 | 0.0090 | 0.0789 | 0.0218 | 0.0055 |
| 8.79 to 9.46 | 0.1446 | 0.0104 | 0.0907 | 0.0379 | 0.0056 |
| 9.46 to 10.14 | 0.1235 | 0.0037 | 0.0756 | 0.0400 | 0.0041 |
| 10.14 to 10.81 | 0.0961 | 0.0028 | 0.0570 | 0.0335 | 0.0028 |
| 10.81 to 11.49 | 0.1257 | 0.0039 | 0.0779 | 0.0403 | 0.0036 |
| 11.49 to 12.17 | 0.1081 | 0.0042 | 0.0664 | 0.0353 | 0.0022 |
| 12.17 to 12.84 | 0.1160 | 0.0075 | 0.0660 | 0.0406 | 0.0018 |
| 12.84 to 13.52 | 0.1315 | 0.0149 | 0.0749 | 0.0389 | 0.0029 |
| 13.52 to 14.19 | 0.1203 | 0.0135 | 0.0695 | 0.0348 | 0.0025 |
| 14.19 to 14.87 | 0.0810 | 0.0124 | 0.0444 | 0.0231 | 0.0011 |
| 14.87 to 15.54 | 0.0757 | 0.0117 | 0.0400 | 0.0229 | 0.0011 |
| 15.54 to 16.22 | 0.0672 | 0.0187 | 0.0305 | 0.0164 | 0.0015 |
| 16.22 to 16.90 | 0.0611 | 0.0149 | 0.0275 | 0.0175 | 0.0013 |
| 16.90 to 17.57 | 0.0344 | 0.0183 | 0.0089 | 0.0059 | 0.0015 |
| 17.57 to 18.25 | 0.0412 | 0.0161 | 0.0146 | 0.0092 | 0.0014 |
| 18.25 to 18.92 | 0.0111 | 0.0071 | 0.0022 | 0.0013 | 0.0006 |
| 18.92 to 19.60 | 0.0100 | 0.0080 | 0.0010 | 0.0005 | 0.0004 |
| 19.60 to 20.28 | 0.0100 | 0.0078 | 0.0010 | 0.0008 | 0.0004 |

#### Heat capacity and entropy

With x = hν/kT, a mode adds k·x²eˣ/(eˣ − 1)² to the heat capacity, k[x/(eˣ − 1) − ln(1 − e⁻ˣ)] to the entropy, and hν/2 + kT ln(1 − e⁻ˣ) to the free energy. These are averaged over the mesh, and given per atom. The mean square frequency is 93.39 THz², which corresponds to a Debye temperature of (h/k)·√(5⟨ν²⟩/3) = 599 K.

| T (K) | Free energy (meV) | Energy (meV) | Entropy (k) | Cv (k) | Cv (J/(g K)) |
| --- | --- | --- | --- | --- | --- |
| 0 | 52.82 | 52.82 | 0.0000 | 0.0000 | 0.0000 |
| 30 | 52.75 | 52.98 | 0.0906 | 0.2095 | 0.0487 |
| 40 | 52.64 | 53.22 | 0.1692 | 0.3449 | 0.0802 |
| 50 | 52.45 | 53.58 | 0.2614 | 0.4879 | 0.1134 |
| 75 | 51.61 | 55.02 | 0.5277 | 0.8485 | 0.1972 |
| 100 | 50.16 | 57.22 | 0.8187 | 1.1847 | 0.2754 |
| 125 | 48.08 | 60.10 | 1.1157 | 1.4802 | 0.3440 |
| 150 | 45.36 | 63.56 | 1.4083 | 1.7297 | 0.4020 |
| 200 | 38.08 | 71.87 | 1.9606 | 2.1023 | 0.4886 |
| 250 | 28.54 | 81.50 | 2.4580 | 2.3476 | 0.5456 |
| 300 | 16.98 | 91.99 | 2.9014 | 2.5109 | 0.5836 |
| 350 | 3.61 | 103.06 | 3.2973 | 2.6224 | 0.6095 |
| 400 | −11.38 | 114.54 | 3.6530 | 2.7011 | 0.6278 |
| 450 | −27.82 | 126.31 | 3.9746 | 2.7582 | 0.6411 |
| 500 | −45.58 | 138.29 | 4.2675 | 2.8007 | 0.6509 |
| 600 | −84.64 | 162.69 | 4.7836 | 2.8583 | 0.6643 |
| 700 | −127.82 | 187.49 | 5.2272 | 2.8944 | 0.6727 |
| 800 | −174.57 | 212.54 | 5.6153 | 2.9184 | 0.6783 |
| 900 | −224.48 | 237.76 | 5.9601 | 2.9351 | 0.6822 |
| 1000 | −277.19 | 263.11 | 6.2700 | 2.9471 | 0.6850 |

#### Stiffness

The cell was strained by ±0.6% in each of the six Voigt directions, with shears as engineering strains, and its atoms were relaxed each time. x, y and z are the Cartesian axes in which the conventional cell's unit vectors are a = (1.000, 0.000, 0.000), b = (0.004, 1.000, 0.000), c = (0.088, 0.015, 0.996). Stresses are in GPa, and positive in tension.

| Strain | xx | yy | zz | yz | xz | xy | Energy (meV/atom) | Largest shift (Å) |
| --- | --- | --- | --- | --- | --- | --- | --- | --- |
| +xx | 0.579 | 0.171 | 0.103 | −0.012 | −0.032 | −0.016 | 0.151 | 0.018 |
| −xx | −0.591 | −0.178 | −0.107 | 0.011 | 0.034 | 0.012 | 0.156 | 0.019 |
| +yy | 0.171 | 0.434 | 0.136 | −0.012 | 0.008 | −0.023 | 0.114 | 0.033 |
| −yy | −0.176 | −0.447 | −0.147 | 0.010 | −0.008 | 0.021 | 0.116 | 0.041 |
| +zz | 0.102 | 0.138 | 0.493 | −0.042 | −0.031 | 0.001 | 0.133 | 0.039 |
| −zz | −0.110 | −0.145 | −0.522 | 0.041 | 0.034 | −0.002 | 0.137 | 0.038 |
| +yz | −0.013 | −0.013 | −0.043 | 0.165 | 0.001 | −0.005 | 0.046 | 0.013 |
| −yz | 0.011 | 0.011 | 0.039 | −0.165 | 0.000 | 0.005 | 0.046 | 0.013 |
| +xz | −0.033 | 0.008 | −0.034 | 0.000 | 0.124 | −0.007 | 0.035 | 0.016 |
| −xz | 0.033 | −0.008 | 0.032 | 0.000 | −0.123 | 0.008 | 0.035 | 0.016 |
| +xy | −0.013 | −0.021 | 0.000 | −0.006 | −0.006 | 0.229 | 0.063 | 0.020 |
| −xy | 0.013 | 0.022 | −0.003 | 0.005 | 0.008 | −0.231 | 0.063 | 0.025 |

Each column of the stiffness is the difference between two such stresses over 0.012. So C₁₁ = (0.579 − (−0.591))/0.012 = 97.4 GPa. Making the matrix symmetric and giving it the relaxed structure's symmetry changes no entry by more than 0.1 GPa.

| C (GPa) | xx | yy | zz | yz | xz | xy |
| --- | --- | --- | --- | --- | --- | --- |
| xx | 97.4 | 29.0 | 17.6 | −1.9 | −5.5 | −2.2 |
| yy | 29.0 | 73.4 | 23.6 | −1.9 | 1.3 | −3.7 |
| zz | 17.6 | 23.6 | 84.6 | −6.9 | −5.5 | 0.2 |
| yz | −1.9 | −1.9 | −6.9 | 27.5 | 0.1 | −0.9 |
| xz | −5.5 | 1.3 | −5.5 | 0.1 | 20.5 | −1.2 |
| xy | −2.2 | −3.7 | 0.2 | −0.9 | −1.2 | 38.3 |

Its least eigenvalue is 19.2 GPa, so it resists every strain. Its inverse is the compliance S, and one over the sum of S's upper left nine entries is the static bulk modulus under even pressure, 42.6 GPa.

#### Grüneisen parameters

The force constants were calculated again in each of the twelve strained cells. A mode with eigenvector e and angular frequency ω then has γᵢ = −⟨e|∂D/∂εᵢ|e⟩/(2ω²) = −∂ln ω/∂εᵢ, where D is the dynamical matrix, and its volume parameter is the mean of γ along x, y and z. The optical modes at Γ are these. Modes within 0.005 THz share their mean. No separate long-range electric term is added to the phonons, so the splitting of longitudinal from transverse optical modes is missing at Γ and rough near it.

| Mode | THz | Mostly | γ xx | γ yy | γ zz | γ volume |
| --- | --- | --- | --- | --- | --- | --- |
| 4 | 1.08 | Sn 48% | −1.47 | −7.65 | 2.90 | −2.07 |
| 5 | 1.30 | Sn 60% | 1.54 | 0.57 | 1.74 | 1.28 |
| 6 | 1.32 | Sn 70% | 0.42 | −0.71 | 1.62 | 0.44 |
| 7 | 1.57 | Sn 80% | 0.84 | −0.35 | 1.81 | 0.77 |
| 8 | 1.65 | Sn 51% | 0.29 | 0.83 | 1.36 | 0.82 |
| 9 | 1.71 | Sn 51% | −0.42 | 0.34 | −0.50 | −0.19 |
| 10 | 1.87 | Sn 74% | 0.25 | 0.31 | 2.23 | 0.93 |
| 11 | 1.96 | Sn 60% | 1.10 | 0.26 | 0.82 | 0.73 |
| 12 | 2.20 | Sn 70% | 0.88 | 0.66 | 1.02 | 0.86 |
| 13 | 2.25 | Sn 63% | 0.65 | 0.33 | 1.09 | 0.69 |
| 14 | 2.30 | Sn 68% | 1.14 | 0.69 | 0.52 | 0.79 |
| 15 | 2.49 | Sn 60% | 1.35 | 1.50 | 0.88 | 1.24 |
| 16 | 2.50 | Sn 57% | 0.97 | 0.47 | 0.81 | 0.75 |
| 17 | 2.61 | Sn 53% | 0.64 | 0.75 | 1.91 | 1.10 |
| 18 | 2.68 | Sn 54% | 0.92 | 0.84 | 1.21 | 0.99 |
| 19 | 2.81 | F 44% | 0.92 | 0.87 | 0.62 | 0.80 |
| 20 | 2.88 | Sn 54% | 0.91 | 1.35 | 1.13 | 1.13 |
| 21 | 2.99 | Sn 71% | 0.14 | 0.09 | 1.41 | 0.55 |
| 22 | 3.04 | Sn 50% | 0.97 | 1.31 | 0.79 | 1.02 |
| 23 | 3.14 | F 49% | 1.15 | 1.01 | 0.78 | 0.98 |
| 24 | 3.31 | F 65% | 0.86 | 0.72 | 1.18 | 0.92 |
| 25 | 3.54 | F 45% | 1.12 | 0.89 | 0.61 | 0.87 |
| 26 | 3.61 | Sn 49% | 1.17 | 0.14 | 0.93 | 0.75 |
| 27 | 3.71 | F 60% | 1.91 | 0.88 | 1.09 | 1.29 |
| 28 | 3.75 | F 58% | 0.64 | 0.04 | 0.52 | 0.40 |
| 29 | 3.81 | F 58% | 0.96 | 0.23 | 0.07 | 0.42 |
| 30 | 3.88 | F 56% | 0.83 | −0.07 | 0.49 | 0.42 |
| 31 | 3.97 | F 62% | 0.90 | 0.12 | 0.36 | 0.46 |
| 32 | 4.09 | F 72% | 0.70 | 0.71 | 0.40 | 0.60 |
| 33 | 4.15 | F 57% | 0.88 | 0.61 | 0.50 | 0.66 |
| 34 | 4.26 | F 76% | 0.97 | 0.32 | 0.20 | 0.50 |
| 35 | 4.38 | F 60% | 0.87 | 0.61 | 0.53 | 0.67 |
| 36 | 4.41 | F 63% | 0.51 | −0.05 | 0.07 | 0.18 |
| 37 | 4.55 | F 62% | 1.14 | 0.16 | 0.48 | 0.59 |
| 38 | 4.62 | F 64% | 0.43 | 0.82 | 0.32 | 0.52 |
| 39 | 4.74 | F 59% | 0.75 | 0.09 | 0.88 | 0.57 |
| 40 | 4.78 | F 65% | 0.72 | 0.63 | 0.47 | 0.61 |
| 41 | 4.88 | F 70% | 0.36 | 0.18 | 0.47 | 0.34 |
| 42 | 4.93 | F 74% | 0.42 | 0.33 | 0.26 | 0.33 |
| 43 | 4.99 | F 65% | 0.71 | 0.40 | 0.37 | 0.49 |
| 44 | 5.14 | F 61% | 0.53 | −0.10 | 0.28 | 0.24 |
| 45 | 5.26 | F 72% | 0.66 | 0.37 | 0.69 | 0.57 |
| 46 | 5.37 | F 69% | 0.20 | 0.80 | 0.15 | 0.38 |
| 47 | 5.41 | F 72% | 0.50 | 0.57 | 0.34 | 0.47 |
| 48 | 5.48 | F 64% | 0.80 | 0.54 | 0.27 | 0.54 |
| 49 | 5.53 | F 80% | 0.79 | 0.63 | 0.31 | 0.58 |
| 50 | 5.72 | F 74% | 0.57 | 0.52 | 0.54 | 0.54 |
| 51 | 5.84 | F 67% | 0.58 | 0.47 | 0.44 | 0.50 |
| 52 | 5.94 | F 57% | 0.26 | 0.39 | 0.21 | 0.29 |
| 53 | 6.02 | F 72% | 0.56 | 0.77 | 0.54 | 0.63 |
| 54 | 6.06 | F 73% | 0.57 | 0.78 | 0.39 | 0.58 |
| 55 | 6.10 | F 65% | 0.56 | 0.78 | 0.47 | 0.60 |
| 56 | 6.23 | F 65% | 0.87 | 0.76 | 0.33 | 0.66 |
| 57 | 6.33 | F 58% | 0.64 | 0.37 | 0.35 | 0.45 |
| 58 | 6.45 | F 55% | 0.51 | 0.36 | 0.27 | 0.38 |
| 59 | 6.61 | F 51% | 0.58 | 0.43 | 0.43 | 0.48 |
| 60 | 6.64 | F 66% | 0.75 | 0.44 | 0.23 | 0.47 |
| 61 | 6.74 | F 73% | 0.96 | 0.53 | 0.22 | 0.57 |
| 62 | 6.78 | F 77% | 0.62 | 0.42 | 0.38 | 0.47 |
| 63 | 6.91 | F 81% | 1.21 | 0.26 | 0.24 | 0.57 |
| 64 | 7.02 | F 64% | 1.33 | 0.47 | 0.46 | 0.75 |
| 65 | 7.18 | F 74% | 1.53 | 0.38 | 0.23 | 0.71 |
| 66 | 7.23 | F 68% | 1.10 | 0.40 | 0.31 | 0.60 |
| 67 | 7.28 | F 74% | 1.01 | 0.62 | 0.36 | 0.67 |
| 68 | 7.38 | F 73% | 1.31 | 0.56 | 0.24 | 0.70 |
| 69 | 7.44 | F 68% | 1.42 | 1.63 | 0.41 | 1.15 |
| 70 | 7.57 | F 72% | 1.08 | 0.60 | 0.21 | 0.63 |
| 71 | 7.65 | F 78% | 1.39 | 1.01 | 0.29 | 0.89 |
| 72 | 7.72 | F 66% | 1.08 | 0.77 | 0.40 | 0.75 |
| 73 | 7.76 | F 67% | 1.19 | 1.70 | 0.48 | 1.12 |
| 74 | 7.96 | F 73% | 1.05 | 1.51 | 0.58 | 1.05 |
| 75 | 8.06 | F 66% | 0.91 | 0.40 | 0.14 | 0.48 |
| 76 | 8.11 | F 87% | 1.59 | 0.49 | 0.58 | 0.89 |
| 77 | 8.22 | F 71% | 1.06 | 0.61 | 0.35 | 0.68 |
| 78 | 8.35 | F 78% | 1.00 | 0.64 | 0.25 | 0.63 |
| 79 | 8.41 | F 69% | 1.62 | 1.40 | 0.70 | 1.24 |
| 80 | 8.54 | F 69% | 0.94 | 0.58 | 0.40 | 0.64 |
| 81 | 8.77 | F 66% | 1.37 | 1.50 | 0.35 | 1.07 |
| 82 | 8.81 | F 50% | 0.87 | 1.00 | 0.36 | 0.75 |
| 83 | 8.91 | F 60% | 0.88 | 0.55 | 0.51 | 0.65 |
| 84 | 9.04 | F 66% | 0.87 | 1.12 | 0.35 | 0.78 |
| 85 | 9.09 | F 68% | 1.13 | 0.78 | 0.39 | 0.77 |
| 86 | 9.16 | F 67% | 1.09 | 0.28 | 0.20 | 0.52 |
| 87 | 9.34 | F 70% | 1.16 | 0.75 | 0.42 | 0.78 |
| 88 | 9.38 | F 65% | 1.03 | 0.91 | 0.39 | 0.78 |
| 89 | 9.43 | F 55% | 0.81 | 0.67 | 0.44 | 0.64 |
| 90 | 9.47 | F 65% | 0.88 | 0.81 | 0.37 | 0.68 |
| 91 | 9.52 | F 69% | 1.35 | 0.70 | 0.12 | 0.72 |
| 92 | 9.68 | F 68% | 1.24 | 0.79 | 0.21 | 0.75 |
| 93 | 9.80 | F 69% | 0.92 | 0.89 | 0.17 | 0.66 |
| 94 | 9.99 | F 56% | 1.05 | 0.78 | 0.23 | 0.69 |
| 95 | 10.03 | F 57% | 1.09 | 0.54 | 0.40 | 0.68 |
| 96 | 10.13 | F 57% | 1.14 | 0.56 | 0.10 | 0.60 |
| 97 | 10.27 | F 52% | 0.87 | 0.76 | 0.18 | 0.60 |
| 98 | 10.46 | F 63% | 1.67 | 0.70 | 0.29 | 0.89 |
| 99 | 10.54 | F 64% | 1.13 | 1.03 | 0.28 | 0.81 |
| 100 | 10.63 | F 57% | 0.68 | 0.70 | 0.12 | 0.50 |
| 101 | 10.67 | F 64% | 0.85 | 0.88 | 0.15 | 0.63 |
| 102 | 10.83 | F 61% | 0.63 | 0.81 | 0.27 | 0.57 |
| 103 | 10.94 | F 62% | 1.27 | 1.08 | 0.87 | 1.07 |
| 104 | 10.98 | F 56% | 1.29 | 0.82 | 0.44 | 0.85 |
| 105 | 11.22 | F 62% | 0.88 | 0.53 | −0.01 | 0.47 |
| 106 | 11.28 | F 60% | 1.17 | 0.64 | 0.27 | 0.69 |
| 107 | 11.38 | F 63% | 0.82 | 1.05 | 0.99 | 0.96 |
| 108 | 11.43 | Mg 52% | 0.61 | 1.06 | 0.88 | 0.85 |
| 109 | 11.54 | F 64% | 0.96 | 0.74 | 0.63 | 0.78 |
| 110 | 11.71 | F 59% | 0.82 | 0.81 | 0.41 | 0.68 |
| 111 | 11.81 | F 70% | 1.10 | 0.60 | 0.43 | 0.71 |
| 112 | 11.97 | F 47% | 0.85 | 0.86 | 0.71 | 0.81 |
| 113 | 12.20 | F 58% | 1.41 | 1.08 | 0.63 | 1.04 |
| 114 | 12.27 | F 49% | 1.54 | 0.66 | 0.63 | 0.94 |
| 115 | 12.34 | F 49% | 1.46 | 0.65 | 0.55 | 0.89 |
| 116 | 12.54 | F 45% | 1.54 | 0.88 | 0.87 | 1.10 |
| 117 | 12.62 | F 63% | 0.99 | 0.61 | 0.56 | 0.72 |
| 118 | 12.68 | F 54% | 0.90 | 0.88 | 0.40 | 0.73 |
| 119 | 12.81 | F 73% | 1.19 | 0.86 | 0.37 | 0.81 |
| 120 | 12.88 | Mg 49% | 0.74 | 0.87 | 1.19 | 0.93 |
| 121 | 13.08 | F 41% | 0.95 | 0.73 | 0.49 | 0.72 |
| 122 | 13.11 | F 62% | 1.23 | 0.61 | 0.37 | 0.74 |
| 123 | 13.22 | F 58% | 0.72 | 0.93 | 0.62 | 0.76 |
| 124 | 13.28 | O 45% | 1.03 | 0.61 | 0.77 | 0.81 |
| 125 | 13.39 | F 69% | 1.03 | 1.33 | 0.46 | 0.94 |
| 126 | 13.50 | F 73% | 0.83 | 1.20 | 0.42 | 0.82 |
| 127 | 13.54 | F 67% | 0.22 | 0.52 | 0.46 | 0.40 |
| 128 | 13.64 | F 62% | 0.96 | 0.89 | 0.57 | 0.81 |
| 129 | 13.70 | F 64% | 0.87 | 1.59 | 0.83 | 1.10 |
| 130 | 13.90 | F 58% | 0.70 | 1.20 | 0.83 | 0.91 |
| 131 | 13.99 | F 52% | 1.24 | 0.98 | 0.61 | 0.94 |
| 132 | 14.25 | F 56% | 0.61 | 0.64 | 1.13 | 0.79 |
| 133 | 14.36 | F 58% | 0.74 | 1.32 | 0.78 | 0.95 |
| 134 | 14.48 | F 60% | 0.63 | 0.73 | 1.01 | 0.79 |
| 135 | 14.77 | F 50% | 0.56 | 0.49 | 0.79 | 0.61 |
| 136 | 14.84 | F 60% | 0.66 | 0.73 | 1.04 | 0.81 |
| 137 | 14.99 | F 52% | 0.66 | 0.80 | 0.64 | 0.70 |
| 138 | 15.38 | F 60% | 0.46 | 0.40 | 1.33 | 0.73 |
| 139 | 15.53 | O 52% | 0.44 | 0.51 | 0.95 | 0.63 |
| 140 | 15.66 | F 49% | 0.52 | 0.61 | 0.74 | 0.62 |
| 141 | 15.86 | F 52% | 0.46 | 0.55 | 0.94 | 0.65 |
| 142 | 15.99 | F 36% | 0.50 | 0.45 | 1.21 | 0.72 |
| 143 | 16.15 | F 50% | 0.51 | 0.48 | 0.91 | 0.64 |
| 144 | 16.55 | F 66% | 0.51 | 0.41 | 1.03 | 0.65 |
| 145 | 16.70 | F 57% | 0.58 | 0.45 | 1.24 | 0.75 |
| 146 | 17.45 | O 74% | 0.55 | 0.51 | 0.67 | 0.58 |
| 147 | 17.81 | F 44% | 0.77 | 0.30 | 1.60 | 0.89 |
| 148 | 17.84 | O 55% | 0.59 | 0.41 | 0.81 | 0.60 |
| 149 | 18.29 | O 67% | 0.62 | 0.38 | 1.04 | 0.68 |
| 150 | 19.84 | O 79% | 0.38 | 0.47 | 0.66 | 0.51 |

Over the whole mesh, with the branches numbered by frequency at each wave vector:

| Branch | Range (THz) | Mean γ | Its standard deviation | Heat capacity at 300 K (k) | Mostly |
| --- | --- | --- | --- | --- | --- |
| 1 | 0.09 to 1.26 | 0.39 | 0.54 | 0.991 | Sn 69% |
| 2 | 0.36 to 1.57 | 0.86 | 0.39 | 0.997 | Sn 71% |
| 3 | 0.62 to 1.67 | 0.73 | 0.57 | 0.996 | Sn 70% |
| 4 | 1.07 to 1.75 | 0.92 | 0.75 | 0.995 | Sn 73% |
| 5 | 1.20 to 1.80 | 0.99 | 0.37 | 0.995 | Sn 72% |
| 6 | 1.34 to 1.85 | 1.04 | 0.26 | 0.994 | Sn 77% |
| 7 | 1.52 to 2.00 | 0.98 | 0.29 | 0.993 | Sn 73% |
| 8 | 1.60 to 2.06 | 0.91 | 0.29 | 0.992 | Sn 73% |
| 9 | 1.74 to 2.11 | 0.86 | 0.29 | 0.992 | Sn 70% |
| 10 | 1.85 to 2.22 | 0.88 | 0.19 | 0.991 | Sn 68% |
| 11 | 1.95 to 2.34 | 0.88 | 0.21 | 0.990 | Sn 61% |
| 12 | 2.10 to 2.49 | 0.90 | 0.20 | 0.989 | Sn 63% |
| 13 | 2.17 to 2.55 | 0.83 | 0.17 | 0.988 | Sn 63% |
| 14 | 2.22 to 2.61 | 0.83 | 0.19 | 0.987 | Sn 64% |
| 15 | 2.37 to 2.69 | 0.95 | 0.15 | 0.986 | Sn 65% |
| 16 | 2.46 to 2.80 | 0.83 | 0.15 | 0.985 | Sn 65% |
| 17 | 2.54 to 3.01 | 0.90 | 0.16 | 0.984 | Sn 60% |
| 18 | 2.66 to 3.11 | 0.88 | 0.15 | 0.983 | Sn 52% |
| 19 | 2.73 to 3.23 | 0.98 | 0.22 | 0.981 | Sn 49% |
| 20 | 2.87 to 3.33 | 0.90 | 0.17 | 0.980 | Sn 48% |
| 21 | 2.92 to 3.39 | 0.80 | 0.17 | 0.979 | Sn 47% |
| 22 | 3.03 to 3.50 | 0.77 | 0.17 | 0.977 | F 46% |
| 23 | 3.12 to 3.58 | 0.76 | 0.18 | 0.976 | F 50% |
| 24 | 3.23 to 3.72 | 0.73 | 0.15 | 0.974 | F 52% |
| 25 | 3.31 to 3.78 | 0.66 | 0.15 | 0.973 | F 51% |
| 26 | 3.44 to 3.92 | 0.69 | 0.14 | 0.971 | F 53% |
| 27 | 3.51 to 4.00 | 0.69 | 0.17 | 0.970 | F 59% |
| 28 | 3.60 to 4.09 | 0.62 | 0.21 | 0.969 | F 60% |
| 29 | 3.74 to 4.14 | 0.57 | 0.15 | 0.967 | F 64% |
| 30 | 3.88 to 4.25 | 0.53 | 0.10 | 0.966 | F 62% |
| 31 | 3.98 to 4.32 | 0.50 | 0.09 | 0.964 | F 65% |
| 32 | 4.07 to 4.40 | 0.47 | 0.10 | 0.963 | F 66% |
| 33 | 4.13 to 4.47 | 0.49 | 0.10 | 0.961 | F 68% |
| 34 | 4.22 to 4.60 | 0.45 | 0.09 | 0.960 | F 68% |
| 35 | 4.33 to 4.63 | 0.46 | 0.09 | 0.958 | F 69% |
| 36 | 4.41 to 4.69 | 0.48 | 0.11 | 0.957 | F 67% |
| 37 | 4.54 to 4.75 | 0.51 | 0.10 | 0.955 | F 68% |
| 38 | 4.62 to 4.85 | 0.50 | 0.09 | 0.954 | F 67% |
| 39 | 4.70 to 4.90 | 0.53 | 0.12 | 0.952 | F 68% |
| 40 | 4.76 to 4.99 | 0.51 | 0.11 | 0.951 | F 68% |
| 41 | 4.84 to 5.06 | 0.49 | 0.11 | 0.949 | F 67% |
| 42 | 4.92 to 5.14 | 0.49 | 0.13 | 0.948 | F 68% |
| 43 | 4.98 to 5.19 | 0.54 | 0.09 | 0.946 | F 66% |
| 44 | 5.08 to 5.27 | 0.52 | 0.12 | 0.945 | F 67% |
| 45 | 5.19 to 5.37 | 0.54 | 0.11 | 0.942 | F 71% |
| 46 | 5.31 to 5.48 | 0.56 | 0.12 | 0.940 | F 69% |
| 47 | 5.38 to 5.54 | 0.53 | 0.08 | 0.939 | F 70% |
| 48 | 5.46 to 5.65 | 0.54 | 0.08 | 0.937 | F 70% |
| 49 | 5.54 to 5.71 | 0.54 | 0.09 | 0.935 | F 70% |
| 50 | 5.62 to 5.79 | 0.56 | 0.07 | 0.933 | F 70% |
| 51 | 5.67 to 5.87 | 0.57 | 0.08 | 0.932 | F 69% |
| 52 | 5.78 to 5.98 | 0.55 | 0.09 | 0.929 | F 68% |
| 53 | 5.86 to 6.04 | 0.56 | 0.07 | 0.928 | F 69% |
| 54 | 5.96 to 6.14 | 0.55 | 0.08 | 0.926 | F 68% |
| 55 | 6.08 to 6.22 | 0.55 | 0.06 | 0.923 | F 67% |
| 56 | 6.15 to 6.35 | 0.55 | 0.09 | 0.921 | F 64% |
| 57 | 6.20 to 6.43 | 0.58 | 0.08 | 0.919 | F 65% |
| 58 | 6.29 to 6.54 | 0.59 | 0.07 | 0.917 | F 64% |
| 59 | 6.37 to 6.63 | 0.60 | 0.07 | 0.915 | F 64% |
| 60 | 6.47 to 6.73 | 0.60 | 0.07 | 0.913 | F 64% |
| 61 | 6.53 to 6.79 | 0.59 | 0.07 | 0.910 | F 68% |
| 62 | 6.63 to 6.92 | 0.61 | 0.08 | 0.908 | F 72% |
| 63 | 6.70 to 7.01 | 0.65 | 0.10 | 0.906 | F 74% |
| 64 | 6.76 to 7.09 | 0.68 | 0.08 | 0.903 | F 72% |
| 65 | 6.84 to 7.17 | 0.68 | 0.08 | 0.901 | F 73% |
| 66 | 6.93 to 7.27 | 0.71 | 0.09 | 0.899 | F 74% |
| 67 | 7.05 to 7.35 | 0.73 | 0.10 | 0.896 | F 74% |
| 68 | 7.14 to 7.46 | 0.76 | 0.09 | 0.893 | F 73% |
| 69 | 7.21 to 7.54 | 0.73 | 0.13 | 0.891 | F 73% |
| 70 | 7.35 to 7.59 | 0.69 | 0.10 | 0.889 | F 71% |
| 71 | 7.43 to 7.70 | 0.75 | 0.10 | 0.886 | F 71% |
| 72 | 7.50 to 7.82 | 0.75 | 0.12 | 0.884 | F 71% |
| 73 | 7.58 to 7.86 | 0.81 | 0.15 | 0.881 | F 70% |
| 74 | 7.65 to 8.00 | 0.81 | 0.12 | 0.879 | F 70% |
| 75 | 7.68 to 8.14 | 0.82 | 0.14 | 0.876 | F 72% |
| 76 | 7.76 to 8.18 | 0.85 | 0.15 | 0.873 | F 72% |
| 77 | 7.92 to 8.31 | 0.78 | 0.11 | 0.870 | F 75% |
| 78 | 8.06 to 8.36 | 0.85 | 0.15 | 0.867 | F 75% |
| 79 | 8.11 to 8.48 | 0.90 | 0.13 | 0.865 | F 74% |
| 80 | 8.26 to 8.57 | 0.83 | 0.13 | 0.861 | F 70% |
| 81 | 8.32 to 8.76 | 0.78 | 0.12 | 0.857 | F 61% |
| 82 | 8.50 to 8.88 | 0.71 | 0.06 | 0.853 | F 55% |
| 83 | 8.58 to 8.96 | 0.73 | 0.09 | 0.850 | F 58% |
| 84 | 8.76 to 9.09 | 0.82 | 0.11 | 0.847 | F 64% |
| 85 | 8.85 to 9.14 | 0.75 | 0.13 | 0.844 | F 63% |
| 86 | 8.96 to 9.27 | 0.74 | 0.09 | 0.841 | F 63% |
| 87 | 9.06 to 9.37 | 0.77 | 0.09 | 0.838 | F 64% |
| 88 | 9.14 to 9.42 | 0.72 | 0.09 | 0.835 | F 64% |
| 89 | 9.24 to 9.51 | 0.73 | 0.09 | 0.832 | F 63% |
| 90 | 9.35 to 9.59 | 0.81 | 0.11 | 0.829 | F 64% |
| 91 | 9.47 to 9.66 | 0.73 | 0.07 | 0.826 | F 62% |
| 92 | 9.56 to 9.75 | 0.76 | 0.11 | 0.822 | F 62% |
| 93 | 9.70 to 9.89 | 0.73 | 0.12 | 0.818 | F 62% |
| 94 | 9.82 to 10.02 | 0.72 | 0.11 | 0.815 | F 60% |
| 95 | 9.92 to 10.11 | 0.73 | 0.08 | 0.811 | F 58% |
| 96 | 10.03 to 10.26 | 0.72 | 0.10 | 0.807 | F 59% |
| 97 | 10.16 to 10.34 | 0.74 | 0.10 | 0.802 | F 58% |
| 98 | 10.30 to 10.52 | 0.74 | 0.12 | 0.798 | F 58% |
| 99 | 10.40 to 10.66 | 0.76 | 0.11 | 0.794 | F 60% |
| 100 | 10.56 to 10.86 | 0.77 | 0.10 | 0.789 | F 61% |
| 101 | 10.64 to 11.00 | 0.74 | 0.08 | 0.783 | F 63% |
| 102 | 10.84 to 11.10 | 0.68 | 0.09 | 0.779 | F 63% |
| 103 | 10.92 to 11.19 | 0.70 | 0.11 | 0.775 | F 64% |
| 104 | 10.99 to 11.25 | 0.73 | 0.10 | 0.772 | F 59% |
| 105 | 11.18 to 11.35 | 0.74 | 0.12 | 0.768 | F 62% |
| 106 | 11.22 to 11.46 | 0.78 | 0.09 | 0.766 | F 61% |
| 107 | 11.34 to 11.57 | 0.75 | 0.07 | 0.761 | F 62% |
| 108 | 11.47 to 11.72 | 0.77 | 0.08 | 0.757 | F 62% |
| 109 | 11.54 to 11.83 | 0.78 | 0.06 | 0.752 | F 63% |
| 110 | 11.66 to 11.92 | 0.78 | 0.06 | 0.748 | F 61% |
| 111 | 11.81 to 12.05 | 0.77 | 0.06 | 0.745 | F 62% |
| 112 | 11.95 to 12.17 | 0.79 | 0.06 | 0.740 | F 59% |
| 113 | 12.13 to 12.30 | 0.87 | 0.08 | 0.734 | F 61% |
| 114 | 12.26 to 12.45 | 0.87 | 0.08 | 0.730 | F 58% |
| 115 | 12.36 to 12.59 | 0.92 | 0.08 | 0.724 | F 57% |
| 116 | 12.46 to 12.70 | 0.90 | 0.09 | 0.721 | F 54% |
| 117 | 12.59 to 12.81 | 0.86 | 0.08 | 0.717 | F 55% |
| 118 | 12.71 to 12.95 | 0.87 | 0.08 | 0.713 | F 56% |
| 119 | 12.80 to 13.04 | 0.85 | 0.12 | 0.709 | F 58% |
| 120 | 12.88 to 13.15 | 0.81 | 0.11 | 0.705 | F 56% |
| 121 | 13.02 to 13.28 | 0.86 | 0.10 | 0.701 | F 57% |
| 122 | 13.09 to 13.35 | 0.85 | 0.10 | 0.697 | F 57% |
| 123 | 13.24 to 13.42 | 0.86 | 0.13 | 0.693 | F 55% |
| 124 | 13.31 to 13.50 | 0.76 | 0.19 | 0.690 | F 59% |
| 125 | 13.38 to 13.60 | 0.66 | 0.15 | 0.687 | F 60% |
| 126 | 13.50 to 13.72 | 0.73 | 0.12 | 0.684 | F 63% |
| 127 | 13.56 to 13.82 | 0.80 | 0.10 | 0.680 | F 60% |
| 128 | 13.66 to 13.90 | 0.85 | 0.09 | 0.677 | F 58% |
| 129 | 13.73 to 14.06 | 0.83 | 0.11 | 0.672 | F 52% |
| 130 | 13.89 to 14.21 | 0.81 | 0.08 | 0.667 | F 56% |
| 131 | 14.00 to 14.35 | 0.84 | 0.07 | 0.661 | F 55% |
| 132 | 14.19 to 14.61 | 0.78 | 0.07 | 0.654 | F 56% |
| 133 | 14.32 to 14.75 | 0.72 | 0.08 | 0.648 | F 52% |
| 134 | 14.48 to 14.93 | 0.74 | 0.06 | 0.643 | F 54% |
| 135 | 14.67 to 15.12 | 0.72 | 0.04 | 0.637 | F 56% |
| 136 | 14.84 to 15.20 | 0.72 | 0.05 | 0.631 | F 56% |
| 137 | 14.98 to 15.34 | 0.71 | 0.06 | 0.625 | F 52% |
| 138 | 15.19 to 15.56 | 0.66 | 0.06 | 0.618 | F 51% |
| 139 | 15.46 to 15.69 | 0.66 | 0.09 | 0.611 | F 48% |
| 140 | 15.64 to 16.01 | 0.62 | 0.07 | 0.601 | F 45% |
| 141 | 15.87 to 16.12 | 0.57 | 0.10 | 0.596 | F 46% |
| 142 | 16.05 to 16.34 | 0.63 | 0.07 | 0.588 | F 43% |
| 143 | 16.16 to 16.56 | 0.66 | 0.06 | 0.580 | F 50% |
| 144 | 16.42 to 16.69 | 0.65 | 0.06 | 0.574 | F 47% |
| 145 | 16.52 to 17.50 | 0.57 | 0.08 | 0.563 | O 37% |
| 146 | 16.80 to 17.73 | 0.60 | 0.06 | 0.550 | O 56% |
| 147 | 17.12 to 17.97 | 0.66 | 0.08 | 0.540 | O 50% |
| 148 | 17.69 to 18.33 | 0.82 | 0.11 | 0.527 | F 46% |
| 149 | 18.16 to 18.78 | 0.65 | 0.02 | 0.512 | O 65% |
| 150 | 19.29 to 20.27 | 0.47 | 0.02 | 0.466 | O 79% |

#### Expansion to first order

Warming at a fixed cell builds up a thermal pressure, positive in compression, whose slope with temperature is Σ c·γᵢ/V over the modes, where c is a mode's heat capacity. Letting the cell yield turns that into α = S·Σ c·γ/V. At 300 K, Cv = 2.5109 k per atom and V = 13.901 Å³ per atom, so Cv/V = 2.4939 MPa/K.

| Direction | γ, weighted by heat capacity | Thermal pressure's slope (MPa/K) | α (10⁻⁶/K) |
| --- | --- | --- | --- |
| xx | 0.908 | 2.263 | 17.97 |
| yy | 0.650 | 1.621 | 11.86 |
| zz | 0.589 | 1.469 | 10.87 |
| yz | 0.020 | 0.051 | 6.78 |
| xz | −0.057 | −0.141 | 0.25 |
| xy | 0.025 | 0.063 | 3.91 |

The first three add up to a volume coefficient of 40.7×10⁻⁶/K, and the shears are engineering strains. The tensor's principal values are 7.8, 14.2, 18.7×10⁻⁶/K. Zero-point motion alone swells the static cell by 0.99% in volume. The heat capacity at constant pressure adds T·V·α·C·α, which is 0.0231 k per atom at 300 K.

| T (K) | γ = αBV/Cv | α along a (10⁻⁶/K) | along b | along c | α volume | Volume over the static one (%) | Cp (J/(K mol of atoms)) |
| --- | --- | --- | --- | --- | --- | --- | --- |
| 30 | 0.824 | 1.37 | −0.27 | 2.81 | 4.03 | 0.993 | 1.743 |
| 40 | 0.788 | 2.30 | 0.22 | 3.69 | 6.34 | 0.998 | 2.869 |
| 50 | 0.755 | 3.33 | 0.76 | 4.37 | 8.59 | 1.006 | 4.058 |
| 75 | 0.710 | 6.08 | 2.32 | 5.59 | 14.05 | 1.034 | 7.061 |
| 100 | 0.697 | 8.68 | 4.06 | 6.53 | 19.26 | 1.076 | 9.865 |
| 125 | 0.694 | 10.91 | 5.75 | 7.38 | 23.96 | 1.130 | 12.336 |
| 150 | 0.693 | 12.73 | 7.23 | 8.16 | 27.99 | 1.195 | 14.428 |
| 200 | 0.694 | 15.31 | 9.46 | 9.45 | 34.05 | 1.351 | 17.570 |
| 250 | 0.694 | 16.93 | 10.92 | 10.39 | 38.04 | 1.532 | 19.659 |
| 300 | 0.695 | 17.97 | 11.87 | 11.05 | 40.70 | 1.729 | 21.068 |
| 350 | 0.695 | 18.67 | 12.52 | 11.52 | 42.51 | 1.938 | 22.048 |
| 400 | 0.695 | 19.15 | 12.97 | 11.86 | 43.79 | 2.154 | 22.753 |
| 450 | 0.695 | 19.50 | 13.30 | 12.11 | 44.71 | 2.375 | 23.279 |
| 500 | 0.695 | 19.76 | 13.54 | 12.30 | 45.40 | 2.600 | 23.682 |
| 600 | 0.695 | 20.10 | 13.87 | 12.56 | 46.34 | 3.059 | 24.260 |
| 700 | 0.695 | 20.32 | 14.07 | 12.72 | 46.92 | 3.526 | 24.657 |
| 800 | 0.695 | 20.46 | 14.21 | 12.83 | 47.31 | 3.997 | 24.951 |
| 900 | 0.695 | 20.56 | 14.30 | 12.90 | 47.58 | 4.472 | 25.184 |
| 1000 | 0.695 | 20.63 | 14.37 | 12.96 | 47.77 | 4.948 | 25.379 |

Under 30 K the mesh is too coarse for the few modes that count.

#### The quasi-harmonic approximation over volume

At each of these volumes the cell's shape and the atoms were relaxed in the static potential, and the phonons were calculated again. Energies are in meV per atom, the static one being measured from the static minimum.

| Change (%) | Volume (Å³/atom) | Static energy | Static pressure (GPa) | Lowest mode (THz) | Mean (THz) | Phonons' free energy at 0 K | 300 K | 600 K | 900 K | In the fit |
| --- | --- | --- | --- | --- | --- | --- | --- | --- | --- | --- |
| −3.5 | 13.414 | 2.45 | 1.676 | 0.02 | 8.730 | 54.15 | 19.27 | −80.62 | −218.60 | no |
| −2.0 | 13.623 | 0.77 | 0.908 | 0.08 | 8.633 | 53.56 | 18.24 | −82.43 | −221.25 | yes |
| −1.0 | 13.762 | 0.19 | 0.439 | 0.06 | 8.574 | 53.19 | 17.65 | −83.46 | −222.75 | yes |
| 0.0 | 13.901 | 0.00 | 0.000 | 0.09 | 8.514 | 52.82 | 16.98 | −84.64 | −224.47 | yes |
| 1.0 | 14.040 | 0.18 | −0.411 | 0.11 | 8.457 | 52.46 | 16.37 | −85.72 | −226.05 | yes |
| 2.0 | 14.179 | 0.71 | −0.789 | 0.09 | 8.401 | 52.11 | 15.74 | −86.85 | −227.71 | yes |
| 3.5 | 14.387 | 2.08 | −1.309 | 0.01i | 8.320 | 51.62 | 14.84 | −88.44 | −230.04 | no |
| 5.0 | 14.596 | 4.09 | −1.775 | 0.03 | 8.243 | 51.14 | 13.97 | −90.01 | −232.33 | no |
| 7.0 | 14.874 | 7.65 | −2.315 | 0.09i | 8.146 | 50.54 | 12.84 | −92.04 | −235.31 | no |
| 9.5 | 15.221 | 13.31 | −2.893 | 0.06i | 8.034 | 49.84 | 11.56 | −94.34 | −238.69 | no |

Modes that are imaginary or under 0.1 THz are left out of the sums, and take their entropy with them. So the fit uses the longest run of volumes round the static one in which a real lowest mode keeps a third of its frequency, the share that is left out changes by under 0.05%, the cell relaxed, and the results lie on smooth curves.

The static energy is fitted by a third-order Birch–Murnaghan curve, which gives the calculated pressures within 0.01 GPa, and the phonons' free energy by a parabola, which misses it at 300 K by at most 0.022 meV per atom. Their sum F is least at the equilibrium volume. There B = V·∂²F/∂V², α = (∂s/∂V)/B with s the entropy, and Cp = Cv + T·V·B·α².

| T (K) | Volume (Å³/atom) | B (GPa) | α volume (10⁻⁶/K) | The same to first order | Cp (J/(K mol of atoms)) |
| --- | --- | --- | --- | --- | --- |
| 0 | 14.0382 | 41.1 | 0.0 | 0.0 | 0.000 |
| 50 | 14.0409 | 40.9 | 9.7 | 8.6 | 4.096 |
| 75 | 14.0454 | 40.7 | 15.6 | 14.1 | 7.118 |
| 100 | 14.0518 | 40.5 | 21.2 | 19.3 | 9.941 |
| 125 | 14.0601 | 40.2 | 26.3 | 24.0 | 12.424 |
| 150 | 14.0703 | 39.9 | 30.9 | 28.0 | 14.523 |
| 200 | 14.0946 | 39.2 | 38.0 | 34.0 | 17.670 |
| 250 | 14.1234 | 38.5 | 43.1 | 38.0 | 19.761 |
| 300 | 14.1552 | 37.8 | 47.1 | 40.7 | 21.172 |

By 350 K the least free energy has left the volumes in the fit, and no value is given.

#### Error bars

The first-order calculation was repeated with a supercell of 1400 atoms, a mesh of 8×4×4 and strains of ±1.0%. Its lowest mode is 0.33 THz. At 300 K the two runs give the following.

| Run | α along a (10⁻⁶/K) | along b | along c | α volume | γ = αBV/Cv | Static B (GPa) | Cp (J/(K mol of atoms)) | Entropy (J/(K mol of atoms)) |
| --- | --- | --- | --- | --- | --- | --- | --- | --- |
| Main | 17.97 | 11.87 | 11.05 | 40.70 | 0.69 | 42.56 | 21.07 | 24.12 |
| Repeated | 18.35 | 12.57 | 9.94 | 40.76 | 0.70 | 42.57 | 21.07 | 24.13 |

The fit over volume was repeated without an outer volume.

| Fit | B (GPa) | α volume (10⁻⁶/K) |
| --- | --- | --- |
| All volumes | 37.77 | 47.05 |
| Without the smallest | 40.29 | 42.17 |

The potential was tested against r²SCAN+rVV10 in a cell of 50 atoms of ordering F1-4, at rest and with every atom moved at random by about 0.06 Å along each axis, one way and then the opposite way. The part of the forces that changes sign is harmonic, and the part that keeps its sign is anharmonic.

| Part | DFT's rms force (eV/Å) | The potential's over DFT's, by least squares | Rms miss |
| --- | --- | --- | --- |
| Harmonic | 0.7909 | 0.98 | 4% |
| Anharmonic | 0.2283 | 0.97 | 4% |

Scaling each set of constants to match DFT gives a further row. The expansion goes as the cubic constants over the square of the harmonic ones, γ as their plain ratio, B as the harmonic ones, and the entropy as −1.5R times their logarithm.

| Value | Source | Arithmetic | Change |
| --- | --- | --- | --- |
| Volume expansion, first order (10⁻⁶/K) | supercell, mesh and strain | 40.76 − 40.70 | 0.06 |
| Volume expansion, first order (10⁻⁶/K) | the two theories | 47.05 − 40.70 | 6.35 |
| Volume expansion, first order (10⁻⁶/K) | the potential against DFT | 40.70 × (0.98²/0.97 − 1) | −0.40 |
| Volume expansion, quasi-harmonic over volume (10⁻⁶/K) | the two theories | 40.70 − 47.05 | −6.35 |
| Volume expansion, quasi-harmonic over volume (10⁻⁶/K) | the fit's range | 42.17 − 47.05 | −4.88 |
| Volume expansion, quasi-harmonic over volume (10⁻⁶/K) | the potential against DFT | 47.05 × (0.98²/0.97 − 1) | −0.47 |
| Grüneisen parameter, αBV/Cv | supercell, mesh and strain | 0.70 − 0.69 | 0.01 |
| Grüneisen parameter, αBV/Cv | the two theories | 6.35 × 0.0171, which is BV/Cv in 10⁶ K | 0.11 |
| Grüneisen parameter, αBV/Cv | the potential against DFT | 0.69 × (0.98/0.97 − 1) | 0.01 |
| Cp (J/(K mol of atoms)) | supercell, mesh and strain | 21.07 − 21.07 | 0.00 |
| Cp (J/(K mol of atoms)) | the expansion's bar | 2 × 6.36/40.70 × 0.19, which is Cp − Cv | 0.06 |
| Vibrational entropy (J/(K mol of atoms)) | supercell, mesh and strain | 24.13 − 24.12 | 0.01 |
| Vibrational entropy (J/(K mol of atoms)) | the potential against DFT | 1.5R × ln 0.98 | −0.25 |
| Static bulk modulus (GPa) | supercell, mesh and strain | 42.57 − 42.56 | 0.01 |
| Static bulk modulus (GPa) | the potential against DFT | 42.56 × (1/0.98 − 1) | 0.87 |
| Bulk modulus, quasi-harmonic over volume (GPa) | the fit's range | 40.29 − 37.77 | 2.52 |
| Bulk modulus, quasi-harmonic over volume (GPa) | the potential against DFT | 37.77 × (1/0.98 − 1) | 0.77 |

A value's bar is the root of the sum of the squares of its changes, and at least one in the last place that is printed.

### The polymorph's values

| At 300 K | Value | Error bar | The bar covers | Spread among orderings |
| --- | --- | --- | --- | --- |
| Volume expansion, first order (10⁻⁶/K) | 49.9 | ±5.8 | supercell, mesh and strain; the potential against DFT; the two theories (for some orderings) | 3.5 |
| Grüneisen parameter, αBV/Cv | 0.86 | ±0.10 | supercell, mesh and strain; the potential against DFT; the two theories (for some orderings) | 0.06 |
| Cp (J/(K mol of atoms)) | 21.20 | ±0.09 | supercell, mesh and strain; the expansion's bar | 0.05 |
| Vibrational entropy (J/(K mol of atoms)) | 24.15 | ±0.15 | supercell, mesh and strain; the potential against DFT | 0.01 |
| Static bulk modulus (GPa) | 43.3 | ±0.5 | supercell, mesh and strain; the potential against DFT | 0.3 |
| Cp (J/(g K)) | 0.593 | ±0.002 | supercell, mesh and strain; the expansion's bar | 0.001 |
| Debye temperature of the hot limit, from the mean square frequency (K) | 596 | not calculated | nothing | 1 |

The linear expansion of ordering F1-1 at 300 K, to first order and in 10⁻⁶/K, is:

| Run | Along a | Along b | Along c | Least principal value | Middle | Greatest |
| --- | --- | --- | --- | --- | --- | --- |
| Main | 18.7 | 17.9 | 15.8 | 7.6 | 14.3 | 29.4 |
| Repeated with other settings | 15.8 | 20.6 | 8.4 | 6.9 | 16.5 | 22.2 |

As a test, six supercells were drawn from the harmonic phonons' own distribution of displacements, with zero-point motion. This is the rms force that the harmonic constants miss in them, as a share of the whole, at the first of 100, 300 and 600 K where it passes 40%. The test's supercell is smaller than the phonons', and has harmonic constants of its own. A large share need not shift an element's mean frequency much.

| T (K) | All atoms of ordering F1-4 | O | F | Mg | Sn |
| --- | --- | --- | --- | --- | --- |
| 600 | 40% | 31% | 42% | 43% | 36% |

Each error bar is the weighted mean of the orderings' own. No bar covers anharmonicity beyond the quasi-harmonic level or the functional's error. The test against DFT enters only as overall ratios of the forces in a fixed cell, and strains nothing, so the potential's error can be far over these bars, most of all in the bulk modulus. Over all directions, the two runs' linear expansions of ordering F1-1 differ by up to 18.9 × 10⁻⁶/K, or 87% of the range of the main run's principal values, so the anisotropy isn't resolved. For ordering F1-1 the route over volume gave too little to compare with, so the expansion's bar lacks the two theories' difference, which may be its largest part. In ordering F1-4 40% of the rms force at 600 K isn't harmonic, so its values at that temperature and above are rough. No separate long-range electric term is added to the phonons, so the splitting of longitudinal from transverse optical modes is missing at Γ and rough near it. Values above room temperature assume that the phase survives.



Further known sources of error: the size of the finite steps or strains.

## Optical properties of Mg5Sn4O2F14 in polymorph F1

Values are for ordering F1-1 (P1) alone. It stands for 87% of this polymorph's weight at 300 K, which includes any orderings that have no DFT of their own.

#### Set-up

The cell has 50 atoms, and these vectors in Å, which fix the axes x, y and z and all fractional coordinates: a₁ = (5.4150, 0.0087, -0.0030); a₂ = (0.0201, 9.7686, -0.0012); a₃ = (1.1725, 0.0441, 12.9373). The ground state is that of r²SCAN+rVV10 in VASP, at 600 eV on a 3×2×2 mesh, with 352 valence electrons.

```
       N       E                     dE             d eps       ncg     rms          rms(c)
DAV:   1    -0.490541676001E+03   -0.49054E+03   -0.87903E+00  6424   0.251E+01    0.190E+00
DAV:   2    -0.490629829188E+03   -0.88153E-01   -0.11177E+00  6808   0.790E+00    0.132E+00
DAV:   3    -0.490656280599E+03   -0.26451E-01   -0.24935E-01  6976   0.367E+00    0.740E-01
DAV:   4    -0.490657117327E+03   -0.83673E-03   -0.23856E-02  6808   0.159E+00    0.546E-01
DAV:   5    -0.490656537183E+03    0.58014E-03   -0.22908E-02  7080   0.124E+00    0.146E-01
DAV:   6    -0.490656305730E+03    0.23145E-03   -0.22571E-03  6584   0.484E-01    0.732E-02
DAV:   7    -0.490656101211E+03    0.20452E-03   -0.78559E-04  6616   0.194E-01    0.352E-02
DAV:   8    -0.490655902653E+03    0.19856E-03   -0.91435E-05  3416   0.123E-01    0.115E-02
DAV:   9    -0.490655779768E+03    0.12289E-03   -0.87156E-05  4024   0.821E-02    0.110E-02
DAV:  10    -0.490655757461E+03    0.22307E-04   -0.11683E-05  2656   0.610E-02    0.458E-03
DAV:  11    -0.490655764577E+03   -0.71160E-05   -0.84307E-06  2560   0.543E-02
   1 F= -.49065576E+03 E0= -.49065576E+03  d E =-.414651E-19
```

Its density was then held while many empty bands were found on other meshes. ε₂ is the sum of the squared dipoles of all the vertical transitions at each energy, broadened by Gaussians of 0.1 eV, since tetrahedra need too much memory in so large a cell. This treats electrons and holes as independent, so it has no excitons, no local fields and no transitions that need a phonon. These are the optical run's main settings.

```
ENCUT = 600
NBANDS = 374
ISMEAR = 0
SIGMA = 0.1
METAGGA = R2SCAN
LUSE_VDW = True
BPARAM = 11.95
CPARAM = 0.0093
ICHARG = 11
LOPTICS = True
OMEGAMAX = 120
NEDOS = 12001
CSHIFT = 1e-06
```

#### Convergence

Both meshes are moved off Γ by half a step, along each axis that has more than one point. A point that lies right on a light band's edge gives that edge too much weight. Here the edge isn't at Γ, so the mesh whose least direct gap is nearer the true one may overshoot, and the other fall short.

On the 4×2×1 mesh VASP's real part begins with the static tensor:

```
  frequency dependent      REAL DIELECTRIC FUNCTION (independent particle, no local field effects) density-density
     E(ev)        X           Y           Z
    0.000000    3.549037    2.999583    2.968527
```

On the 5×3×2 mesh VASP's real part begins with the static tensor:

```
  frequency dependent      REAL DIELECTRIC FUNCTION (independent particle, no local field effects) density-density
     E(ev)        X           Y           Z
    0.000000    3.560997    2.999132    2.970255
```

| Mesh | Distinct points | Bands | Complete to (eV) | Least direct gap (eV) | ε₁(0) along x | Along y | Along z | Mean |
| --- | --- | --- | --- | --- | --- | --- | --- | --- |
| 4×2×1 | 4 | 384 | 25.9 | 2.632 | 3.549 | 2.999 | 2.968 | 3.172 |
| 5×3×2 | 15 | 384 | 25.68 | 2.562 | 3.561 | 2.999 | 2.970 | 3.177 |

A run is complete up to its top band's lowest level, measured from the valence top. VASP rounds the number of bands up to suit its processors, so two meshes can have unlike numbers. The finer mesh is the one used from here on. As a check, the static limit was also summed directly from the dipoles at the mesh's points, as ε = 1 + (8π e²/V) Σ w r²/ΔE, where r² is the squared dipole as a mean over x, y and z, with e² = 14.400 eV Å, V = 684.38 Å³ and w each point's weight with its spins. That gives 3.176, against 3.177 from VASP. Up to 23 eV, where both runs are complete, this sum is 3.062 on the coarser mesh and 3.066 on the finer. The table shows how this sum and the oscillator strengths build up with the transitions' energy.

| Up to (eV) | ε₁(0) so far | Electrons' worth of strength |
| --- | --- | --- |
| 3 | 1.040 | 0.15 |
| 4 | 1.302 | 1.73 |
| 5 | 1.595 | 4.65 |
| 6 | 1.886 | 9.05 |
| 7 | 2.112 | 13.76 |
| 8 | 2.275 | 18.30 |
| 9 | 2.399 | 22.71 |
| 10 | 2.496 | 27.07 |
| 12 | 2.634 | 35.21 |
| 14 | 2.734 | 43.60 |
| 16 | 2.825 | 53.78 |
| 18 | 2.908 | 65.62 |
| 20 | 2.983 | 79.14 |
| 22 | 3.044 | 92.37 |
| 24 | 3.084 | 102.85 |
| 26 | 3.114 | 112.19 |
| 28 | 3.136 | 120.16 |
| 30 | 3.150 | 125.75 |
| all | 3.176 | 145.48 |

A complete set of bands would give about the cell's 352 electrons, so 207 are missing, all in transitions above 25.68 eV. One electron's strength at the energy ΔE adds (4π e² ħ²/mV)/ΔE² = 2.01 eV²/ΔE² to the static permittivity. So the permittivity here is too low, by at most 207 × 2.01/25.68² = 0.63, and by less as far as those transitions lie higher.

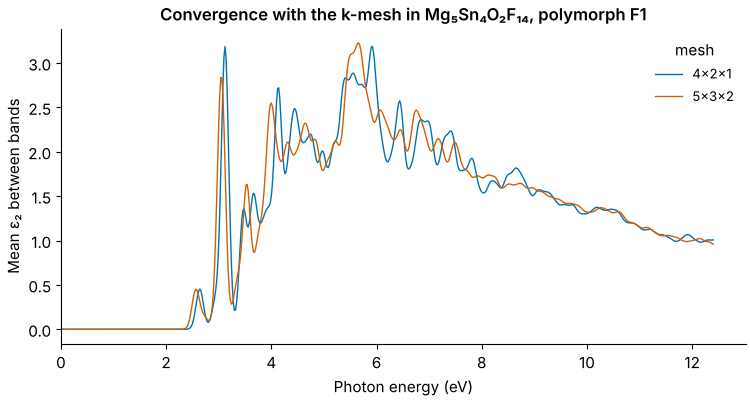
The mean ε₂ of transitions between bands on each k-mesh, as calculated, with no shift and no further smoothing.

#### The gap

The band edges were sought on the finer mesh and in a further run at the held density, at Γ and at the band edges' own points. These are VASP's levels in eV round the gap, where the edges and the least direct gap lie.

```
 k-point     2 :       0.0000    0.0000    0.5000
  band No.  band energies     occupation
    175       2.1816      2.00000
    176       2.7073      2.00000
    177       5.1243      0.00000
    178       5.8806      0.00000
 k-point     3 :       0.0000    0.3333    0.0000
  band No.  band energies     occupation
    175       2.3490      2.00000
    176       2.6287      2.00000
    177       5.1219      0.00000
    178       5.9951      0.00000
```

So r²SCAN+rVV10 has the valence top at (0, 0, 0.5) and the conduction bottom at (0, 0.333, 0), and its gap is 5.1219 − 2.7073 = 2.415 eV. The least direct gap is 2.417 eV, at (0, 0, 0.5).

A semilocal functional tends to make gaps too narrow, so the levels were calculated again in the hybrid HSE06. A gap needs fewer k-points than a spectrum does. It was run at 500 eV on a 3×2×2 mesh, with the band edges' own points added at no weight where the mesh lacks them. r²SCAN was run first with the same settings and no rVV10, to give the starting orbitals and a gap to compare with.

```
 k-point     5 :       0.0000    0.0000    0.5000
  band No.  band energies     occupation
    175       2.1970      2.00000
    176       2.7300      2.00000
    177       5.1645      0.00000
    178       5.9377      0.00000
 k-point     3 :       0.0000    0.5000    0.0000
  band No.  band energies     occupation
    175       2.4895      2.00000
    176       2.5800      2.00000
    177       5.1616      0.00000
    178       6.1202      0.00000
```

Its gap is 5.1616 − 2.7300 = 2.432 eV, and its least direct gap among these few points 2.434 eV. The hybrid then took these settings and cycles.

```
ENCUT = 500
NBANDS = 192
GGA = PE
LHFCALC = True
HFSCREEN = 0.20787
PRECFOCK = Fast
```

```
       N       E                     dE             d eps       ncg     rms          rms(c)
DAV:   1    -0.316770884854E+03   -0.31677E+03   -0.81566E+00  5120   0.119E+01    0.110E+00
DAV:   2    -0.316872251228E+03   -0.10137E+00   -0.58015E-01  6784   0.651E+00    0.103E+00
DAV:   3    -0.316882994109E+03   -0.10743E-01   -0.26198E-02  5632   0.853E-01    0.817E-01
DAV:   4    -0.316887166142E+03   -0.41720E-02   -0.37411E-03  3456   0.579E-01    0.615E-01
DAV:   5    -0.316889352585E+03   -0.21864E-02   -0.14238E-03  2480   0.451E-01    0.465E-01
DAV:   6    -0.316890535997E+03   -0.11834E-02   -0.12057E-03  2336   0.420E-01    0.348E-01
DAV:   7    -0.316891265655E+03   -0.72966E-03   -0.15266E-03  2384   0.435E-01    0.263E-01
DAV:   8    -0.316891719981E+03   -0.45433E-03   -0.10290E-03  2336   0.421E-01
   1 F= -.31689172E+03 E0= -.31689172E+03  d E =-.345434E-12
```

These are its levels at every point that was run.

```
 k-point     1 :       0.0000    0.0000    0.0000
  band No.  band energies     occupation
    175       1.8452      2.00000
    176       2.4209      2.00000
    177       5.3522      0.00000
    178       6.1353      0.00000
 k-point     2 :       0.3333    0.0000    0.0000
  band No.  band energies     occupation
    175       1.6591      2.00000
    176       1.9193      2.00000
    177       5.9106      0.00000
    178       6.3397      0.00000
 k-point     3 :       0.0000    0.5000    0.0000
  band No.  band energies     occupation
    175       2.1519      2.00000
    176       2.2467      2.00000
    177       5.3523      0.00000
    178       6.3137      0.00000
 k-point     4 :       0.3333    0.5000    0.0000
  band No.  band energies     occupation
    175       1.6930      2.00000
    176       1.9642      2.00000
    177       5.8226      0.00000
    178       6.3624      0.00000
 k-point     5 :       0.0000    0.0000    0.5000
  band No.  band energies     occupation
    175       1.8450      2.00000
    176       2.4234      2.00000
    177       5.3524      0.00000
    178       6.1324      0.00000
 k-point     6 :       0.3333    0.0000    0.5000
  band No.  band energies     occupation
    175       1.6628      2.00000
    176       1.9172      2.00000
    177       5.9071      0.00000
    178       6.3163      0.00000
 k-point     7 :       0.0000    0.5000    0.5000
  band No.  band energies     occupation
    175       2.1464      2.00000
    176       2.2513      2.00000
    177       5.3534      0.00000
    178       6.2939      0.00000
 k-point     8 :       0.3333    0.5000    0.5000
  band No.  band energies     occupation
    175       1.6925      2.00000
    176       1.9625      2.00000
    177       5.8258      0.00000
    178       6.3367      0.00000
 k-point     9 :       0.0000    0.3333    0.0000
  band No.  band energies     occupation
    175       2.0188      2.00000
    176       2.3313      2.00000
    177       5.3525      0.00000
    178       6.2494      0.00000
```

The valence top lies at (0, 0, 0.5) and the conduction bottom at Γ, so the gap is 5.3522 − 2.4234 = 2.929 eV. Among these points the least direct gap is 2.929 eV, at (0, 0, 0.5). At the same settings the hybrid thus changes the gap by +0.497 eV. Those settings, with no rVV10, a lower cutoff and fewer points, take the gap from r²SCAN+rVV10's 2.415 to 2.432 eV, which no error bar here covers. Against the gap of the spectrum's own bands, HSE06's lies 2.9288 − 2.4146 = 0.5142 eV higher. Moving all their empty levels up by that puts their least direct gap at 2.417 + 0.514 = 2.93 eV.

For an error bar both were run again on a 2×2×1 mesh. First r²SCAN, then HSE06:

```
 k-point     5 :       0.0000    0.0000    0.5000
  band No.  band energies     occupation
    175       2.1913      2.00000
    176       2.7257      2.00000
    177       5.1647      0.00000
    178       5.9360      0.00000
 k-point     3 :       0.0000    0.5000    0.0000
  band No.  band energies     occupation
    175       2.4844      2.00000
    176       2.5769      2.00000
    177       5.1618      0.00000
    178       6.1186      0.00000
```

```
 k-point     5 :       0.0000    0.0000    0.5000
  band No.  band energies     occupation
    175       1.8251      2.00000
    176       2.4105      2.00000
    177       5.3663      0.00000
    178       6.1345      0.00000
 k-point     3 :       0.0000    0.5000    0.0000
  band No.  band energies     occupation
    175       2.1398      2.00000
    176       2.2371      2.00000
    177       5.3661      0.00000
    178       6.3182      0.00000
```

Here the gaps are 5.1618 − 2.7257 = 2.436 eV and 5.3661 − 2.4105 = 2.956 eV, so the hybrid's change is +0.519 eV. HSE06's gaps on the two meshes differ by |2.9288 − 2.9556| = 0.0268 eV.

Heavy atoms' orbitals make up part of the band edges, so r²SCAN was also run with spinors and spin–orbit coupling, self-consistently on a 2×2×1 mesh with the band edges' own points added. These are the edges without the coupling, and then with it, where each level holds one electron.

```
 k-point     5 :       0.0000    0.0000    0.5000
  band No.  band energies     occupation
    175       2.1915      2.00000
    176       2.7261      2.00000
    177       5.1649      0.00000
    178       5.9363      0.00000
 k-point     3 :       0.0000    0.5000    0.0000
  band No.  band energies     occupation
    175       2.4848      2.00000
    176       2.5773      2.00000
    177       5.1620      0.00000
    178       6.1188      0.00000
```

```
 k-point     5 :       0.0000    0.0000    0.5000
  band No.  band energies     occupation
    349       2.1882      1.00000
    350       2.1882      1.00000
    351       2.7192      1.00000
    352       2.7192      1.00000
    353       5.1489      0.00000
    354       5.1489      0.00000
    355       5.9195      0.00000
    356       5.9195      0.00000
 k-point     6 :       0.0000    0.3333    0.0000
  band No.  band energies     occupation
    349       2.3598      1.00000
    350       2.3623      1.00000
    351       2.6383      1.00000
    352       2.6435      1.00000
    353       5.1464      0.00000
    354       5.1485      0.00000
    355       6.0208      0.00000
    356       6.0445      0.00000
```

The gap goes from 5.1620 − 2.7261 = 2.436 eV to 5.1464 − 2.7192 = 2.427 eV, a change of -0.009 eV. Added to HSE06's gap, that gives 2.92 eV. The spectrum below leaves the coupling out.

#### Which transitions are allowed

A transition's oscillator strength along an axis is f = ΔE |r|² / (ħ²/2m), with r the dipole between its two states, read from VASP's file WAVEDER. It is added up over degenerate levels, for one spin. ħ²/2m is 3.810 eV Å². Here and below, physical constants are CODATA's. V1 is the highest filled band and C1 the lowest empty one. Here a transition counts as allowed if f reaches 0.05 along some axis, as forbidden if it stays under 0.001, and as weak in between. These are the lowest at the points of the further run, among those from at most the 11 highest filled bands to at most the 7 lowest empty ones, with r²SCAN+rVV10's own energies.

At (-0.1, -0.167, 0.25):

| ΔE (eV) | From | To | r² along x, y, z (Å²) | f along x | f along y | f along z | Kind |
| --- | --- | --- | --- | --- | --- | --- | --- |
| 2.562 | V1 (Sn s 36%, O p 26%, Sn p 20% and F p 14%) | C1 (Sn p 61% and F p 15%) | 0.4132, 0.0188, 0.0424 | 0.2779 | 0.0126 | 0.0285 | allowed |
| 2.995 | V2 (Sn s 36%, O p 27%, Sn p 17% and F p 16%) | C1 (Sn p 61% and F p 15%) | 0.4356, 0.0284, 0.0004 | 0.3423 | 0.0223 | 0.0003 | allowed |
| 3.064 | V3 (Sn s 41%, F p 22%, Sn p 17% and O p 16%) | C1 (Sn p 61% and F p 15%) | 1.9655, 0.0046, 0.0096 | 1.5806 | 0.0037 | 0.0077 | allowed |
| 3.337 | V1 (Sn s 36%, O p 26%, Sn p 20% and F p 14%) | C2 (Sn p 58% and F p 14%) | 0.2974, 0.0556, 0.0905 | 0.2605 | 0.0487 | 0.0792 | allowed |
| 3.488 | V4 (O p 30%, Sn s 27%, F p 21% and Sn p 19%) | C1 (Sn p 61% and F p 15%) | 0.1633, 0.0063, 0.0025 | 0.1495 | 0.0057 | 0.0023 | allowed |
| 3.566 | V1 (Sn s 36%, O p 26%, Sn p 20% and F p 14%) | C3 (Sn p 64% and F p 13%) | 1.3651, 0.0944, 0.0184 | 1.2775 | 0.0884 | 0.0172 | allowed |
| 3.640 | V5 (Sn s 28%, O p 25%, F p 24% and Sn p 20%) | C1 (Sn p 61% and F p 15%) | 0.0085, 0.0033, 0.0013 | 0.0082 | 0.0031 | 0.0013 | weak |
| 3.697 | V1 (Sn s 36%, O p 26%, Sn p 20% and F p 14%) | C4 (Sn p 58%) | 0.0320, 0.0089, 0.0204 | 0.0311 | 0.0086 | 0.0198 | weak |
| 3.769 | V2 (Sn s 36%, O p 27%, Sn p 17% and F p 16%) | C2 (Sn p 58% and F p 14%) | 0.1413, 0.0509, 0.0246 | 0.1398 | 0.0504 | 0.0244 | allowed |
| 3.839 | V3 (Sn s 41%, F p 22%, Sn p 17% and O p 16%) | C2 (Sn p 58% and F p 14%) | 0.0246, 0.0888, 0.0274 | 0.0248 | 0.0895 | 0.0276 | allowed |
| 3.883 | V6 (O p 39%, Sn s 21%, F p 18% and Sn p 17%) | C1 (Sn p 61% and F p 15%) | 0.0027, 0.0062, 0.0045 | 0.0027 | 0.0063 | 0.0046 | weak |
| 3.998 | V2 (Sn s 36%, O p 27%, Sn p 17% and F p 16%) | C3 (Sn p 64% and F p 13%) | 0.0867, 0.0244, 0.0736 | 0.0910 | 0.0256 | 0.0772 | allowed |

At (0, 0, 0.5):

| ΔE (eV) | From | To | r² along x, y, z (Å²) | f along x | f along y | f along z | Kind |
| --- | --- | --- | --- | --- | --- | --- | --- |
| 2.417 | V1 (Sn s 38%, O p 24%, Sn p 20% and F p 15%) | C1 (Sn p 64%, F p 14% and Sn d 11%) | 0.9578, 0.0006, 0.0770 | 0.6077 | 0.0004 | 0.0489 | allowed |
| 2.943 | V2 (Sn s 44%, F p 22%, Sn p 16% and O p 14%) | C1 (Sn p 64%, F p 14% and Sn d 11%) | 2.8460, 0.0002, 0.0027 | 2.1982 | 0.0002 | 0.0021 | allowed |
| 3.050 | V3 (Sn s 38%, O p 28%, Sn p 16% and F p 14%) | C1 (Sn p 64%, F p 14% and Sn d 11%) | 0.0327, 0.0331, 0.0007 | 0.0262 | 0.0265 | 0.0006 | weak |
| 3.173 | V1 (Sn s 38%, O p 24%, Sn p 20% and F p 15%) | C2 (Sn p 59% and F p 15%) | 0.6030, 0.0968, 0.0821 | 0.5023 | 0.0806 | 0.0684 | allowed |
| 3.348 | V1 (Sn s 38%, O p 24%, Sn p 20% and F p 15%) | C3 (Sn p 66% and F p 11%) | 1.5073, 0.0444, 0.0029 | 1.3244 | 0.0390 | 0.0025 | allowed |
| 3.478 | V4 (O p 28%, Sn s 27%, F p 21% and Sn p 21%) | C1 (Sn p 64%, F p 14% and Sn d 11%) | 0.1404, 0.0000, 0.0002 | 0.1282 | 0.0000 | 0.0002 | allowed |
| 3.569 | V1 (Sn s 38%, O p 24%, Sn p 20% and F p 15%) | C4 (Sn p 51% and F s 12%) | 0.1981, 0.0023, 0.0238 | 0.1856 | 0.0021 | 0.0223 | allowed |
| 3.642 | V5 (O p 33%, F p 22%, Sn s 22% and Sn p 19%) | C1 (Sn p 64%, F p 14% and Sn d 11%) | 0.0022, 0.0001, 0.0000 | 0.0021 | 0.0001 | 0.0000 | weak |
| 3.699 | V2 (Sn s 44%, F p 22%, Sn p 16% and O p 14%) | C2 (Sn p 59% and F p 15%) | 0.0285, 0.0498, 0.0261 | 0.0277 | 0.0484 | 0.0254 | weak |
| 3.755 | V6 (O p 34%, Sn s 26%, F p 20% and Sn p 17%) | C1 (Sn p 64%, F p 14% and Sn d 11%) | 0.0003, 0.0013, 0.0016 | 0.0003 | 0.0013 | 0.0016 | weak |
| 3.806 | V3 (Sn s 38%, O p 28%, Sn p 16% and F p 14%) | C2 (Sn p 59% and F p 15%) | 0.0475, 0.0126, 0.0201 | 0.0475 | 0.0126 | 0.0201 | weak |
| 3.873 | V2 (Sn s 44%, F p 22%, Sn p 16% and O p 14%) | C3 (Sn p 66% and F p 11%) | 0.1357, 0.0459, 0.0535 | 0.1380 | 0.0467 | 0.0544 | allowed |

At (0, 0.333, 0):

| ΔE (eV) | From | To | r² along x, y, z (Å²) | f along x | f along y | f along z | Kind |
| --- | --- | --- | --- | --- | --- | --- | --- |
| 2.493 | V1 (Sn s 37%, O p 27%, Sn p 19% and F p 15%) | C1 (Sn p 64%, F p 14% and Sn d 11%) | 0.4260, 0.0510, 0.0382 | 0.2788 | 0.0334 | 0.0250 | allowed |
| 2.773 | V2 (Sn s 37%, O p 27%, Sn p 17% and F p 15%) | C1 (Sn p 64%, F p 14% and Sn d 11%) | 0.2916, 0.0471, 0.0109 | 0.2122 | 0.0343 | 0.0080 | allowed |
| 2.954 | V3 (Sn s 43%, F p 22%, Sn p 16% and O p 14%) | C1 (Sn p 64%, F p 14% and Sn d 11%) | 2.7658, 0.0000, 0.0026 | 2.1441 | 0.0000 | 0.0020 | allowed |
| 3.366 | V1 (Sn s 37%, O p 27%, Sn p 19% and F p 15%) | C2 (Sn p 59% and F p 13%) | 0.7686, 0.0329, 0.0596 | 0.6791 | 0.0290 | 0.0526 | allowed |
| 3.464 | V4 (O p 36%, Sn s 24%, Sn p 19% and F p 18%) | C1 (Sn p 64%, F p 14% and Sn d 11%) | 0.1072, 0.0011, 0.0038 | 0.0975 | 0.0010 | 0.0034 | allowed |
| 3.576 | V1 (Sn s 37%, O p 27%, Sn p 19% and F p 15%) | C3 (Sn p 62% and F p 11%) | 1.1090, 0.0311, 0.0141 | 1.0410 | 0.0292 | 0.0133 | allowed |
| 3.597 | V5 (Sn s 32%, F p 27%, Sn p 20% and O p 17%) | C1 (Sn p 64%, F p 14% and Sn d 11%) | 0.0112, 0.0006, 0.0003 | 0.0106 | 0.0006 | 0.0003 | weak |
| 3.646 | V2 (Sn s 37%, O p 27%, Sn p 17% and F p 15%) | C2 (Sn p 59% and F p 13%) | 0.0391, 0.0715, 0.0204 | 0.0374 | 0.0684 | 0.0196 | allowed |
| 3.738 | V1 (Sn s 37%, O p 27%, Sn p 19% and F p 15%) | C4 (Sn p 61%) | 0.0142, 0.0519, 0.0150 | 0.0140 | 0.0510 | 0.0147 | allowed |
| 3.827 | V3 (Sn s 43%, F p 22%, Sn p 16% and O p 14%) | C2 (Sn p 59% and F p 13%) | 0.0415, 0.0153, 0.0254 | 0.0417 | 0.0153 | 0.0255 | weak |
| 3.856 | V2 (Sn s 37%, O p 27%, Sn p 17% and F p 15%) | C3 (Sn p 62% and F p 11%) | 0.0469, 0.0698, 0.0518 | 0.0475 | 0.0706 | 0.0524 | allowed |
| 4.014 | V1 (Sn s 37%, O p 27%, Sn p 19% and F p 15%) | C5 (Sn p 49% and O p 12%) | 0.0729, 0.0361, 0.0494 | 0.0768 | 0.0380 | 0.0521 | allowed |

At Γ:

| ΔE (eV) | From | To | r² along x, y, z (Å²) | f along x | f along y | f along z | Kind |
| --- | --- | --- | --- | --- | --- | --- | --- |
| 2.420 | V1 (Sn s 38%, O p 24%, Sn p 20% and F p 15%) | C1 (Sn p 64%, F p 14% and Sn d 11%) | 0.9397, 0.0003, 0.0690 | 0.5968 | 0.0002 | 0.0438 | allowed |
| 2.942 | V2 (Sn s 44%, F p 23%, Sn p 16% and O p 14%) | C1 (Sn p 64%, F p 14% and Sn d 11%) | 2.9111, 0.0000, 0.0026 | 2.2480 | 0.0000 | 0.0020 | allowed |
| 3.039 | V3 (Sn s 37%, O p 28%, Sn p 16% and F p 14%) | C1 (Sn p 64%, F p 14% and Sn d 11%) | 0.0004, 0.0276, 0.0000 | 0.0003 | 0.0221 | 0.0000 | weak |
| 3.172 | V1 (Sn s 38%, O p 24%, Sn p 20% and F p 15%) | C2 (Sn p 60% and F p 14%) | 0.3903, 0.1085, 0.0664 | 0.3250 | 0.0903 | 0.0553 | allowed |
| 3.350 | V1 (Sn s 38%, O p 24%, Sn p 20% and F p 15%) | C3 (Sn p 65% and F p 12%) | 1.8720, 0.0331, 0.0024 | 1.6459 | 0.0291 | 0.0021 | allowed |
| 3.475 | V4 (O p 28%, Sn s 27%, F p 21% and Sn p 21%) | C1 (Sn p 64%, F p 14% and Sn d 11%) | 0.1318, 0.0001, 0.0008 | 0.1202 | 0.0001 | 0.0008 | allowed |
| 3.656 | V5 (O p 33%, F p 22%, Sn s 21% and Sn p 20%) | C1 (Sn p 64%, F p 14% and Sn d 11%) | 0.0021, 0.0000, 0.0000 | 0.0020 | 0.0000 | 0.0001 | weak |
| 3.695 | V2 (Sn s 44%, F p 23%, Sn p 16% and O p 14%) | C2 (Sn p 60% and F p 14%) | 0.0311, 0.0918, 0.0069 | 0.0301 | 0.0890 | 0.0067 | allowed |
| 3.763 | V6 (O p 34%, Sn s 26%, F p 20% and Sn p 16%) | C1 (Sn p 64%, F p 14% and Sn d 11%) | 0.0016, 0.0025, 0.0005 | 0.0015 | 0.0025 | 0.0005 | weak |
| 3.792 | V3 (Sn s 37%, O p 28%, Sn p 16% and F p 14%) | C2 (Sn p 60% and F p 14%) | 0.0362, 0.0283, 0.0111 | 0.0360 | 0.0282 | 0.0111 | weak |
| 3.811 | V1 (Sn s 38%, O p 24%, Sn p 20% and F p 15%) | C4 (Sn p 55% and F p 11%) | 0.0105, 0.0290, 0.0004 | 0.0105 | 0.0290 | 0.0004 | weak |
| 3.872 | V2 (Sn s 44%, F p 23%, Sn p 16% and O p 14%) | C3 (Sn p 65% and F p 12%) | 0.1233, 0.0047, 0.0810 | 0.1253 | 0.0047 | 0.0823 | allowed |

The lowest transition, at (0, 0, 0.5), goes from Sn s 38%, O p 24%, Sn p 20% and F p 15% to Sn p 64%, F p 14% and Sn d 11%. It is allowed, with f = 0.608 along x.

#### The spectrum

These are rows of VASP's imaginary part, every 0.1 eV and then every 0.5, on the 5×3×2 mesh, from just under the gap, before any shift.

```
  frequency dependent IMAGINARY DIELECTRIC FUNCTION (independent particle, no local field effects) density-density
     E(ev)      X         Y         Z
    2.200000    0.000002    0.000000    0.000000
    2.300000    0.000988    0.000040    0.000100
    2.400000    0.071737    0.003350    0.007224
    2.500000    0.716757    0.047986    0.071785
    2.600000    1.054282    0.135303    0.103184
    2.700000    0.476609    0.084750    0.041847
    2.800000    0.239504    0.020919    0.016473
    2.900000    1.163577    0.032776    0.004091
    3.000000    6.562442    0.087276    0.020268
    3.100000    6.951250    0.093840    0.041245
    3.200000    1.301999    0.118339    0.076064
    3.300000    0.883941    0.217465    0.195377
    3.400000    1.733646    0.242415    0.216225
    3.500000    4.003724    0.289159    0.224231
    3.600000    3.099268    0.432196    0.210655
    3.700000    1.683758    0.607248    0.507125
    3.800000    1.932654    0.899124    0.808173
    3.900000    3.636718    1.149967    0.970436
    4.000000    5.084625    1.368679    1.259112
    4.100000    3.648643    1.188018    1.503602
    4.200000    2.551695    1.355553    1.761829
    4.300000    1.816774    1.761644    2.759537
    4.400000    2.204913    1.253789    2.436157
    4.500000    3.099984    1.130895    1.872281
    4.600000    3.153183    1.754773    1.860587
    4.700000    2.637270    2.073931    2.057019
    4.800000    2.460385    1.934689    1.977886
    4.900000    2.373586    1.923750    1.650791
    5.000000    1.831373    2.112685    1.473567
    5.100000    1.890412    2.363868    1.516807
    5.200000    2.618982    2.251586    1.456825
    5.300000    2.401549    2.412248    1.392906
    5.400000    2.168840    3.536453    2.164148
    5.500000    2.409468    4.314580    2.563313
    5.600000    2.592134    4.562418    2.320826
    5.700000    2.461817    4.346172    2.574953
    5.800000    1.779502    3.572796    2.740040
    5.900000    1.770921    2.914789    2.690814
    6.000000    1.861515    2.281920    3.008543
    6.100000    1.488238    2.412518    3.446775
    6.200000    1.330503    2.377659    3.233129
    6.300000    1.379761    2.001856    3.089846
    6.400000    1.498028    1.788368    3.295965
    6.500000    1.635908    1.614287    3.324749
    6.600000    1.491069    1.870320    2.690639
    6.700000    1.793739    2.360222    2.969611
    6.800000    1.956467    2.181538    3.161887
    6.900000    1.777770    1.824163    3.172475
    7.000000    1.441468    1.791700    2.875759
    7.100000    1.319659    2.274930    2.609883
    7.200000    1.506312    2.406688    2.519258
    7.300000    1.592604    1.941273    2.252763
    7.400000    1.579633    2.057514    2.186177
    7.500000    1.595653    2.599945    2.148691
    7.600000    1.401975    2.487582    1.847338
    7.700000    1.369727    2.259193    1.771870
    7.800000    1.359284    2.087544    1.712003
    7.900000    1.440813    2.085527    1.637686
    8.000000    1.458205    1.946097    1.714863
    8.100000    1.503004    1.855387    1.860174
    8.200000    1.566827    1.927835    1.696255
    8.300000    1.537292    1.955960    1.519377
    8.400000    1.434544    1.841507    1.480477
    8.500000    1.540357    1.800627    1.548078
    8.600000    1.641613    1.630741    1.612942
    8.700000    1.668021    1.598404    1.675927
    8.800000    1.638593    1.631581    1.587210
    8.900000    1.512469    1.680669    1.577656
    9.000000    1.447185    1.762414    1.557910
    9.100000    1.458831    1.697653    1.508952
    9.200000    1.439090    1.675881    1.456380
    9.300000    1.421194    1.684526    1.364591
    9.400000    1.416118    1.649910    1.358162
    9.500000    1.388593    1.602693    1.380129
    9.600000    1.277298    1.583460    1.396472
    9.700000    1.240137    1.612161    1.389011
    9.800000    1.247819    1.604599    1.347897
    9.900000    1.254635    1.508339    1.332031
   10.000000    1.204916    1.439895    1.319904
   10.100000    1.194998    1.457151    1.314458
   10.200000    1.244566    1.532325    1.296425
   10.300000    1.285386    1.551949    1.256605
   10.400000    1.281027    1.483490    1.254677
   10.500000    1.287301    1.452359    1.204413
   10.600000    1.385664    1.405953    1.193653
   10.700000    1.315777    1.293048    1.199262
   10.800000    1.293459    1.203045    1.136745
   10.900000    1.330189    1.164741    1.076733
   11.000000    1.289701    1.120400    1.053398
   11.100000    1.270465    1.105117    1.053492
   11.200000    1.189465    1.104709    1.094250
   11.300000    1.105748    1.081886    1.079368
   11.400000    1.088703    1.044576    1.040434
   11.500000    1.091184    1.021938    1.058472
   11.600000    1.071791    0.994909    1.085471
   11.700000    1.074528    0.962510    1.073856
   11.800000    1.069300    0.931040    1.017243
   11.900000    1.032311    0.936861    0.993320
   12.000000    1.051727    0.946431    0.993822
   12.100000    1.090302    0.978166    0.979423
   12.200000    1.059740    0.991507    0.974161
   12.300000    1.019325    0.975419    0.962319
   12.400000    0.969754    0.951492    0.959567
   12.500000    0.956411    0.926773    0.958350
   13.000000    0.975552    0.997997    1.111350
   13.500000    1.062670    1.037168    1.010613
   14.000000    1.091195    1.064207    1.052864
   14.500000    1.160241    1.016887    1.050892
   15.000000    1.154172    0.996461    1.133357
   15.500000    1.101016    1.033749    1.029615
   16.000000    1.135253    1.080537    1.060280
   16.500000    1.079706    1.032419    1.077925
   17.000000    1.099676    1.013941    1.090102
   17.500000    1.150541    1.121142    1.145275
   18.000000    1.155916    1.272649    1.176479
   18.500000    1.113159    1.163141    1.123680
   19.000000    1.142230    1.130533    1.137879
   19.500000    1.139775    1.056441    1.100867
   20.000000    1.169871    1.019365    1.072188
   20.500000    1.086873    1.027593    0.990877
   21.000000    1.048866    0.979187    0.955826
   21.500000    0.951561    0.941751    0.935392
   22.000000    0.900357    0.848182    0.898864
   22.500000    0.814873    0.751345    0.822735
   23.000000    0.715973    0.704339    0.721910
   23.500000    0.624415    0.647178    0.660789
   24.000000    0.624679    0.611551    0.621073
```

Every transition under 30 eV was moved up by the 0.514 eV that brings the gap to HSE06's, with its dipole kept, and ε₁ was found again. That takes the mean static permittivity from 3.18 to 3.02, with principal values from 2.79 to 3.35.

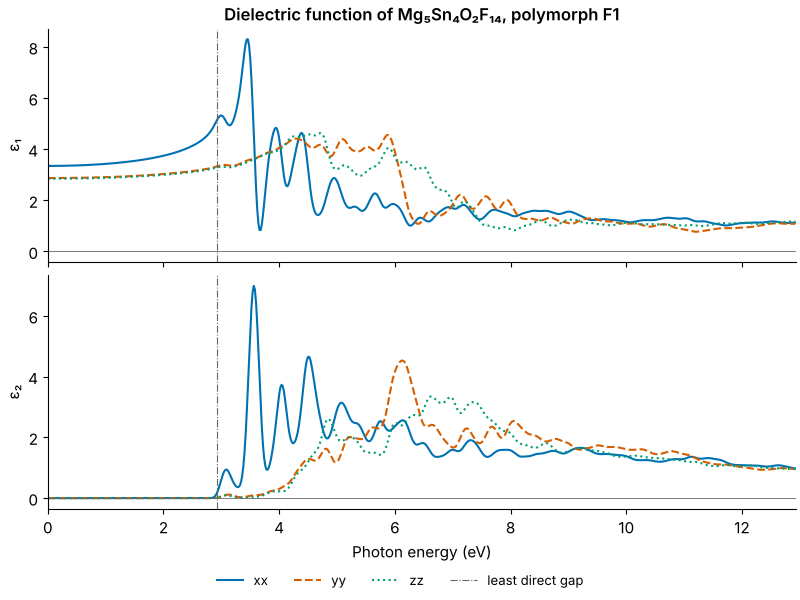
The real (top) and imaginary (bottom) diagonal parts of the dielectric tensor from independent transitions in r²SCAN+rVV10, moved up by 0.51 eV to HSE06's gap, smoothed by 0.05 eV.

The table gives the tensor that results, in the axes above, each value as a mean over 0.02 eV. The complex index is n + ik = √ε, the absorption coefficient is α = 4πk/λ, and the reflectance face on is |(√ε − 1)/(√ε + 1)|². In the table n, k and α are those of the mean of the tensor's diagonal, and R is the mean over its three principal polarisations.

| Energy (eV) | ε₁ xx | ε₁ yy | ε₁ zz | ε₁ xy | ε₁ xz | ε₁ yz | ε₂ xx | ε₂ yy | ε₂ zz | ε₂ xy | ε₂ xz | ε₂ yz | n | k | α (1/µm) | R (%) |
| --- | --- | --- | --- | --- | --- | --- | --- | --- | --- | --- | --- | --- | --- | --- | --- | --- |
| 0.0 | 3.35 | 2.87 | 2.84 | 0.02 | -0.03 | -0.07 | 0.00 | 0.00 | 0.00 | 0.00 | 0.00 | 0.00 | 1.738 | 0.000 | 0.00 | 7.3 |
| 0.5 | 3.36 | 2.88 | 2.85 | 0.02 | -0.03 | -0.07 | 0.00 | 0.00 | 0.00 | 0.00 | 0.00 | 0.00 | 1.742 | 0.000 | 0.00 | 7.3 |
| 1.0 | 3.43 | 2.91 | 2.88 | 0.03 | -0.03 | -0.07 | 0.00 | 0.00 | 0.00 | 0.00 | 0.00 | 0.00 | 1.752 | 0.000 | 0.00 | 7.5 |
| 1.5 | 3.54 | 2.95 | 2.93 | 0.03 | -0.03 | -0.08 | 0.00 | 0.00 | 0.00 | 0.00 | 0.00 | 0.00 | 1.772 | 0.000 | 0.00 | 7.7 |
| 2.0 | 3.74 | 3.03 | 3.00 | 0.03 | -0.02 | -0.09 | 0.00 | 0.00 | 0.00 | 0.00 | 0.00 | 0.00 | 1.805 | 0.000 | 0.00 | 8.2 |
| 2.1 | 3.80 | 3.05 | 3.02 | 0.03 | -0.02 | -0.09 | 0.00 | 0.00 | 0.00 | 0.00 | 0.00 | 0.00 | 1.813 | 0.000 | 0.00 | 8.3 |
| 2.2 | 3.87 | 3.07 | 3.04 | 0.03 | -0.02 | -0.09 | 0.00 | 0.00 | 0.00 | 0.00 | 0.00 | 0.00 | 1.823 | 0.000 | 0.00 | 8.5 |
| 2.3 | 3.94 | 3.09 | 3.06 | 0.03 | -0.02 | -0.10 | 0.00 | 0.00 | 0.00 | 0.00 | 0.00 | 0.00 | 1.834 | 0.000 | 0.00 | 8.6 |
| 2.4 | 4.03 | 3.12 | 3.08 | 0.04 | -0.02 | -0.10 | 0.00 | 0.00 | 0.00 | 0.00 | 0.00 | 0.00 | 1.846 | 0.000 | 0.00 | 8.8 |
| 2.5 | 4.13 | 3.14 | 3.11 | 0.04 | -0.01 | -0.11 | 0.00 | 0.00 | 0.00 | 0.00 | 0.00 | 0.00 | 1.860 | 0.000 | 0.00 | 9.0 |
| 2.6 | 4.25 | 3.18 | 3.14 | 0.04 | -0.01 | -0.11 | 0.00 | 0.00 | 0.00 | 0.00 | 0.00 | 0.00 | 1.877 | 0.000 | 0.00 | 9.2 |
| 2.7 | 4.41 | 3.21 | 3.17 | 0.04 | 0.00 | -0.12 | 0.00 | 0.00 | 0.00 | 0.00 | 0.00 | 0.00 | 1.897 | 0.000 | 0.00 | 9.5 |
| 2.8 | 4.63 | 3.25 | 3.21 | 0.04 | 0.03 | -0.13 | 0.00 | 0.00 | 0.00 | 0.00 | 0.00 | 0.00 | 1.923 | 0.000 | 0.00 | 9.9 |
| 2.9 | 5.02 | 3.31 | 3.27 | 0.03 | 0.09 | -0.14 | 0.00 | 0.00 | 0.00 | 0.00 | 0.00 | 0.00 | 1.966 | 0.000 | 0.00 | 10.5 |
| 3.0 | 5.46 | 3.38 | 3.33 | 0.01 | 0.15 | -0.15 | 0.62 | 0.04 | 0.06 | -0.04 | 0.20 | -0.01 | 2.015 | 0.060 | 1.83 | 11.2 |
| 3.1 | 4.92 | 3.38 | 3.29 | 0.08 | -0.12 | -0.14 | 1.08 | 0.13 | 0.11 | -0.10 | 0.34 | -0.03 | 1.968 | 0.112 | 3.50 | 10.7 |
| 3.2 | 5.00 | 3.34 | 3.30 | 0.17 | -0.24 | -0.13 | 0.49 | 0.09 | 0.04 | -0.01 | 0.14 | 0.00 | 1.971 | 0.053 | 1.72 | 10.6 |
| 3.3 | 5.86 | 3.41 | 3.37 | 0.10 | -0.24 | -0.17 | 0.28 | 0.03 | 0.02 | 0.05 | 0.07 | 0.02 | 2.052 | 0.026 | 0.88 | 11.6 |
| 3.4 | 7.94 | 3.52 | 3.45 | 0.10 | -0.22 | -0.20 | 0.92 | 0.03 | 0.00 | 0.01 | 0.01 | 0.00 | 2.230 | 0.071 | 2.46 | 13.7 |
| 3.5 | 8.63 | 3.60 | 3.54 | 0.13 | -0.23 | -0.22 | 5.92 | 0.08 | 0.02 | 0.04 | -0.02 | 0.00 | 2.333 | 0.430 | 15.26 | 16.3 |
| 3.6 | 1.62 | 3.65 | 3.63 | 0.11 | -0.21 | -0.26 | 7.45 | 0.10 | 0.04 | 0.06 | -0.06 | -0.02 | 1.852 | 0.683 | 24.91 | 17.6 |
| 3.7 | 0.60 | 3.75 | 3.74 | 0.16 | -0.26 | -0.31 | 1.64 | 0.11 | 0.06 | 0.05 | -0.05 | -0.06 | 1.653 | 0.182 | 6.84 | 10.7 |
| 3.8 | 3.48 | 3.88 | 3.86 | 0.20 | -0.32 | -0.33 | 0.74 | 0.19 | 0.17 | 0.26 | -0.29 | -0.15 | 1.937 | 0.095 | 3.64 | 10.3 |
| 3.9 | 4.77 | 3.91 | 3.87 | -0.20 | 0.04 | -0.24 | 1.60 | 0.25 | 0.23 | 0.31 | -0.40 | -0.18 | 2.052 | 0.169 | 6.70 | 12.4 |
| 4.0 | 4.83 | 4.07 | 3.97 | -0.28 | 0.18 | -0.27 | 3.75 | 0.28 | 0.22 | -0.20 | -0.12 | -0.11 | 2.098 | 0.338 | 13.71 | 14.3 |
| 4.1 | 2.24 | 4.17 | 4.15 | 0.26 | -0.01 | -0.36 | 3.47 | 0.42 | 0.21 | -0.36 | 0.08 | -0.10 | 1.909 | 0.357 | 14.85 | 13.9 |
| 4.2 | 2.96 | 4.37 | 4.50 | 0.46 | -0.19 | -0.56 | 1.67 | 0.53 | 0.43 | 0.06 | -0.10 | -0.27 | 1.998 | 0.219 | 9.34 | 11.9 |
| 4.3 | 4.07 | 4.42 | 4.49 | 0.30 | -0.09 | -0.39 | 1.87 | 0.89 | 0.81 | 0.22 | -0.19 | -0.58 | 2.099 | 0.283 | 12.34 | 13.5 |
| 4.4 | 4.99 | 4.37 | 4.48 | 0.38 | -0.16 | -0.19 | 3.27 | 1.12 | 0.94 | 0.33 | -0.26 | -0.50 | 2.186 | 0.406 | 18.10 | 15.5 |
| 4.5 | 3.20 | 4.13 | 4.61 | 0.12 | 0.05 | -0.27 | 5.09 | 1.34 | 1.17 | 0.72 | -0.53 | -0.52 | 2.085 | 0.608 | 27.74 | 17.1 |
| 4.6 | 1.44 | 4.02 | 4.50 | -0.40 | 0.48 | -0.13 | 3.83 | 1.21 | 1.51 | 0.52 | -0.43 | -0.68 | 1.910 | 0.572 | 26.65 | 16.4 |
| 4.7 | 1.37 | 4.23 | 4.68 | -0.43 | 0.65 | -0.11 | 2.72 | 1.30 | 1.66 | 0.09 | 0.03 | -0.67 | 1.916 | 0.494 | 23.52 | 15.0 |
| 4.8 | 1.97 | 3.99 | 4.41 | -0.19 | 0.44 | 0.18 | 1.87 | 1.75 | 2.64 | -0.13 | 0.38 | -0.96 | 1.936 | 0.539 | 26.21 | 13.5 |
| 4.9 | 2.88 | 3.60 | 3.35 | 0.10 | 0.07 | 0.53 | 2.11 | 1.33 | 2.54 | -0.04 | 0.56 | -0.54 | 1.886 | 0.529 | 26.28 | 12.9 |
| 5.0 | 2.84 | 4.12 | 3.15 | 0.06 | -0.42 | 0.37 | 3.00 | 1.09 | 1.96 | 0.22 | 0.30 | -0.40 | 1.911 | 0.528 | 26.77 | 13.7 |
| 5.1 | 2.05 | 4.51 | 3.42 | -0.07 | -0.25 | 0.35 | 3.22 | 1.63 | 1.84 | 0.20 | -0.27 | -0.35 | 1.915 | 0.583 | 30.12 | 14.6 |
| 5.2 | 1.62 | 4.08 | 3.30 | -0.07 | 0.14 | 0.34 | 2.69 | 2.09 | 2.04 | 0.28 | -0.25 | -0.44 | 1.839 | 0.618 | 32.59 | 14.0 |
| 5.3 | 1.83 | 3.93 | 3.08 | -0.29 | 0.35 | 0.60 | 2.44 | 1.96 | 1.98 | 0.21 | -0.04 | -0.37 | 1.814 | 0.586 | 31.46 | 13.3 |
| 5.4 | 1.57 | 3.88 | 2.90 | -0.23 | 0.23 | 0.55 | 2.44 | 1.94 | 1.73 | 0.05 | 0.25 | -0.02 | 1.764 | 0.577 | 31.59 | 12.5 |
| 5.5 | 1.64 | 4.16 | 3.13 | -0.18 | 0.07 | 0.30 | 1.89 | 2.01 | 1.47 | 0.02 | 0.21 | -0.04 | 1.797 | 0.499 | 27.79 | 11.5 |
| 5.6 | 2.20 | 3.98 | 3.28 | -0.14 | 0.12 | 0.37 | 1.85 | 2.40 | 1.52 | 0.06 | 0.17 | -0.18 | 1.850 | 0.520 | 29.49 | 11.9 |
| 5.7 | 2.31 | 3.94 | 3.36 | -0.14 | 0.13 | 0.49 | 2.52 | 2.27 | 1.47 | 0.05 | 0.34 | -0.04 | 1.874 | 0.557 | 32.15 | 12.9 |
| 5.8 | 1.63 | 4.34 | 3.76 | -0.18 | -0.03 | 0.39 | 2.48 | 2.36 | 1.38 | 0.13 | 0.38 | 0.09 | 1.883 | 0.551 | 32.39 | 13.7 |
| 5.9 | 1.82 | 4.69 | 4.18 | -0.34 | -0.09 | 0.31 | 2.14 | 3.33 | 2.04 | 0.04 | 0.37 | 0.12 | 1.990 | 0.629 | 37.59 | 15.0 |
| 6.0 | 1.87 | 3.90 | 3.62 | -0.28 | -0.23 | 0.27 | 2.38 | 4.24 | 2.59 | -0.18 | 0.44 | 0.07 | 1.938 | 0.792 | 48.15 | 16.3 |
| 6.1 | 1.67 | 3.02 | 3.44 | -0.05 | -0.40 | 0.34 | 2.56 | 4.56 | 2.31 | -0.14 | 0.27 | 0.18 | 1.852 | 0.848 | 52.45 | 16.7 |
| 6.2 | 1.12 | 1.89 | 3.55 | -0.15 | -0.33 | 0.05 | 2.54 | 4.45 | 2.56 | 0.02 | 0.20 | 0.33 | 1.739 | 0.917 | 57.59 | 17.7 |
| 6.3 | 0.97 | 1.25 | 3.33 | -0.24 | -0.43 | -0.14 | 1.86 | 3.67 | 2.76 | -0.13 | 0.22 | -0.01 | 1.608 | 0.858 | 54.82 | 15.9 |
| 6.4 | 1.35 | 1.00 | 3.15 | -0.08 | -0.50 | 0.16 | 1.74 | 3.00 | 2.69 | -0.28 | 0.08 | -0.15 | 1.567 | 0.790 | 51.24 | 14.2 |
| 6.5 | 1.28 | 1.33 | 3.42 | 0.10 | -0.47 | 0.12 | 1.87 | 2.30 | 2.89 | -0.12 | 0.03 | 0.06 | 1.597 | 0.736 | 48.51 | 13.1 |
| 6.6 | 1.11 | 1.64 | 2.95 | 0.00 | -0.62 | 0.05 | 1.56 | 2.41 | 3.43 | 0.00 | -0.03 | -0.13 | 1.584 | 0.778 | 52.07 | 13.3 |
| 6.7 | 1.41 | 1.43 | 2.49 | -0.04 | -0.59 | 0.22 | 1.33 | 2.40 | 3.25 | -0.01 | -0.39 | -0.13 | 1.534 | 0.759 | 51.56 | 12.2 |
| 6.8 | 1.60 | 1.39 | 2.39 | -0.06 | -0.31 | 0.27 | 1.38 | 2.03 | 3.09 | -0.03 | -0.42 | -0.13 | 1.517 | 0.714 | 49.20 | 11.2 |
| 6.9 | 1.76 | 1.55 | 2.40 | -0.05 | -0.25 | 0.39 | 1.47 | 1.82 | 3.23 | 0.00 | -0.43 | 0.00 | 1.548 | 0.703 | 49.14 | 11.1 |
| 7.0 | 1.67 | 1.82 | 1.81 | -0.14 | -0.04 | 0.30 | 1.64 | 1.62 | 3.39 | 0.03 | -0.46 | 0.07 | 1.517 | 0.730 | 51.82 | 11.4 |
| 7.1 | 1.70 | 2.25 | 1.69 | -0.23 | 0.11 | 0.32 | 1.49 | 1.80 | 2.74 | -0.07 | -0.20 | 0.10 | 1.522 | 0.660 | 47.51 | 10.6 |
| 7.2 | 1.88 | 2.15 | 2.05 | -0.17 | -0.11 | 0.35 | 1.73 | 2.33 | 2.91 | -0.26 | -0.01 | 0.15 | 1.598 | 0.727 | 53.04 | 12.1 |
| 7.3 | 1.60 | 1.66 | 1.77 | 0.06 | -0.36 | 0.32 | 1.95 | 2.24 | 3.15 | -0.22 | -0.17 | 0.29 | 1.523 | 0.803 | 59.43 | 13.1 |
| 7.4 | 1.30 | 1.68 | 1.43 | -0.02 | -0.30 | 0.21 | 1.83 | 1.86 | 3.18 | -0.08 | -0.53 | 0.38 | 1.448 | 0.791 | 59.30 | 12.2 |
| 7.5 | 1.23 | 2.04 | 1.04 | -0.01 | 0.13 | 0.01 | 1.49 | 1.77 | 2.94 | -0.18 | -0.61 | 0.39 | 1.406 | 0.735 | 55.90 | 11.3 |
| 7.6 | 1.49 | 2.23 | 1.02 | 0.05 | 0.33 | -0.09 | 1.31 | 2.21 | 2.63 | -0.11 | -0.26 | 0.22 | 1.443 | 0.709 | 54.63 | 11.4 |
| 7.7 | 1.66 | 1.76 | 0.97 | 0.00 | 0.16 | -0.04 | 1.47 | 2.43 | 2.54 | -0.13 | -0.04 | 0.12 | 1.424 | 0.753 | 58.76 | 11.9 |
| 7.8 | 1.59 | 1.60 | 0.87 | 0.07 | 0.04 | 0.02 | 1.59 | 2.00 | 2.30 | -0.16 | -0.06 | 0.10 | 1.367 | 0.719 | 56.87 | 11.0 |
| 7.9 | 1.52 | 2.05 | 0.99 | 0.12 | -0.02 | 0.05 | 1.59 | 2.00 | 2.20 | -0.11 | -0.09 | 0.16 | 1.410 | 0.683 | 54.70 | 10.5 |
| 8.0 | 1.42 | 1.93 | 0.85 | 0.13 | 0.00 | -0.05 | 1.60 | 2.55 | 2.17 | -0.03 | -0.11 | 0.18 | 1.401 | 0.751 | 60.91 | 11.7 |
| 8.1 | 1.35 | 1.43 | 0.82 | 0.08 | -0.05 | -0.04 | 1.42 | 2.52 | 1.88 | -0.01 | -0.11 | 0.10 | 1.320 | 0.735 | 60.31 | 10.9 |
| 8.2 | 1.50 | 1.28 | 0.99 | 0.06 | -0.03 | -0.04 | 1.36 | 2.28 | 1.76 | 0.01 | -0.16 | 0.12 | 1.314 | 0.685 | 56.97 | 9.8 |
| 8.3 | 1.54 | 1.27 | 1.02 | 0.01 | -0.02 | -0.05 | 1.37 | 2.10 | 1.73 | -0.04 | -0.12 | 0.08 | 1.309 | 0.663 | 55.76 | 9.4 |
| 8.4 | 1.61 | 1.29 | 1.11 | 0.10 | -0.08 | -0.04 | 1.43 | 2.09 | 1.65 | -0.08 | -0.15 | 0.06 | 1.326 | 0.650 | 55.32 | 9.2 |
| 8.5 | 1.57 | 1.18 | 1.24 | 0.14 | -0.07 | -0.02 | 1.46 | 1.98 | 1.69 | 0.05 | -0.24 | 0.05 | 1.322 | 0.647 | 55.77 | 9.1 |
| 8.6 | 1.60 | 1.26 | 1.16 | 0.04 | 0.02 | 0.00 | 1.49 | 1.85 | 1.85 | 0.11 | -0.28 | 0.05 | 1.329 | 0.650 | 56.67 | 9.2 |
| 8.7 | 1.55 | 1.35 | 0.98 | -0.04 | 0.08 | -0.02 | 1.56 | 1.91 | 1.73 | 0.08 | -0.26 | 0.06 | 1.315 | 0.658 | 58.05 | 9.4 |
| 8.8 | 1.46 | 1.22 | 1.02 | -0.07 | 0.14 | 0.01 | 1.55 | 1.97 | 1.54 | 0.02 | -0.21 | 0.01 | 1.289 | 0.655 | 58.44 | 9.2 |
| 8.9 | 1.48 | 1.16 | 1.17 | -0.07 | 0.11 | 0.07 | 1.44 | 1.86 | 1.48 | -0.04 | -0.13 | 0.07 | 1.286 | 0.619 | 55.81 | 8.4 |
| 9.0 | 1.58 | 1.11 | 1.24 | -0.03 | 0.08 | 0.02 | 1.52 | 1.83 | 1.54 | -0.08 | -0.14 | 0.14 | 1.304 | 0.626 | 57.09 | 8.6 |
| 9.1 | 1.51 | 1.08 | 1.26 | 0.01 | 0.09 | -0.05 | 1.64 | 1.65 | 1.60 | -0.07 | -0.16 | 0.12 | 1.295 | 0.628 | 57.97 | 8.6 |
| 9.2 | 1.41 | 1.23 | 1.18 | 0.01 | 0.11 | -0.06 | 1.66 | 1.58 | 1.67 | -0.07 | -0.16 | 0.08 | 1.294 | 0.633 | 59.05 | 8.7 |
| 9.3 | 1.29 | 1.28 | 1.09 | 0.05 | 0.14 | -0.09 | 1.65 | 1.64 | 1.60 | -0.08 | -0.15 | 0.07 | 1.275 | 0.638 | 60.17 | 8.7 |
| 9.4 | 1.22 | 1.31 | 1.13 | 0.10 | 0.17 | -0.11 | 1.53 | 1.67 | 1.56 | -0.04 | -0.11 | 0.01 | 1.268 | 0.626 | 59.65 | 8.5 |
| 9.5 | 1.24 | 1.26 | 1.06 | 0.07 | 0.16 | -0.06 | 1.45 | 1.75 | 1.57 | 0.04 | -0.06 | -0.05 | 1.260 | 0.632 | 60.83 | 8.6 |
| 9.6 | 1.28 | 1.17 | 1.06 | -0.02 | 0.11 | 0.00 | 1.45 | 1.70 | 1.51 | 0.03 | -0.01 | -0.03 | 1.248 | 0.623 | 60.59 | 8.3 |
| 9.7 | 1.23 | 1.18 | 1.01 | -0.03 | 0.05 | 0.01 | 1.45 | 1.68 | 1.48 | -0.05 | -0.05 | -0.02 | 1.236 | 0.621 | 61.06 | 8.2 |
| 9.8 | 1.23 | 1.15 | 1.04 | 0.02 | 0.07 | 0.04 | 1.42 | 1.69 | 1.38 | -0.06 | -0.10 | -0.01 | 1.229 | 0.609 | 60.52 | 8.0 |
| 9.9 | 1.21 | 1.10 | 1.10 | 0.02 | 0.11 | 0.06 | 1.42 | 1.66 | 1.36 | -0.05 | -0.08 | 0.04 | 1.224 | 0.603 | 60.52 | 7.8 |
| 10.0 | 1.15 | 1.08 | 1.12 | 0.02 | 0.09 | 0.03 | 1.39 | 1.61 | 1.37 | -0.07 | -0.07 | 0.09 | 1.216 | 0.600 | 60.80 | 7.7 |
| 10.1 | 1.14 | 1.10 | 1.13 | 0.07 | 0.12 | -0.03 | 1.29 | 1.58 | 1.39 | -0.11 | -0.07 | 0.07 | 1.210 | 0.588 | 60.16 | 7.5 |
| 10.2 | 1.20 | 1.09 | 1.08 | 0.14 | 0.11 | -0.02 | 1.25 | 1.61 | 1.40 | -0.08 | -0.03 | 0.05 | 1.210 | 0.586 | 60.59 | 7.5 |
| 10.3 | 1.23 | 1.02 | 1.06 | 0.18 | 0.08 | -0.04 | 1.25 | 1.61 | 1.35 | 0.01 | -0.02 | 0.04 | 1.202 | 0.584 | 61.00 | 7.5 |
| 10.4 | 1.22 | 0.95 | 1.07 | 0.12 | 0.04 | -0.03 | 1.26 | 1.52 | 1.33 | 0.09 | -0.03 | 0.01 | 1.188 | 0.576 | 60.74 | 7.2 |
| 10.5 | 1.23 | 1.01 | 1.07 | 0.05 | 0.04 | 0.00 | 1.21 | 1.44 | 1.32 | 0.07 | -0.07 | 0.01 | 1.188 | 0.556 | 59.21 | 6.8 |
| 10.6 | 1.28 | 1.06 | 1.06 | 0.06 | 0.05 | 0.00 | 1.19 | 1.46 | 1.31 | 0.05 | -0.08 | 0.04 | 1.198 | 0.551 | 59.17 | 6.7 |
| 10.7 | 1.33 | 1.07 | 1.04 | 0.05 | 0.04 | -0.02 | 1.23 | 1.52 | 1.29 | 0.06 | -0.11 | 0.05 | 1.208 | 0.558 | 60.56 | 6.9 |
| 10.8 | 1.31 | 0.96 | 1.04 | 0.05 | 0.09 | -0.04 | 1.29 | 1.56 | 1.26 | 0.06 | -0.14 | 0.04 | 1.196 | 0.572 | 62.66 | 7.2 |
| 10.9 | 1.27 | 0.89 | 1.03 | 0.03 | 0.13 | -0.04 | 1.28 | 1.49 | 1.26 | 0.06 | -0.11 | 0.02 | 1.180 | 0.570 | 62.99 | 7.2 |
| 11.0 | 1.30 | 0.87 | 1.00 | 0.04 | 0.12 | -0.05 | 1.27 | 1.45 | 1.22 | 0.04 | -0.09 | 0.02 | 1.172 | 0.561 | 62.51 | 7.0 |
| 11.1 | 1.27 | 0.81 | 1.04 | 0.04 | 0.15 | -0.07 | 1.38 | 1.41 | 1.19 | 0.07 | -0.11 | -0.01 | 1.168 | 0.567 | 63.81 | 7.2 |
| 11.2 | 1.16 | 0.76 | 1.02 | 0.01 | 0.19 | -0.03 | 1.33 | 1.31 | 1.20 | 0.08 | -0.08 | -0.05 | 1.139 | 0.563 | 63.92 | 7.1 |
| 11.3 | 1.19 | 0.80 | 0.98 | -0.01 | 0.19 | 0.02 | 1.29 | 1.21 | 1.15 | 0.07 | -0.03 | -0.04 | 1.131 | 0.537 | 61.54 | 6.6 |
| 11.4 | 1.16 | 0.83 | 1.01 | -0.02 | 0.17 | 0.02 | 1.33 | 1.17 | 1.08 | 0.07 | 0.01 | -0.01 | 1.131 | 0.528 | 60.99 | 6.3 |
| 11.5 | 1.09 | 0.86 | 1.05 | -0.03 | 0.14 | 0.02 | 1.30 | 1.12 | 1.06 | 0.05 | 0.02 | 0.01 | 1.126 | 0.515 | 60.00 | 5.9 |
| 11.6 | 1.07 | 0.91 | 1.11 | -0.02 | 0.11 | 0.00 | 1.27 | 1.11 | 1.05 | 0.03 | 0.02 | 0.02 | 1.133 | 0.505 | 59.33 | 5.7 |
| 11.7 | 1.01 | 0.92 | 1.11 | -0.01 | 0.09 | 0.00 | 1.21 | 1.11 | 1.09 | 0.04 | 0.00 | 0.01 | 1.125 | 0.506 | 59.96 | 5.7 |
| 11.8 | 1.04 | 0.91 | 1.08 | -0.02 | 0.12 | 0.00 | 1.11 | 1.09 | 1.08 | 0.03 | -0.03 | 0.00 | 1.117 | 0.490 | 58.56 | 5.5 |
| 11.9 | 1.08 | 0.92 | 1.10 | -0.01 | 0.15 | 0.00 | 1.09 | 1.05 | 1.04 | 0.03 | 0.00 | -0.01 | 1.121 | 0.473 | 57.00 | 5.1 |
| 12.0 | 1.11 | 0.94 | 1.14 | -0.02 | 0.14 | 0.04 | 1.09 | 1.03 | 1.06 | 0.04 | 0.01 | -0.02 | 1.131 | 0.467 | 56.81 | 5.0 |
| 12.1 | 1.11 | 0.95 | 1.13 | -0.03 | 0.14 | 0.05 | 1.08 | 1.00 | 1.08 | 0.04 | 0.03 | 0.02 | 1.131 | 0.465 | 57.08 | 5.0 |
| 12.2 | 1.14 | 0.97 | 1.08 | -0.04 | 0.11 | 0.03 | 1.07 | 0.97 | 1.08 | 0.02 | 0.04 | 0.06 | 1.129 | 0.460 | 56.93 | 4.9 |
| 12.3 | 1.12 | 1.01 | 1.07 | -0.04 | 0.11 | 0.00 | 1.07 | 0.93 | 1.02 | 0.00 | 0.02 | 0.05 | 1.126 | 0.448 | 55.85 | 4.6 |
| 12.4 | 1.14 | 1.06 | 1.11 | -0.02 | 0.14 | 0.00 | 1.03 | 0.93 | 1.00 | -0.01 | 0.03 | 0.03 | 1.136 | 0.435 | 54.68 | 4.4 |
| 12.5 | 1.18 | 1.09 | 1.12 | -0.02 | 0.12 | 0.01 | 1.05 | 0.95 | 1.00 | 0.00 | 0.07 | 0.04 | 1.148 | 0.434 | 55.02 | 4.4 |
| 12.6 | 1.17 | 1.11 | 1.14 | -0.02 | 0.10 | -0.01 | 1.09 | 0.97 | 0.98 | 0.00 | 0.07 | 0.04 | 1.154 | 0.439 | 56.03 | 4.5 |
| 12.7 | 1.12 | 1.09 | 1.15 | -0.03 | 0.08 | -0.01 | 1.07 | 0.99 | 0.98 | 0.00 | 0.06 | 0.03 | 1.146 | 0.443 | 56.99 | 4.5 |
| 12.8 | 1.12 | 1.09 | 1.17 | -0.01 | 0.09 | -0.02 | 1.02 | 0.97 | 0.96 | -0.01 | 0.06 | 0.04 | 1.145 | 0.431 | 55.93 | 4.3 |
| 12.9 | 1.13 | 1.08 | 1.18 | -0.01 | 0.08 | -0.03 | 0.98 | 0.96 | 0.96 | -0.01 | 0.06 | 0.03 | 1.144 | 0.422 | 55.16 | 4.2 |
| 13.0 | 1.21 | 1.11 | 1.23 | -0.01 | 0.07 | -0.04 | 0.95 | 0.93 | 0.96 | -0.01 | 0.06 | 0.02 | 1.160 | 0.407 | 53.62 | 4.0 |
| 13.5 | 1.20 | 1.23 | 1.19 | -0.01 | 0.06 | -0.02 | 0.97 | 0.99 | 1.11 | 0.01 | 0.09 | 0.00 | 1.181 | 0.435 | 59.47 | 4.5 |
| 14.0 | 1.26 | 1.15 | 1.17 | 0.00 | 0.02 | -0.02 | 1.06 | 1.03 | 1.01 | 0.00 | 0.05 | 0.00 | 1.178 | 0.439 | 62.33 | 4.6 |
| 14.5 | 1.23 | 1.16 | 1.16 | 0.00 | 0.02 | -0.04 | 1.09 | 1.06 | 1.06 | 0.04 | 0.05 | 0.00 | 1.179 | 0.454 | 66.75 | 4.8 |
| 15.0 | 1.22 | 1.10 | 1.14 | 0.01 | -0.02 | -0.02 | 1.16 | 1.02 | 1.06 | -0.02 | 0.08 | -0.02 | 1.168 | 0.460 | 69.97 | 4.9 |
| 15.5 | 1.09 | 1.10 | 1.13 | -0.02 | -0.02 | 0.01 | 1.16 | 1.00 | 1.13 | 0.02 | 0.03 | -0.04 | 1.154 | 0.475 | 74.64 | 5.1 |
| 16.0 | 1.11 | 1.13 | 1.10 | -0.01 | -0.02 | 0.01 | 1.10 | 1.03 | 1.03 | -0.02 | 0.03 | -0.01 | 1.150 | 0.459 | 74.43 | 4.8 |
| 16.5 | 1.08 | 1.08 | 1.09 | 0.00 | -0.03 | -0.01 | 1.13 | 1.08 | 1.06 | 0.01 | 0.05 | 0.01 | 1.145 | 0.476 | 79.63 | 5.1 |
| 17.0 | 1.00 | 1.03 | 1.06 | -0.01 | -0.05 | -0.02 | 1.08 | 1.03 | 1.07 | -0.01 | 0.00 | 0.00 | 1.120 | 0.474 | 81.74 | 5.1 |
| 17.5 | 1.05 | 1.09 | 1.08 | 0.01 | -0.04 | -0.03 | 1.09 | 1.01 | 1.09 | -0.02 | -0.04 | -0.03 | 1.136 | 0.468 | 83.05 | 5.0 |
| 18.0 | 0.96 | 1.07 | 1.01 | -0.01 | 0.00 | 0.00 | 1.15 | 1.12 | 1.14 | 0.01 | -0.05 | -0.02 | 1.127 | 0.505 | 92.07 | 5.7 |
| 18.5 | 0.92 | 0.96 | 0.94 | -0.01 | 0.01 | 0.00 | 1.15 | 1.27 | 1.18 | -0.03 | -0.03 | -0.04 | 1.111 | 0.540 | 101.35 | 6.4 |
| 19.0 | 0.88 | 0.79 | 0.85 | 0.00 | 0.04 | 0.04 | 1.11 | 1.17 | 1.13 | 0.00 | -0.01 | -0.03 | 1.061 | 0.534 | 102.89 | 6.4 |
| 19.5 | 0.85 | 0.73 | 0.81 | -0.01 | 0.01 | -0.01 | 1.14 | 1.13 | 1.14 | 0.03 | 0.01 | 0.01 | 1.046 | 0.543 | 107.29 | 6.6 |
| 20.0 | 0.77 | 0.68 | 0.71 | -0.01 | 0.02 | 0.00 | 1.14 | 1.06 | 1.10 | 0.02 | 0.00 | 0.00 | 1.009 | 0.546 | 110.78 | 6.9 |
| 20.5 | 0.72 | 0.70 | 0.67 | -0.02 | 0.04 | 0.00 | 1.16 | 1.02 | 1.07 | -0.02 | 0.01 | -0.02 | 0.996 | 0.544 | 112.97 | 6.9 |
| 21.0 | 0.58 | 0.63 | 0.60 | 0.01 | 0.01 | 0.00 | 1.09 | 1.03 | 0.99 | 0.02 | 0.03 | 0.00 | 0.949 | 0.546 | 116.22 | 7.3 |
| 21.5 | 0.52 | 0.56 | 0.59 | 0.00 | 0.00 | 0.01 | 1.05 | 0.98 | 0.95 | -0.01 | 0.01 | 0.00 | 0.922 | 0.539 | 117.50 | 7.5 |
| 22.0 | 0.47 | 0.50 | 0.54 | 0.02 | 0.01 | 0.02 | 0.95 | 0.94 | 0.94 | -0.01 | -0.01 | -0.01 | 0.887 | 0.532 | 118.71 | 7.7 |
| 22.5 | 0.38 | 0.42 | 0.51 | 0.01 | 0.00 | 0.00 | 0.90 | 0.85 | 0.90 | 0.01 | 0.00 | 0.00 | 0.844 | 0.524 | 119.57 | 8.2 |
| 23.0 | 0.37 | 0.44 | 0.42 | 0.00 | 0.01 | 0.01 | 0.81 | 0.75 | 0.83 | 0.03 | 0.01 | 0.00 | 0.808 | 0.493 | 115.01 | 8.0 |
| 23.5 | 0.37 | 0.45 | 0.41 | 0.00 | -0.02 | 0.01 | 0.72 | 0.70 | 0.72 | 0.02 | 0.01 | 0.00 | 0.787 | 0.454 | 108.14 | 7.4 |
| 24.0 | 0.38 | 0.47 | 0.44 | -0.01 | -0.01 | 0.01 | 0.63 | 0.65 | 0.66 | 0.02 | -0.01 | -0.01 | 0.776 | 0.416 | 101.28 | 6.7 |
| 24.5 | 0.46 | 0.50 | 0.47 | -0.01 | 0.02 | 0.02 | 0.63 | 0.61 | 0.62 | 0.01 | -0.02 | 0.01 | 0.794 | 0.391 | 97.11 | 5.8 |
| 25.0 | 0.42 | 0.48 | 0.44 | -0.02 | 0.00 | 0.00 | 0.61 | 0.66 | 0.64 | 0.00 | -0.01 | 0.01 | 0.784 | 0.407 | 103.21 | 6.4 |

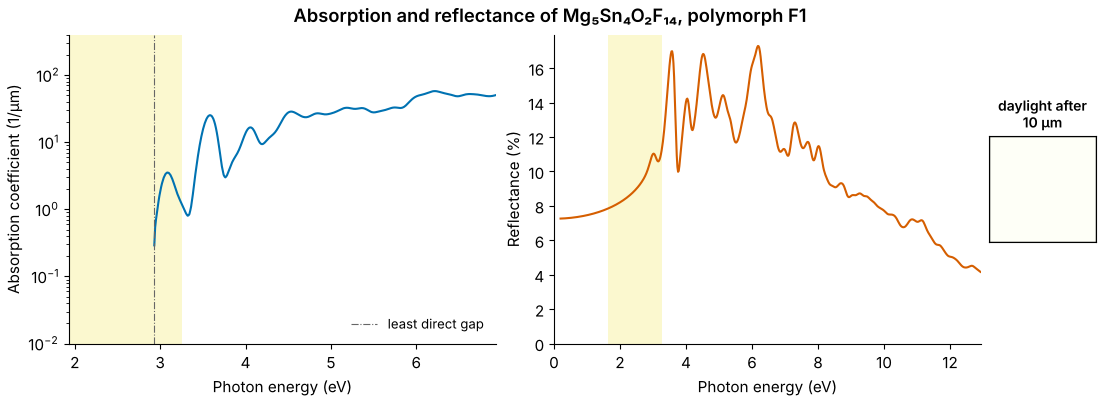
The absorption coefficient of the mean permittivity (left), and the reflectance face on as a mean over polarisations, smoothed by 0.05 eV (middle), moved up by 0.51 eV to HSE06's gap. Yellow marks the visible range. The square is the colour of daylight after 10 µm of the crystal, with no loss to reflection.

Daylight that has passed 10 µm of the crystal has the CIELAB coordinates L* 100, a* -2, b* 4, which is colourless. With no shift it has L* 95, a* -11, b* 139, which is yellow. Daylight and the eye are the CIE's standards, D65 and the observer of 1931. Excitons, which are left out, absorb below the gap, and so could colour it.

These are the most prominent peaks of the mean ε₂ between bands below 13 eV, after smoothing by 0.1 eV. The shares are those of the transitions within 0.25 eV of each, by the shells on which they start and end.

| Energy (eV) | ε₂ | Largest shares |
| --- | --- | --- |
| 3.56 | 1.74 | Sn s → Sn p 24%, F p → Sn p 13% and Sn p → Sn p 10% |
| 5.18 | 2.20 | Sn s → Sn p 16%, O p → Sn p 16% and F p → Sn p 12% |
| 6.12 | 3.08 | O p → Sn p 18%, Sn s → Sn p 14% and F p → Sn p 11% |

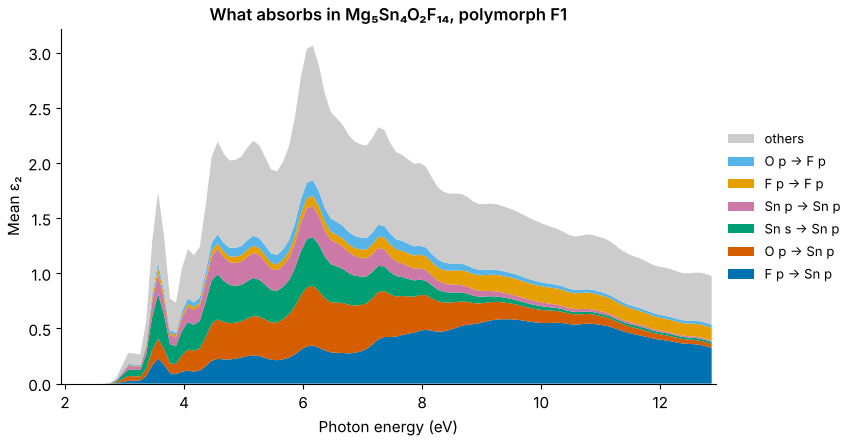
The mean ε₂, moved up by 0.51 eV to HSE06's gap, smoothed by 0.1 eV and split by the shells on which its transitions start and end. The shares are those at the coarser mesh's points, by the states' weights in the atoms' spheres.

#### Energy loss and films

A fast electron loses energy in proportion to −Im(1/ε), which peaks at a plasmon, where ε₁ passes through zero. A peak at which ε₁ stays far from zero comes from transitions between bands, and the main plasmon can lie above the range shown. Local fields, which are left out, move such peaks, and transitions above 30 eV count here only by their static part. The curve is highest near the end of its range, and isn't reliable there, since local fields can damp such a rise strongly and the calculated bands are running out.

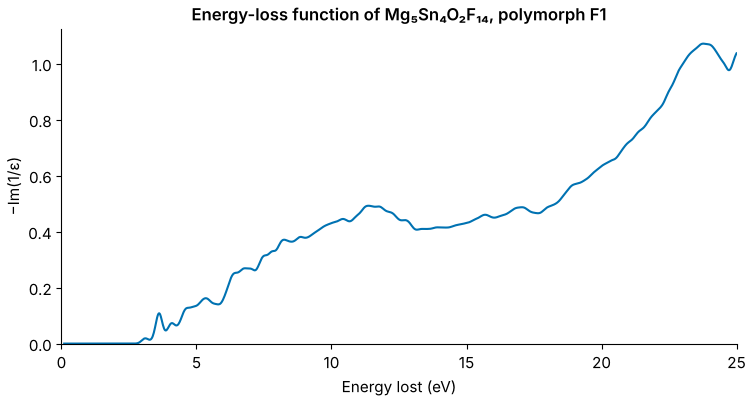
The loss function of the mean permittivity, as fast electrons would see it at small angles, moved up by 0.51 eV to HSE06's gap, smoothed by 0.1 eV.

A free-standing film of thickness d passes the share |(1 − r²) e^(iδ) / (1 − r² e^(2iδ))|² of the light, with r = (√ε − 1)/(√ε + 1) and δ = 2π √ε d/λ. The table gives it in %, for the mean permittivity.

| Wavelength (nm) | 50 nm | 200 nm | 1000 nm |
| --- | --- | --- | --- |
| 193 | 7.9 | 0.0 | 0.0 |
| 248 | 22.6 | 0.4 | 0.0 |
| 355 | 33.5 | 4.3 | 0.0 |
| 405 | 55.9 | 45.6 | 2.8 |
| 486 | 72.0 | 69.5 | 76.6 |
| 589 | 78.7 | 85.0 | 91.6 |
| 656 | 81.9 | 96.8 | 72.4 |
| 1064 | 92.0 | 78.7 | 80.9 |
| 1550 | 96.0 | 74.8 | 85.0 |
| 2500 | 98.4 | 83.3 | 76.7 |

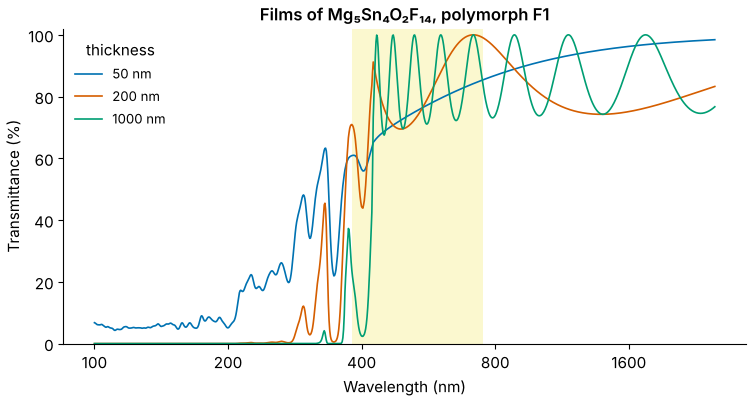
The transmittance of free-standing films of fine grains, with their interference fringes, moved up by 0.51 eV to HSE06's gap. Yellow marks the visible range.

#### Refractive index

Under the gap the principal indices are the roots of the tensor's eigenvalues, and the birefringence is the greatest less the least. The lattice's part, which lowers the index in the infrared, is left out.

| Wavelength (nm) | Least | Middle | Greatest | Mean | Birefringence |
| --- | --- | --- | --- | --- | --- |
| 486 | 1.741 | 1.803 | 2.047 | 1.864 | 0.306 |
| 589 | 1.715 | 1.767 | 1.951 | 1.811 | 0.236 |
| 656 | 1.705 | 1.755 | 1.921 | 1.794 | 0.216 |
| 1064 | 1.683 | 1.726 | 1.860 | 1.756 | 0.177 |
| 1550 | 1.676 | 1.717 | 1.844 | 1.746 | 0.167 |
| 2500 | 1.673 | 1.713 | 1.835 | 1.740 | 0.162 |
| 5000 | 1.671 | 1.710 | 1.831 | 1.738 | 0.160 |

The Abbe number is (n₅₈₉ − 1)/(n₄₈₆ − n₆₅₆) = 0.8111/0.07007 = 12. Infrared phonons and excitons, which are missing, would both lower it.

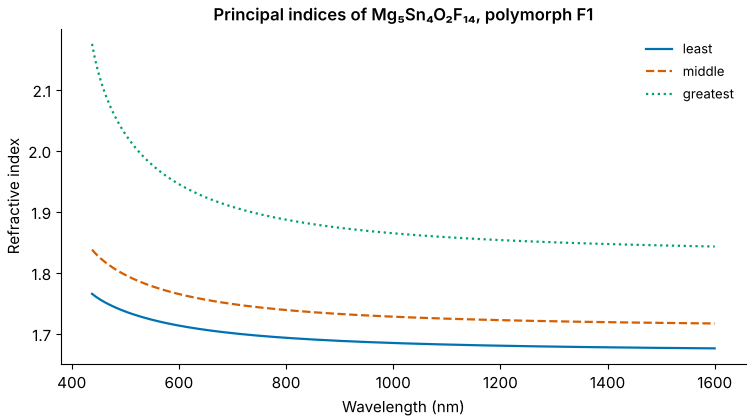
The three principal refractive indices where the crystal doesn't absorb by direct transitions, moved up by 0.51 eV to HSE06's gap. The lattice's part is left out.

Up to 2.20 eV the mean permittivity fits Sellmeier's form n² = 2.0943 + 0.9267 λ²/(λ² − 0.07808), with λ in µm, and misses by 2.0e-04 as a root mean square. From it come the group index, n − λ dn/dλ, and the dispersion of the group velocity, λ³/(2πc²) d²n/dλ². The lattice's part, which turns the dispersion negative in the infrared, is left out.

| Wavelength (nm) | Index | Group index | Dispersion (fs²/mm) |
| --- | --- | --- | --- |
| 589 | 1.814 | 2.005 | 810 |
| 656 | 1.796 | 1.936 | 618 |
| 1064 | 1.758 | 1.800 | 259 |
| 1550 | 1.747 | 1.765 | 158 |
| 2500 | 1.741 | 1.748 | 92 |

#### Excitons

The gap is indirect, so this is the exciton between the two band edges, and not the one that light makes directly. The band structure's run gave the edges' curvatures along x, y and z, as inverse masses in units of the free electron's: 2.005, 0.420, 0.031 for holes and 0.446, 0.016, 0.010 for electrons. Their means are 0.819 and 0.157, so the reduced mass is μ = 1/(0.819 + 0.157) = 1.025. With the electronic permittivity ε = 3.02, the hydrogen model binds an exciton by 13.606 eV × μ/ε² = 1528 meV, at a radius of 0.529 Å × ε/μ = 1.6 Å. That radius is under 8 Å, the least at which the model is trusted here, so the number only says that the exciton is tightly bound.

#### As a solar absorber

A film of thickness d with a mirror behind it absorbs the share 1 − exp(−2αd) of each energy in the standard spectrum AM1.5G (ASTM G173, 1000 W/m²), which gives its short-circuit current J. Its dark current is taken as the emission of a perfect absorber with its gap of 2.9288 eV, without spin–orbit coupling, at 300 K: J₀ = 2πq (kT)³ (x² + 2x + 2) exp(−x)/(h³c²) = 2.25e-43 mA/cm², with q the electron's charge and x the gap over kT. So a weak edge lowers the current, and isn't allowed to raise the open-circuit voltage, V = kT ln(J/J₀ + 1)/q. The efficiency is the greatest power on the diode's curve, J × V × the fill factor, over the sunlight's. All the sunlight above the gap would give 2.3 mA/cm² and 5.5%, which is Shockley and Queisser's limit. Defects, reflection and transport are left out.

| Thickness (nm) | J (mA/cm²) | Share of the light above the gap (%) | V (V) | Fill factor | Efficiency (%) |
| --- | --- | --- | --- | --- | --- |
| 50 | 0.65 | 29 | 2.528 | 0.943 | 1.6 |
| 100 | 0.99 | 44 | 2.538 | 0.944 | 2.4 |
| 200 | 1.39 | 61 | 2.547 | 0.944 | 3.3 |
| 500 | 1.89 | 83 | 2.555 | 0.944 | 4.6 |
| 1000 | 2.13 | 94 | 2.558 | 0.944 | 5.1 |
| 2000 | 2.23 | 98 | 2.559 | 0.944 | 5.4 |
| 5000 | 2.25 | 99 | 2.560 | 0.944 | 5.4 |

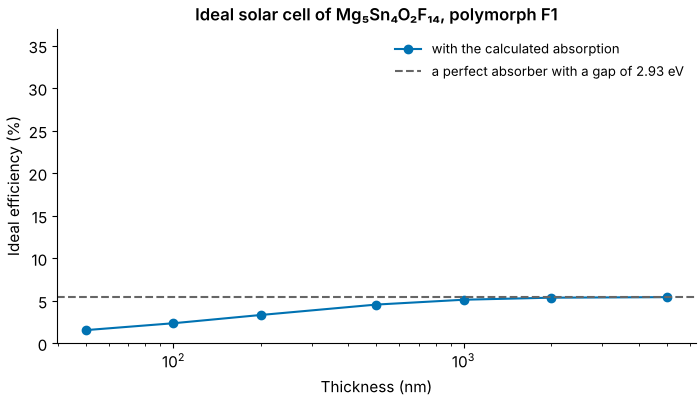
An ideal solar cell's efficiency against the film's thickness, with two passes of the light and a perfect absorber's dark current.

#### Error bars

Each value was found again from the coarser mesh's spectrum, and with the gap raised by its own error bar. Its error bar is the root of the sum of the two changes' squares. That covers the sampling of the Brillouin zone alone. The last column has each value with r²SCAN+rVV10's own gap, and so shows how much it hangs on the functional. Neither covers excitons, local fields or the lattice's motion.

|  | Finer mesh | Coarser mesh | Gap raised by its error bar | ± | With no shift |
| --- | --- | --- | --- | --- | --- |
| Mean electronic permittivity after the shift | 3.021 | 3.017 | 3.013 | 0.008 | 3.177 |
| Least principal permittivity | 2.790 | 2.790 | 2.785 | 0.006 | 2.906 |
| Greatest principal permittivity | 3.349 | 3.339 | 3.339 | 0.014 | 3.564 |
| Mean index at 589 nm | 1.8111 | 1.8088 | 1.8076 | 0.0042 | 1.8961 |
| Birefringence at 589 nm without local fields | 0.2359 | 0.2299 | 0.2328 | 0.0068 | 0.3285 |
| Abbe number | 11.6 | 12.0 | 11.9 | 0.5 | – |
| Energy at which absorption first reaches 1 per µm (eV) | 2.967 | 3.042 | 2.993 | 0.080 | 2.463 |
| Absorption 0.5 eV above the least direct gap (1/µm) | 5.04 | 2.72 | 4.98 | 2.32 | 4.17 |
| Absorption 1 eV above the least direct gap (1/µm) | 8.14 | 9.89 | 8.14 | 1.75 | 6.98 |
| Ideal solar efficiency of a 500 nm film (%) | 4.56 | 3.78 | 4.27 | 0.84 | 11.60 |
| Ideal solar efficiency of a 2 µm film (%) | 5.37 | 4.76 | 5.06 | 0.69 | 13.95 |
| Solar limit of a perfect absorber with the same gap (%) | 5.49 | 5.49 | 5.15 | 0.33 | 14.23 |
| Reflectance at 589 nm (%) | 8.34 | 8.30 | 8.28 | 0.06 | 9.58 |

The error bar of HSE06's gaps is the 0.0268 eV between its two meshes, and covers the mesh alone.

#### Limits

The shift rests on HSE06. Another hybrid can give another gap, which the error bars don't cover.

The exciton's radius is too small for the hydrogen model, so its binding is only a rough size.

Local fields differ between the axes, so they can change the birefringence by far more than its error bar here. A self-consistent response to a field includes them, and this spectrum doesn't.

Gaussians at a few k-points give the absorption just above the edge as separate bumps, and what they spill under the least direct gap is cut from ε₂ but kept in ε₁. So the onset and any thin film's efficiency are rough.



Further known sources of error: the limited number of empty bands.

## Molecular dynamics of Mg5Sn4O2F14, polymorph F1

Classical molecular dynamics in a learned interatomic potential, by velocity Verlet with stochastic rescaling of the velocities and of the cell, which sample the constant-temperature, constant-pressure ensemble. It asks whether the structure survives heat, where it melts, and how its atoms move. The nuclei are classical, which overstates the heat capacity and the expansion of light or stiffly bound atoms near room temperature, and understates their motion. The potential has no explicit electrons. The runs last tens of picoseconds in small boxes, so surviving them shows that nothing happens quickly, and says nothing of slow decomposition.

Polymorph F1 has several orderings. Only F1-1 was run, and it stands for orderings that have 87% of the weight at 300 K. No run is long enough for the orderings to come to equilibrium, so each keeps the one that it began with unless atoms are seen to move.

### The box

Relaxed again in the learned potential, the cell has 50 atoms, with a = 5.429, b = 9.800 and c = 13.065 Å, α = 89.8°, β = 84.8° and γ = 90.0°. Its volume is 13.846 Å³ per atom, 1.2% more than in r²SCAN+rVV10. This is the smallest cell with its shortest edges, and all directions below refer to it.

| Atom | Element | x | y | z |
| --- | --- | --- | --- | --- |
| 1 | O | 0.5892 | 0.7845 | 0.9183 |
| 2 | O | 0.0888 | 0.7034 | 0.9162 |
| 3 | O | 0.4267 | 0.2214 | 0.0933 |
| 4 | O | 0.9218 | 0.2789 | 0.0839 |
| 5 | F | 0.1616 | 0.3029 | 0.5111 |
| 6 | F | 0.6597 | 0.1825 | 0.5149 |
| 7 | F | 0.7805 | 0.4383 | 0.6196 |
| 8 | F | 0.2779 | 0.0468 | 0.6210 |
| 9 | F | 0.2193 | 0.5527 | 0.3827 |
| 10 | F | 0.7149 | 0.9374 | 0.3831 |
| 11 | F | 0.4423 | 0.2827 | 0.7003 |
| 12 | F | 0.9440 | 0.2048 | 0.7007 |
| 13 | F | 0.6769 | 0.2770 | 0.8965 |
| 14 | F | 0.1811 | 0.2053 | 0.8985 |
| 15 | F | 0.8369 | 0.7667 | 0.1106 |
| 16 | F | 0.4645 | 0.9707 | 0.2048 |
| 17 | F | 0.0305 | 0.9727 | 0.8147 |
| 18 | F | 0.8132 | 0.9518 | 0.5656 |
| 19 | F | 0.0471 | 0.7842 | 0.3035 |
| 20 | F | 0.5552 | 0.7046 | 0.3006 |
| 21 | F | 0.1786 | 0.0336 | 0.4398 |
| 22 | F | 0.6814 | 0.4537 | 0.4375 |
| 23 | F | 0.3355 | 0.8032 | 0.4911 |
| 24 | F | 0.8362 | 0.6832 | 0.4921 |
| 25 | F | 0.7281 | 0.2344 | 0.2840 |
| 26 | F | 0.3404 | 0.7037 | 0.1073 |
| 27 | F | 0.3144 | 0.5333 | 0.5644 |
| 28 | F | 0.5339 | 0.5160 | 0.8127 |
| 29 | F | 0.0588 | 0.4860 | 0.2031 |
| 30 | F | 0.9766 | 0.0088 | 0.1811 |
| 31 | F | 0.0293 | 0.4680 | 0.7944 |
| 32 | F | 0.5283 | 0.0178 | 0.7946 |
| 33 | Mg | 0.5089 | 0.6337 | 0.4446 |
| 34 | Mg | 0.0041 | 0.8539 | 0.4457 |
| 35 | Mg | 0.9890 | 0.1337 | 0.5589 |
| 36 | Mg | 0.4915 | 0.3530 | 0.5570 |
| 37 | Mg | 0.9982 | 0.4909 | 0.4992 |
| 38 | Mg | 0.4977 | 0.9956 | 0.5008 |
| 39 | Mg | 0.7422 | 0.3593 | 0.7624 |
| 40 | Mg | 0.2430 | 0.1271 | 0.7629 |
| 41 | Mg | 0.2483 | 0.6374 | 0.2436 |
| 42 | Mg | 0.7499 | 0.8676 | 0.2384 |
| 43 | Sn | 0.6964 | 0.3916 | 0.1880 |
| 44 | Sn | 0.2330 | 0.1471 | 0.2333 |
| 45 | Sn | 0.2474 | 0.6404 | 0.7733 |
| 46 | Sn | 0.7485 | 0.8470 | 0.7751 |
| 47 | Sn | 0.7594 | 0.6265 | 0.9923 |
| 48 | Sn | 0.2570 | 0.8606 | 0.9971 |
| 49 | Sn | 0.7366 | 0.1246 | 0.0116 |
| 50 | Sn | 0.2394 | 0.3624 | 0.0051 |

It was repeated 3×2×1 times, which gives 300 atoms and a box 13.0 Å wide at its narrowest. The time step was 2 fs, set by the lightest atom.

### Heating until it flows

Three independent runs began at 100 K and were heated at 20 K/ps at zero pressure, with the cell free to change size and shape. The first run's table has every element. Each row is a mean over 2 ps. An element's order is the projection of its 20 strongest Bragg amplitudes on those of the crystal at rest, Re Σ F(hkl) F₀(hkl)* / Σ |F₀(hkl)|². Vibration lowers it gently, and melting takes it to 0. Its move is the mean squared shift, in Å², of its atoms' mean positions since two rows before. The order counts as lost from where its mean over the atoms stays under 0.25, which sliding layers or turning groups can bring about too. The box flows from where every element's move stays over 1.5 Å².

| T (K) | Enthalpy (meV/atom) | V (Å³/atom) | O order | F order | Mg order | Sn order | Mean order | O move | F move | Mg move | Sn move |
| --- | --- | --- | --- | --- | --- | --- | --- | --- | --- | --- | --- |
| 120 | 0.0 | 13.935 | 0.99 | 0.98 | 1.00 | 0.99 | 0.98 | 0.00 | 0.00 | 0.00 | 0.00 |
| 160 | 10.5 | 13.984 | 0.98 | 0.97 | 0.99 | 0.98 | 0.98 | 0.00 | 0.00 | 0.00 | 0.00 |
| 200 | 20.4 | 14.035 | 0.97 | 0.96 | 0.99 | 0.98 | 0.97 | 0.00 | 0.00 | 0.00 | 0.00 |
| 240 | 32.5 | 14.018 | 0.98 | 0.95 | 0.99 | 0.98 | 0.96 | 0.00 | 0.01 | 0.00 | 0.00 |
| 280 | 41.8 | 14.071 | 0.98 | 0.94 | 0.99 | 0.98 | 0.96 | 0.00 | 0.01 | 0.00 | 0.00 |
| 320 | 54.9 | 14.087 | 0.97 | 0.94 | 0.99 | 0.97 | 0.96 | 0.00 | 0.00 | 0.00 | 0.00 |
| 360 | 64.2 | 14.080 | 0.96 | 0.93 | 0.98 | 0.96 | 0.95 | 0.00 | 0.01 | 0.00 | 0.00 |
| 400 | 73.3 | 14.139 | 0.95 | 0.92 | 0.98 | 0.96 | 0.94 | 0.00 | 0.00 | 0.00 | 0.00 |
| 440 | 81.6 | 14.136 | 0.95 | 0.92 | 0.98 | 0.96 | 0.94 | 0.00 | 0.00 | 0.00 | 0.00 |
| 480 | 96.9 | 14.204 | 0.95 | 0.90 | 0.98 | 0.95 | 0.93 | 0.00 | 0.00 | 0.00 | 0.00 |
| 520 | 106.0 | 14.277 | 0.96 | 0.89 | 0.97 | 0.95 | 0.92 | 0.00 | 0.00 | 0.00 | 0.00 |
| 560 | 113.7 | 14.334 | 0.95 | 0.89 | 0.97 | 0.94 | 0.92 | 0.00 | 0.01 | 0.00 | 0.00 |
| 600 | 131.4 | 14.279 | 0.94 | 0.87 | 0.97 | 0.94 | 0.91 | 0.01 | 0.01 | 0.00 | 0.00 |
| 640 | 140.5 | 14.342 | 0.94 | 0.87 | 0.96 | 0.93 | 0.90 | 0.00 | 0.00 | 0.00 | 0.00 |
| 680 | 151.6 | 14.387 | 0.94 | 0.87 | 0.96 | 0.93 | 0.90 | 0.00 | 0.00 | 0.00 | 0.00 |
| 720 | 162.6 | 14.366 | 0.93 | 0.85 | 0.95 | 0.93 | 0.89 | 0.01 | 0.01 | 0.01 | 0.00 |
| 760 | 178.4 | 14.512 | 0.92 | 0.83 | 0.95 | 0.90 | 0.87 | 0.01 | 0.03 | 0.01 | 0.01 |
| 800 | 186.2 | 14.447 | 0.91 | 0.82 | 0.94 | 0.91 | 0.86 | 0.01 | 0.01 | 0.00 | 0.00 |
| 840 | 192.6 | 14.241 | 0.90 | 0.83 | 0.94 | 0.91 | 0.87 | 0.04 | 0.04 | 0.02 | 0.02 |
| 880 | 215.3 | 14.500 | 0.91 | 0.81 | 0.94 | 0.90 | 0.86 | 0.01 | 0.01 | 0.00 | 0.01 |
| 920 | 221.3 | 14.516 | 0.90 | 0.79 | 0.93 | 0.87 | 0.84 | 0.03 | 0.03 | 0.01 | 0.01 |
| 960 | 232.6 | 14.708 | 0.90 | 0.79 | 0.93 | 0.88 | 0.84 | 0.01 | 0.01 | 0.01 | 0.01 |
| 1000 | 249.5 | 14.612 | 0.88 | 0.78 | 0.93 | 0.87 | 0.83 | 0.01 | 0.02 | 0.01 | 0.01 |
| 1040 | 251.1 | 14.791 | 0.88 | 0.77 | 0.91 | 0.86 | 0.82 | 0.01 | 0.02 | 0.01 | 0.01 |
| 1080 | 276.6 | 14.774 | 0.87 | 0.73 | 0.89 | 0.84 | 0.79 | 0.03 | 0.10 | 0.03 | 0.02 |
| 1120 | 303.8 | 14.965 | 0.85 | 0.71 | 0.90 | 0.79 | 0.77 | 0.05 | 0.27 | 0.04 | 0.07 |
| 1160 | 307.8 | 14.968 | 0.69 | 0.67 | 0.88 | 0.79 | 0.73 | 0.55 | 0.32 | 0.04 | 0.11 |
| 1200 | 302.9 | 14.654 | 0.64 | 0.63 | 0.86 | 0.80 | 0.71 | 0.42 | 0.24 | 0.05 | 0.08 |
| 1240 | 325.4 | 14.902 | 0.57 | 0.63 | 0.84 | 0.77 | 0.69 | 0.30 | 0.42 | 0.13 | 0.09 |
| 1280 | 339.7 | 14.905 | 0.60 | 0.61 | 0.84 | 0.71 | 0.67 | 0.77 | 0.79 | 0.05 | 0.13 |
| 1320 | 356.1 | 15.090 | 0.58 | 0.54 | 0.79 | 0.76 | 0.62 | 0.21 | 1.33 | 0.21 | 0.12 |
| 1360 | 407.7 | 15.860 | 0.35 | 0.25 | 0.55 | 0.39 | 0.34 | 0.96 | 2.14 | 0.68 | 0.70 |
| 1400 | 442.9 | 16.803 | 0.31 | 0.08 | 0.22 | 0.28 | 0.16 | 1.59 | 5.15 | 1.94 | 1.25 |
| 1440 | 471.2 | 17.933 | 0.21 | 0.02 | 0.09 | 0.09 | 0.06 | 3.87 | 9.04 | 3.68 | 2.72 |
| 1480 | 500.0 | 18.919 | 0.12 | 0.00 | 0.00 | 0.04 | 0.02 | 4.69 | 9.63 | 5.61 | 5.22 |
| 1520 | 518.5 | 19.106 | 0.07 | 0.03 | 0.04 | 0.04 | 0.03 | 5.94 | 12.64 | 7.15 | 7.38 |
| 1560 | 517.3 | 19.542 | 0.06 | 0.01 | 0.07 | 0.02 | 0.03 | 8.09 | 14.23 | 7.26 | 10.53 |
| 1600 | 532.2 | 18.935 | 0.03 | 0.02 | 0.02 | 0.04 | 0.02 | 7.73 | 13.55 | 7.95 | 9.83 |

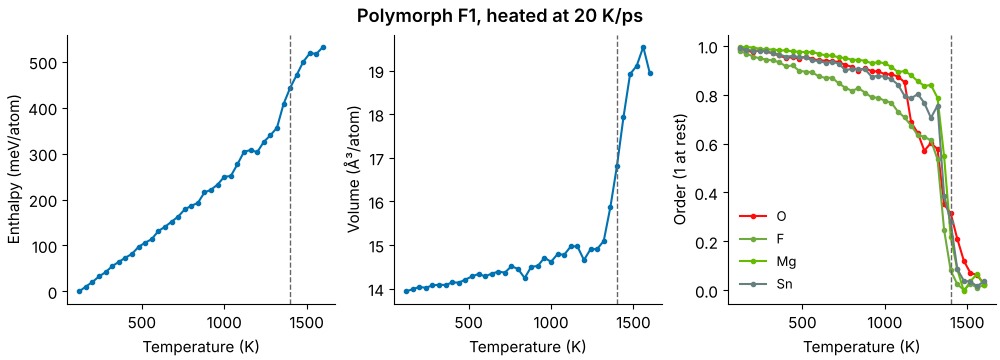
The enthalpy (from the first point), volume and each element's order as polymorph F1 is heated at 20 K/ps in the learned potential. The dashed line, at 1400 K, is where the order's mean over the atoms falls under 0.25 for good.

Heated at 20 K/ps, the crystal lost its order at about 1400 K, and all its atoms flowed from about 1440 K. A perfect crystal with no surface superheats at this rate, so it would melt below where it flowed.

Another run, with the order's mean over the atoms, and the least move among the elements:

| T (K) | Enthalpy (meV/atom) | V (Å³/atom) | Mean order | Move |
| --- | --- | --- | --- | --- |
| 120 | 0.0 | 13.925 | 0.98 | 0.00 |
| 160 | 10.1 | 13.992 | 0.98 | 0.00 |
| 200 | 19.4 | 13.914 | 0.97 | 0.00 |
| 240 | 30.0 | 13.988 | 0.97 | 0.00 |
| 280 | 43.5 | 14.095 | 0.96 | 0.00 |
| 320 | 49.4 | 14.167 | 0.96 | 0.00 |
| 360 | 61.3 | 14.085 | 0.95 | 0.00 |
| 400 | 71.7 | 14.157 | 0.95 | 0.00 |
| 440 | 85.9 | 14.134 | 0.94 | 0.00 |
| 480 | 98.2 | 14.157 | 0.93 | 0.00 |
| 520 | 108.9 | 14.279 | 0.91 | 0.00 |
| 560 | 115.9 | 14.239 | 0.91 | 0.00 |
| 600 | 122.2 | 14.254 | 0.91 | 0.00 |
| 640 | 136.3 | 14.269 | 0.90 | 0.00 |
| 680 | 157.0 | 14.365 | 0.89 | 0.00 |
| 720 | 162.6 | 14.474 | 0.89 | 0.00 |
| 760 | 170.8 | 14.486 | 0.88 | 0.01 |
| 800 | 184.3 | 14.464 | 0.87 | 0.01 |
| 840 | 202.4 | 14.497 | 0.86 | 0.01 |
| 880 | 213.0 | 14.568 | 0.85 | 0.00 |
| 920 | 221.9 | 14.649 | 0.84 | 0.00 |
| 960 | 231.4 | 14.694 | 0.84 | 0.00 |
| 1000 | 240.2 | 14.658 | 0.84 | 0.01 |
| 1040 | 255.9 | 14.666 | 0.82 | 0.01 |
| 1080 | 259.5 | 14.749 | 0.81 | 0.02 |
| 1120 | 277.7 | 14.855 | 0.79 | 0.02 |
| 1160 | 297.9 | 14.925 | 0.77 | 0.02 |
| 1200 | 309.2 | 14.916 | 0.76 | 0.03 |
| 1240 | 325.2 | 14.937 | 0.74 | 0.03 |
| 1280 | 335.2 | 15.008 | 0.71 | 0.03 |
| 1320 | 368.8 | 15.327 | 0.64 | 0.08 |
| 1360 | 411.4 | 16.016 | 0.35 | 0.50 |
| 1400 | 452.4 | 16.742 | 0.11 | 1.96 |
| 1440 | 468.7 | 17.182 | 0.04 | 2.36 |
| 1480 | 474.7 | 17.271 | 0.00 | 5.76 |
| 1520 | 507.2 | 17.834 | 0.00 | 6.04 |
| 1560 | 525.3 | 17.869 | 0.04 | 5.94 |

Another run, with the order's mean over the atoms, and the least move among the elements:

| T (K) | Enthalpy (meV/atom) | V (Å³/atom) | Mean order | Move |
| --- | --- | --- | --- | --- |
| 120 | 0.0 | 13.961 | 0.98 | 0.00 |
| 160 | 10.0 | 14.006 | 0.98 | 0.00 |
| 200 | 20.2 | 13.999 | 0.97 | 0.00 |
| 240 | 29.0 | 13.996 | 0.97 | 0.00 |
| 280 | 39.2 | 14.076 | 0.96 | 0.00 |
| 320 | 52.7 | 14.119 | 0.95 | 0.00 |
| 360 | 61.1 | 14.147 | 0.95 | 0.00 |
| 400 | 74.3 | 14.166 | 0.94 | 0.00 |
| 440 | 84.0 | 14.181 | 0.94 | 0.00 |
| 480 | 95.1 | 14.250 | 0.92 | 0.00 |
| 520 | 109.4 | 14.189 | 0.92 | 0.00 |
| 560 | 115.1 | 14.255 | 0.92 | 0.00 |
| 600 | 124.6 | 14.308 | 0.91 | 0.00 |
| 640 | 144.8 | 14.413 | 0.90 | 0.00 |
| 680 | 151.2 | 14.359 | 0.90 | 0.00 |
| 720 | 159.9 | 14.386 | 0.89 | 0.01 |
| 760 | 176.0 | 14.471 | 0.88 | 0.01 |
| 800 | 188.8 | 14.520 | 0.87 | 0.00 |
| 840 | 199.6 | 14.615 | 0.86 | 0.01 |
| 880 | 214.8 | 14.638 | 0.85 | 0.01 |
| 920 | 217.4 | 14.587 | 0.84 | 0.01 |
| 960 | 233.9 | 14.564 | 0.83 | 0.02 |
| 1000 | 243.2 | 14.627 | 0.83 | 0.02 |
| 1040 | 253.0 | 14.673 | 0.82 | 0.01 |
| 1080 | 266.6 | 14.792 | 0.82 | 0.01 |
| 1120 | 269.0 | 14.843 | 0.82 | 0.02 |
| 1160 | 296.0 | 14.909 | 0.77 | 0.02 |
| 1200 | 322.5 | 15.072 | 0.70 | 0.04 |
| 1240 | 332.0 | 15.264 | 0.68 | 0.05 |
| 1280 | 350.5 | 15.305 | 0.65 | 0.10 |
| 1320 | 359.8 | 15.437 | 0.62 | 0.09 |
| 1360 | 398.0 | 15.496 | 0.44 | 0.34 |
| 1400 | 448.6 | 16.043 | 0.31 | 0.47 |
| 1440 | 465.7 | 16.612 | 0.14 | 1.37 |
| 1480 | 481.2 | 17.326 | 0.06 | 4.10 |
| 1520 | 525.8 | 17.709 | 0.03 | 6.73 |
| 1560 | 527.2 | 18.353 | 0.02 | 7.43 |
| 1600 | 535.8 | 18.635 | 0.01 | 7.06 |
| 1640 | 544.3 | 18.742 | 0.02 | 7.04 |

Read in the same way, the runs give:

| Run | Order lost (K) | Flows (K) |
| --- | --- | --- |
| 1 | 1400 | 1440 |
| 2 | 1400 | 1400 |
| 3 | 1440 | 1480 |

Over 3 independent heating runs the order was lost at 1413 ± 20 K. That error is the runs' scatter, and leaves out the potential's own. It is the standard error of the mean, or half the step between rows if that is larger.

### The crystal beside its own melt

A second copy of the box was melted, and cooled to 1000 K. That melt and the crystal were each followed there for 8 ps at zero pressure. The enthalpy is from the crystal at rest. Errors are from five blocks, and are doubled, since blocks so short are correlated.

|  | Enthalpy (meV/atom) | V (Å³/atom) |
| --- | --- | --- |
| Crystal | 267.3 ± 6.0 | 14.727 ± 0.086 |
| Melt | 359.5 ± 3.3 | 17.739 ± 0.364 |

So the heat of melting at that temperature is 359.5 − 267.3 = 92 ± 7 meV per atom, and the volume changes by 17.739/14.727 − 1 = 20%. A melt that is thick at that temperature may not have had time to settle, which those errors leave out.

A surface takes away the barrier to melting, so such a melt was stacked on a slab of the crystal 33.1 Å thick, cut across the a axis where that leaves the least dipole. That gave 900 atoms, 54.1 Å long, with two interfaces of 265 Å². Copies settled for 4 ps at each temperature and then ran for 40 ps at zero pressure. Melting takes up heat and freezing gives it out, so the enthalpy shows which side grows. The table has it in meV per atom, from the mean of each run's first three values.

| Time (ps) | 810 K | 910 K | 1010 K | 1110 K | 1210 K | 1310 K |
| --- | --- | --- | --- | --- | --- | --- |
| 1 | 2.8 | 0.0 | 2.8 | -6.4 | -5.0 | -8.9 |
| 3 | -1.3 | -2.4 | 3.1 | 3.3 | -3.5 | 4.3 |
| 5 | -1.4 | 2.4 | -5.9 | 3.1 | 8.4 | 4.6 |
| 7 | -4.1 | -4.3 | -3.7 | 9.2 | 13.5 | 15.1 |
| 9 | -6.9 | -6.4 | -4.2 | 5.6 | 15.7 | 8.5 |
| 11 | -4.3 | -8.7 | -5.4 | 7.7 | 13.2 | 6.6 |
| 13 | -1.2 | -1.9 | -0.5 | 4.4 | 19.0 | 15.2 |
| 15 | 2.1 | -2.0 | 2.9 | 2.8 | 21.8 | 9.6 |
| 17 | -1.1 | -6.3 | 1.2 | -2.3 | 11.6 | 7.6 |
| 19 | 0.1 | -9.1 | -1.9 | 3.5 | 20.5 | 15.0 |
| 21 | 0.1 | -10.1 | -0.8 | 1.9 | 30.9 | 18.0 |
| 23 | -7.5 | -8.1 | -1.6 | 11.9 | 24.7 | 6.6 |
| 25 | -8.5 | -8.7 | -5.6 | 13.2 | 27.9 | 18.0 |
| 27 | -4.8 | -12.2 | -0.4 | 16.2 | 28.7 | 20.4 |
| 29 | -5.2 | -8.4 | 2.8 | 19.2 | 21.7 | 12.1 |
| 31 | -5.7 | -9.5 | 0.0 | 21.5 | 28.7 | 15.4 |
| 33 | -1.5 | -16.7 | 3.9 | 26.1 | 29.1 | 5.7 |
| 35 | -11.2 | -6.4 | 5.6 | 37.0 | 27.1 | 15.9 |
| 37 | -11.6 | -9.7 | 0.8 | 38.1 | 29.3 | 10.3 |
| 39 | -9.5 | -13.1 | 3.3 | 32.3 | 31.4 | 9.5 |

The mean of the last three values, over the heat of melting of 92 meV per atom, is the run's rise, which is about the share of the box that melted between those times. It misses what melted sooner, so it can be small in a hot run whose slab has gone. Its error is from the scatter between successive values, taken 1.6 times since they are correlated. The table also gives the share of each element's atoms in the slab that ended within 1.5 Å of where they began, and the share of the melt's atoms within 0.7 Å of the crystal's lattice, carried on beyond its faces, at the start and at the end. A run melts if its rise is over 6% and over twice its error. If instead no element kept 30% of its places, its slab counts as gone, by melting while it settled, provided that a colder run melted. Otherwise it has only left its places, as sliding would do too. It grows if half the melt ends on the lattice, or if the enthalpy fell by 6% and the share on the lattice rose by 10 points, since a cold melt also gives out heat by relaxing.

| T (K) | Rise (%) | O kept (%) | F kept (%) | Mg kept (%) | Sn kept (%) | Melt on the lattice (%) | Verdict |
| --- | --- | --- | --- | --- | --- | --- | --- |
| 810 | -12 ± 4 | 96 | 87 | 96 | 97 | 4 to 6 | steady |
| 910 | -11 ± 4 | 92 | 86 | 98 | 93 | 5 to 10 | steady |
| 1010 | 4 ± 4 | 90 | 62 | 85 | 83 | 8 to 5 | steady |
| 1110 | 39 ± 5 | 35 | 15 | 28 | 31 | 5 to 3 | melts |
| 1210 | 32 ± 6 | 4 | 1 | 2 | 0 | 4 to 4 | melts |
| 1310 | 13 ± 8 | 6 | 1 | 2 | 0 | 6 to 3 | slab gone |

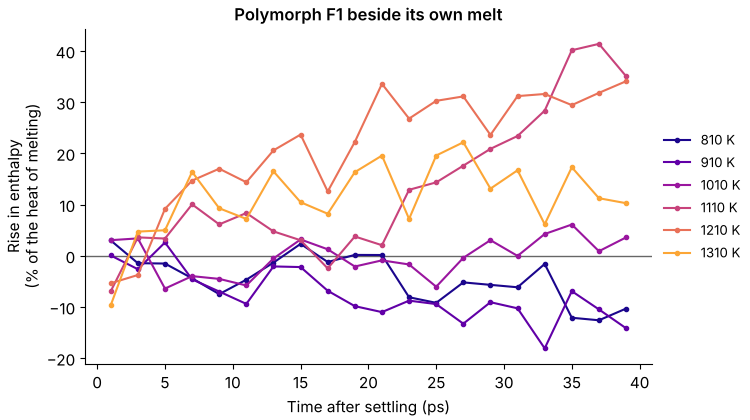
The enthalpy of a box of polymorph F1 and its melt against time, at 6 temperatures, from each run's start and as a share of the heat of melting. A rising line is melting, and a falling one is growth or a relaxing melt. A level line is a slab that neither melts nor grows, or one that has already gone. At 1310 K the slab had gone, but any rise from the run's start to its end is too small or too uncertain to show by itself that it melted.

Beside its own melt it melted from 1110 K, and at 1010 K did not clearly melt in 40 ps. It was never seen to grow, so the melting point may be well below 1110 K, and below runs in which the slab stood. A complex crystal grows far more slowly than it melts, and a slab this thin can melt a little below the bulk. This is melting to a liquid of the same composition, and a real sample may first split into other compounds, which takes longer than any of these runs.

### Runs at fixed temperatures

Independent runs began from the crystal at rest. Each settled for 10 ps and was measured for 20 ps at zero pressure, and then ran for 20 ps in its mean cell with a weak thermostat, so that the vibrations are undisturbed. The temperatures were chosen from the runs above. The enthalpy is measured from the crystal at rest, and errors are from five blocks.

| T set (K) | T found (K) | Enthalpy (meV/atom) | V (Å³/atom) | a (Å) | b (Å) | c (Å) | α (°) | β (°) | γ (°) |
| --- | --- | --- | --- | --- | --- | --- | --- | --- | --- |
| 300 | 300 | 78.9 ± 0.6 | 14.112 ± 0.008 | 5.469 ± 0.004 | 9.874 ± 0.011 | 13.129 ± 0.006 | 89.80 ± 0.07 | 84.50 ± 0.06 | 90.21 ± 0.09 |
| 475 | 468 | 124.0 ± 0.9 | 14.183 ± 0.022 | 5.470 ± 0.004 | 9.926 ± 0.024 | 13.109 ± 0.012 | 89.80 ± 0.11 | 85.08 ± 0.09 | 90.07 ± 0.08 |
| 650 | 651 | 175.1 ± 2.1 | 14.355 ± 0.022 | 5.498 ± 0.006 | 9.991 ± 0.026 | 13.114 ± 0.016 | 89.40 ± 0.12 | 85.29 ± 0.15 | 90.15 ± 0.13 |
| 850 | 844 | 229.9 ± 2.5 | 14.496 ± 0.036 | 5.532 ± 0.012 | 10.013 ± 0.011 | 13.141 ± 0.020 | 89.61 ± 0.17 | 84.83 ± 0.27 | 90.21 ± 0.12 |
| 1025 | 1039 | 293.6 ± 2.2 | 14.781 ± 0.035 | 5.576 ± 0.011 | 10.144 ± 0.011 | 13.111 ± 0.033 | 90.52 ± 0.17 | 85.52 ± 0.23 | 90.55 ± 0.20 |

A run that is still changing shows a drift. These are successive tenths of each measured stretch, as the enthalpy in meV per atom and V in Å³ per atom.

| Tenth | 300 K | 475 K | 650 K | 850 K | 1025 K |
| --- | --- | --- | --- | --- | --- |
| 1 | 81.3, 14.160 | 127.9, 14.145 | 177.7, 14.330 | 235.1, 14.542 | 289.0, 14.652 |
| 2 | 80.1, 14.093 | 123.9, 14.215 | 177.7, 14.401 | 238.6, 14.572 | 288.0, 14.745 |
| 3 | 77.1, 14.059 | 124.5, 14.246 | 169.5, 14.379 | 236.2, 14.551 | 290.3, 14.729 |
| 4 | 80.1, 14.109 | 127.0, 14.256 | 171.0, 14.287 | 232.2, 14.558 | 287.4, 14.797 |
| 5 | 79.1, 14.092 | 122.5, 14.136 | 169.1, 14.238 | 224.5, 14.433 | 293.8, 14.844 |
| 6 | 79.5, 14.156 | 123.2, 14.095 | 175.6, 14.330 | 229.7, 14.645 | 303.5, 14.918 |
| 7 | 78.7, 14.119 | 126.5, 14.210 | 173.5, 14.383 | 217.5, 14.448 | 292.8, 14.833 |
| 8 | 78.4, 14.117 | 121.9, 14.174 | 172.7, 14.454 | 229.6, 14.296 | 294.9, 14.848 |
| 9 | 75.5, 14.149 | 120.8, 14.197 | 182.3, 14.424 | 225.1, 14.475 | 302.0, 14.745 |
| 10 | 79.1, 14.064 | 122.0, 14.153 | 182.1, 14.327 | 230.1, 14.444 | 293.9, 14.700 |

Straight lines were put through the runs at 300, 475, 650, 850 and 1025 K. They take the two coldest runs, and further ones for as long as the framework stands, no element diffuses and the relaxed frame stays within 3 meV per atom of the coldest's (below). A line's slope is Σ (T − T̄) y / Σ (T − T̄)², where T is the temperature found and Σ (T − T̄)² = 344041 K². With y = ln V, the volume's expansion is 21.358/344041 = 62 ± 7 × 10⁻⁶/K. The same for a, b and c gives 27 ± 4, 34 ± 5 and 0 ± 3 × 10⁻⁶/K. With y the enthalpy in meV, the heat capacity is 99408/344041 = 0.2889 meV/K per atom, or 3.35 ± 0.07 k. The errors are from the blocks' errors, or from the points' scatter about the line where that is larger. These are means over that range with classical nuclei, and a classical harmonic crystal has exactly 3 k.

### Whether it survives

The last frame of each run was relaxed at 0 K, cell and all. A crystal that only vibrated returns to its starting energy, one that gathered defects ends above it, and an end below it is a lower structure or distortion that this box can hold. The framework counts as standing if the order's mean over the atoms is over 0.2 and some element's is over 0.3.

| T (K) | O order | F order | Mg order | Sn order | Mean order | Relaxed energy (meV/atom) | Relaxed V (Å³/atom) | Atoms off their sites |
| --- | --- | --- | --- | --- | --- | --- | --- | --- |
| 300 | 0.98 | 0.94 | 0.99 | 0.98 | 0.96 | 0.0 | 13.851 | 0 |
| 475 | 0.96 | 0.89 | 0.97 | 0.95 | 0.92 | 0.0 | 13.847 | 0 |
| 650 | 0.93 | 0.84 | 0.95 | 0.91 | 0.88 | 2.9 | 13.866 | 6 F, 1 Sn |
| 850 | 0.91 | 0.82 | 0.94 | 0.89 | 0.86 | 0.1 | 13.892 | 3 F |
| 1025 | 0.88 | 0.74 | 0.90 | 0.85 | 0.80 | 2.7 | 13.899 | 7 F, 1 Mg, 2 Sn |

The framework stood for 50 ps at 300, 475, 650, 850 and 1025 K. Relaxed at 0 K, the last frame from 300 and 475 K returned to the starting structure. That from 650 K ended 2.9 meV per atom above the starting structure, with 7 atoms more than 0.7 Å from any starting site of their element, and 1025 K gave a higher state too. That from 850 K ended level with the starting structure, with 3 atoms more than 0.7 Å from any starting site of their element. F changed place at 1025 K without travelling far, whether by hops, by groups that turn or by a part that slid.

### Thermal motion

The atoms' paths were followed over the last 40 ps of each run.

The mean squared displacement of O, in Å²:

| Time (ps) | 300 K | 475 K | 650 K | 850 K | 1025 K |
| --- | --- | --- | --- | --- | --- |
| 0.05 | 0.038 | 0.063 | 0.089 | 0.115 | 0.148 |
| 0.10 | 0.066 | 0.105 | 0.143 | 0.186 | 0.228 |
| 0.15 | 0.080 | 0.129 | 0.176 | 0.231 | 0.279 |
| 0.25 | 0.100 | 0.165 | 0.228 | 0.299 | 0.370 |
| 0.45 | 0.082 | 0.148 | 0.211 | 0.277 | 0.384 |
| 0.75 | 0.072 | 0.120 | 0.174 | 0.227 | 0.320 |
| 1.35 | 0.080 | 0.137 | 0.194 | 0.257 | 0.355 |
| 2.30 | 0.081 | 0.138 | 0.193 | 0.256 | 0.353 |
| 4.00 | 0.073 | 0.143 | 0.195 | 0.260 | 0.354 |
| 6.00 | 0.083 | 0.126 | 0.193 | 0.262 | 0.348 |
| 8.00 | 0.076 | 0.134 | 0.188 | 0.269 | 0.361 |
| 10.00 | 0.083 | 0.129 | 0.196 | 0.251 | 0.326 |
| 12.00 | 0.087 | 0.133 | 0.192 | 0.260 | 0.331 |
| 14.00 | 0.082 | 0.127 | 0.192 | 0.252 | 0.353 |
| 16.00 | 0.087 | 0.140 | 0.200 | 0.234 | 0.357 |

The mean squared displacement of F, in Å²:

| Time (ps) | 300 K | 475 K | 650 K | 850 K | 1025 K |
| --- | --- | --- | --- | --- | --- |
| 0.05 | 0.053 | 0.084 | 0.120 | 0.155 | 0.191 |
| 0.10 | 0.085 | 0.136 | 0.200 | 0.263 | 0.337 |
| 0.15 | 0.088 | 0.144 | 0.216 | 0.288 | 0.387 |
| 0.25 | 0.086 | 0.144 | 0.216 | 0.294 | 0.408 |
| 0.45 | 0.086 | 0.147 | 0.220 | 0.294 | 0.423 |
| 0.75 | 0.083 | 0.137 | 0.210 | 0.285 | 0.408 |
| 1.35 | 0.085 | 0.141 | 0.219 | 0.293 | 0.447 |
| 2.30 | 0.087 | 0.144 | 0.230 | 0.297 | 0.469 |
| 4.00 | 0.081 | 0.144 | 0.238 | 0.298 | 0.511 |
| 6.00 | 0.084 | 0.137 | 0.250 | 0.302 | 0.542 |
| 8.00 | 0.084 | 0.143 | 0.248 | 0.298 | 0.582 |
| 10.00 | 0.086 | 0.140 | 0.257 | 0.299 | 0.619 |
| 12.00 | 0.086 | 0.131 | 0.262 | 0.300 | 0.652 |
| 14.00 | 0.084 | 0.140 | 0.268 | 0.309 | 0.712 |
| 16.00 | 0.085 | 0.139 | 0.284 | 0.290 | 0.799 |

The mean squared displacement of Mg, in Å²:

| Time (ps) | 300 K | 475 K | 650 K | 850 K | 1025 K |
| --- | --- | --- | --- | --- | --- |
| 0.05 | 0.033 | 0.053 | 0.076 | 0.100 | 0.124 |
| 0.10 | 0.042 | 0.069 | 0.103 | 0.140 | 0.187 |
| 0.15 | 0.046 | 0.076 | 0.115 | 0.156 | 0.217 |
| 0.25 | 0.042 | 0.071 | 0.112 | 0.155 | 0.232 |
| 0.45 | 0.041 | 0.072 | 0.113 | 0.155 | 0.247 |
| 0.75 | 0.037 | 0.063 | 0.102 | 0.141 | 0.228 |
| 1.35 | 0.040 | 0.068 | 0.110 | 0.152 | 0.246 |
| 2.30 | 0.040 | 0.068 | 0.112 | 0.152 | 0.252 |
| 4.00 | 0.038 | 0.069 | 0.117 | 0.146 | 0.252 |
| 6.00 | 0.039 | 0.065 | 0.115 | 0.153 | 0.254 |
| 8.00 | 0.039 | 0.064 | 0.113 | 0.148 | 0.256 |
| 10.00 | 0.038 | 0.064 | 0.112 | 0.151 | 0.257 |
| 12.00 | 0.040 | 0.063 | 0.116 | 0.155 | 0.243 |
| 14.00 | 0.038 | 0.064 | 0.112 | 0.150 | 0.265 |
| 16.00 | 0.040 | 0.062 | 0.114 | 0.145 | 0.269 |

The mean squared displacement of Sn, in Å²:

| Time (ps) | 300 K | 475 K | 650 K | 850 K | 1025 K |
| --- | --- | --- | --- | --- | --- |
| 0.05 | 0.014 | 0.022 | 0.031 | 0.039 | 0.047 |
| 0.10 | 0.041 | 0.066 | 0.093 | 0.117 | 0.143 |
| 0.15 | 0.066 | 0.107 | 0.152 | 0.193 | 0.237 |
| 0.25 | 0.090 | 0.149 | 0.221 | 0.280 | 0.362 |
| 0.45 | 0.066 | 0.120 | 0.192 | 0.243 | 0.363 |
| 0.75 | 0.057 | 0.095 | 0.150 | 0.191 | 0.279 |
| 1.35 | 0.065 | 0.110 | 0.172 | 0.214 | 0.316 |
| 2.30 | 0.063 | 0.109 | 0.173 | 0.223 | 0.307 |
| 4.00 | 0.059 | 0.111 | 0.173 | 0.220 | 0.315 |
| 6.00 | 0.063 | 0.101 | 0.186 | 0.211 | 0.314 |
| 8.00 | 0.062 | 0.106 | 0.170 | 0.219 | 0.318 |
| 10.00 | 0.062 | 0.108 | 0.164 | 0.210 | 0.306 |
| 12.00 | 0.063 | 0.103 | 0.174 | 0.207 | 0.306 |
| 14.00 | 0.063 | 0.109 | 0.178 | 0.216 | 0.318 |
| 16.00 | 0.069 | 0.094 | 0.181 | 0.211 | 0.331 |

U is the variance of an atom's position along one direction, for the atoms that kept to one site, with their mean position over each picosecond within 1 Å of it, and B = 8π²U is the thermal factor that diffraction would measure. Their errors are from the scatter among copies of one site, and from how far the run was off its temperature, and are doubled, since the copies don't move independently. The counts and the furthest move compare an atom's mean position in the last picosecond with that in the first, so they leave out vibration and fast turning. D is a sixth of the slope of the mean squared displacement, between a tenth and four tenths of the run. It is resolved if it's over three times its error, from resampling the atoms, and ten atoms went beyond 2 Å, or if it's over twice its error and five went beyond 6 Å. The element then diffuses if two went beyond 6 Å, and otherwise D is an upper limit. Short of that, it changes place if any atom went beyond 2 Å, and strays if over a quarter of its atoms didn't keep to one site. Otherwise it vibrates, off its site if half its atoms ended over 0.5 Å from any.

| T (K) | Element | Atoms | Kept one site | Median from a site (Å) | U (Å²) | B (Å²) | Over 2 Å | Over 6 Å | Furthest (Å) | D (cm²/s) | Verdict |
| --- | --- | --- | --- | --- | --- | --- | --- | --- | --- | --- | --- |
| 300 | O | 24 | 24 | 0.05 | 0.0133 ± 0.0003 | 1.05 ± 0.02 | 0 | 0 | 0.1 | not resolved | vibrates |
| 300 | F | 168 | 168 | 0.03 | 0.0141 ± 0.0002 | 1.11 ± 0.02 | 0 | 0 | 0.3 | not resolved | vibrates |
| 300 | Mg | 60 | 60 | 0.03 | 0.0066 ± 0.0001 | 0.52 ± 0.01 | 0 | 0 | 0.1 | not resolved | vibrates |
| 300 | Sn | 48 | 48 | 0.04 | 0.0104 ± 0.0002 | 0.82 ± 0.01 | 0 | 0 | 0.1 | not resolved | vibrates |
| 475 | O | 24 | 24 | 0.05 | 0.0224 ± 0.0008 | 1.77 ± 0.06 | 0 | 0 | 0.2 | not resolved | vibrates |
| 475 | F | 168 | 163 | 0.04 | 0.0205 ± 0.0006 | 1.62 ± 0.05 | 0 | 0 | 0.6 | not resolved | vibrates |
| 475 | Mg | 60 | 60 | 0.04 | 0.0112 ± 0.0004 | 0.89 ± 0.03 | 0 | 0 | 0.1 | not resolved | vibrates |
| 475 | Sn | 48 | 48 | 0.06 | 0.0178 ± 0.0006 | 1.41 ± 0.05 | 0 | 0 | 0.2 | not resolved | vibrates |
| 650 | O | 24 | 24 | 0.08 | 0.0328 ± 0.0008 | 2.59 ± 0.06 | 0 | 0 | 0.4 | not resolved | vibrates |
| 650 | F | 168 | 160 | 0.08 | 0.0317 ± 0.0010 | 2.50 ± 0.08 | 1 | 0 | 3.2 | not resolved | changes place |
| 650 | Mg | 60 | 60 | 0.07 | 0.0189 ± 0.0011 | 1.49 ± 0.08 | 0 | 0 | 0.9 | not resolved | vibrates |
| 650 | Sn | 48 | 48 | 0.09 | 0.0296 ± 0.0021 | 2.34 ± 0.17 | 0 | 0 | 0.6 | not resolved | vibrates |
| 850 | O | 24 | 24 | 0.10 | 0.0419 ± 0.0010 | 3.31 ± 0.08 | 0 | 0 | 0.3 | not resolved | vibrates |
| 850 | F | 168 | 162 | 0.09 | 0.0417 ± 0.0007 | 3.29 ± 0.06 | 0 | 0 | 1.2 | not resolved | vibrates |
| 850 | Mg | 60 | 60 | 0.07 | 0.0249 ± 0.0007 | 1.97 ± 0.05 | 0 | 0 | 0.7 | not resolved | vibrates |
| 850 | Sn | 48 | 48 | 0.11 | 0.0354 ± 0.0011 | 2.80 ± 0.09 | 0 | 0 | 0.4 | not resolved | vibrates |
| 1025 | O | 24 | 24 | 0.16 | 0.0598 ± 0.0028 | 4.72 ± 0.22 | 0 | 0 | 1.0 | not resolved | vibrates |
| 1025 | F | 168 | 142 | 0.13 | 0.0577 ± 0.0018 | 4.55 ± 0.14 | 16 | 0 | 5.7 | at most 3.80e-7 ± 9.65e-8 | changes place |
| 1025 | Mg | 60 | 56 | 0.10 | 0.0398 ± 0.0026 | 3.14 ± 0.21 | 0 | 0 | 1.0 | not resolved | vibrates |
| 1025 | Sn | 48 | 48 | 0.16 | 0.0538 ± 0.0024 | 4.25 ± 0.19 | 0 | 0 | 0.7 | not resolved | vibrates |

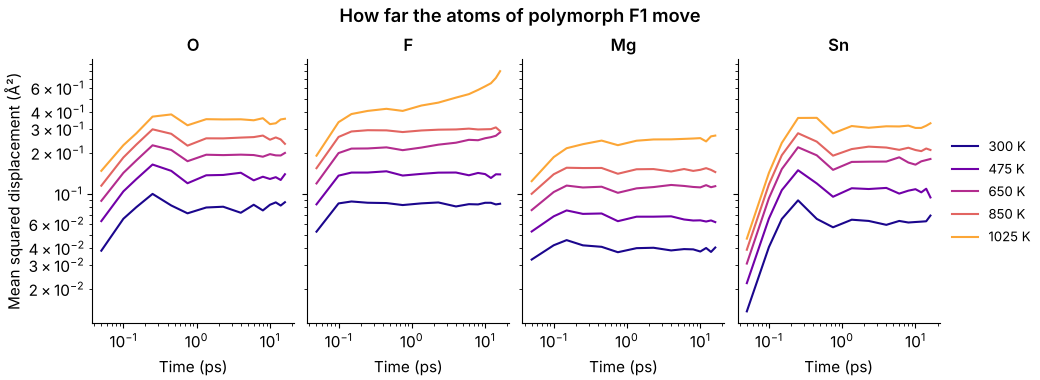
Each element's mean squared displacement against time in polymorph F1, with no defects put in. A level line is bounded motion, such as vibration or a group's turning, and one that keeps rising is hopping, diffusion or the sliding of layers or chains.

### Radial distributions

g(r) is the density of one element's atoms at a distance r from another's, over their mean density. It was gathered in the mean cell in steps of 0.05 Å, and is printed in steps of 0.1 Å from the first that isn't empty.

At 300 K:

| r (Å) | O–O | O–F | O–Mg | O–Sn | F–F | F–Mg | F–Sn | Mg–Mg | Mg–Sn | Sn–Sn |
| --- | --- | --- | --- | --- | --- | --- | --- | --- | --- | --- |
| 1.75 | 0 | 0 | 0 | 0 | 0 | 0.04 | 0 | 0 | 0 | 0 |
| 1.85 | 0 | 0 | 0 | 0 | 0 | 2.72 | 0 | 0 | 0 | 0 |
| 1.95 | 0 | 0 | 0 | 1.05 | 0 | 12.42 | 0.46 | 0 | 0 | 0 |
| 2.05 | 0 | 0 | 0 | 21.58 | 0 | 10.59 | 2.60 | 0 | 0 | 0 |
| 2.15 | 0 | 0 | 0 | 20.55 | 0 | 3.00 | 2.61 | 0 | 0 | 0 |
| 2.25 | 0 | 0 | 0 | 3.90 | 0 | 0.54 | 0.85 | 0 | 0 | 0 |
| 2.35 | 0 | 0 | 0 | 0.38 | 0.15 | 0.09 | 0.19 | 0 | 0 | 0 |
| 2.45 | 0 | 0.01 | 0 | 0.19 | 0.99 | 0.01 | 0.08 | 0 | 0 | 0 |
| 2.55 | 0.32 | 0.10 | 0 | 0.40 | 1.84 | 0 | 0.19 | 0 | 0 | 0 |
| 2.65 | 3.41 | 0.66 | 0 | 0.55 | 2.25 | 0 | 0.38 | 0 | 0 | 0 |
| 2.75 | 9.14 | 1.90 | 0 | 0.46 | 3.16 | 0.01 | 0.66 | 0 | 0 | 0 |
| 2.85 | 12.54 | 2.61 | 0 | 0.77 | 3.74 | 0.01 | 0.84 | 0 | 0 | 0 |
| 2.95 | 7.37 | 2.28 | 0 | 1.00 | 3.26 | 0.04 | 0.92 | 0.47 | 0 | 0 |
| 3.05 | 1.85 | 1.41 | 0 | 1.14 | 2.37 | 0.10 | 0.79 | 4.16 | 0 | 0.01 |
| 3.15 | 0.26 | 1.04 | 0 | 1.19 | 1.62 | 0.27 | 0.78 | 7.28 | 0 | 0.04 |
| 3.25 | 0 | 0.74 | 0 | 0.88 | 1.14 | 0.42 | 0.72 | 3.61 | 0.01 | 0.46 |
| 3.35 | 0 | 0.42 | 0 | 0.67 | 0.66 | 0.62 | 0.70 | 1.18 | 0.05 | 1.62 |
| 3.45 | 0 | 0.26 | 0 | 0.59 | 0.40 | 1.01 | 0.66 | 3.13 | 0.13 | 3.92 |
| 3.55 | 0 | 0.17 | 0 | 0.86 | 0.31 | 1.27 | 0.71 | 4.62 | 0.17 | 6.32 |
| 3.65 | 0 | 0.16 | 0 | 1.17 | 0.29 | 1.62 | 0.77 | 4.02 | 0.23 | 6.79 |
| 3.75 | 0 | 0.22 | 0 | 1.51 | 0.35 | 1.88 | 0.92 | 2.60 | 0.85 | 4.72 |
| 3.85 | 0 | 0.41 | 0 | 1.72 | 0.71 | 2.01 | 0.99 | 1.44 | 1.97 | 3.13 |
| 3.95 | 0 | 0.50 | 0 | 1.82 | 1.13 | 1.77 | 1.00 | 0.50 | 2.77 | 1.93 |
| 4.05 | 0 | 0.56 | 0 | 1.99 | 0.97 | 1.24 | 0.92 | 0.04 | 2.40 | 1.76 |
| 4.15 | 0 | 0.53 | 0.08 | 1.68 | 0.64 | 0.92 | 0.75 | 0 | 1.79 | 1.79 |
| 4.25 | 0.06 | 0.48 | 0.31 | 1.24 | 0.47 | 0.96 | 0.64 | 0 | 1.44 | 1.51 |
| 4.35 | 0.02 | 0.40 | 0.99 | 0.87 | 0.43 | 1.06 | 0.64 | 0.01 | 1.29 | 0.73 |
| 4.45 | 0.24 | 0.49 | 1.90 | 0.63 | 0.48 | 1.02 | 0.87 | 0.14 | 0.88 | 0.27 |
| 4.55 | 0.62 | 0.69 | 2.28 | 0.90 | 0.63 | 1.18 | 1.14 | 0.41 | 0.54 | 0.07 |
| 4.65 | 0.94 | 0.97 | 2.23 | 1.59 | 0.80 | 1.57 | 1.36 | 0.70 | 0.38 | 0.07 |
| 4.75 | 1.26 | 1.11 | 1.73 | 1.92 | 0.97 | 2.00 | 1.45 | 0.56 | 0.52 | 0.27 |
| 4.85 | 1.18 | 1.30 | 0.86 | 1.68 | 1.13 | 1.90 | 1.35 | 0.19 | 0.67 | 0.75 |
| 4.95 | 0.91 | 1.60 | 0.32 | 1.00 | 1.35 | 1.35 | 1.08 | 0.11 | 0.82 | 0.92 |
| 5.05 | 0.52 | 1.77 | 0.35 | 0.76 | 1.65 | 0.71 | 0.87 | 0.37 | 0.86 | 0.65 |
| 5.15 | 0.33 | 1.81 | 0.47 | 0.69 | 1.82 | 0.38 | 0.75 | 0.86 | 0.71 | 0.33 |
| 5.25 | 0.80 | 1.47 | 0.49 | 0.68 | 1.71 | 0.39 | 0.76 | 1.31 | 0.54 | 0.45 |
| 5.35 | 2.14 | 1.15 | 0.33 | 0.61 | 1.62 | 0.61 | 0.80 | 1.52 | 0.43 | 0.89 |
| 5.45 | 3.26 | 1.04 | 0.23 | 0.63 | 1.53 | 0.73 | 0.84 | 2.04 | 0.36 | 1.38 |
| 5.55 | 3.49 | 1.03 | 0.11 | 0.95 | 1.36 | 0.74 | 0.83 | 2.11 | 0.27 | 1.14 |
| 5.65 | 2.92 | 1.17 | 0.12 | 1.53 | 1.00 | 0.75 | 0.85 | 1.79 | 0.28 | 0.60 |
| 5.75 | 1.97 | 1.30 | 0.47 | 1.55 | 0.78 | 0.87 | 0.96 | 1.76 | 0.47 | 0.26 |
| 5.85 | 1.70 | 1.16 | 1.07 | 1.36 | 0.76 | 0.92 | 1.16 | 1.39 | 0.86 | 0.29 |
| 5.95 | 1.54 | 0.86 | 1.81 | 1.12 | 0.72 | 0.98 | 1.20 | 0.59 | 1.11 | 0.36 |

At 475 K:

| r (Å) | O–O | O–F | O–Mg | O–Sn | F–F | F–Mg | F–Sn | Mg–Mg | Mg–Sn | Sn–Sn |
| --- | --- | --- | --- | --- | --- | --- | --- | --- | --- | --- |
| 1.75 | 0 | 0 | 0 | 0 | 0 | 0.18 | 0 | 0 | 0 | 0 |
| 1.85 | 0 | 0 | 0 | 0.02 | 0 | 3.83 | 0.03 | 0 | 0 | 0 |
| 1.95 | 0 | 0 | 0 | 2.42 | 0 | 11.25 | 0.58 | 0 | 0 | 0 |
| 2.05 | 0 | 0 | 0 | 18.53 | 0 | 8.96 | 2.37 | 0 | 0 | 0 |
| 2.15 | 0 | 0 | 0 | 19.64 | 0 | 3.73 | 2.32 | 0 | 0 | 0 |
| 2.25 | 0 | 0 | 0 | 5.70 | 0.02 | 1.10 | 0.99 | 0 | 0 | 0 |
| 2.35 | 0 | 0 | 0 | 1.22 | 0.26 | 0.28 | 0.35 | 0 | 0 | 0 |
| 2.45 | 0.16 | 0.04 | 0 | 0.44 | 1.01 | 0.06 | 0.19 | 0 | 0 | 0 |
| 2.55 | 0.93 | 0.27 | 0 | 0.46 | 1.88 | 0.02 | 0.28 | 0 | 0 | 0 |
| 2.65 | 4.69 | 0.87 | 0 | 0.57 | 2.46 | 0.01 | 0.43 | 0 | 0 | 0 |
| 2.75 | 8.71 | 1.70 | 0 | 0.72 | 3.01 | 0.02 | 0.64 | 0 | 0 | 0 |
| 2.85 | 9.57 | 2.30 | 0 | 0.85 | 3.34 | 0.04 | 0.79 | 0.05 | 0 | 0 |
| 2.95 | 6.79 | 2.09 | 0 | 0.86 | 3.02 | 0.07 | 0.80 | 0.92 | 0 | 0.01 |
| 3.05 | 3.38 | 1.53 | 0 | 0.89 | 2.39 | 0.15 | 0.83 | 3.69 | 0 | 0.02 |
| 3.15 | 0.67 | 0.98 | 0 | 0.89 | 1.75 | 0.27 | 0.77 | 6.21 | 0 | 0.14 |
| 3.25 | 0.16 | 0.72 | 0 | 0.78 | 1.17 | 0.44 | 0.74 | 4.01 | 0.02 | 0.65 |
| 3.35 | 0 | 0.49 | 0 | 0.71 | 0.76 | 0.66 | 0.69 | 2.28 | 0.04 | 1.70 |
| 3.45 | 0 | 0.32 | 0 | 0.72 | 0.48 | 0.95 | 0.69 | 2.88 | 0.08 | 3.84 |
| 3.55 | 0 | 0.27 | 0 | 0.85 | 0.34 | 1.24 | 0.73 | 4.01 | 0.16 | 5.74 |
| 3.65 | 0 | 0.26 | 0 | 1.22 | 0.30 | 1.55 | 0.79 | 3.65 | 0.39 | 6.38 |
| 3.75 | 0 | 0.29 | 0 | 1.35 | 0.39 | 1.80 | 0.84 | 2.67 | 1.07 | 4.76 |
| 3.85 | 0 | 0.39 | 0 | 1.51 | 0.77 | 1.86 | 0.95 | 1.70 | 1.88 | 3.22 |
| 3.95 | 0 | 0.44 | 0.03 | 1.68 | 0.99 | 1.72 | 0.94 | 0.76 | 2.40 | 2.48 |
| 4.05 | 0 | 0.46 | 0.05 | 1.75 | 0.90 | 1.29 | 0.83 | 0.17 | 2.25 | 1.93 |
| 4.15 | 0 | 0.47 | 0.18 | 1.61 | 0.68 | 1.04 | 0.78 | 0.03 | 1.92 | 1.77 |
| 4.25 | 0.05 | 0.47 | 0.56 | 1.51 | 0.52 | 1.02 | 0.77 | 0.01 | 1.59 | 1.28 |
| 4.35 | 0.11 | 0.48 | 1.16 | 1.12 | 0.49 | 1.03 | 0.78 | 0.03 | 1.29 | 0.71 |
| 4.45 | 0.39 | 0.58 | 1.65 | 0.97 | 0.54 | 1.09 | 0.87 | 0.16 | 0.87 | 0.38 |
| 4.55 | 0.55 | 0.75 | 1.98 | 1.09 | 0.67 | 1.25 | 1.07 | 0.39 | 0.61 | 0.13 |
| 4.65 | 0.68 | 0.93 | 1.95 | 1.41 | 0.81 | 1.55 | 1.27 | 0.52 | 0.46 | 0.16 |
| 4.75 | 0.97 | 1.13 | 1.57 | 1.59 | 0.94 | 1.76 | 1.36 | 0.51 | 0.51 | 0.31 |
| 4.85 | 0.97 | 1.33 | 0.96 | 1.54 | 1.16 | 1.78 | 1.28 | 0.32 | 0.65 | 0.58 |
| 4.95 | 0.89 | 1.50 | 0.55 | 1.20 | 1.32 | 1.38 | 1.11 | 0.26 | 0.75 | 0.73 |
| 5.05 | 0.64 | 1.65 | 0.41 | 0.85 | 1.58 | 0.89 | 0.98 | 0.43 | 0.76 | 0.69 |
| 5.15 | 0.67 | 1.64 | 0.39 | 0.73 | 1.70 | 0.53 | 0.85 | 0.86 | 0.65 | 0.58 |
| 5.25 | 1.18 | 1.45 | 0.42 | 0.55 | 1.71 | 0.46 | 0.75 | 1.18 | 0.57 | 0.65 |
| 5.35 | 2.41 | 1.21 | 0.32 | 0.58 | 1.63 | 0.56 | 0.78 | 1.57 | 0.48 | 0.87 |
| 5.45 | 2.90 | 1.14 | 0.26 | 0.75 | 1.48 | 0.68 | 0.79 | 1.97 | 0.42 | 1.08 |
| 5.55 | 3.03 | 1.12 | 0.24 | 0.97 | 1.30 | 0.74 | 0.86 | 2.00 | 0.34 | 0.97 |
| 5.65 | 2.57 | 1.18 | 0.37 | 1.30 | 1.06 | 0.81 | 0.89 | 1.71 | 0.38 | 0.63 |
| 5.75 | 2.12 | 1.21 | 0.59 | 1.41 | 0.87 | 0.85 | 1.04 | 1.59 | 0.53 | 0.41 |
| 5.85 | 1.70 | 1.07 | 1.06 | 1.45 | 0.77 | 0.90 | 1.11 | 1.38 | 0.76 | 0.32 |
| 5.95 | 1.41 | 0.84 | 1.58 | 1.20 | 0.75 | 0.94 | 1.15 | 0.84 | 1.05 | 0.35 |

At 650 K:

| r (Å) | O–O | O–F | O–Mg | O–Sn | F–F | F–Mg | F–Sn | Mg–Mg | Mg–Sn | Sn–Sn |
| --- | --- | --- | --- | --- | --- | --- | --- | --- | --- | --- |
| 1.75 | 0 | 0 | 0 | 0 | 0 | 0.46 | 0 | 0 | 0 | 0 |
| 1.85 | 0 | 0 | 0 | 0.05 | 0 | 4.51 | 0.02 | 0 | 0 | 0 |
| 1.95 | 0 | 0 | 0 | 2.78 | 0 | 9.85 | 0.58 | 0 | 0 | 0 |
| 2.05 | 0 | 0 | 0 | 17.60 | 0 | 8.04 | 2.07 | 0 | 0 | 0 |
| 2.15 | 0 | 0 | 0 | 17.29 | 0 | 4.11 | 2.08 | 0 | 0 | 0 |
| 2.25 | 0 | 0 | 0 | 7.42 | 0.05 | 1.60 | 1.14 | 0 | 0 | 0 |
| 2.35 | 0 | 0.01 | 0 | 2.52 | 0.32 | 0.57 | 0.55 | 0 | 0 | 0 |
| 2.45 | 0.23 | 0.09 | 0 | 1.05 | 1.12 | 0.22 | 0.42 | 0 | 0 | 0 |
| 2.55 | 2.01 | 0.36 | 0 | 0.68 | 1.93 | 0.09 | 0.43 | 0 | 0 | 0 |
| 2.65 | 4.56 | 0.97 | 0 | 0.57 | 2.53 | 0.07 | 0.57 | 0 | 0 | 0 |
| 2.75 | 8.74 | 1.73 | 0 | 0.64 | 2.86 | 0.06 | 0.63 | 0 | 0 | 0 |
| 2.85 | 7.68 | 2.03 | 0 | 0.71 | 2.90 | 0.08 | 0.68 | 0.11 | 0 | 0 |
| 2.95 | 6.38 | 1.84 | 0 | 0.92 | 2.84 | 0.14 | 0.76 | 0.95 | 0 | 0 |
| 3.05 | 3.54 | 1.39 | 0 | 0.72 | 2.34 | 0.17 | 0.75 | 3.53 | 0 | 0.03 |
| 3.15 | 1.44 | 1.15 | 0 | 0.65 | 1.78 | 0.30 | 0.74 | 5.13 | 0 | 0.20 |
| 3.25 | 0.68 | 0.88 | 0 | 0.73 | 1.24 | 0.42 | 0.72 | 4.26 | 0.02 | 0.70 |
| 3.35 | 0.02 | 0.56 | 0 | 0.70 | 0.87 | 0.62 | 0.71 | 3.17 | 0.04 | 1.98 |
| 3.45 | 0.04 | 0.45 | 0 | 0.61 | 0.60 | 0.90 | 0.66 | 2.91 | 0.10 | 3.61 |
| 3.55 | 0 | 0.31 | 0 | 0.90 | 0.43 | 1.16 | 0.73 | 3.50 | 0.19 | 5.51 |
| 3.65 | 0 | 0.30 | 0 | 1.10 | 0.36 | 1.44 | 0.75 | 3.47 | 0.53 | 5.76 |
| 3.75 | 0 | 0.30 | 0 | 1.29 | 0.48 | 1.64 | 0.83 | 2.69 | 1.13 | 4.78 |
| 3.85 | 0 | 0.35 | 0.02 | 1.42 | 0.75 | 1.72 | 0.83 | 1.73 | 1.80 | 3.49 |
| 3.95 | 0 | 0.37 | 0.06 | 1.39 | 0.87 | 1.59 | 0.90 | 0.98 | 2.07 | 2.41 |
| 4.05 | 0.03 | 0.44 | 0.14 | 1.76 | 0.85 | 1.38 | 0.89 | 0.42 | 2.21 | 2.18 |
| 4.15 | 0.04 | 0.41 | 0.32 | 1.67 | 0.70 | 1.14 | 0.85 | 0.14 | 1.81 | 1.69 |
| 4.25 | 0.07 | 0.42 | 0.65 | 1.50 | 0.59 | 1.11 | 0.87 | 0.09 | 1.60 | 1.20 |
| 4.35 | 0.18 | 0.53 | 1.01 | 1.40 | 0.56 | 1.12 | 0.86 | 0.11 | 1.28 | 0.91 |
| 4.45 | 0.19 | 0.67 | 1.38 | 1.27 | 0.62 | 1.17 | 0.91 | 0.20 | 0.95 | 0.53 |
| 4.55 | 0.40 | 0.78 | 1.68 | 1.37 | 0.70 | 1.28 | 1.00 | 0.29 | 0.78 | 0.28 |
| 4.65 | 0.41 | 0.93 | 1.82 | 1.30 | 0.83 | 1.44 | 1.16 | 0.47 | 0.59 | 0.21 |
| 4.75 | 0.58 | 1.04 | 1.56 | 1.36 | 0.96 | 1.63 | 1.26 | 0.41 | 0.56 | 0.34 |
| 4.85 | 0.88 | 1.26 | 1.09 | 1.34 | 1.10 | 1.61 | 1.24 | 0.37 | 0.59 | 0.48 |
| 4.95 | 0.87 | 1.41 | 0.75 | 1.21 | 1.30 | 1.39 | 1.14 | 0.38 | 0.64 | 0.63 |
| 5.05 | 0.95 | 1.52 | 0.54 | 0.92 | 1.46 | 1.05 | 0.98 | 0.53 | 0.66 | 0.77 |
| 5.15 | 1.10 | 1.51 | 0.40 | 0.74 | 1.59 | 0.75 | 0.88 | 0.71 | 0.67 | 0.71 |
| 5.25 | 1.42 | 1.48 | 0.42 | 0.66 | 1.62 | 0.59 | 0.82 | 1.13 | 0.61 | 0.69 |
| 5.35 | 1.94 | 1.37 | 0.32 | 0.59 | 1.57 | 0.58 | 0.82 | 1.50 | 0.49 | 0.78 |
| 5.45 | 2.66 | 1.25 | 0.29 | 0.69 | 1.46 | 0.65 | 0.80 | 1.70 | 0.48 | 0.81 |
| 5.55 | 2.74 | 1.20 | 0.37 | 0.98 | 1.28 | 0.72 | 0.86 | 1.87 | 0.39 | 0.74 |
| 5.65 | 2.47 | 1.15 | 0.45 | 1.04 | 1.12 | 0.79 | 0.92 | 1.75 | 0.46 | 0.63 |
| 5.75 | 2.26 | 1.12 | 0.78 | 1.31 | 0.95 | 0.83 | 0.98 | 1.54 | 0.55 | 0.56 |
| 5.85 | 1.82 | 1.03 | 1.04 | 1.29 | 0.84 | 0.88 | 1.10 | 1.28 | 0.77 | 0.45 |
| 5.95 | 1.77 | 0.93 | 1.40 | 1.18 | 0.75 | 0.90 | 1.09 | 1.11 | 0.96 | 0.40 |

At 850 K:

| r (Å) | O–O | O–F | O–Mg | O–Sn | F–F | F–Mg | F–Sn | Mg–Mg | Mg–Sn | Sn–Sn |
| --- | --- | --- | --- | --- | --- | --- | --- | --- | --- | --- |
| 1.65 | 0 | 0 | 0 | 0 | 0 | 0.01 | 0 | 0 | 0 | 0 |
| 1.75 | 0 | 0 | 0 | 0 | 0 | 0.79 | 0 | 0 | 0 | 0 |
| 1.85 | 0 | 0 | 0 | 0 | 0 | 4.93 | 0.06 | 0 | 0 | 0 |
| 1.95 | 0 | 0 | 0 | 4.69 | 0 | 8.68 | 0.77 | 0 | 0 | 0 |
| 2.05 | 0 | 0 | 0 | 16.22 | 0 | 7.81 | 1.90 | 0 | 0 | 0 |
| 2.15 | 0 | 0 | 0 | 15.94 | 0.01 | 4.20 | 1.93 | 0 | 0 | 0 |
| 2.25 | 0 | 0 | 0 | 7.58 | 0.09 | 1.81 | 1.24 | 0 | 0 | 0 |
| 2.35 | 0.04 | 0.01 | 0 | 2.72 | 0.45 | 0.81 | 0.64 | 0 | 0 | 0 |
| 2.45 | 0.43 | 0.13 | 0 | 1.34 | 1.13 | 0.34 | 0.43 | 0 | 0 | 0 |
| 2.55 | 1.73 | 0.44 | 0 | 0.64 | 1.98 | 0.16 | 0.44 | 0 | 0 | 0 |
| 2.65 | 4.11 | 0.99 | 0 | 0.63 | 2.38 | 0.09 | 0.51 | 0 | 0 | 0 |
| 2.75 | 6.96 | 1.65 | 0 | 0.66 | 2.74 | 0.09 | 0.62 | 0.03 | 0 | 0 |
| 2.85 | 7.25 | 1.78 | 0 | 0.61 | 2.82 | 0.10 | 0.72 | 0.28 | 0 | 0 |
| 2.95 | 6.81 | 1.72 | 0 | 0.79 | 2.66 | 0.13 | 0.71 | 1.12 | 0 | 0.01 |
| 3.05 | 4.06 | 1.47 | 0 | 0.71 | 2.34 | 0.19 | 0.76 | 2.97 | 0.01 | 0.11 |
| 3.15 | 2.26 | 1.10 | 0 | 0.86 | 1.83 | 0.29 | 0.74 | 4.34 | 0.01 | 0.29 |
| 3.25 | 0.91 | 0.88 | 0 | 0.75 | 1.35 | 0.44 | 0.70 | 4.33 | 0.02 | 0.77 |
| 3.35 | 0.32 | 0.65 | 0 | 0.75 | 0.92 | 0.64 | 0.68 | 3.42 | 0.07 | 1.89 |
| 3.45 | 0.10 | 0.46 | 0 | 0.75 | 0.67 | 0.91 | 0.69 | 3.31 | 0.10 | 3.47 |
| 3.55 | 0 | 0.35 | 0 | 0.93 | 0.49 | 1.10 | 0.73 | 3.46 | 0.29 | 4.80 |
| 3.65 | 0 | 0.36 | 0 | 1.15 | 0.41 | 1.35 | 0.74 | 3.36 | 0.62 | 5.53 |
| 3.75 | 0 | 0.33 | 0 | 1.30 | 0.53 | 1.60 | 0.82 | 2.66 | 1.14 | 4.60 |
| 3.85 | 0.03 | 0.36 | 0.04 | 1.34 | 0.71 | 1.62 | 0.83 | 1.92 | 1.67 | 3.61 |
| 3.95 | 0.02 | 0.44 | 0.06 | 1.45 | 0.81 | 1.59 | 0.88 | 1.10 | 2.05 | 2.72 |
| 4.05 | 0.01 | 0.41 | 0.16 | 1.62 | 0.84 | 1.41 | 0.86 | 0.48 | 2.09 | 2.14 |
| 4.15 | 0.08 | 0.43 | 0.35 | 1.75 | 0.69 | 1.21 | 0.88 | 0.25 | 1.90 | 1.63 |
| 4.25 | 0.12 | 0.48 | 0.62 | 1.42 | 0.61 | 1.15 | 0.89 | 0.11 | 1.46 | 1.38 |
| 4.35 | 0.28 | 0.53 | 0.97 | 1.37 | 0.58 | 1.13 | 0.91 | 0.10 | 1.28 | 0.98 |
| 4.45 | 0.33 | 0.64 | 1.40 | 1.22 | 0.61 | 1.18 | 0.92 | 0.20 | 1.03 | 0.69 |
| 4.55 | 0.38 | 0.74 | 1.63 | 1.17 | 0.69 | 1.29 | 1.05 | 0.30 | 0.78 | 0.39 |
| 4.65 | 0.49 | 0.86 | 1.87 | 1.22 | 0.79 | 1.40 | 1.18 | 0.39 | 0.62 | 0.37 |
| 4.75 | 0.65 | 1.07 | 1.43 | 1.40 | 0.94 | 1.54 | 1.19 | 0.43 | 0.64 | 0.42 |
| 4.85 | 0.70 | 1.28 | 1.05 | 1.40 | 1.13 | 1.50 | 1.20 | 0.38 | 0.63 | 0.42 |
| 4.95 | 0.76 | 1.44 | 0.82 | 1.18 | 1.27 | 1.39 | 1.14 | 0.37 | 0.64 | 0.54 |
| 5.05 | 0.88 | 1.47 | 0.61 | 0.95 | 1.43 | 1.09 | 1.01 | 0.55 | 0.63 | 0.72 |
| 5.15 | 0.83 | 1.51 | 0.48 | 0.89 | 1.54 | 0.85 | 0.91 | 0.72 | 0.64 | 0.71 |
| 5.25 | 1.52 | 1.47 | 0.39 | 0.75 | 1.56 | 0.66 | 0.84 | 1.06 | 0.60 | 0.71 |
| 5.35 | 1.99 | 1.35 | 0.36 | 0.72 | 1.56 | 0.64 | 0.82 | 1.27 | 0.50 | 0.71 |
| 5.45 | 2.16 | 1.27 | 0.35 | 0.72 | 1.46 | 0.66 | 0.83 | 1.62 | 0.47 | 0.77 |
| 5.55 | 2.55 | 1.19 | 0.39 | 0.89 | 1.32 | 0.73 | 0.88 | 1.73 | 0.45 | 0.79 |
| 5.65 | 2.61 | 1.15 | 0.54 | 1.02 | 1.15 | 0.78 | 0.91 | 1.77 | 0.53 | 0.75 |
| 5.75 | 2.29 | 1.12 | 0.75 | 1.20 | 0.99 | 0.82 | 1.01 | 1.64 | 0.58 | 0.59 |
| 5.85 | 1.79 | 1.04 | 1.01 | 1.24 | 0.87 | 0.85 | 1.08 | 1.39 | 0.79 | 0.52 |
| 5.95 | 1.77 | 0.90 | 1.36 | 1.13 | 0.79 | 0.91 | 1.09 | 1.14 | 0.89 | 0.57 |

At 1025 K:

| r (Å) | O–O | O–F | O–Mg | O–Sn | F–F | F–Mg | F–Sn | Mg–Mg | Mg–Sn | Sn–Sn |
| --- | --- | --- | --- | --- | --- | --- | --- | --- | --- | --- |
| 1.65 | 0 | 0 | 0 | 0 | 0 | 0.07 | 0 | 0 | 0 | 0 |
| 1.75 | 0 | 0 | 0 | 0.02 | 0 | 1.16 | 0 | 0 | 0 | 0 |
| 1.85 | 0 | 0 | 0 | 0.38 | 0 | 5.33 | 0.07 | 0 | 0 | 0 |
| 1.95 | 0 | 0 | 0 | 4.50 | 0 | 8.04 | 0.72 | 0 | 0 | 0 |
| 2.05 | 0 | 0 | 0 | 15.33 | 0 | 6.75 | 1.91 | 0 | 0 | 0 |
| 2.15 | 0 | 0 | 0 | 14.76 | 0.02 | 4.11 | 1.82 | 0 | 0 | 0 |
| 2.25 | 0 | 0.01 | 0 | 8.23 | 0.12 | 2.19 | 1.22 | 0 | 0 | 0 |
| 2.35 | 0.13 | 0.03 | 0 | 3.62 | 0.49 | 1.11 | 0.76 | 0 | 0 | 0 |
| 2.45 | 0.93 | 0.12 | 0 | 1.60 | 1.14 | 0.53 | 0.52 | 0 | 0 | 0 |
| 2.55 | 1.24 | 0.50 | 0 | 1.00 | 1.88 | 0.34 | 0.48 | 0 | 0 | 0 |
| 2.65 | 4.25 | 0.93 | 0 | 0.74 | 2.45 | 0.21 | 0.51 | 0.02 | 0 | 0 |
| 2.75 | 5.67 | 1.46 | 0 | 0.74 | 2.68 | 0.17 | 0.60 | 0.10 | 0 | 0 |
| 2.85 | 6.70 | 1.65 | 0 | 0.75 | 2.69 | 0.17 | 0.68 | 0.40 | 0 | 0 |
| 2.95 | 6.28 | 1.62 | 0 | 0.60 | 2.63 | 0.20 | 0.75 | 1.21 | 0 | 0.01 |
| 3.05 | 5.00 | 1.48 | 0 | 0.76 | 2.17 | 0.26 | 0.72 | 2.67 | 0 | 0.05 |
| 3.15 | 2.72 | 1.14 | 0 | 0.78 | 1.83 | 0.32 | 0.71 | 3.63 | 0 | 0.31 |
| 3.25 | 1.21 | 0.83 | 0 | 0.70 | 1.39 | 0.44 | 0.66 | 4.05 | 0.02 | 0.71 |
| 3.35 | 0.68 | 0.64 | 0 | 0.76 | 1.01 | 0.65 | 0.71 | 3.73 | 0.08 | 1.55 |
| 3.45 | 0.17 | 0.53 | 0 | 0.74 | 0.74 | 0.80 | 0.68 | 3.42 | 0.15 | 3.17 |
| 3.55 | 0.16 | 0.48 | 0 | 0.89 | 0.59 | 1.02 | 0.68 | 3.48 | 0.40 | 4.32 |
| 3.65 | 0.02 | 0.41 | 0.02 | 0.89 | 0.56 | 1.25 | 0.71 | 3.04 | 0.63 | 5.20 |
| 3.75 | 0.02 | 0.38 | 0.03 | 0.99 | 0.59 | 1.41 | 0.71 | 2.69 | 1.06 | 4.72 |
| 3.85 | 0.02 | 0.38 | 0.08 | 1.23 | 0.71 | 1.50 | 0.78 | 1.90 | 1.54 | 3.77 |
| 3.95 | 0 | 0.37 | 0.11 | 1.44 | 0.81 | 1.48 | 0.82 | 1.24 | 1.84 | 3.07 |
| 4.05 | 0.03 | 0.39 | 0.22 | 1.63 | 0.75 | 1.40 | 0.88 | 0.76 | 2.03 | 2.41 |
| 4.15 | 0.07 | 0.45 | 0.39 | 1.54 | 0.71 | 1.31 | 0.90 | 0.46 | 1.79 | 1.82 |
| 4.25 | 0.08 | 0.45 | 0.56 | 1.59 | 0.63 | 1.26 | 0.93 | 0.27 | 1.66 | 1.45 |
| 4.35 | 0.19 | 0.53 | 0.90 | 1.47 | 0.62 | 1.24 | 0.97 | 0.23 | 1.30 | 1.18 |
| 4.45 | 0.16 | 0.61 | 1.16 | 1.34 | 0.62 | 1.29 | 1.03 | 0.25 | 1.12 | 0.77 |
| 4.55 | 0.36 | 0.76 | 1.41 | 1.15 | 0.75 | 1.37 | 1.08 | 0.31 | 0.92 | 0.51 |
| 4.65 | 0.27 | 0.92 | 1.60 | 1.38 | 0.83 | 1.44 | 1.10 | 0.35 | 0.74 | 0.37 |
| 4.75 | 0.52 | 1.08 | 1.43 | 1.25 | 0.97 | 1.42 | 1.13 | 0.39 | 0.64 | 0.41 |
| 4.85 | 0.61 | 1.21 | 1.12 | 1.24 | 1.08 | 1.42 | 1.16 | 0.45 | 0.65 | 0.41 |
| 4.95 | 0.79 | 1.37 | 0.94 | 1.24 | 1.26 | 1.30 | 1.07 | 0.47 | 0.59 | 0.55 |
| 5.05 | 0.85 | 1.36 | 0.76 | 1.08 | 1.37 | 1.08 | 1.02 | 0.60 | 0.56 | 0.56 |
| 5.15 | 0.96 | 1.41 | 0.61 | 0.91 | 1.44 | 0.91 | 0.94 | 0.78 | 0.61 | 0.67 |
| 5.25 | 1.46 | 1.42 | 0.52 | 0.78 | 1.45 | 0.78 | 0.90 | 0.99 | 0.53 | 0.71 |
| 5.35 | 1.71 | 1.39 | 0.42 | 0.68 | 1.48 | 0.71 | 0.87 | 1.13 | 0.49 | 0.73 |
| 5.45 | 2.03 | 1.29 | 0.48 | 0.74 | 1.41 | 0.72 | 0.87 | 1.44 | 0.52 | 0.71 |
| 5.55 | 2.33 | 1.24 | 0.50 | 0.75 | 1.29 | 0.72 | 0.88 | 1.48 | 0.52 | 0.71 |
| 5.65 | 2.23 | 1.20 | 0.59 | 0.92 | 1.18 | 0.78 | 0.91 | 1.54 | 0.57 | 0.65 |
| 5.75 | 2.21 | 1.07 | 0.79 | 1.10 | 1.04 | 0.83 | 0.98 | 1.51 | 0.66 | 0.60 |
| 5.85 | 2.17 | 1.06 | 1.01 | 1.20 | 0.92 | 0.84 | 1.07 | 1.40 | 0.79 | 0.53 |
| 5.95 | 1.97 | 0.93 | 1.18 | 1.24 | 0.86 | 0.87 | 1.08 | 1.29 | 0.87 | 0.57 |

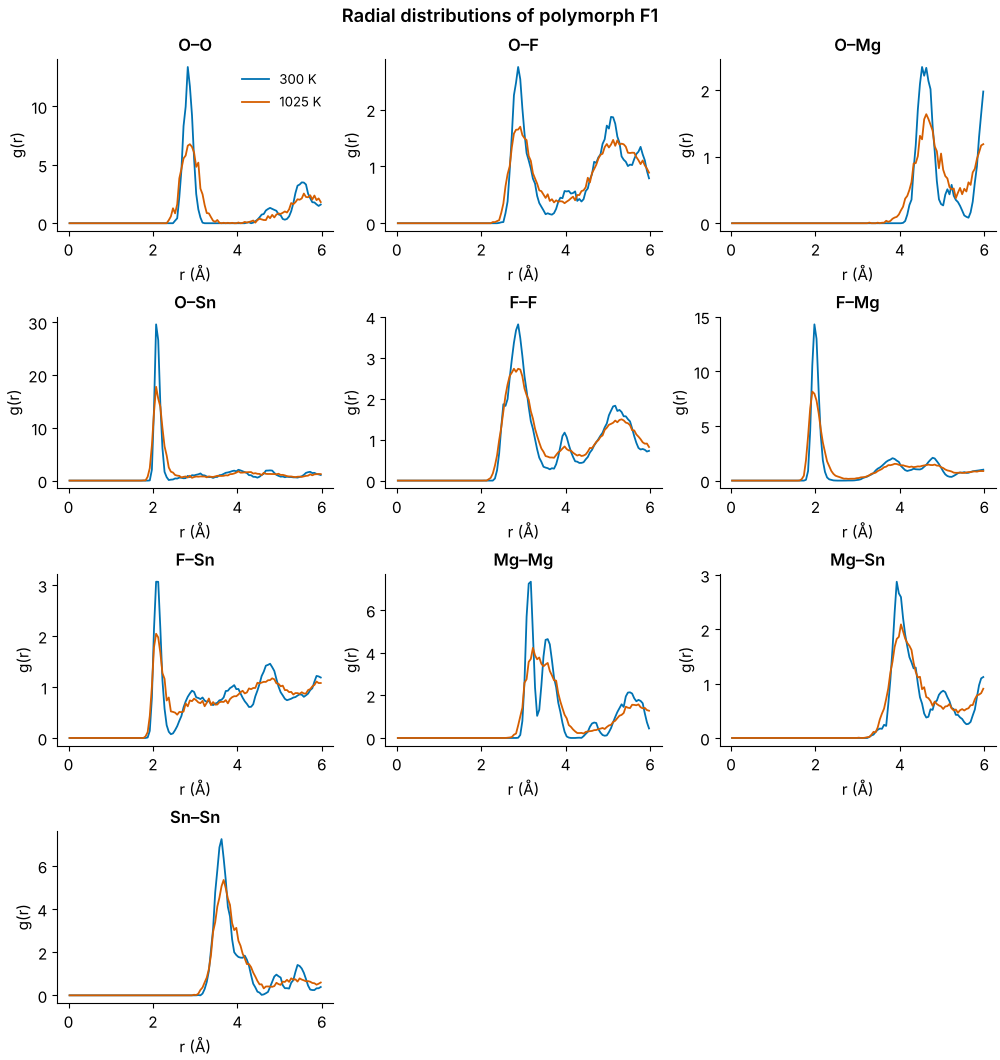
The radial distribution of each pair of elements in polymorph F1, at 300 and 1025 K.

The number of neighbours is the integral of 4πr²ρ g(r) out to the minimum after the first peak, on the finer steps. A peak under 0.8 doesn't count, and a pair is left out unless g(r), smoothed, then falls to under 1 and under 0.6 of the peak within the range gathered.

| T (K) | Pair | Peak (Å) | Height | Minimum (Å) | Of the second round the first | Of the first round the second |
| --- | --- | --- | --- | --- | --- | --- |
| 300 | O–O | 2.83 | 13.4 | 3.35 | 2.00 | 2.00 |
| 475 | O–O | 2.83 | 10.5 | 3.45 | 2.00 | 2.00 |
| 650 | O–O | 2.78 | 9.3 | 3.65 | 2.00 | 2.00 |
| 850 | O–O | 2.93 | 7.6 | 3.60 | 2.00 | 2.00 |
| 1025 | O–O | 2.88 | 6.8 | 3.95 | 2.00 | 2.00 |
| 300 | O–F | 2.88 | 2.7 | 3.65 | 5.13 | 0.73 |
| 475 | O–F | 2.88 | 2.3 | 3.65 | 5.15 | 0.74 |
| 650 | O–F | 2.88 | 2.1 | 3.70 | 5.33 | 0.76 |
| 850 | O–F | 2.88 | 1.9 | 3.75 | 5.37 | 0.77 |
| 1025 | O–F | 2.93 | 1.7 | 4.00 | 5.94 | 0.85 |
| 300 | O–Mg | 4.53 | 2.3 | 5.60 | 5.00 | 2.00 |
| 475 | O–Mg | 4.62 | 2.0 | 5.50 | 4.84 | 1.94 |
| 650 | O–Mg | 4.62 | 1.9 | 5.45 | 4.72 | 1.89 |
| 850 | O–Mg | 4.62 | 1.9 | 5.40 | 4.64 | 1.85 |
| 1025 | O–Mg | 4.62 | 1.6 | 5.35 | 4.50 | 1.80 |
| 300 | O–Sn | 2.08 | 29.6 | 2.45 | 3.02 | 1.51 |
| 475 | O–Sn | 2.08 | 23.3 | 2.55 | 3.09 | 1.54 |
| 650 | O–Sn | 2.08 | 21.4 | 2.65 | 3.20 | 1.60 |
| 850 | O–Sn | 2.08 | 18.8 | 2.65 | 3.15 | 1.57 |
| 1025 | O–Sn | 2.08 | 17.8 | 2.95 | 3.38 | 1.69 |
| 300 | F–F | 2.88 | 3.8 | 3.65 | 9.24 | 9.24 |
| 475 | F–F | 2.88 | 3.3 | 3.65 | 9.22 | 9.22 |
| 650 | F–F | 2.83 | 3.0 | 3.65 | 9.13 | 9.13 |
| 850 | F–F | 2.88 | 2.9 | 3.65 | 9.10 | 9.10 |
| 1025 | F–F | 2.78 | 2.7 | 3.65 | 9.00 | 9.00 |
| 300 | F–Mg | 1.98 | 14.3 | 2.65 | 2.11 | 5.90 |
| 475 | F–Mg | 1.98 | 12.3 | 2.70 | 2.11 | 5.91 |
| 650 | F–Mg | 1.98 | 10.6 | 2.75 | 2.12 | 5.93 |
| 850 | F–Mg | 1.98 | 9.3 | 2.75 | 2.12 | 5.93 |
| 1025 | F–Mg | 1.93 | 8.1 | 2.85 | 2.14 | 5.99 |
| 300 | F–Sn | 2.08 | 3.1 | 2.45 | 0.43 | 1.51 |
| 475 | F–Sn | 2.08 | 2.8 | 2.50 | 0.44 | 1.54 |
| 650 | F–Sn | 2.12 | 2.4 | 2.50 | 0.45 | 1.57 |
| 850 | F–Sn | 2.12 | 2.1 | 2.50 | 0.45 | 1.57 |
| 1025 | F–Sn | 2.08 | 2.0 | 2.60 | 0.49 | 1.72 |
| 650 | Mg–Mg | 3.18 | 5.5 | 4.30 | 6.80 | 6.80 |
| 850 | Mg–Mg | 3.18 | 4.6 | 4.35 | 6.81 | 6.81 |
| 1025 | Mg–Mg | 3.23 | 4.2 | 4.40 | 6.80 | 6.80 |
| 300 | Mg–Sn | 3.93 | 2.9 | 4.70 | 3.55 | 4.44 |
| 475 | Mg–Sn | 3.93 | 2.5 | 5.60 | 5.47 | 6.84 |
| 650 | Mg–Sn | 4.03 | 2.3 | 5.55 | 5.36 | 6.69 |
| 850 | Mg–Sn | 4.03 | 2.1 | 5.55 | 5.33 | 6.66 |
| 1025 | Mg–Sn | 4.03 | 2.1 | 5.40 | 4.92 | 6.15 |
| 300 | Sn–Sn | 3.62 | 7.2 | 4.65 | 7.00 | 7.00 |
| 475 | Sn–Sn | 3.62 | 6.4 | 4.60 | 6.98 | 6.98 |
| 650 | Sn–Sn | 3.62 | 5.9 | 4.65 | 7.01 | 7.01 |
| 850 | Sn–Sn | 3.62 | 5.6 | 4.65 | 6.96 | 6.96 |
| 1025 | Sn–Sn | 3.68 | 5.3 | 4.75 | 7.04 | 7.04 |

### Vibrational spectra

Each element's spectrum is the power of the Fourier transform of its velocities, in overlapping windows of 4 ps, with the frequencies corrected for the time step. For comparison the 900 harmonic modes of the same box were found at 0 K by finite displacements, up to 18.4 THz, and none is imaginary beyond 0.3i THz. The difference between the two is from expansion and anharmonic motion.

The spectrum of O in 1/THz, smoothed by a Gaussian of σ = 0.15 THz, up to 21.1 THz and without the empty rows:

| THz | Harmonic | 300 K | 475 K | 650 K | 850 K | 1025 K |
| --- | --- | --- | --- | --- | --- | --- |
| 0.12 | 0.003 | 0.000 | 0.000 | 0.000 | 0.000 | 0.000 |
| 0.38 | 0.000 | 0.001 | 0.001 | 0.001 | 0.001 | 0.001 |
| 0.62 | 0.000 | 0.001 | 0.002 | 0.003 | 0.003 | 0.004 |
| 0.88 | 0.001 | 0.004 | 0.006 | 0.009 | 0.010 | 0.012 |
| 1.12 | 0.011 | 0.012 | 0.016 | 0.019 | 0.021 | 0.021 |
| 1.38 | 0.022 | 0.022 | 0.029 | 0.029 | 0.031 | 0.028 |
| 1.62 | 0.037 | 0.029 | 0.037 | 0.035 | 0.035 | 0.032 |
| 1.88 | 0.040 | 0.035 | 0.038 | 0.034 | 0.037 | 0.031 |
| 2.12 | 0.037 | 0.040 | 0.035 | 0.032 | 0.037 | 0.030 |
| 2.38 | 0.033 | 0.042 | 0.033 | 0.030 | 0.035 | 0.028 |
| 2.62 | 0.034 | 0.039 | 0.030 | 0.026 | 0.031 | 0.026 |
| 2.88 | 0.028 | 0.032 | 0.029 | 0.024 | 0.029 | 0.025 |
| 3.12 | 0.030 | 0.027 | 0.030 | 0.023 | 0.028 | 0.026 |
| 3.38 | 0.024 | 0.024 | 0.027 | 0.024 | 0.027 | 0.027 |
| 3.62 | 0.023 | 0.025 | 0.026 | 0.025 | 0.026 | 0.028 |
| 3.88 | 0.029 | 0.030 | 0.029 | 0.026 | 0.029 | 0.030 |
| 4.12 | 0.027 | 0.032 | 0.031 | 0.030 | 0.033 | 0.034 |
| 4.38 | 0.028 | 0.034 | 0.032 | 0.038 | 0.036 | 0.039 |
| 4.62 | 0.037 | 0.039 | 0.037 | 0.047 | 0.043 | 0.045 |
| 4.88 | 0.033 | 0.051 | 0.046 | 0.055 | 0.050 | 0.047 |
| 5.12 | 0.056 | 0.062 | 0.052 | 0.053 | 0.048 | 0.045 |
| 5.38 | 0.063 | 0.054 | 0.047 | 0.043 | 0.039 | 0.043 |
| 5.62 | 0.046 | 0.039 | 0.038 | 0.033 | 0.033 | 0.044 |
| 5.88 | 0.033 | 0.030 | 0.032 | 0.030 | 0.035 | 0.046 |
| 6.12 | 0.026 | 0.032 | 0.033 | 0.034 | 0.040 | 0.048 |
| 6.38 | 0.030 | 0.039 | 0.040 | 0.039 | 0.045 | 0.049 |
| 6.62 | 0.040 | 0.042 | 0.046 | 0.045 | 0.050 | 0.055 |
| 6.88 | 0.034 | 0.050 | 0.051 | 0.053 | 0.053 | 0.065 |
| 7.12 | 0.052 | 0.059 | 0.058 | 0.059 | 0.059 | 0.069 |
| 7.38 | 0.073 | 0.061 | 0.063 | 0.061 | 0.064 | 0.071 |
| 7.62 | 0.057 | 0.060 | 0.066 | 0.060 | 0.065 | 0.075 |
| 7.88 | 0.058 | 0.059 | 0.071 | 0.061 | 0.069 | 0.075 |
| 8.12 | 0.058 | 0.061 | 0.075 | 0.061 | 0.072 | 0.071 |
| 8.38 | 0.061 | 0.065 | 0.075 | 0.059 | 0.068 | 0.067 |
| 8.62 | 0.063 | 0.069 | 0.072 | 0.059 | 0.063 | 0.061 |
| 8.88 | 0.063 | 0.069 | 0.063 | 0.058 | 0.055 | 0.053 |
| 9.12 | 0.094 | 0.054 | 0.053 | 0.051 | 0.045 | 0.047 |
| 9.38 | 0.050 | 0.037 | 0.043 | 0.045 | 0.040 | 0.044 |
| 9.62 | 0.024 | 0.025 | 0.034 | 0.039 | 0.036 | 0.043 |
| 9.88 | 0.011 | 0.018 | 0.027 | 0.035 | 0.033 | 0.042 |
| 10.12 | 0.010 | 0.015 | 0.023 | 0.036 | 0.032 | 0.042 |
| 10.38 | 0.008 | 0.014 | 0.023 | 0.038 | 0.034 | 0.045 |
| 10.62 | 0.008 | 0.015 | 0.024 | 0.039 | 0.037 | 0.046 |
| 10.88 | 0.007 | 0.016 | 0.025 | 0.040 | 0.039 | 0.047 |
| 11.12 | 0.006 | 0.018 | 0.027 | 0.045 | 0.044 | 0.053 |
| 11.38 | 0.006 | 0.020 | 0.031 | 0.051 | 0.051 | 0.059 |
| 11.62 | 0.008 | 0.024 | 0.037 | 0.054 | 0.054 | 0.061 |
| 11.88 | 0.010 | 0.030 | 0.046 | 0.058 | 0.057 | 0.061 |
| 12.12 | 0.015 | 0.038 | 0.061 | 0.066 | 0.061 | 0.061 |
| 12.38 | 0.025 | 0.053 | 0.076 | 0.074 | 0.064 | 0.062 |
| 12.62 | 0.032 | 0.079 | 0.084 | 0.079 | 0.067 | 0.066 |
| 12.88 | 0.073 | 0.100 | 0.085 | 0.080 | 0.068 | 0.070 |
| 13.12 | 0.136 | 0.097 | 0.078 | 0.081 | 0.070 | 0.075 |
| 13.38 | 0.140 | 0.089 | 0.071 | 0.078 | 0.075 | 0.080 |
| 13.62 | 0.104 | 0.085 | 0.070 | 0.074 | 0.077 | 0.080 |
| 13.88 | 0.100 | 0.083 | 0.074 | 0.078 | 0.079 | 0.081 |
| 14.12 | 0.082 | 0.087 | 0.080 | 0.084 | 0.082 | 0.081 |
| 14.38 | 0.086 | 0.092 | 0.087 | 0.084 | 0.082 | 0.080 |
| 14.62 | 0.079 | 0.096 | 0.094 | 0.084 | 0.085 | 0.084 |
| 14.88 | 0.094 | 0.096 | 0.101 | 0.089 | 0.090 | 0.086 |
| 15.12 | 0.112 | 0.098 | 0.103 | 0.094 | 0.090 | 0.083 |
| 15.38 | 0.105 | 0.093 | 0.093 | 0.094 | 0.085 | 0.085 |
| 15.62 | 0.114 | 0.085 | 0.082 | 0.092 | 0.090 | 0.086 |
| 15.88 | 0.073 | 0.090 | 0.084 | 0.092 | 0.093 | 0.080 |
| 16.12 | 0.041 | 0.098 | 0.092 | 0.096 | 0.091 | 0.077 |
| 16.38 | 0.089 | 0.097 | 0.094 | 0.100 | 0.088 | 0.076 |
| 16.62 | 0.133 | 0.097 | 0.090 | 0.093 | 0.085 | 0.070 |
| 16.88 | 0.105 | 0.102 | 0.093 | 0.078 | 0.077 | 0.062 |
| 17.12 | 0.134 | 0.097 | 0.092 | 0.068 | 0.069 | 0.056 |
| 17.38 | 0.128 | 0.094 | 0.088 | 0.060 | 0.065 | 0.050 |
| 17.62 | 0.096 | 0.097 | 0.075 | 0.053 | 0.056 | 0.042 |
| 17.88 | 0.083 | 0.083 | 0.056 | 0.047 | 0.044 | 0.035 |
| 18.12 | 0.174 | 0.057 | 0.040 | 0.038 | 0.038 | 0.029 |
| 18.38 | 0.099 | 0.036 | 0.027 | 0.027 | 0.031 | 0.024 |
| 18.62 | 0.011 | 0.025 | 0.021 | 0.020 | 0.024 | 0.020 |
| 18.88 | 0.000 | 0.017 | 0.017 | 0.017 | 0.018 | 0.018 |
| 19.12 | 0.000 | 0.012 | 0.013 | 0.015 | 0.015 | 0.015 |
| 19.38 | 0.000 | 0.009 | 0.010 | 0.012 | 0.013 | 0.013 |
| 19.62 | 0.000 | 0.007 | 0.008 | 0.009 | 0.011 | 0.011 |
| 19.88 | 0.000 | 0.006 | 0.007 | 0.007 | 0.010 | 0.011 |
| 20.12 | 0.000 | 0.005 | 0.006 | 0.007 | 0.009 | 0.009 |
| 20.38 | 0.000 | 0.004 | 0.005 | 0.006 | 0.007 | 0.007 |
| 20.62 | 0.000 | 0.003 | 0.005 | 0.006 | 0.006 | 0.006 |
| 20.88 | 0.000 | 0.003 | 0.004 | 0.005 | 0.006 | 0.006 |
| 21.12 | 0.000 | 0.002 | 0.004 | 0.004 | 0.006 | 0.005 |

The spectrum of F in 1/THz, smoothed by a Gaussian of σ = 0.15 THz, up to 21.1 THz and without the empty rows:

| THz | Harmonic | 300 K | 475 K | 650 K | 850 K | 1025 K |
| --- | --- | --- | --- | --- | --- | --- |
| 0.12 | 0.004 | 0.000 | 0.000 | 0.001 | 0.001 | 0.001 |
| 0.38 | 0.000 | 0.001 | 0.001 | 0.002 | 0.002 | 0.002 |
| 0.62 | 0.000 | 0.003 | 0.003 | 0.004 | 0.005 | 0.005 |
| 0.88 | 0.001 | 0.006 | 0.007 | 0.008 | 0.010 | 0.011 |
| 1.12 | 0.009 | 0.010 | 0.012 | 0.015 | 0.017 | 0.019 |
| 1.38 | 0.014 | 0.015 | 0.018 | 0.022 | 0.024 | 0.027 |
| 1.62 | 0.024 | 0.018 | 0.023 | 0.027 | 0.030 | 0.033 |
| 1.88 | 0.026 | 0.024 | 0.027 | 0.031 | 0.035 | 0.040 |
| 2.12 | 0.029 | 0.033 | 0.032 | 0.037 | 0.040 | 0.047 |
| 2.38 | 0.031 | 0.039 | 0.038 | 0.045 | 0.047 | 0.053 |
| 2.62 | 0.039 | 0.044 | 0.045 | 0.053 | 0.054 | 0.061 |
| 2.88 | 0.045 | 0.049 | 0.055 | 0.061 | 0.060 | 0.068 |
| 3.12 | 0.060 | 0.059 | 0.069 | 0.068 | 0.068 | 0.075 |
| 3.38 | 0.067 | 0.064 | 0.074 | 0.074 | 0.076 | 0.083 |
| 3.62 | 0.058 | 0.069 | 0.078 | 0.083 | 0.084 | 0.091 |
| 3.88 | 0.083 | 0.087 | 0.088 | 0.094 | 0.091 | 0.095 |
| 4.12 | 0.104 | 0.102 | 0.096 | 0.102 | 0.095 | 0.096 |
| 4.38 | 0.105 | 0.107 | 0.100 | 0.104 | 0.097 | 0.097 |
| 4.62 | 0.105 | 0.102 | 0.097 | 0.102 | 0.101 | 0.101 |
| 4.88 | 0.091 | 0.102 | 0.097 | 0.103 | 0.105 | 0.103 |
| 5.12 | 0.100 | 0.108 | 0.104 | 0.103 | 0.105 | 0.103 |
| 5.38 | 0.108 | 0.106 | 0.105 | 0.099 | 0.100 | 0.103 |
| 5.62 | 0.098 | 0.097 | 0.100 | 0.096 | 0.097 | 0.101 |
| 5.88 | 0.091 | 0.090 | 0.093 | 0.095 | 0.095 | 0.096 |
| 6.12 | 0.080 | 0.089 | 0.092 | 0.096 | 0.096 | 0.093 |
| 6.38 | 0.079 | 0.091 | 0.095 | 0.096 | 0.099 | 0.090 |
| 6.62 | 0.090 | 0.096 | 0.097 | 0.095 | 0.095 | 0.085 |
| 6.88 | 0.101 | 0.096 | 0.094 | 0.091 | 0.089 | 0.083 |
| 7.12 | 0.094 | 0.086 | 0.090 | 0.089 | 0.086 | 0.081 |
| 7.38 | 0.079 | 0.082 | 0.089 | 0.087 | 0.082 | 0.079 |
| 7.62 | 0.086 | 0.088 | 0.087 | 0.083 | 0.079 | 0.076 |
| 7.88 | 0.091 | 0.089 | 0.083 | 0.074 | 0.075 | 0.074 |
| 8.12 | 0.089 | 0.081 | 0.077 | 0.067 | 0.070 | 0.071 |
| 8.38 | 0.068 | 0.071 | 0.072 | 0.066 | 0.068 | 0.069 |
| 8.62 | 0.064 | 0.066 | 0.070 | 0.068 | 0.068 | 0.068 |
| 8.88 | 0.058 | 0.065 | 0.070 | 0.069 | 0.069 | 0.068 |
| 9.12 | 0.064 | 0.071 | 0.070 | 0.068 | 0.069 | 0.068 |
| 9.38 | 0.075 | 0.072 | 0.068 | 0.066 | 0.066 | 0.067 |
| 9.62 | 0.081 | 0.064 | 0.066 | 0.063 | 0.063 | 0.066 |
| 9.88 | 0.062 | 0.055 | 0.061 | 0.062 | 0.061 | 0.065 |
| 10.12 | 0.057 | 0.050 | 0.058 | 0.061 | 0.061 | 0.065 |
| 10.38 | 0.048 | 0.050 | 0.057 | 0.061 | 0.061 | 0.064 |
| 10.62 | 0.043 | 0.055 | 0.060 | 0.061 | 0.062 | 0.062 |
| 10.88 | 0.049 | 0.063 | 0.060 | 0.061 | 0.062 | 0.062 |
| 11.12 | 0.066 | 0.062 | 0.057 | 0.060 | 0.060 | 0.061 |
| 11.38 | 0.067 | 0.056 | 0.055 | 0.060 | 0.060 | 0.061 |
| 11.62 | 0.060 | 0.054 | 0.057 | 0.061 | 0.061 | 0.061 |
| 11.88 | 0.043 | 0.057 | 0.061 | 0.063 | 0.060 | 0.059 |
| 12.12 | 0.049 | 0.061 | 0.065 | 0.061 | 0.059 | 0.056 |
| 12.38 | 0.062 | 0.065 | 0.064 | 0.059 | 0.057 | 0.054 |
| 12.62 | 0.064 | 0.068 | 0.061 | 0.056 | 0.055 | 0.050 |
| 12.88 | 0.070 | 0.067 | 0.060 | 0.052 | 0.052 | 0.047 |
| 13.12 | 0.072 | 0.062 | 0.056 | 0.050 | 0.049 | 0.044 |
| 13.38 | 0.069 | 0.061 | 0.052 | 0.048 | 0.046 | 0.043 |
| 13.62 | 0.066 | 0.058 | 0.048 | 0.044 | 0.044 | 0.041 |
| 13.88 | 0.074 | 0.054 | 0.046 | 0.042 | 0.042 | 0.038 |
| 14.12 | 0.056 | 0.052 | 0.044 | 0.041 | 0.040 | 0.036 |
| 14.38 | 0.051 | 0.048 | 0.041 | 0.039 | 0.037 | 0.032 |
| 14.62 | 0.048 | 0.043 | 0.040 | 0.036 | 0.034 | 0.030 |
| 14.88 | 0.047 | 0.041 | 0.037 | 0.033 | 0.031 | 0.028 |
| 15.12 | 0.042 | 0.038 | 0.033 | 0.029 | 0.029 | 0.025 |
| 15.38 | 0.049 | 0.033 | 0.030 | 0.028 | 0.027 | 0.023 |
| 15.62 | 0.037 | 0.029 | 0.026 | 0.026 | 0.024 | 0.022 |
| 15.88 | 0.026 | 0.025 | 0.023 | 0.022 | 0.021 | 0.021 |
| 16.12 | 0.026 | 0.021 | 0.021 | 0.019 | 0.019 | 0.019 |
| 16.38 | 0.021 | 0.018 | 0.018 | 0.017 | 0.017 | 0.017 |
| 16.62 | 0.020 | 0.016 | 0.015 | 0.014 | 0.015 | 0.015 |
| 16.88 | 0.016 | 0.014 | 0.013 | 0.013 | 0.013 | 0.013 |
| 17.12 | 0.015 | 0.011 | 0.011 | 0.012 | 0.012 | 0.012 |
| 17.38 | 0.014 | 0.008 | 0.010 | 0.010 | 0.011 | 0.011 |
| 17.62 | 0.007 | 0.007 | 0.008 | 0.008 | 0.009 | 0.009 |
| 17.88 | 0.003 | 0.006 | 0.007 | 0.007 | 0.008 | 0.008 |
| 18.12 | 0.005 | 0.005 | 0.006 | 0.006 | 0.007 | 0.007 |
| 18.38 | 0.004 | 0.004 | 0.005 | 0.005 | 0.006 | 0.006 |
| 18.62 | 0.001 | 0.003 | 0.004 | 0.005 | 0.005 | 0.006 |
| 18.88 | 0.000 | 0.003 | 0.003 | 0.004 | 0.005 | 0.005 |
| 19.12 | 0.000 | 0.002 | 0.003 | 0.004 | 0.004 | 0.005 |
| 19.38 | 0.000 | 0.002 | 0.003 | 0.003 | 0.004 | 0.004 |
| 19.62 | 0.000 | 0.002 | 0.002 | 0.003 | 0.004 | 0.004 |
| 19.88 | 0.000 | 0.002 | 0.002 | 0.003 | 0.003 | 0.004 |
| 20.12 | 0.000 | 0.001 | 0.002 | 0.002 | 0.003 | 0.003 |
| 20.38 | 0.000 | 0.001 | 0.002 | 0.002 | 0.003 | 0.003 |
| 20.62 | 0.000 | 0.001 | 0.002 | 0.002 | 0.003 | 0.003 |
| 20.88 | 0.000 | 0.001 | 0.002 | 0.002 | 0.002 | 0.003 |
| 21.12 | 0.000 | 0.001 | 0.001 | 0.002 | 0.002 | 0.002 |

The spectrum of Mg in 1/THz, smoothed by a Gaussian of σ = 0.15 THz, up to 21.1 THz and without the empty rows:

| THz | Harmonic | 300 K | 475 K | 650 K | 850 K | 1025 K |
| --- | --- | --- | --- | --- | --- | --- |
| 0.12 | 0.005 | 0.000 | 0.000 | 0.000 | 0.000 | 0.001 |
| 0.38 | 0.000 | 0.000 | 0.000 | 0.001 | 0.001 | 0.002 |
| 0.62 | 0.000 | 0.001 | 0.001 | 0.002 | 0.002 | 0.004 |
| 0.88 | 0.001 | 0.002 | 0.003 | 0.005 | 0.006 | 0.010 |
| 1.12 | 0.006 | 0.006 | 0.007 | 0.011 | 0.012 | 0.016 |
| 1.38 | 0.010 | 0.010 | 0.012 | 0.015 | 0.016 | 0.021 |
| 1.62 | 0.013 | 0.011 | 0.015 | 0.018 | 0.019 | 0.024 |
| 1.88 | 0.014 | 0.014 | 0.016 | 0.019 | 0.022 | 0.027 |
| 2.12 | 0.014 | 0.018 | 0.017 | 0.022 | 0.023 | 0.031 |
| 2.38 | 0.015 | 0.020 | 0.020 | 0.029 | 0.029 | 0.035 |
| 2.62 | 0.019 | 0.025 | 0.026 | 0.036 | 0.036 | 0.040 |
| 2.88 | 0.026 | 0.032 | 0.034 | 0.042 | 0.041 | 0.044 |
| 3.12 | 0.034 | 0.040 | 0.044 | 0.047 | 0.046 | 0.048 |
| 3.38 | 0.039 | 0.042 | 0.049 | 0.049 | 0.051 | 0.052 |
| 3.62 | 0.035 | 0.045 | 0.052 | 0.053 | 0.054 | 0.057 |
| 3.88 | 0.053 | 0.053 | 0.055 | 0.058 | 0.058 | 0.060 |
| 4.12 | 0.056 | 0.060 | 0.056 | 0.060 | 0.059 | 0.059 |
| 4.38 | 0.056 | 0.061 | 0.056 | 0.062 | 0.059 | 0.060 |
| 4.62 | 0.054 | 0.056 | 0.052 | 0.062 | 0.063 | 0.064 |
| 4.88 | 0.045 | 0.055 | 0.054 | 0.064 | 0.069 | 0.068 |
| 5.12 | 0.056 | 0.061 | 0.062 | 0.067 | 0.070 | 0.070 |
| 5.38 | 0.063 | 0.064 | 0.067 | 0.065 | 0.068 | 0.070 |
| 5.62 | 0.063 | 0.064 | 0.065 | 0.061 | 0.065 | 0.068 |
| 5.88 | 0.058 | 0.059 | 0.061 | 0.060 | 0.064 | 0.064 |
| 6.12 | 0.053 | 0.054 | 0.060 | 0.061 | 0.063 | 0.064 |
| 6.38 | 0.046 | 0.054 | 0.062 | 0.061 | 0.064 | 0.067 |
| 6.62 | 0.054 | 0.057 | 0.063 | 0.064 | 0.066 | 0.070 |
| 6.88 | 0.058 | 0.058 | 0.061 | 0.069 | 0.069 | 0.073 |
| 7.12 | 0.051 | 0.056 | 0.060 | 0.071 | 0.070 | 0.074 |
| 7.38 | 0.050 | 0.055 | 0.061 | 0.072 | 0.071 | 0.076 |
| 7.62 | 0.056 | 0.060 | 0.062 | 0.073 | 0.076 | 0.078 |
| 7.88 | 0.052 | 0.066 | 0.069 | 0.073 | 0.079 | 0.080 |
| 8.12 | 0.054 | 0.070 | 0.077 | 0.075 | 0.079 | 0.083 |
| 8.38 | 0.053 | 0.076 | 0.081 | 0.080 | 0.081 | 0.085 |
| 8.62 | 0.069 | 0.083 | 0.086 | 0.086 | 0.086 | 0.083 |
| 8.88 | 0.081 | 0.090 | 0.092 | 0.089 | 0.091 | 0.080 |
| 9.12 | 0.092 | 0.101 | 0.093 | 0.090 | 0.088 | 0.080 |
| 9.38 | 0.097 | 0.106 | 0.092 | 0.088 | 0.083 | 0.078 |
| 9.62 | 0.110 | 0.096 | 0.090 | 0.083 | 0.080 | 0.076 |
| 9.88 | 0.089 | 0.086 | 0.089 | 0.083 | 0.080 | 0.077 |
| 10.12 | 0.089 | 0.079 | 0.085 | 0.086 | 0.081 | 0.077 |
| 10.38 | 0.083 | 0.078 | 0.086 | 0.086 | 0.083 | 0.075 |
| 10.62 | 0.071 | 0.087 | 0.090 | 0.084 | 0.083 | 0.075 |
| 10.88 | 0.085 | 0.099 | 0.093 | 0.083 | 0.083 | 0.078 |
| 11.12 | 0.111 | 0.101 | 0.092 | 0.083 | 0.082 | 0.078 |
| 11.38 | 0.105 | 0.092 | 0.092 | 0.082 | 0.079 | 0.077 |
| 11.62 | 0.108 | 0.088 | 0.092 | 0.082 | 0.078 | 0.074 |
| 11.88 | 0.081 | 0.093 | 0.093 | 0.082 | 0.076 | 0.071 |
| 12.12 | 0.087 | 0.095 | 0.094 | 0.081 | 0.074 | 0.069 |
| 12.38 | 0.107 | 0.094 | 0.087 | 0.078 | 0.072 | 0.066 |
| 12.62 | 0.105 | 0.092 | 0.078 | 0.073 | 0.068 | 0.063 |
| 12.88 | 0.111 | 0.088 | 0.074 | 0.067 | 0.064 | 0.061 |
| 13.12 | 0.107 | 0.081 | 0.069 | 0.063 | 0.063 | 0.060 |
| 13.38 | 0.097 | 0.076 | 0.064 | 0.060 | 0.062 | 0.059 |
| 13.62 | 0.081 | 0.070 | 0.063 | 0.057 | 0.059 | 0.057 |
| 13.88 | 0.088 | 0.065 | 0.060 | 0.055 | 0.054 | 0.054 |
| 14.12 | 0.069 | 0.063 | 0.058 | 0.055 | 0.051 | 0.051 |
| 14.38 | 0.064 | 0.059 | 0.056 | 0.052 | 0.049 | 0.047 |
| 14.62 | 0.061 | 0.054 | 0.052 | 0.049 | 0.046 | 0.047 |
| 14.88 | 0.053 | 0.049 | 0.047 | 0.047 | 0.044 | 0.046 |
| 15.12 | 0.049 | 0.045 | 0.044 | 0.043 | 0.043 | 0.042 |
| 15.38 | 0.060 | 0.042 | 0.043 | 0.042 | 0.041 | 0.039 |
| 15.62 | 0.046 | 0.041 | 0.041 | 0.041 | 0.038 | 0.037 |
| 15.88 | 0.034 | 0.040 | 0.038 | 0.036 | 0.036 | 0.035 |
| 16.12 | 0.045 | 0.037 | 0.036 | 0.033 | 0.034 | 0.032 |
| 16.38 | 0.040 | 0.033 | 0.031 | 0.030 | 0.030 | 0.030 |
| 16.62 | 0.038 | 0.029 | 0.028 | 0.026 | 0.026 | 0.026 |
| 16.88 | 0.030 | 0.026 | 0.024 | 0.023 | 0.024 | 0.022 |
| 17.12 | 0.030 | 0.020 | 0.020 | 0.021 | 0.022 | 0.021 |
| 17.38 | 0.029 | 0.015 | 0.017 | 0.018 | 0.019 | 0.019 |
| 17.62 | 0.014 | 0.012 | 0.014 | 0.015 | 0.016 | 0.016 |
| 17.88 | 0.005 | 0.011 | 0.012 | 0.013 | 0.014 | 0.014 |
| 18.12 | 0.006 | 0.009 | 0.010 | 0.011 | 0.012 | 0.013 |
| 18.38 | 0.005 | 0.007 | 0.008 | 0.010 | 0.010 | 0.011 |
| 18.62 | 0.001 | 0.006 | 0.007 | 0.008 | 0.009 | 0.010 |
| 18.88 | 0.000 | 0.005 | 0.006 | 0.008 | 0.008 | 0.009 |
| 19.12 | 0.000 | 0.004 | 0.005 | 0.007 | 0.007 | 0.008 |
| 19.38 | 0.000 | 0.003 | 0.005 | 0.006 | 0.007 | 0.007 |
| 19.62 | 0.000 | 0.003 | 0.004 | 0.005 | 0.006 | 0.007 |
| 19.88 | 0.000 | 0.003 | 0.004 | 0.005 | 0.005 | 0.006 |
| 20.12 | 0.000 | 0.003 | 0.004 | 0.004 | 0.005 | 0.006 |
| 20.38 | 0.000 | 0.002 | 0.003 | 0.004 | 0.005 | 0.005 |
| 20.62 | 0.000 | 0.002 | 0.003 | 0.003 | 0.004 | 0.005 |
| 20.88 | 0.000 | 0.002 | 0.003 | 0.003 | 0.004 | 0.004 |
| 21.12 | 0.000 | 0.002 | 0.002 | 0.003 | 0.004 | 0.004 |

The spectrum of Sn in 1/THz, smoothed by a Gaussian of σ = 0.15 THz, up to 21.1 THz and without the empty rows:

| THz | Harmonic | 300 K | 475 K | 650 K | 850 K | 1025 K |
| --- | --- | --- | --- | --- | --- | --- |
| 0.12 | 0.024 | 0.001 | 0.001 | 0.002 | 0.002 | 0.003 |
| 0.38 | 0.002 | 0.003 | 0.004 | 0.008 | 0.007 | 0.012 |
| 0.62 | 0.000 | 0.011 | 0.013 | 0.029 | 0.025 | 0.040 |
| 0.88 | 0.011 | 0.037 | 0.046 | 0.082 | 0.082 | 0.109 |
| 1.12 | 0.078 | 0.092 | 0.121 | 0.165 | 0.174 | 0.206 |
| 1.38 | 0.162 | 0.169 | 0.215 | 0.263 | 0.267 | 0.286 |
| 1.62 | 0.290 | 0.238 | 0.288 | 0.330 | 0.317 | 0.319 |
| 1.88 | 0.347 | 0.290 | 0.311 | 0.324 | 0.312 | 0.300 |
| 2.12 | 0.327 | 0.318 | 0.295 | 0.279 | 0.292 | 0.267 |
| 2.38 | 0.273 | 0.330 | 0.277 | 0.252 | 0.271 | 0.241 |
| 2.62 | 0.286 | 0.304 | 0.245 | 0.226 | 0.228 | 0.213 |
| 2.88 | 0.227 | 0.231 | 0.214 | 0.199 | 0.196 | 0.196 |
| 3.12 | 0.195 | 0.189 | 0.211 | 0.186 | 0.193 | 0.181 |
| 3.38 | 0.185 | 0.174 | 0.195 | 0.165 | 0.170 | 0.154 |
| 3.62 | 0.154 | 0.132 | 0.146 | 0.130 | 0.129 | 0.124 |
| 3.88 | 0.094 | 0.091 | 0.103 | 0.099 | 0.099 | 0.101 |
| 4.12 | 0.077 | 0.082 | 0.087 | 0.088 | 0.085 | 0.089 |
| 4.38 | 0.066 | 0.085 | 0.082 | 0.088 | 0.083 | 0.087 |
| 4.62 | 0.073 | 0.086 | 0.083 | 0.092 | 0.089 | 0.094 |
| 4.88 | 0.077 | 0.091 | 0.091 | 0.100 | 0.091 | 0.097 |
| 5.12 | 0.085 | 0.102 | 0.098 | 0.099 | 0.085 | 0.090 |
| 5.38 | 0.101 | 0.096 | 0.089 | 0.084 | 0.078 | 0.083 |
| 5.62 | 0.079 | 0.074 | 0.073 | 0.071 | 0.073 | 0.076 |
| 5.88 | 0.059 | 0.067 | 0.068 | 0.065 | 0.068 | 0.064 |
| 6.12 | 0.062 | 0.081 | 0.074 | 0.057 | 0.063 | 0.056 |
| 6.38 | 0.073 | 0.087 | 0.071 | 0.050 | 0.053 | 0.048 |
| 6.62 | 0.078 | 0.066 | 0.053 | 0.043 | 0.042 | 0.039 |
| 6.88 | 0.057 | 0.044 | 0.038 | 0.036 | 0.034 | 0.033 |
| 7.12 | 0.041 | 0.034 | 0.030 | 0.030 | 0.029 | 0.029 |
| 7.38 | 0.033 | 0.027 | 0.027 | 0.025 | 0.025 | 0.024 |
| 7.62 | 0.025 | 0.023 | 0.023 | 0.021 | 0.021 | 0.022 |
| 7.88 | 0.021 | 0.021 | 0.021 | 0.018 | 0.019 | 0.019 |
| 8.12 | 0.019 | 0.018 | 0.019 | 0.016 | 0.017 | 0.017 |
| 8.38 | 0.015 | 0.017 | 0.017 | 0.015 | 0.016 | 0.016 |
| 8.62 | 0.014 | 0.017 | 0.016 | 0.015 | 0.015 | 0.014 |
| 8.88 | 0.015 | 0.018 | 0.016 | 0.014 | 0.013 | 0.013 |
| 9.12 | 0.021 | 0.017 | 0.014 | 0.012 | 0.012 | 0.012 |
| 9.38 | 0.017 | 0.015 | 0.012 | 0.011 | 0.010 | 0.010 |
| 9.62 | 0.014 | 0.012 | 0.011 | 0.009 | 0.009 | 0.010 |
| 9.88 | 0.010 | 0.009 | 0.009 | 0.009 | 0.008 | 0.009 |
| 10.12 | 0.010 | 0.008 | 0.008 | 0.008 | 0.008 | 0.009 |
| 10.38 | 0.009 | 0.007 | 0.007 | 0.008 | 0.008 | 0.008 |
| 10.62 | 0.006 | 0.006 | 0.006 | 0.007 | 0.008 | 0.008 |
| 10.88 | 0.006 | 0.006 | 0.006 | 0.007 | 0.007 | 0.008 |
| 11.12 | 0.007 | 0.006 | 0.006 | 0.006 | 0.007 | 0.008 |
| 11.38 | 0.005 | 0.005 | 0.006 | 0.007 | 0.007 | 0.008 |
| 11.62 | 0.005 | 0.005 | 0.006 | 0.007 | 0.007 | 0.008 |
| 11.88 | 0.003 | 0.006 | 0.006 | 0.007 | 0.007 | 0.008 |
| 12.12 | 0.003 | 0.006 | 0.007 | 0.007 | 0.007 | 0.007 |
| 12.38 | 0.005 | 0.006 | 0.007 | 0.007 | 0.007 | 0.006 |
| 12.62 | 0.005 | 0.007 | 0.007 | 0.006 | 0.007 | 0.006 |
| 12.88 | 0.006 | 0.008 | 0.008 | 0.006 | 0.006 | 0.006 |
| 13.12 | 0.008 | 0.008 | 0.007 | 0.006 | 0.006 | 0.006 |
| 13.38 | 0.007 | 0.008 | 0.007 | 0.006 | 0.006 | 0.005 |
| 13.62 | 0.007 | 0.009 | 0.006 | 0.005 | 0.006 | 0.005 |
| 13.88 | 0.010 | 0.007 | 0.005 | 0.005 | 0.005 | 0.005 |
| 14.12 | 0.008 | 0.006 | 0.005 | 0.005 | 0.005 | 0.005 |
| 14.38 | 0.006 | 0.006 | 0.005 | 0.005 | 0.005 | 0.005 |
| 14.62 | 0.006 | 0.005 | 0.005 | 0.005 | 0.005 | 0.005 |
| 14.88 | 0.006 | 0.005 | 0.005 | 0.005 | 0.005 | 0.005 |
| 15.12 | 0.005 | 0.005 | 0.005 | 0.005 | 0.005 | 0.004 |
| 15.38 | 0.006 | 0.005 | 0.005 | 0.005 | 0.005 | 0.004 |
| 15.62 | 0.005 | 0.004 | 0.004 | 0.005 | 0.005 | 0.004 |
| 15.88 | 0.004 | 0.004 | 0.004 | 0.005 | 0.005 | 0.004 |
| 16.12 | 0.003 | 0.004 | 0.004 | 0.005 | 0.004 | 0.004 |
| 16.38 | 0.004 | 0.004 | 0.004 | 0.005 | 0.004 | 0.004 |
| 16.62 | 0.005 | 0.004 | 0.004 | 0.004 | 0.004 | 0.004 |
| 16.88 | 0.005 | 0.004 | 0.004 | 0.004 | 0.004 | 0.003 |
| 17.12 | 0.006 | 0.004 | 0.004 | 0.003 | 0.003 | 0.003 |
| 17.38 | 0.006 | 0.004 | 0.004 | 0.003 | 0.003 | 0.003 |
| 17.62 | 0.004 | 0.004 | 0.003 | 0.003 | 0.003 | 0.002 |
| 17.88 | 0.003 | 0.004 | 0.003 | 0.002 | 0.002 | 0.002 |
| 18.12 | 0.007 | 0.003 | 0.002 | 0.002 | 0.002 | 0.002 |
| 18.38 | 0.004 | 0.002 | 0.001 | 0.001 | 0.002 | 0.001 |
| 18.62 | 0.001 | 0.001 | 0.001 | 0.001 | 0.001 | 0.001 |
| 18.88 | 0.000 | 0.001 | 0.001 | 0.001 | 0.001 | 0.001 |
| 19.12 | 0.000 | 0.001 | 0.001 | 0.001 | 0.001 | 0.001 |
| 19.38 | 0.000 | 0.000 | 0.001 | 0.001 | 0.001 | 0.001 |
| 19.62 | 0.000 | 0.000 | 0.000 | 0.001 | 0.001 | 0.001 |
| 19.88 | 0.000 | 0.000 | 0.000 | 0.000 | 0.001 | 0.001 |
| 20.12 | 0.000 | 0.000 | 0.000 | 0.000 | 0.001 | 0.001 |
| 20.38 | 0.000 | 0.000 | 0.000 | 0.000 | 0.000 | 0.001 |

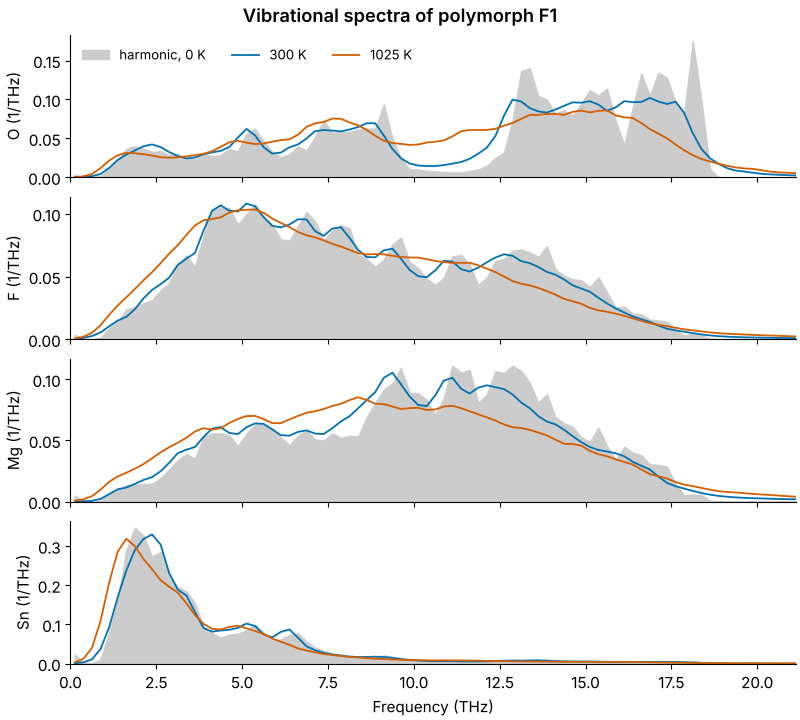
Each element's vibrational spectrum in polymorph F1, from its velocities at 300 and 1025 K, over the harmonic spectrum of the same box at 0 K (grey). Each curve has an area of 1.

Each element's mean frequency is the first moment of its spectrum before smoothing, from 0.2 THz to a quarter above the highest harmonic mode. Broad tails count in it, so it can rise while the peaks fall. The table has it in THz, with the error from the scatter between parts of the run, and its change from the harmonic one.

| Element | Harmonic | 300 K | 475 K | 650 K | 850 K | 1025 K |
| --- | --- | --- | --- | --- | --- | --- |
| O | 12.03 | 11.72 ± 0.11 (−2.6%) | 11.51 ± 0.04 (−4.3%) | 11.47 ± 0.08 (−4.6%) | 11.36 ± 0.10 (−5.6%) | 11.10 ± 0.10 (−7.7%) |
| F | 8.63 | 8.48 ± 0.05 (−1.8%) | 8.36 ± 0.01 (−3.1%) | 8.23 ± 0.04 (−4.6%) | 8.22 ± 0.03 (−4.8%) | 8.07 ± 0.01 (−6.5%) |
| Mg | 10.19 | 9.93 ± 0.01 (−2.6%) | 9.83 ± 0.02 (−3.6%) | 9.62 ± 0.03 (−5.6%) | 9.57 ± 0.04 (−6.1%) | 9.42 ± 0.03 (−7.6%) |
| Sn | 3.98 | 4.00 ± 0.10 (+0.7%) | 3.88 ± 0.01 (−2.4%) | 3.72 ± 0.04 (−6.4%) | 3.73 ± 0.04 (−6.4%) | 3.67 ± 0.03 (−7.8%) |

